# Simulated properties of Ba3Ta4Ga13, polymorph F2

Ba3Ta4Ga13 is treated as an alloy, with no charges. A structure search gave the polymorphs and their orderings their names. “The learned potential” is the interatomic potential of that search. PET-MAD and PET-OMat are open learned potentials, and are named wherever they're used. Our DFT code, like VASP, is a plane-wave DFT code. These logs supplement a report on the compound, whose other calculations supply the inputs that aren't derived here.

F2-6, an ordering of polymorph F2, as partly relaxed in r²SCAN+rVV10 with no U, in fractional coordinates:
Pm; a 8.024, b 4.415, c 24.402, α 90.0, β 90.9, γ 90.0
Ba 1a 0.711 0.000 0.144
Ba 1a 0.724 0.000 0.326
Ba 1a 0.241 0.000 0.601
Ba 1b 0.217 0.500 0.330
Ba 1a 0.212 0.000 0.037
Ba 1a 0.719 0.000 0.523
Ta 1b 0.639 0.500 0.953
Ta 1b 0.743 0.500 0.739
Ta 1a 0.300 0.000 0.770
Ta 1a 0.151 0.000 0.872
Ta 1a 0.944 0.000 0.769
Ta 1a 0.502 0.000 0.900
Ta 1b 0.788 0.500 0.850
Ta 1b 0.437 0.500 0.828
Ga 1a 0.065 0.000 0.439
Ga 1b 0.529 0.500 0.057
Ga 1b 0.875 0.500 0.045
Ga 1a 0.867 0.000 0.660
Ga 1b 0.601 0.500 0.624
Ga 1b 0.919 0.500 0.606
Ga 1a 0.642 0.000 0.012
Ga 1a 0.373 0.000 0.221
Ga 1a 0.631 0.000 0.801
Ga 1a 0.559 0.000 0.690
Ga 1a 0.383 0.000 0.431
Ga 1b 0.546 0.500 0.237
Ga 1b 0.000 0.500 0.946
Ga 1b 0.054 0.500 0.509
Ga 1a 0.838 0.000 0.914
Ga 1b 0.365 0.500 0.146
Ga 1b 0.562 0.500 0.420
Ga 1b 0.887 0.500 0.233
Ga 1b 0.306 0.500 0.928
Ga 1b 0.387 0.500 0.710
Ga 1b 0.375 0.500 0.503
Ga 1b 0.046 0.500 0.139
Ga 1b 0.104 0.500 0.810
Ga 1b 0.077 0.500 0.703
Ga 1b 0.884 0.500 0.419
Ga 1a 0.058 0.000 0.217
Ba has 18 to 21 neighbours at 3.24–4.83 Å (uncounted ones from 4.18); Ta has 9 to 13 neighbours at 2.64–3.38 Å (uncounted ones from 2.93); Ga has 7 to 10 neighbours at 2.50–3.85 Å (uncounted ones from 2.75).

F2-1, one ordering of polymorph F2, as partly relaxed in r²SCAN+rVV10 with no U, in fractional coordinates:
Pm; a 8.099, b 4.373, c 24.016, α 90.0, β 90.8, γ 90.0
Ba 1a 0.692 0.000 0.140
Ba 1a 0.703 0.000 0.327
Ba 1a 0.212 0.000 0.597
Ba 1b 0.200 0.500 0.328
Ba 1a 0.194 0.000 0.043
Ba 1a 0.710 0.000 0.522
Ta 1b 0.705 0.500 0.730
Ta 1a 0.326 0.000 0.772
Ta 1a 0.201 0.000 0.884
Ta 1a 0.974 0.000 0.782
Ta 1b 0.041 0.500 0.714
Ta 1a 0.542 0.000 0.901
Ta 1b 0.833 0.500 0.838
Ta 1b 0.472 0.500 0.833
Ga 1b 0.690 0.500 0.942
Ga 1a 0.048 0.000 0.435
Ga 1b 0.514 0.500 0.043
Ga 1b 0.865 0.500 0.043
Ga 1a 0.872 0.000 0.675
Ga 1b 0.560 0.500 0.611
Ga 1b 0.886 0.500 0.613
Ga 1a 0.686 0.000 0.011
Ga 1a 0.354 0.000 0.222
Ga 1a 0.650 0.000 0.798
Ga 1a 0.543 0.000 0.674
Ga 1a 0.364 0.000 0.438
Ga 1b 0.529 0.500 0.236
Ga 1b 0.036 0.500 0.945
Ga 1b 0.045 0.500 0.507
Ga 1a 0.880 0.000 0.906
Ga 1b 0.347 0.500 0.146
Ga 1b 0.542 0.500 0.418
Ga 1b 0.866 0.500 0.235
Ga 1b 0.351 0.500 0.942
Ga 1b 0.366 0.500 0.706
Ga 1b 0.372 0.500 0.508
Ga 1b 0.025 0.500 0.142
Ga 1b 0.153 0.500 0.818
Ga 1b 0.866 0.500 0.419
Ga 1a 0.042 0.000 0.216
Ba has 18 to 21 neighbours at 3.12–4.71 Å (uncounted ones from 4.03); Ta has 9 to 12 neighbours at 2.60–3.84 Å (uncounted ones from 2.96); Ga has 2 to 10 neighbours at 2.53–4.08 Å (uncounted ones from 2.69).

A calculation below may use another cell or other axes, or relax the structure again.

## Charges and bonding of Ba3Ta4Ga13 in polymorph F2

Values are weighted means over 2 orderings of this polymorph, ordering F2-1 (Pm) (99%) and ordering F2-4 (Pm) (1%), which together stand for 100% of its weight at 300 K. Each one's share includes the orderings that it stands for, which have no DFT of their own.

Bader's analysis divides space at the surfaces across which the electron density has no gradient, so that each nucleus has a basin. The basins were found in the density of all electrons, rebuilt from the projector-augmented waves, with the weights of Yu and Trinkle in critic2. The smooth valence density was then added up in them, since a grid can't resolve the cusps at the nuclei.

### Ordering F2-1 (Pm)

The cell has 40 atoms, and these vectors in Å, which fix the axes x, y and z and all fractional coordinates: a₁ = (0.0000, -4.3729, 0.0000); a₂ = (-8.0989, 0.0000, 0.0000); a₃ = (0.3149, 0.0000, -24.0138). The density is that of r²SCAN+rVV10 in VASP at 600 eV, on an 8×4×2 mesh of k-points, and is tabulated on a grid of 80×144×432 points.

```
       N       E                     dE             d eps       ncg     rms          rms(c)
DAV:   1    -0.868461360412E+03   -0.86846E+03   -0.10220E-03 20820   0.940E-02    0.238E-01
DAV:   2    -0.868461681485E+03   -0.32107E-03   -0.30324E-03 20835   0.371E-01    0.258E-01
DAV:   3    -0.868461306515E+03    0.37497E-03   -0.12309E-03 18540   0.214E-01    0.263E-01
DAV:   4    -0.868461324676E+03   -0.18161E-04   -0.97465E-05 18435   0.465E-02    0.287E-01
DAV:   5    -0.868462223178E+03   -0.89850E-03   -0.36957E-03 19050   0.345E-01    0.233E-01
DAV:   6    -0.868461575881E+03    0.64730E-03   -0.94339E-03 20235   0.548E-01    0.151E-01
DAV:   7    -0.868461443056E+03    0.13283E-03   -0.16047E-03 19005   0.232E-01    0.381E-02
DAV:   8    -0.868461447781E+03   -0.47248E-05   -0.98033E-05 17430   0.561E-02
   1 F= -.86846145E+03 E0= -.86842060E+03  d E =-.816879E-01
```

This is critic2's table, with the atoms in order of atomic number. Volumes are in bohr³, each of 0.14818 Å³. The last column has the valence electrons in each basin, and the columns cp, ncp and mult, which label the sites, aren't used. Nor are Pop and Lap, the sums of the whole density and its Laplacian, which the cusps spoil.

```
* Integrated atomic properties
# Integrable properties 1 to 4
# Id   cp   ncp   Name  Z   mult     Volume            Pop             Lap          electrons
  1    1    1      Ga   31  --   1.02598440E+02  3.10807314E+01 -9.10738407E-02  1.32333874E+01
  2    2    2      Ga   31  --   1.62407868E+02  3.89366522E+01 -1.46665617E+00  1.33543445E+01
  3    3    3      Ga   31  --   1.49504685E+02  3.32443523E+01  2.86990483E-01  1.32905099E+01
  4    4    4      Ga   31  --   1.49111075E+02  3.04238126E+01 -2.80928028E-01  1.33323953E+01
  5    5    5      Ga   31  --   1.22321536E+02  3.03434700E+01  6.19032514E-02  1.34749522E+01
  6    6    6      Ga   31  --   1.44158993E+02  3.18495561E+01  3.11005609E+00  1.33460277E+01
  7    7    7      Ga   31  --   1.46347237E+02  3.10216164E+01 -3.22265757E-01  1.34843826E+01
  8    8    8      Ga   31  --   1.35188003E+02  3.10904299E+01  3.02702580E-01  1.33586951E+01
  9    9    9      Ga   31  --   1.62409624E+02  4.20742360E+01 -1.57648516E+00  1.33609095E+01
  10   10   10     Ga   31  --   1.06513271E+02  3.06738791E+01 -4.52751409E-01  1.37299906E+01
  11   11   11     Ga   31  --   1.25426999E+02  3.59030910E+01 -9.94185275E-01  1.34084292E+01
  12   12   12     Ga   31  --   1.60436744E+02  3.11145636E+01  1.25668529E+00  1.33232568E+01
  13   13   13     Ga   31  --   1.63868402E+02  3.38485130E+01 -2.73504545E-01  1.34877048E+01
  14   14   14     Ga   31  --   1.28358657E+02  3.08649238E+01 -2.24743816E-01  1.33051129E+01
  15   15   15     Ga   31  --   1.50286899E+02  3.06178553E+01 -1.07474967E-01  1.33251077E+01
  16   16   16     Ga   31  --   1.12675179E+02  3.18778758E+01  2.71546390E-01  1.33839835E+01
  17   17   17     Ga   31  --   1.58381946E+02  4.58526971E+01  1.15903579E+00  1.33062758E+01
  18   18   18     Ga   31  --   1.67642716E+02  3.11834311E+01 -8.24522694E-01  1.34960303E+01
  19   19   19     Ga   31  --   1.66533277E+02  3.06292945E+01  5.40523109E-01  1.35124664E+01
  20   20   20     Ga   31  --   1.29050335E+02  3.12107425E+01  5.82586836E+00  1.35084885E+01
  21   21   21     Ga   31  --   1.33906236E+02  3.38866673E+01 -8.58975951E+00  1.36524140E+01
  22   22   22     Ga   31  --   1.49910246E+02  3.02515530E+01  7.22923798E-01  1.33156288E+01
  23   23   23     Ga   31  --   1.54470398E+02  3.04980338E+01 -1.36086080E+00  1.33177344E+01
  24   24   24     Ga   31  --   1.06127397E+02  3.14796098E+01  9.24503001E+00  1.37719026E+01
  25   25   25     Ga   31  --   1.65842303E+02  3.25949229E+01  1.37671704E-01  1.35020733E+01
  26   26   26     Ga   31  --   1.59308865E+02  3.09921694E+01  1.31167309E+00  1.32888743E+01
  27   27   27     Ba   56  --   1.75551317E+02  5.36625650E+01  5.29097357E-01  8.87516452E+00
  28   28   28     Ba   56  --   1.89514162E+02  5.51180597E+01  5.07602625E-01  8.82138576E+00
  29   29   29     Ba   56  --   1.76854420E+02  5.32079967E+01  8.10237218E-01  8.85317461E+00
  30   30   30     Ba   56  --   2.01649493E+02  5.44055415E+01 -3.99397391E-01  8.77820722E+00
  31   31   31     Ba   56  --   1.82770024E+02  5.88249396E+01 -6.45944308E+00  8.78993371E+00
  32   32   32     Ba   56  --   1.77608989E+02  5.34646343E+01  3.21814985E-01  8.83439815E+00
  33   33   33     Ta   73  --   1.13677750E+02  7.05553804E+01  1.22191322E+00  1.24002188E+01
  34   34   34     Ta   73  --   1.17961600E+02  7.29278403E+01 -1.08735845E+00  1.24903387E+01
  35   35   35     Ta   73  --   1.19652059E+02  1.61626391E+02  1.18419186E+01  1.24248845E+01
  36   36   36     Ta   73  --   1.12065045E+02  7.12177885E+01  8.40411373E-01  1.26723338E+01
  37   37   37     Ta   73  --   1.23895399E+02  7.18834882E+01 -1.11527053E+00  1.25509865E+01
  38   38   38     Ta   73  --   1.15061732E+02  7.18789430E+01 -4.92129573E+00  1.25646638E+01
  39   39   39     Ta   73  --   1.10058378E+02  9.24988342E+01 -2.40177405E+01  1.25168434E+01
  40   40   40     Ta   73  --   1.10144848E+02  2.05412548E+02  1.42601123E+01  1.25564093E+01
------------------------------------------------------------------------------------------------
  Sum                            5.73925255E+03  2.00022963E+03 -9.72750769E-11  5.02000021E+02
```

critic2 took 10.5 s, reading the grids included, with 16 threads (AMD EPYC).

The basins hold 502.000 of the cell's 502 valence electrons, and fill 850.47 of its 850.47 Å³. An atom's charge is the valence count that the calculation gives it, less the electrons N in its basin. Its radius is that of a sphere of the basin's volume.

| Site | Atoms | Fractional position | Valence | N | Charge (e) | Volume (Å³) | Radius (Å) |
| --- | --- | --- | --- | --- | --- | --- | --- |
| Ba1 | 1 | 0.000 0.692 0.140 | 10 | 8.875 | +1.125 | 26.01 | 1.84 |
| Ba2 | 1 | 0.000 0.703 0.327 | 10 | 8.821 | +1.179 | 28.08 | 1.89 |
| Ba3 | 1 | 0.000 0.212 0.597 | 10 | 8.853 | +1.147 | 26.21 | 1.84 |
| Ba4 | 1 | 0.500 0.200 0.328 | 10 | 8.778 | +1.222 | 29.88 | 1.93 |
| Ba5 | 1 | 0.000 0.194 0.043 | 10 | 8.790 | +1.210 | 27.08 | 1.86 |
| Ba6 | 1 | 0.000 0.710 0.522 | 10 | 8.834 | +1.166 | 26.32 | 1.85 |
| Ta1 | 1 | 0.500 0.705 0.730 | 13 | 12.400 | +0.600 | 16.85 | 1.59 |
| Ta2 | 1 | 0.000 0.326 0.772 | 13 | 12.490 | +0.510 | 17.48 | 1.61 |
| Ta3 | 1 | 0.000 0.201 0.884 | 13 | 12.425 | +0.575 | 17.73 | 1.62 |
| Ta4 | 1 | 0.000 0.974 0.782 | 13 | 12.672 | +0.328 | 16.61 | 1.58 |
| Ta5 | 1 | 0.500 0.041 0.714 | 13 | 12.551 | +0.449 | 18.36 | 1.64 |
| Ta6 | 1 | 0.000 0.542 0.901 | 13 | 12.565 | +0.435 | 17.05 | 1.60 |
| Ta7 | 1 | 0.500 0.833 0.838 | 13 | 12.517 | +0.483 | 16.31 | 1.57 |
| Ta8 | 1 | 0.500 0.472 0.833 | 13 | 12.556 | +0.444 | 16.32 | 1.57 |
| Ga1 | 1 | 0.500 0.690 0.942 | 13 | 13.233 | -0.233 | 15.20 | 1.54 |
| Ga2 | 1 | 0.000 0.048 0.435 | 13 | 13.354 | -0.354 | 24.07 | 1.79 |
| Ga3 | 1 | 0.500 0.514 0.043 | 13 | 13.290 | -0.290 | 22.15 | 1.74 |
| Ga4 | 1 | 0.500 0.865 0.043 | 13 | 13.332 | -0.332 | 22.10 | 1.74 |
| Ga5 | 1 | 0.000 0.872 0.675 | 13 | 13.475 | -0.475 | 18.13 | 1.63 |
| Ga6 | 1 | 0.500 0.560 0.611 | 13 | 13.346 | -0.346 | 21.36 | 1.72 |
| Ga7 | 1 | 0.500 0.886 0.613 | 13 | 13.484 | -0.484 | 21.69 | 1.73 |
| Ga8 | 1 | 0.000 0.686 0.011 | 13 | 13.359 | -0.359 | 20.03 | 1.68 |
| Ga9 | 1 | 0.000 0.354 0.222 | 13 | 13.361 | -0.361 | 24.07 | 1.79 |
| Ga10 | 1 | 0.000 0.650 0.798 | 13 | 13.730 | -0.730 | 15.78 | 1.56 |
| Ga11 | 1 | 0.000 0.543 0.674 | 13 | 13.408 | -0.408 | 18.59 | 1.64 |
| Ga12 | 1 | 0.000 0.364 0.438 | 13 | 13.323 | -0.323 | 23.77 | 1.78 |
| Ga13 | 1 | 0.500 0.529 0.236 | 13 | 13.488 | -0.488 | 24.28 | 1.80 |
| Ga14 | 1 | 0.500 0.036 0.946 | 13 | 13.305 | -0.305 | 19.02 | 1.66 |
| Ga15 | 1 | 0.500 0.045 0.507 | 13 | 13.325 | -0.325 | 22.27 | 1.75 |
| Ga16 | 1 | 0.000 0.880 0.906 | 13 | 13.384 | -0.384 | 16.70 | 1.59 |
| Ga17 | 1 | 0.500 0.347 0.146 | 13 | 13.306 | -0.306 | 23.47 | 1.78 |
| Ga18 | 1 | 0.500 0.542 0.418 | 13 | 13.496 | -0.496 | 24.84 | 1.81 |
| Ga19 | 1 | 0.500 0.866 0.235 | 13 | 13.512 | -0.512 | 24.68 | 1.81 |
| Ga20 | 1 | 0.500 0.351 0.942 | 13 | 13.508 | -0.508 | 19.12 | 1.66 |
| Ga21 | 1 | 0.500 0.366 0.706 | 13 | 13.652 | -0.652 | 19.84 | 1.68 |
| Ga22 | 1 | 0.500 0.372 0.508 | 13 | 13.316 | -0.316 | 22.21 | 1.74 |
| Ga23 | 1 | 0.500 0.025 0.142 | 13 | 13.318 | -0.318 | 22.89 | 1.76 |
| Ga24 | 1 | 0.500 0.153 0.818 | 13 | 13.772 | -0.772 | 15.73 | 1.55 |
| Ga25 | 1 | 0.500 0.866 0.419 | 13 | 13.502 | -0.502 | 24.58 | 1.80 |
| Ga26 | 1 | 0.000 0.042 0.216 | 13 | 13.289 | -0.289 | 23.61 | 1.78 |

For an error bar the charges were found again in r²SCAN with lighter settings: 500 eV, a 5×3×1 mesh, a grid of 64×120×360 points and no rVV10.

```
* Integrated atomic properties
# Integrable properties 1 to 4
# Id   cp   ncp   Name  Z   mult     Volume            Pop             Lap          electrons
  1    1    1      Ga   31  --   1.02534594E+02  3.86488829E+01 -9.77575346E-01  1.32298679E+01
  2    2    2      Ga   31  --   1.61930920E+02  3.15911053E+01 -6.42992074E-01  1.33512888E+01
  3    3    3      Ga   31  --   1.49696516E+02  3.01726169E+01 -2.82022227E-01  1.32884743E+01
  4    4    4      Ga   31  --   1.49447557E+02  3.20886815E+01  2.23618682E-01  1.33367791E+01
  5    5    5      Ga   31  --   1.22048485E+02  3.13850198E+01  4.59868961E-01  1.34711848E+01
  6    6    6      Ga   31  --   1.44169021E+02  3.78240349E+01 -1.10593278E-01  1.33422023E+01
  7    7    7      Ga   31  --   1.46745835E+02  3.06742085E+01  3.74572440E-01  1.34884082E+01
  8    8    8      Ga   31  --   1.34591709E+02  3.14856390E+01  3.01176468E-01  1.33529633E+01
  9    9    9      Ga   31  --   1.62066864E+02  3.07208113E+01  1.58413745E+00  1.33614987E+01
  10   10   10     Ga   31  --   1.06623173E+02  4.87818596E+01  1.67424429E+00  1.37324939E+01
  11   11   11     Ga   31  --   1.25458619E+02  3.13713291E+01 -1.20492255E+00  1.34127227E+01
  12   12   12     Ga   31  --   1.59927414E+02  3.02484865E+01  1.06194540E+00  1.33210517E+01
  13   13   13     Ga   31  --   1.63870636E+02  3.09339393E+01  1.68575082E-01  1.34867452E+01
  14   14   14     Ga   31  --   1.28734562E+02  3.04120914E+01 -6.85058563E-02  1.33106725E+01
  15   15   15     Ga   31  --   1.50655836E+02  3.02031084E+01  9.77490022E-02  1.33306890E+01
  16   16   16     Ga   31  --   1.12660329E+02  3.17502000E+01  3.51321431E-02  1.33861608E+01
  17   17   17     Ga   31  --   1.58812296E+02  3.01045061E+01 -8.82356377E-01  1.33122980E+01
  18   18   18     Ga   31  --   1.67967202E+02  3.15760723E+01 -3.86845216E-02  1.35024743E+01
  19   19   19     Ga   31  --   1.66747306E+02  3.20991657E+01  6.88363140E-02  1.35152930E+01
  20   20   20     Ga   31  --   1.29480968E+02  4.00771183E+01 -1.67841349E+00  1.35170073E+01
  21   21   21     Ga   31  --   1.34085087E+02  5.00304811E+01  1.88579670E+01  1.36522688E+01
  22   22   22     Ga   31  --   1.50357294E+02  3.22111336E+01  1.50897793E-01  1.33257972E+01
  23   23   23     Ga   31  --   1.54779957E+02  4.03244853E+01  1.16420341E+00  1.33221870E+01
  24   24   24     Ga   31  --   1.05929096E+02  3.04818107E+01 -6.59209432E+00  1.37642299E+01
  25   25   25     Ga   31  --   1.65784233E+02  3.53107330E+01  1.74750524E+00  1.35004440E+01
  26   26   26     Ga   31  --   1.58913686E+02  4.79631395E+01 -1.45561016E+00  1.32884600E+01
  27   27   27     Ba   56  --   1.75544739E+02  5.39591570E+01  1.78640336E-01  8.87248434E+00
  28   28   28     Ba   56  --   1.89327778E+02  5.30036822E+01  1.61179139E-01  8.81355502E+00
  29   29   29     Ba   56  --   1.76735555E+02  5.34404084E+01 -1.34880330E-01  8.84939051E+00
  30   30   30     Ba   56  --   2.01968574E+02  9.22023879E+01 -3.51854837E+00  8.77645747E+00
  31   31   31     Ba   56  --   1.82497984E+02  5.31943357E+01  2.12461355E-01  8.78443675E+00
  32   32   32     Ba   56  --   1.77451091E+02  6.17615913E+01  6.59115130E-01  8.82864487E+00
  33   33   33     Ta   73  --   1.13672247E+02  7.03591211E+01  2.41051511E+01  1.24018493E+01
  34   34   34     Ta   73  --   1.17725851E+02  1.21543836E+02  1.17145751E+01  1.24894579E+01
  35   35   35     Ta   73  --   1.19449041E+02  7.54869499E+01 -5.20996129E-02  1.24234405E+01
  36   36   36     Ta   73  --   1.11932171E+02  7.30625661E+01 -1.18925533E+01  1.26703382E+01
  37   37   37     Ta   73  --   1.24039854E+02  2.60916156E+02 -3.35899125E+01  1.25557258E+01
  38   38   38     Ta   73  --   1.14992258E+02  7.21500778E+01 -9.80157961E-01  1.25679457E+01
  39   39   39     Ta   73  --   1.10086587E+02  8.18298068E+01 -1.88914943E+00  1.25197524E+01
  40   40   40     Ta   73  --   1.09809625E+02  7.39398772E+01  9.89519884E-01  1.25429208E+01
------------------------------------------------------------------------------------------------
  Sum                            5.73925255E+03  2.09532061E+03 -2.62502020E-10  5.02000062E+02
```

critic2 took 10.5 s, reading the grids included, with 16 threads (Intel(R) Xeon(R) Processor).

The error bar is the size of the change in each element's mean. It covers the settings, but neither the functional nor the choice of how to divide space.

| Element | First run (e) | Lighter settings (e) | ± |
| --- | --- | --- | --- |
| Ba | +1.175 | +1.179 | 0.005 |
| Ta | +0.478 | +0.479 | 0.001 |
| Ga | -0.418 | -0.419 | 0.001 |

Hirshfeld's rule divides space otherwise. It shares the density at each point among the atoms in proportion to their free, neutral densities, and usually gives smaller charges. Here it was applied to the smooth valence density of the first run.

```
* Integrated atomic properties
# Integrable properties 1 to 4
# Id   cp   ncp   Name  Z   mult     Volume            Pop             Lap          electrons
  1    1    1      Ga   31  --   9.72689246E+01  3.08217447E+01 -2.48936915E-01  1.29672669E+01
  2    2    2      Ga   31  --   1.38385116E+02  3.86007390E+01 -5.86744044E-01  1.30217742E+01
  3    3    3      Ga   31  --   1.32008253E+02  3.29510463E+01 -5.01145050E-01  1.30002887E+01
  4    4    4      Ga   31  --   1.31282786E+02  3.01085536E+01 -4.67853753E-01  1.30203574E+01
  5    5    5      Ga   31  --   1.05887095E+02  2.98638386E+01 -5.47227327E-01  1.29881701E+01
  6    6    6      Ga   31  --   1.26782872E+02  3.15153167E+01 -5.16328387E-01  1.30140914E+01
  7    7    7      Ga   31  --   1.24382024E+02  3.05672846E+01 -6.15954992E-01  1.30307398E+01
  8    8    8      Ga   31  --   1.19606399E+02  3.07644693E+01 -3.67145938E-01  1.30329016E+01
  9    9    9      Ga   31  --   1.38904039E+02  4.17389645E+01 -5.88697166E-01  1.30289173E+01
  10   10   10     Ga   31  --   8.78295706E+01  2.99500749E+01 -5.55110731E-01  1.29893312E+01
  11   11   11     Ga   31  --   1.10735355E+02  3.54987441E+01 -4.83154610E-01  1.30009908E+01
  12   12   12     Ga   31  --   1.38211912E+02  3.08039807E+01 -4.61450145E-01  1.30159303E+01
  13   13   13     Ga   31  --   1.37653352E+02  3.34083772E+01 -6.23823040E-01  1.30519873E+01
  14   14   14     Ga   31  --   1.15242493E+02  3.05591239E+01 -3.21834696E-01  1.29970925E+01
  15   15   15     Ga   31  --   1.33737417E+02  3.02983689E+01 -5.00390219E-01  1.30094416E+01
  16   16   16     Ga   31  --   1.00283485E+02  3.14667310E+01 -3.42926111E-01  1.29640274E+01
  17   17   17     Ga   31  --   1.39220373E+02  4.55414143E+01 -6.39228028E-01  1.29983758E+01
  18   18   18     Ga   31  --   1.39159948E+02  3.07397221E+01 -6.36745284E-01  1.30565903E+01
  19   19   19     Ga   31  --   1.38360902E+02  3.01728459E+01 -6.50225075E-01  1.30605090E+01
  20   20   20     Ga   31  --   1.10319682E+02  3.07119235E+01 -4.23943673E-01  1.30037411E+01
  21   21   21     Ga   31  --   1.08067171E+02  3.32555353E+01 -6.19402332E-01  1.30137400E+01
  22   22   22     Ga   31  --   1.33854045E+02  2.99379231E+01 -5.09368241E-01  1.30058182E+01
  23   23   23     Ga   31  --   1.36722349E+02  3.01877246E+01 -4.60042086E-01  1.30109107E+01
  24   24   24     Ga   31  --   8.70317727E+01  3.07211747E+01 -5.56054148E-01  1.29959566E+01
  25   25   25     Ga   31  --   1.38144110E+02  3.21465390E+01 -6.38697851E-01  1.30579837E+01
  26   26   26     Ga   31  --   1.38892570E+02  3.07127917E+01 -4.26518472E-01  1.30126667E+01
  27   27   27     Ba   56  --   2.34705978E+02  5.47763520E+01  1.88504725E+00  9.97552862E+00
  28   28   28     Ba   56  --   2.63613893E+02  5.62100249E+01  1.55517118E+00  9.90340826E+00
  29   29   29     Ba   56  --   2.33090233E+02  5.43186583E+01  1.82732374E+00  9.94631681E+00
  30   30   30     Ba   56  --   2.79968506E+02  5.54845966E+01  1.55386385E+00  9.84761696E+00
  31   31   31     Ba   56  --   2.45234399E+02  5.99571921E+01  1.87926747E+00  9.90716769E+00
  32   32   32     Ba   56  --   2.36232419E+02  5.45811100E+01  1.82068766E+00  9.93732181E+00
  33   33   33     Ta   73  --   1.30781348E+02  7.11136917E+01  5.95941116E-01  1.29723319E+01
  34   34   34     Ta   73  --   1.32432262E+02  7.34109814E+01  6.48719795E-01  1.29853026E+01
  35   35   35     Ta   73  --   1.36747321E+02  1.62173703E+02 -1.69452595E-02  1.29865558E+01
  36   36   36     Ta   73  --   1.21958824E+02  7.16012009E+01  4.16630566E-01  1.30650328E+01
  37   37   37     Ta   73  --   1.39800926E+02  7.23321394E+01  3.47791370E-01  1.30145056E+01
  38   38   38     Ta   73  --   1.30406990E+02  7.23602039E+01  7.89917528E-01  1.30604309E+01
  39   39   39     Ta   73  --   1.23723437E+02  9.29885128E+01  4.47837598E-01  1.30190967E+01
  40   40   40     Ta   73  --   1.22581996E+02  2.05876312E+02 -4.62305458E-01  1.30298041E+01
------------------------------------------------------------------------------------------------
  Sum                            5.73925255E+03  2.00022963E+03  9.80652973E-08  5.02000021E+02
```

critic2 took 28.6 s, reading the grids included, with 16 threads (AMD EPYC).

| Element | Valence | Mean N | Hirshfeld charge (e) | Bader charge (e) |
| --- | --- | --- | --- | --- |
| Ba | 10 | 9.920 | +0.080 | +1.175 |
| Ta | 13 | 13.017 | -0.017 | +0.478 |
| Ga | 13 | 13.013 | -0.013 | -0.418 |

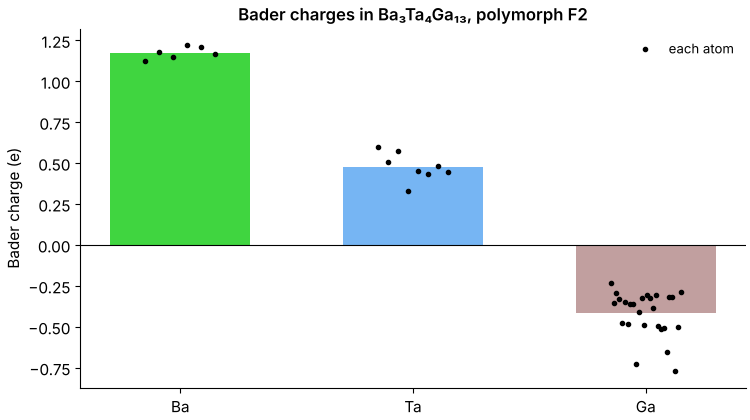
Ordering F2-1 (Pm). The Bader charge of each atom (dots) and each element's mean (bars).

Neighbours are pairs with no third atom in the sphere that they span, and within 1.2 times either atom's nearest distance, with each distance scaled by the two covalent radii. A contact with under a fifth of the density of the densest one between the same elements is left out, as is one whose line dips twice. Along each pair's straight line the density of all electrons was interpolated, and its least value found. That lies close to the bond critical point of an unbent bond. It is low where closed shells touch, and higher where electrons are shared. Its place divides the distance into two radii.

| Pair | Distance (Å) | In the cell | Least density (e/Å³) | First radius (Å) | Second radius (Å) |
| --- | --- | --- | --- | --- | --- |
| Ta1–Ta5 | 2.751 | 1 | 0.417 | 1.38 | 1.38 |
| Ta4–Ta5 | 2.782 | 2 | 0.396 | 1.42 | 1.36 |
| Ta6–Ta8 | 2.783 | 2 | 0.407 | 1.39 | 1.39 |
| Ta1–Ta7 | 2.791 | 1 | 0.372 | 1.40 | 1.40 |
| Ta3–Ta6 | 2.792 | 1 | 0.372 | 1.40 | 1.40 |
| Ta4–Ta7 | 2.826 | 2 | 0.371 | 1.41 | 1.41 |
| Ta2–Ta4 | 2.860 | 1 | 0.339 | 1.46 | 1.40 |
| Ta2–Ta8 | 2.879 | 2 | 0.347 | 1.41 | 1.47 |
| Ta2–Ta3 | 2.882 | 1 | 0.329 | 1.44 | 1.44 |
| Ta7–Ta8 | 2.922 | 1 | 0.307 | 1.49 | 1.43 |
| Ta3–Ta4 | 3.050 | 1 | 0.273 | 1.56 | 1.49 |
| Ta1–Ta8 | 3.147 | 1 | 0.234 | 1.60 | 1.54 |
| Ta1–Ta4 | 3.318 | 2 | 0.227 | 1.76 | 1.56 |
| Ta3–Ta8 | 3.340 | 2 | 0.219 | 1.74 | 1.60 |
| Ta8–Ga24 | 2.602 | 1 | 0.359 | 1.33 | 1.27 |
| Ta5–Ga21 | 2.643 | 1 | 0.373 | 1.37 | 1.27 |
| Ta7–Ga24 | 2.647 | 1 | 0.348 | 1.38 | 1.27 |
| Ta5–Ga24 | 2.652 | 1 | 0.328 | 1.35 | 1.30 |
| Ta3–Ga16 | 2.654 | 1 | 0.332 | 1.38 | 1.27 |
| Ta6–Ga10 | 2.654 | 1 | 0.341 | 1.35 | 1.30 |
| Ta4–Ga10 | 2.659 | 1 | 0.331 | 1.36 | 1.30 |
| Ta6–Ga1 | 2.672 | 2 | 0.326 | 1.39 | 1.28 |
| Ta2–Ga10 | 2.685 | 1 | 0.332 | 1.40 | 1.29 |
| Ta4–Ga5 | 2.689 | 1 | 0.316 | 1.34 | 1.34 |
| Ta5–Ga7 | 2.718 | 1 | 0.313 | 1.39 | 1.33 |
| Ta3–Ga24 | 2.724 | 2 | 0.300 | 1.36 | 1.36 |
| Ta2–Ga21 | 2.731 | 2 | 0.292 | 1.39 | 1.34 |
| Ta6–Ga16 | 2.737 | 1 | 0.313 | 1.42 | 1.31 |
| Ta5–Ga5 | 2.742 | 2 | 0.295 | 1.37 | 1.37 |
| Ta7–Ga16 | 2.745 | 2 | 0.276 | 1.40 | 1.35 |
| Ta7–Ga1 | 2.758 | 1 | 0.263 | 1.38 | 1.38 |
| Ta4–Ga24 | 2.760 | 2 | 0.280 | 1.35 | 1.41 |
| Ta8–Ga10 | 2.764 | 2 | 0.278 | 1.35 | 1.41 |
| Ta1–Ga10 | 2.766 | 2 | 0.286 | 1.38 | 1.38 |
| Ta1–Ga21 | 2.798 | 1 | 0.268 | 1.43 | 1.37 |
| Ta8–Ga20 | 2.798 | 1 | 0.261 | 1.40 | 1.40 |
| Ta7–Ga10 | 2.809 | 2 | 0.268 | 1.38 | 1.43 |
| Ta2–Ga24 | 2.827 | 2 | 0.260 | 1.39 | 1.44 |
| Ta3–Ga20 | 2.854 | 2 | 0.266 | 1.43 | 1.43 |
| Ta6–Ga8 | 2.856 | 1 | 0.263 | 1.40 | 1.46 |
| Ta6–Ga20 | 2.860 | 2 | 0.260 | 1.40 | 1.46 |
| Ta1–Ga11 | 2.875 | 2 | 0.236 | 1.44 | 1.44 |
| Ta1–Ga5 | 2.897 | 2 | 0.246 | 1.45 | 1.45 |
| Ta2–Ga11 | 2.962 | 1 | 0.222 | 1.51 | 1.45 |
| Ta3–Ga14 | 2.964 | 2 | 0.225 | 1.48 | 1.48 |
| Ta7–Ga14 | 3.037 | 1 | 0.206 | 1.55 | 1.49 |
| Ta1–Ga6 | 3.069 | 1 | 0.205 | 1.60 | 1.47 |
| Ta4–Ga16 | 3.084 | 1 | 0.203 | 1.48 | 1.60 |
| Ta8–Ga1 | 3.131 | 1 | 0.212 | 1.50 | 1.63 |
| Ta1–Ga7 | 3.180 | 1 | 0.181 | 1.59 | 1.59 |
| Ga26–Ga9 | 2.528 | 1 | 0.367 | 1.26 | 1.26 |
| Ga14–Ga20 | 2.553 | 1 | 0.327 | 1.30 | 1.25 |
| Ga12–Ga2 | 2.562 | 1 | 0.346 | 1.28 | 1.28 |
| Ga15–Ga25 | 2.563 | 1 | 0.317 | 1.31 | 1.26 |
| Ga18–Ga22 | 2.588 | 1 | 0.304 | 1.27 | 1.32 |
| Ga19–Ga23 | 2.598 | 1 | 0.305 | 1.27 | 1.32 |
| Ga13–Ga17 | 2.600 | 1 | 0.300 | 1.27 | 1.33 |
| Ga17–Ga23 | 2.605 | 1 | 0.333 | 1.30 | 1.30 |
| Ga18–Ga25 | 2.619 | 1 | 0.322 | 1.31 | 1.31 |
| Ga13–Ga9 | 2.627 | 2 | 0.309 | 1.31 | 1.31 |
| Ga6–Ga7 | 2.640 | 1 | 0.310 | 1.32 | 1.32 |
| Ga5–Ga7 | 2.646 | 2 | 0.298 | 1.32 | 1.32 |
| Ga15–Ga22 | 2.647 | 1 | 0.315 | 1.32 | 1.32 |
| Ga19–Ga26 | 2.654 | 2 | 0.294 | 1.33 | 1.33 |
| Ga11–Ga6 | 2.662 | 2 | 0.282 | 1.36 | 1.30 |
| Ga2–Ga25 | 2.663 | 2 | 0.291 | 1.33 | 1.33 |
| Ga11–Ga5 | 2.665 | 1 | 0.280 | 1.36 | 1.31 |
| Ga12–Ga18 | 2.667 | 2 | 0.289 | 1.33 | 1.33 |
| Ga14–Ga16 | 2.692 | 2 | 0.274 | 1.35 | 1.35 |
| Ga23–Ga4 | 2.706 | 1 | 0.289 | 1.33 | 1.38 |
| Ga3–Ga8 | 2.716 | 2 | 0.255 | 1.36 | 1.36 |
| Ga13–Ga19 | 2.722 | 1 | 0.285 | 1.36 | 1.36 |
| Ga14–Ga4 | 2.724 | 1 | 0.287 | 1.36 | 1.36 |
| Ga11–Ga21 | 2.727 | 2 | 0.263 | 1.36 | 1.36 |
| Ga4–Ga8 | 2.728 | 2 | 0.257 | 1.36 | 1.36 |
| Ga1–Ga20 | 2.751 | 1 | 0.239 | 1.38 | 1.38 |
| Ga20–Ga3 | 2.752 | 1 | 0.261 | 1.35 | 1.40 |
| Ga12–Ga22 | 2.765 | 2 | 0.248 | 1.38 | 1.38 |
| Ga21–Ga6 | 2.780 | 1 | 0.224 | 1.39 | 1.39 |
| Ga1–Ga4 | 2.782 | 1 | 0.229 | 1.39 | 1.39 |
| Ga15–Ga2 | 2.790 | 2 | 0.241 | 1.40 | 1.40 |
| Ga1–Ga14 | 2.797 | 1 | 0.222 | 1.40 | 1.40 |
| Ga23–Ga26 | 2.824 | 2 | 0.231 | 1.41 | 1.41 |
| Ga17–Ga3 | 2.826 | 1 | 0.238 | 1.41 | 1.41 |
| Ga1–Ga3 | 2.839 | 1 | 0.194 | 1.45 | 1.39 |
| Ga3–Ga4 | 2.848 | 1 | 0.221 | 1.42 | 1.42 |
| Ga17–Ga9 | 2.848 | 2 | 0.221 | 1.42 | 1.42 |
| Ga15–Ga7 | 2.858 | 1 | 0.234 | 1.43 | 1.43 |
| Ga22–Ga6 | 2.885 | 1 | 0.226 | 1.41 | 1.47 |
| Ba1–Ga8 | 3.118 | 1 | 0.159 | 1.62 | 1.50 |
| Ba3–Ga11 | 3.241 | 1 | 0.128 | 1.69 | 1.56 |
| Ba6–Ga6 | 3.304 | 2 | 0.118 | 1.69 | 1.62 |
| Ba3–Ga22 | 3.324 | 2 | 0.115 | 1.70 | 1.63 |
| Ba3–Ga15 | 3.331 | 2 | 0.112 | 1.70 | 1.63 |
| Ba1–Ga26 | 3.348 | 1 | 0.107 | 1.71 | 1.64 |
| Ba3–Ga5 | 3.352 | 1 | 0.108 | 1.71 | 1.64 |
| Ba2–Ga18 | 3.364 | 2 | 0.110 | 1.72 | 1.65 |
| Ba2–Ga25 | 3.365 | 2 | 0.111 | 1.72 | 1.65 |
| Ba2–Ga19 | 3.380 | 2 | 0.108 | 1.72 | 1.66 |
| Ba2–Ga13 | 3.383 | 2 | 0.106 | 1.73 | 1.66 |
| Ba5–Ga3 | 3.388 | 2 | 0.104 | 1.73 | 1.66 |
| Ba1–Ga9 | 3.389 | 1 | 0.101 | 1.73 | 1.66 |
| Ba6–Ga7 | 3.396 | 2 | 0.107 | 1.73 | 1.66 |
| Ba6–Ga12 | 3.430 | 1 | 0.094 | 1.75 | 1.68 |
| Ba1–Ga19 | 3.440 | 2 | 0.101 | 1.75 | 1.69 |
| Ba1–Ga13 | 3.443 | 2 | 0.099 | 1.76 | 1.69 |
| Ba5–Ga14 | 3.446 | 2 | 0.097 | 1.72 | 1.72 |
| Ba5–Ga4 | 3.446 | 2 | 0.095 | 1.76 | 1.69 |
| Ba3–Ga7 | 3.453 | 2 | 0.101 | 1.73 | 1.73 |
| Ba6–Ga2 | 3.458 | 1 | 0.090 | 1.76 | 1.69 |
| Ba1–Ga23 | 3.472 | 2 | 0.096 | 1.74 | 1.74 |
| Ba4–Ga19 | 3.485 | 1 | 0.101 | 1.74 | 1.74 |
| Ba4–Ga18 | 3.490 | 1 | 0.099 | 1.75 | 1.75 |
| Ba4–Ga13 | 3.492 | 1 | 0.097 | 1.75 | 1.75 |
| Ba4–Ga25 | 3.493 | 1 | 0.098 | 1.75 | 1.75 |
| Ba1–Ga3 | 3.497 | 2 | 0.093 | 1.75 | 1.75 |
| Ba5–Ga17 | 3.507 | 2 | 0.087 | 1.75 | 1.75 |
| Ba6–Ga15 | 3.510 | 2 | 0.091 | 1.75 | 1.75 |
| Ba6–Ga22 | 3.512 | 2 | 0.091 | 1.76 | 1.76 |
| Ba5–Ga23 | 3.515 | 2 | 0.086 | 1.76 | 1.76 |
| Ba1–Ga4 | 3.516 | 2 | 0.092 | 1.76 | 1.76 |
| Ba5–Ga20 | 3.520 | 2 | 0.090 | 1.76 | 1.76 |
| Ba6–Ga25 | 3.547 | 2 | 0.089 | 1.77 | 1.77 |
| Ba1–Ga17 | 3.554 | 2 | 0.088 | 1.78 | 1.78 |
| Ba6–Ga18 | 3.574 | 2 | 0.086 | 1.79 | 1.79 |
| Ba3–Ga6 | 3.582 | 2 | 0.087 | 1.79 | 1.79 |
| Ba4–Ga9 | 3.595 | 2 | 0.081 | 1.80 | 1.80 |
| Ba4–Ga2 | 3.607 | 2 | 0.080 | 1.80 | 1.80 |
| Ba3–Ga21 | 3.625 | 2 | 0.081 | 1.78 | 1.85 |
| Ba4–Ga12 | 3.659 | 2 | 0.074 | 1.79 | 1.87 |
| Ba4–Ga26 | 3.676 | 2 | 0.073 | 1.80 | 1.87 |
| Ba2–Ga9 | 3.762 | 1 | 0.073 | 1.81 | 1.96 |
| Ba2–Ga2 | 3.794 | 1 | 0.071 | 1.82 | 1.97 |
| Ba2–Ga26 | 3.841 | 1 | 0.068 | 1.84 | 2.00 |
| Ba2–Ga12 | 3.851 | 1 | 0.068 | 1.85 | 2.00 |
| Ba6–Ga5 | 3.884 | 1 | 0.060 | 1.86 | 2.02 |
| Ba6–Ga11 | 3.913 | 1 | 0.063 | 1.88 | 2.03 |
| Ba3–Ga12 | 4.026 | 1 | 0.058 | 1.93 | 2.09 |
| Ba3–Ga2 | 4.077 | 1 | 0.056 | 1.92 | 2.16 |
| Ba5–Ta3 | 3.825 | 1 | 0.075 | 1.84 | 1.99 |
| Ba3–Ta5 | 3.839 | 2 | 0.078 | 1.84 | 2.00 |
| Ba3–Ta2 | 4.310 | 1 | 0.055 | 1.94 | 2.37 |
| Ba5–Ta6 | 4.453 | 1 | 0.052 | 1.96 | 2.49 |
| Ba1–Ba1 | 4.373 | 1 | 0.036 | 2.19 | 2.19 |
| Ba2–Ba2 | 4.373 | 1 | 0.040 | 2.19 | 2.19 |
| Ba3–Ba3 | 4.373 | 1 | 0.036 | 2.19 | 2.19 |
| Ba4–Ba4 | 4.373 | 1 | 0.029 | 2.19 | 2.19 |
| Ba5–Ba5 | 4.373 | 1 | 0.035 | 2.19 | 2.19 |
| Ba6–Ba6 | 4.373 | 1 | 0.036 | 2.19 | 2.19 |
| Ba3–Ba6 | 4.424 | 1 | 0.036 | 2.21 | 2.21 |
| Ba3–Ba6 | 4.436 | 1 | 0.036 | 2.22 | 2.22 |
| Ba1–Ba2 | 4.474 | 1 | 0.035 | 2.28 | 2.19 |
| Ba2–Ba4 | 4.576 | 2 | 0.032 | 2.29 | 2.29 |

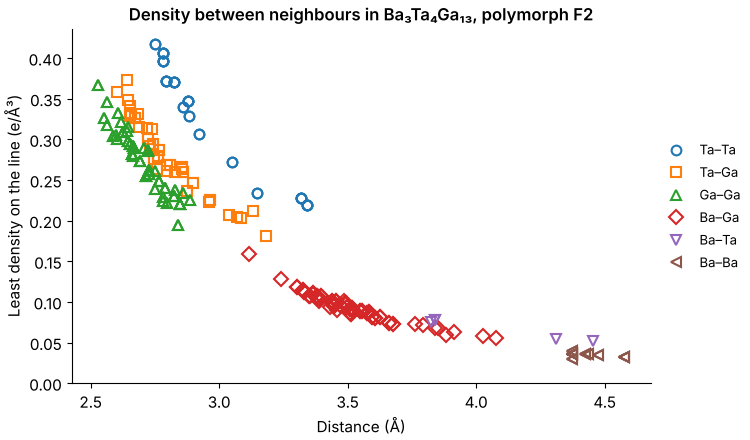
Ordering F2-1 (Pm). The least electron density on the straight line between each pair of neighbours, against their distance.

This is the density in e/Å³ along the densest contact of each pair of elements, against the share of the way from the first atom to the second.

| Share | Ta–Ta, 2.75 Å | Ta–Ga, 2.64 Å | Ga–Ga, 2.53 Å | Ba–Ga, 3.12 Å | Ba–Ta, 3.84 Å | Ba–Ba, 4.37 Å |
| --- | --- | --- | --- | --- | --- | --- |
| 0.15 | 23.4 | 27.7 | 22.9 | 14.3 | 5.33 | 3.12 |
| 0.20 | 8.07 | 9.42 | 6.94 | 3.78 | 1.91 | 1.31 |
| 0.25 | 3.56 | 4.3 | 2.3 | 1.82 | 0.966 | 0.573 |
| 0.30 | 1.65 | 2.02 | 0.997 | 1.05 | 0.459 | 0.233 |
| 0.35 | 0.865 | 1.01 | 0.586 | 0.591 | 0.215 | 0.101 |
| 0.40 | 0.56 | 0.59 | 0.438 | 0.334 | 0.115 | 0.0564 |
| 0.45 | 0.446 | 0.426 | 0.382 | 0.208 | 0.0823 | 0.0429 |
| 0.50 | 0.417 | 0.376 | 0.367 | 0.163 | 0.0786 | 0.0401 |
| 0.55 | 0.444 | 0.382 | 0.381 | 0.166 | 0.0896 | 0.0429 |
| 0.60 | 0.559 | 0.431 | 0.437 | 0.204 | 0.114 | 0.0564 |
| 0.65 | 0.872 | 0.555 | 0.584 | 0.279 | 0.162 | 0.101 |
| 0.70 | 1.67 | 0.873 | 0.994 | 0.439 | 0.292 | 0.233 |
| 0.75 | 3.62 | 1.88 | 2.3 | 0.866 | 0.721 | 0.573 |
| 0.80 | 8.17 | 5.6 | 6.94 | 2.47 | 2.2 | 1.31 |
| 0.85 | 23.4 | 19.5 | 22.9 | 9.94 | 6.97 | 3.12 |

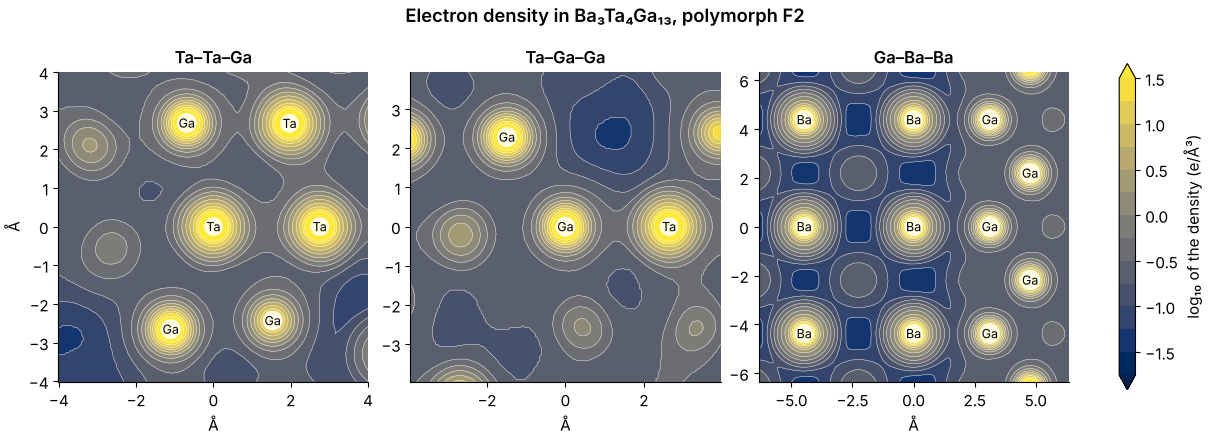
Ordering F2-1 (Pm). The density of all electrons in planes through Ta–Ta–Ga, Ta–Ga–Ga and Ga–Ba–Ba, with contours a quarter of a decade apart. Atoms within 0.35 Å of a plane are labelled.

The electron localisation function, ELF, is near 1 where electrons pair, 0.5 in a uniform gas, and near 0 between closed shells. It was found from the smooth valence orbitals on a grid of 28×50×144 points, so it is only qualitative near a nucleus, and means nothing inside the cores. These are its values along the same lines.

| Share | Ta–Ta | Ta–Ga | Ga–Ga | Ba–Ga | Ba–Ta | Ba–Ba |
| --- | --- | --- | --- | --- | --- | --- |
| 0.25 | 0.74 | 0.80 | 0.17 | 0.89 | 0.88 | 0.80 |
| 0.30 | 0.55 | 0.68 | 0.23 | 0.86 | 0.73 | 0.48 |
| 0.35 | 0.36 | 0.46 | 0.25 | 0.73 | 0.38 | 0.13 |
| 0.40 | 0.32 | 0.32 | 0.37 | 0.46 | 0.12 | 0.05 |
| 0.45 | 0.37 | 0.32 | 0.55 | 0.19 | 0.08 | 0.04 |
| 0.50 | 0.41 | 0.42 | 0.63 | 0.13 | 0.12 | 0.05 |
| 0.55 | 0.36 | 0.51 | 0.55 | 0.20 | 0.17 | 0.04 |
| 0.60 | 0.31 | 0.44 | 0.37 | 0.34 | 0.16 | 0.05 |
| 0.65 | 0.37 | 0.31 | 0.25 | 0.34 | 0.13 | 0.13 |
| 0.70 | 0.58 | 0.25 | 0.22 | 0.25 | 0.15 | 0.48 |
| 0.75 | 0.77 | 0.21 | 0.17 | 0.23 | 0.36 | 0.80 |

| Pair | Mean ELF where the density is least |
| --- | --- |
| Ta–Ta | 0.41 |
| Ta–Ga | 0.31 |
| Ga–Ga | 0.50 |
| Ba–Ga | 0.09 |
| Ba–Ta | 0.08 |
| Ba–Ba | 0.04 |

Its maxima above 0.6 that lie over 0.45 Å from every nucleus mark bonding pairs, lone pairs, or the closed outer shell of an anion or a cation. One this close to a heavy atom can lie inside its core. In a void with almost no density the function is unreliable. This is the highest beside each site.

| Nearest site | ELF | Fractional position | Distance (Å) | Next nearest | Its distance (Å) |
| --- | --- | --- | --- | --- | --- |
| Ba1 | 0.91 | 0.000 0.700 0.174 | 0.80 | Ga26 | 2.94 |
| Ba3 | 0.91 | 0.000 0.120 0.583 | 0.80 | Ga15 | 2.90 |
| Ba5 | 0.90 | 0.000 0.220 0.076 | 0.82 | Ga17 | 2.93 |
| Ba4 | 0.90 | 0.500 0.220 0.361 | 0.81 | Ga18 | 2.93 |
| Ba2 | 0.90 | 0.964 0.800 0.333 | 0.81 | Ga25 | 2.93 |
| Ba6 | 0.90 | 0.143 0.720 0.500 | 0.82 | Ga25 | 2.77 |
| Ta8 | 0.86 | 0.500 0.420 0.840 | 0.45 | Ga24 | 2.22 |
| Ta4 | 0.86 | 0.000 0.920 0.771 | 0.51 | Ga10 | 2.29 |
| Ta3 | 0.86 | 0.107 0.200 0.882 | 0.47 | Ga24 | 2.33 |
| Ta1 | 0.86 | 0.607 0.700 0.729 | 0.47 | Ga10 | 2.41 |
| Ta7 | 0.85 | 0.500 0.820 0.819 | 0.46 | Ta1 | 2.34 |
| Ta6 | 0.85 | 0.000 0.600 0.896 | 0.49 | Ga16 | 2.28 |
| Ta2 | 0.85 | 0.000 0.320 0.792 | 0.47 | Ta3 | 2.43 |
| Ta5 | 0.85 | 0.500 0.980 0.715 | 0.50 | Ta1 | 2.26 |
| Ga9 | 0.71 | 0.000 0.200 0.257 | 1.51 | Ga26 | 1.60 |
| Ga2 | 0.70 | 0.000 0.200 0.396 | 1.57 | Ga12 | 1.66 |
| Ga6 | 0.69 | 0.500 0.720 0.583 | 1.46 | Ga7 | 1.51 |
| Ga22 | 0.68 | 0.500 0.220 0.535 | 1.40 | Ga15 | 1.55 |
| Ga17 | 0.67 | 0.500 0.200 0.118 | 1.36 | Ga23 | 1.53 |
| Ga21 | 0.66 | 0.500 0.240 0.667 | 1.38 | Ta5 | 1.98 |
| Ga19 | 0.66 | 0.500 0.900 0.292 | 1.38 | Ba4 | 2.57 |
| Ga18 | 0.65 | 0.500 0.520 0.354 | 1.53 | Ba4 | 2.66 |
| Ga14 | 0.65 | 0.500 0.020 0.007 | 1.48 | Ga4 | 1.53 |
| Ga3 | 0.65 | 0.500 0.360 0.007 | 1.51 | Ga20 | 1.56 |
| Ga25 | 0.64 | 0.500 0.880 0.354 | 1.56 | Ba4 | 2.67 |
| Ga20 | 0.63 | 0.179 0.360 0.931 | 1.43 | Ta6 | 1.82 |
| Ga7 | 0.62 | 0.500 0.060 0.639 | 1.53 | Ta5 | 1.81 |
| Ga5 | 0.62 | 0.750 0.880 0.722 | 1.58 | Ta5 | 1.72 |
| Ga13 | 0.61 | 0.214 0.460 0.264 | 1.53 | Ga9 | 1.61 |
| Ga4 | 0.61 | 0.500 0.940 0.090 | 1.29 | Ga23 | 1.42 |

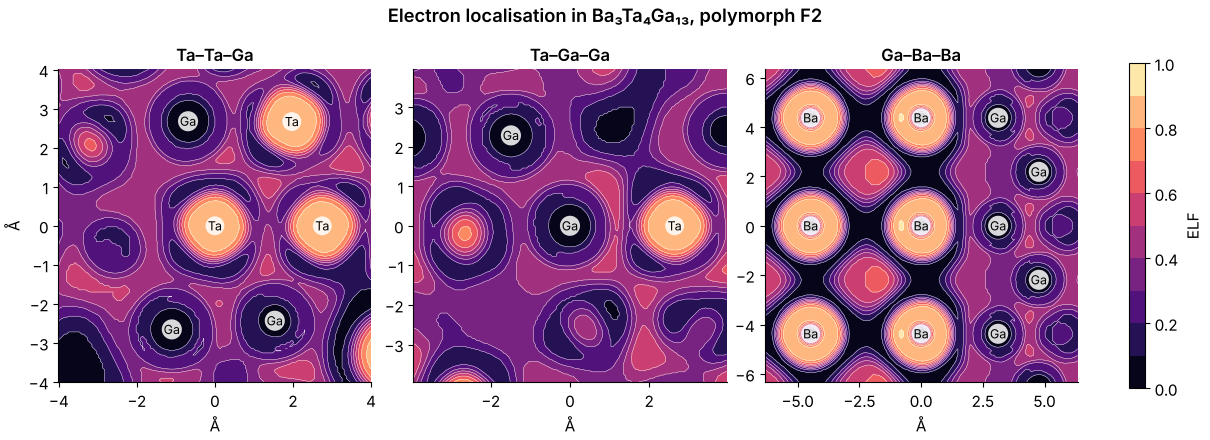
Ordering F2-1 (Pm). The electron localisation function of the valence electrons in planes through Ta–Ta–Ga, Ta–Ga–Ga and Ga–Ba–Ba. Atoms within 0.35 Å of a plane are labelled, and values inside their cores mean nothing. Any specks or ragged edges where the density is low are numerical noise.

VASP averages an electron's electrostatic energy in the smooth density over a small sphere round each nucleus. Between atoms of one element, a lower energy tends to bind the core electrons more tightly. It isn't a core level, which also feels exchange and correlation, and the true shape of the atom's own shells inside its sphere. So calculated core levels can split by more or less. These are VASP's values in eV, with the atoms in order of atomic number.

```
 average (electrostatic) potential at core
       1-114.0140       2-113.6451       3-113.7752       4-113.7309       5-113.6420
       6-113.7926       7-113.5957       8-113.6397       9-113.6260      10-113.4504
      11-113.8974      12-113.6720      13-113.5946      14-113.8172      15-113.7258
      16-113.8684      17-113.7071      18-113.5629      19-113.5206      20-113.5305
      21-113.5680      22-113.7708      23-113.7081      24-113.4064      25-113.5677
      26-113.6486      27 -85.2515      28 -85.5595      29 -85.3433      30 -85.9785
      31 -85.7033      32 -85.4872      33 -93.1728      34 -92.8520      35 -93.0642
      36 -92.2501      37 -92.6610      38 -92.5697      39 -92.7530      40 -92.5518
```

| Site | Energy at the core (eV) | Below the element's mean (eV) | Madelung potential of the Bader charges (V) |
| --- | --- | --- | --- |
| Ba1 | -85.251 | -0.30 | -8.26 |
| Ba2 | -85.559 | +0.01 | -5.58 |
| Ba3 | -85.343 | -0.21 | -7.46 |
| Ba4 | -85.978 | +0.42 | -5.90 |
| Ba5 | -85.703 | +0.15 | -8.52 |
| Ba6 | -85.487 | -0.07 | -7.99 |
| Ta1 | -93.173 | +0.44 | -5.97 |
| Ta2 | -92.852 | +0.12 | -4.01 |
| Ta3 | -93.064 | +0.33 | -4.85 |
| Ta4 | -92.250 | -0.48 | -1.63 |
| Ta5 | -92.661 | -0.07 | -2.96 |
| Ta6 | -92.570 | -0.16 | -4.49 |
| Ta7 | -92.753 | +0.02 | -4.30 |
| Ta8 | -92.552 | -0.18 | -2.98 |
| Ga1 | -114.014 | +0.34 | -1.80 |
| Ga2 | -113.645 | -0.03 | +1.76 |
| Ga3 | -113.775 | +0.10 | +0.10 |
| Ga4 | -113.731 | +0.06 | -0.21 |
| Ga5 | -113.642 | -0.03 | +3.14 |
| Ga6 | -113.793 | +0.12 | +0.81 |
| Ga7 | -113.596 | -0.08 | +3.03 |
| Ga8 | -113.640 | -0.03 | -1.00 |
| Ga9 | -113.626 | -0.05 | +1.61 |
| Ga10 | -113.450 | -0.22 | +6.72 |
| Ga11 | -113.897 | +0.23 | +0.48 |
| Ga12 | -113.672 | 0.00 | +1.49 |
| Ga13 | -113.595 | -0.08 | +3.89 |
| Ga14 | -113.817 | +0.14 | -0.07 |
| Ga15 | -113.726 | +0.05 | +1.38 |
| Ga16 | -113.868 | +0.20 | +0.82 |
| Ga17 | -113.707 | +0.03 | +0.61 |
| Ga18 | -113.563 | -0.11 | +4.09 |
| Ga19 | -113.521 | -0.15 | +4.21 |
| Ga20 | -113.531 | -0.14 | +3.33 |
| Ga21 | -113.568 | -0.10 | +4.34 |
| Ga22 | -113.771 | +0.10 | +1.39 |
| Ga23 | -113.708 | +0.04 | +0.64 |
| Ga24 | -113.406 | -0.27 | +7.57 |
| Ga25 | -113.568 | -0.10 | +4.06 |
| Ga26 | -113.649 | -0.02 | +0.88 |

The Madelung potentials are Ewald sums over point charges at the other nuclei. A higher one binds electrons more tightly, but it leaves out the atom's own charge and the shapes of its neighbours, so it need not follow small shifts. Their energy, E = ½ Σ qV, is -1.21 eV per atom with the Bader charges.

### Ordering F2-4 (Pm)

The cell has 40 atoms, and these vectors in Å, which fix the axes x, y and z and all fractional coordinates: a₁ = (0.0000, -4.4328, 0.0000); a₂ = (-8.1471, 0.0000, 0.0000); a₃ = (1.3982, 0.0000, -23.8807). The density is that of r²SCAN+rVV10 in VASP at 600 eV, on an 8×4×2 mesh of k-points, and is tabulated on a grid of 80×144×400 points.

```
       N       E                     dE             d eps       ncg     rms          rms(c)
DAV:   1    -0.868280599840E+03   -0.86828E+03   -0.12208E-03 19640   0.604E-02    0.378E-01
DAV:   2    -0.868280609605E+03   -0.97650E-05   -0.26740E-04 17240   0.138E-01    0.294E-01
DAV:   3    -0.868284107897E+03   -0.34983E-02   -0.13745E-02 18768   0.948E-01    0.366E-01
DAV:   4    -0.868280434558E+03    0.36733E-02   -0.11895E-02 19048   0.812E-01    0.238E-01
DAV:   5    -0.868280946649E+03   -0.51209E-03   -0.20083E-03 18680   0.359E-01    0.165E-01
DAV:   6    -0.868280489971E+03    0.45668E-03   -0.18218E-03 17424   0.364E-01    0.706E-02
DAV:   7    -0.868280481892E+03    0.80790E-05   -0.76651E-05 14920   0.493E-02
   1 F= -.86828048E+03 E0= -.86824429E+03  d E =-.723912E-01
```

This is critic2's table, with the atoms in order of atomic number. Volumes are in bohr³, each of 0.14818 Å³. The last column has the valence electrons in each basin, and the columns cp, ncp and mult, which label the sites, aren't used. Nor are Pop and Lap, the sums of the whole density and its Laplacian, which the cusps spoil.

```
* Integrated atomic properties
# Integrable properties 1 to 4
# Id   cp   ncp   Name  Z   mult     Volume            Pop             Lap          electrons
  1    1    1      Ga   31  --   1.21649008E+02  3.45302497E+01  3.14513374E-01  1.32192023E+01
  2    2    2      Ga   31  --   1.65571407E+02  3.03650692E+01  5.11261594E-01  1.33411094E+01
  3    3    3      Ga   31  --   1.61836452E+02  3.04858776E+01 -1.10659216E+00  1.33754667E+01
  4    4    4      Ga   31  --   1.55898129E+02  3.39432159E+01  1.52969426E-01  1.35683072E+01
  5    5    5      Ga   31  --   1.23580950E+02  3.92692491E+01 -1.66273145E+00  1.34675810E+01
  6    6    6      Ga   31  --   1.47088964E+02  3.11279160E+01  2.00773305E-02  1.34113679E+01
  7    7    7      Ga   31  --   1.42514614E+02  3.15944266E+01 -1.87221788E-01  1.34192006E+01
  8    8    8      Ga   31  --   1.36434101E+02  3.04013204E+01  1.77484507E-01  1.32234785E+01
  9    9    9      Ga   31  --   1.66612030E+02  3.04422729E+01 -5.79742573E-01  1.33426313E+01
  10   10   10     Ga   31  --   1.29060741E+02  3.07010194E+01 -1.73996707E-01  1.35485478E+01
  11   11   11     Ga   31  --   1.65701862E+02  3.16804164E+01 -7.98958629E-02  1.33466259E+01
  12   12   12     Ga   31  --   1.70065062E+02  3.06901127E+01  2.38024835E-01  1.35194115E+01
  13   13   13     Ga   31  --   1.09742540E+02  3.11791187E+01  1.17377476E+00  1.36720551E+01
  14   14   14     Ga   31  --   1.46280077E+02  3.14264425E+01 -5.44195433E-01  1.32731663E+01
  15   15   15     Ga   31  --   1.59567253E+02  3.24973107E+01  4.45997183E-01  1.33032650E+01
  16   16   16     Ga   31  --   1.12030279E+02  3.03662047E+01  5.35875609E-01  1.33322086E+01
  17   17   17     Ga   31  --   1.71263879E+02  3.03252774E+01  2.12323677E-01  1.35158236E+01
  18   18   18     Ga   31  --   1.69505984E+02  3.06454474E+01 -9.52516848E-02  1.35107942E+01
  19   19   19     Ga   31  --   1.33044135E+02  3.13813814E+01 -1.33304181E+00  1.34433812E+01
  20   20   20     Ga   31  --   1.49587274E+02  3.48164333E+01  6.11078341E-01  1.33011718E+01
  21   21   21     Ga   31  --   1.55131050E+02  3.11666767E+01 -4.63415779E-01  1.32878526E+01
  22   22   22     Ga   31  --   1.39880144E+02  4.09282742E+01  1.06175338E+00  1.35929425E+01
  23   23   23     Ga   31  --   1.70751090E+02  3.11102663E+01 -1.81855726E-01  1.35038796E+01
  24   24   24     Ga   31  --   1.65535837E+02  3.18034514E+01 -1.99912274E-01  1.33247425E+01
  25   25   25     Ga   31  --   1.21942726E+02  3.05453850E+01 -1.24239133E+00  1.34390661E+01
  26   26   26     Ga   31  --   1.03914801E+02  4.57614366E+01 -1.77463097E+00  1.36534857E+01
  27   27   27     Ba   56  --   1.75581569E+02  5.77428624E+01 -8.04721745E-02  8.86324023E+00
  28   28   28     Ba   56  --   1.91418685E+02  5.30712732E+01 -9.45866590E-01  8.79991401E+00
  29   29   29     Ba   56  --   1.76462244E+02  5.35080066E+01  1.95033801E+00  8.86106891E+00
  30   30   30     Ba   56  --   2.03176187E+02  5.31528092E+01 -5.79353359E-01  8.75412792E+00
  31   31   31     Ba   56  --   1.91187739E+02  6.89204442E+01  3.82138848E-01  8.74926242E+00
  32   32   32     Ba   56  --   1.77667393E+02  5.33349095E+01  2.35750836E-01  8.84739778E+00
  33   33   33     Ta   73  --   1.09087354E+02  7.05604956E+01 -7.78156708E-01  1.25319730E+01
  34   34   34     Ta   73  --   1.08578354E+02  7.70381742E+01 -5.85266312E+00  1.26630492E+01
  35   35   35     Ta   73  --   1.21219155E+02  7.05996290E+01 -5.02413617E-01  1.25239382E+01
  36   36   36     Ta   73  --   1.15229758E+02  7.20719627E+01  1.12511322E+00  1.24612627E+01
  37   37   37     Ta   73  --   1.18292810E+02  2.34345090E+02  4.49236415E+00  1.25335916E+01
  38   38   38     Ta   73  --   1.20533222E+02  7.39237981E+01 -1.29351644E+00  1.24285075E+01
  39   39   39     Ta   73  --   1.08760698E+02  7.17010574E+01  3.56759454E+00  1.25027238E+01
  40   40   40     Ta   73  --   1.08632648E+02  6.95614967E+01  2.44888393E+00  1.25431860E+01
------------------------------------------------------------------------------------------------
  Sum                            5.82001821E+03  1.92871626E+03 -1.57705404E-10  5.02000009E+02
```

critic2 took 13.5 s, reading the grids included, with 16 threads (AMD EPYC).

The basins hold 502.000 of the cell's 502 valence electrons, and fill 862.44 of its 862.44 Å³. An atom's charge is the valence count that the calculation gives it, less the electrons N in its basin. Its radius is that of a sphere of the basin's volume.

| Site | Atoms | Fractional position | Valence | N | Charge (e) | Volume (Å³) | Radius (Å) |
| --- | --- | --- | --- | --- | --- | --- | --- |
| Ba1 | 1 | 0.000 0.251 0.142 | 10 | 8.863 | +1.137 | 26.02 | 1.84 |
| Ba2 | 1 | 0.000 0.281 0.329 | 10 | 8.800 | +1.200 | 28.37 | 1.89 |
| Ba3 | 1 | 0.000 0.821 0.602 | 10 | 8.861 | +1.139 | 26.15 | 1.84 |
| Ba4 | 1 | 0.500 0.782 0.331 | 10 | 8.754 | +1.246 | 30.11 | 1.93 |
| Ba5 | 1 | 0.000 0.730 0.043 | 10 | 8.749 | +1.251 | 28.33 | 1.89 |
| Ba6 | 1 | 0.000 0.319 0.524 | 10 | 8.847 | +1.153 | 26.33 | 1.85 |
| Ta1 | 1 | 0.500 0.296 0.712 | 13 | 12.532 | +0.468 | 16.17 | 1.57 |
| Ta2 | 1 | 0.000 0.366 0.777 | 13 | 12.663 | +0.337 | 16.09 | 1.57 |
| Ta3 | 1 | 0.500 0.039 0.939 | 13 | 12.524 | +0.476 | 17.96 | 1.62 |
| Ta4 | 1 | 0.000 0.184 0.882 | 13 | 12.461 | +0.539 | 17.08 | 1.60 |
| Ta5 | 1 | 0.000 0.007 0.773 | 13 | 12.534 | +0.466 | 17.53 | 1.61 |
| Ta6 | 1 | 0.500 0.640 0.732 | 13 | 12.428 | +0.572 | 17.86 | 1.62 |
| Ta7 | 1 | 0.500 0.871 0.830 | 13 | 12.503 | +0.497 | 16.12 | 1.57 |
| Ta8 | 1 | 0.500 0.502 0.834 | 13 | 12.543 | +0.457 | 16.10 | 1.57 |
| Ga1 | 1 | 0.500 0.382 0.942 | 13 | 13.219 | -0.219 | 18.03 | 1.63 |
| Ga2 | 1 | 0.000 0.961 0.442 | 13 | 13.341 | -0.341 | 24.54 | 1.80 |
| Ga3 | 1 | 0.500 0.384 0.049 | 13 | 13.376 | -0.376 | 23.98 | 1.79 |
| Ga4 | 1 | 0.500 0.063 0.052 | 13 | 13.568 | -0.568 | 23.10 | 1.77 |
| Ga5 | 1 | 0.000 0.160 0.670 | 13 | 13.468 | -0.468 | 18.31 | 1.64 |
| Ga6 | 1 | 0.500 0.501 0.616 | 13 | 13.411 | -0.411 | 21.80 | 1.73 |
| Ga7 | 1 | 0.500 0.162 0.605 | 13 | 13.419 | -0.419 | 21.12 | 1.71 |
| Ga8 | 1 | 0.000 0.193 0.001 | 13 | 13.223 | -0.223 | 20.22 | 1.69 |
| Ga9 | 1 | 0.000 0.606 0.221 | 13 | 13.343 | -0.343 | 24.69 | 1.81 |
| Ga10 | 1 | 0.000 0.504 0.678 | 13 | 13.549 | -0.549 | 19.12 | 1.66 |
| Ga11 | 1 | 0.000 0.644 0.441 | 13 | 13.347 | -0.347 | 24.55 | 1.80 |
| Ga12 | 1 | 0.500 0.435 0.236 | 13 | 13.519 | -0.519 | 25.20 | 1.82 |
| Ga13 | 1 | 0.000 0.690 0.798 | 13 | 13.672 | -0.672 | 16.26 | 1.57 |
| Ga14 | 1 | 0.500 0.977 0.512 | 13 | 13.273 | -0.273 | 21.68 | 1.73 |
| Ga15 | 1 | 0.500 0.592 0.144 | 13 | 13.303 | -0.303 | 23.65 | 1.78 |
| Ga16 | 1 | 0.000 0.863 0.901 | 13 | 13.332 | -0.332 | 16.60 | 1.58 |
| Ga17 | 1 | 0.500 0.461 0.421 | 13 | 13.516 | -0.516 | 25.38 | 1.82 |
| Ga18 | 1 | 0.500 0.095 0.238 | 13 | 13.511 | -0.511 | 25.12 | 1.82 |
| Ga19 | 1 | 0.500 0.712 0.933 | 13 | 13.443 | -0.443 | 19.72 | 1.68 |
| Ga20 | 1 | 0.500 0.652 0.512 | 13 | 13.301 | -0.301 | 22.17 | 1.74 |
| Ga21 | 1 | 0.500 0.912 0.144 | 13 | 13.288 | -0.288 | 22.99 | 1.76 |
| Ga22 | 1 | 0.500 0.952 0.708 | 13 | 13.593 | -0.593 | 20.73 | 1.70 |
| Ga23 | 1 | 0.500 0.136 0.420 | 13 | 13.504 | -0.504 | 25.30 | 1.82 |
| Ga24 | 1 | 0.000 0.919 0.220 | 13 | 13.325 | -0.325 | 24.53 | 1.80 |
| Ga25 | 1 | 0.000 0.523 0.898 | 13 | 13.439 | -0.439 | 18.07 | 1.63 |
| Ga26 | 1 | 0.500 0.181 0.815 | 13 | 13.653 | -0.653 | 15.40 | 1.54 |

For an error bar the charges were found again in r²SCAN with lighter settings: 500 eV, a 5×3×1 mesh, a grid of 64×120×360 points and no rVV10.

```
* Integrated atomic properties
# Integrable properties 1 to 4
# Id   cp   ncp   Name  Z   mult     Volume            Pop             Lap          electrons
  1    1    1      Ga   31  --   1.22279509E+02  4.15779199E+01  1.79423781E+00  1.32267714E+01
  2    2    2      Ga   31  --   1.64450847E+02  3.19865866E+01 -8.93487442E-01  1.33334357E+01
  3    3    3      Ga   31  --   1.62164324E+02  3.10779317E+01 -1.48076749E+00  1.33778975E+01
  4    4    4      Ga   31  --   1.56604391E+02  3.03712856E+01  3.11519168E-02  1.35777710E+01
  5    5    5      Ga   31  --   1.23103334E+02  3.73406313E+01 -2.15448998E+00  1.34605658E+01
  6    6    6      Ga   31  --   1.48114887E+02  3.53209079E+01 -8.00921797E-01  1.34273877E+01
  7    7    7      Ga   31  --   1.43539427E+02  3.01758505E+01  1.39887212E-02  1.34347602E+01
  8    8    8      Ga   31  --   1.35940976E+02  3.08629203E+01 -3.48348423E-01  1.32234413E+01
  9    9    9      Ga   31  --   1.65288183E+02  3.20137216E+01 -1.48004900E-01  1.33324654E+01
  10   10   10     Ga   31  --   1.28556661E+02  3.08360245E+01  1.56291288E+00  1.35432030E+01
  11   11   11     Ga   31  --   1.64560484E+02  3.04353974E+01  1.07696320E+00  1.33366029E+01
  12   12   12     Ga   31  --   1.70067225E+02  3.41249201E+01  2.87953851E+00  1.35182992E+01
  13   13   13     Ga   31  --   1.08953369E+02  3.17318170E+01  3.66305391E+00  1.36527064E+01
  14   14   14     Ga   31  --   1.46991563E+02  3.17198245E+01 -8.94688676E-02  1.32839784E+01
  15   15   15     Ga   31  --   1.60580713E+02  6.69422125E+01  1.83740341E+00  1.33185595E+01
  16   16   16     Ga   31  --   1.11324070E+02  2.99672715E+01  3.47244714E-01  1.33178822E+01
  17   17   17     Ga   31  --   1.71338174E+02  3.04016437E+01  1.55477350E+00  1.35169522E+01
  18   18   18     Ga   31  --   1.69437920E+02  3.11253846E+01  9.02342138E-01  1.35070065E+01
  19   19   19     Ga   31  --   1.33358129E+02  3.03829055E+01 -5.62602442E-01  1.34514608E+01
  20   20   20     Ga   31  --   1.50346165E+02  3.12010739E+01 -1.69229127E-01  1.33140322E+01
  21   21   21     Ga   31  --   1.56181230E+02  3.08184234E+01 -4.01053366E+00  1.33032668E+01
  22   22   22     Ga   31  --   1.40188931E+02  3.21484495E+01  6.11879483E-01  1.35967421E+01
  23   23   23     Ga   31  --   1.71056337E+02  3.13826899E+01 -7.86758454E-01  1.35079714E+01
  24   24   24     Ga   31  --   1.64206823E+02  3.12130942E+01  6.40518895E-01  1.33139117E+01
  25   25   25     Ga   31  --   1.21145072E+02  3.07021193E+01  6.35428754E+00  1.34285776E+01
  26   26   26     Ga   31  --   1.03668202E+02  3.08335108E+01  3.43040089E-01  1.36459657E+01
  27   27   27     Ba   56  --   1.75610297E+02  6.52184229E+01  7.77595658E-01  8.86040772E+00
  28   28   28     Ba   56  --   1.91562229E+02  5.31827386E+01  5.57407702E-01  8.79312746E+00
  29   29   29     Ba   56  --   1.76310271E+02  5.27820864E+01  4.47776711E-01  8.85481253E+00
  30   30   30     Ba   56  --   2.04266963E+02  8.14415284E+01 -4.05222694E+00  8.75495442E+00
  31   31   31     Ba   56  --   1.91109994E+02  5.27107907E+01 -4.63221363E-02  8.74576150E+00
  32   32   32     Ba   56  --   1.77422662E+02  5.30838322E+01  8.74905487E-01  8.83893704E+00
  33   33   33     Ta   73  --   1.08956360E+02  6.98947039E+01 -2.48226250E-01  1.25299449E+01
  34   34   34     Ta   73  --   1.08350255E+02  1.20209363E+02 -8.88297270E+00  1.26548040E+01
  35   35   35     Ta   73  --   1.21191843E+02  7.61387805E+01 -5.06418755E-01  1.25202592E+01
  36   36   36     Ta   73  --   1.15509522E+02  7.45049039E+01 -9.16282433E-01  1.24700820E+01
  37   37   37     Ta   73  --   1.17730932E+02  8.51573868E+01 -1.55194095E+00  1.25257880E+01
  38   38   38     Ta   73  --   1.20796629E+02  7.07729806E+01 -9.00299400E-02  1.24382349E+01
  39   39   39     Ta   73  --   1.08884628E+02  7.20844401E+01  1.53230460E+00  1.25077867E+01
  40   40   40     Ta   73  --   1.08868677E+02  7.33586447E+01 -6.42941685E-02  1.25534910E+01
------------------------------------------------------------------------------------------------
  Sum                            5.82001821E+03  1.86723512E+03 -8.66569733E-11  5.02000006E+02
```

critic2 took 13.4 s, reading the grids included, with 16 threads (AMD EPYC).

The error bar is the size of the change in each element's mean. It covers the settings, but neither the functional nor the choice of how to divide space.

| Element | First run (e) | Lighter settings (e) | ± |
| --- | --- | --- | --- |
| Ba | +1.188 | +1.192 | 0.004 |
| Ta | +0.476 | +0.475 | 0.002 |
| Ga | -0.421 | -0.421 | 0.001 |

Hirshfeld's rule divides space otherwise. It shares the density at each point among the atoms in proportion to their free, neutral densities, and usually gives smaller charges. Here it was applied to the smooth valence density of the first run.

```
* Integrated atomic properties
# Integrable properties 1 to 4
# Id   cp   ncp   Name  Z   mult     Volume            Pop             Lap          electrons
  1    1    1      Ga   31  --   1.12856783E+02  3.42862600E+01 -3.58308582E-01  1.29701255E+01
  2    2    2      Ga   31  --   1.40701065E+02  3.00374029E+01 -4.64368675E-01  1.30166585E+01
  3    3    3      Ga   31  --   1.38735642E+02  3.01352929E+01 -4.91320099E-01  1.30278623E+01
  4    4    4      Ga   31  --   1.30167855E+02  3.34336250E+01 -6.60065795E-01  1.30600151E+01
  5    5    5      Ga   31  --   1.07734296E+02  3.87981304E+01 -6.11209817E-01  1.29907907E+01
  6    6    6      Ga   31  --   1.26638018E+02  3.07198839E+01 -5.93538425E-01  1.30042015E+01
  7    7    7      Ga   31  --   1.24635737E+02  3.11910685E+01 -5.62770170E-01  1.30174597E+01
  8    8    8      Ga   31  --   1.23059210E+02  3.01324702E+01 -3.69747787E-01  1.29520316E+01
  9    9    9      Ga   31  --   1.42115712E+02  3.01178573E+01 -4.61626513E-01  1.30213829E+01
  10   10   10     Ga   31  --   1.08436756E+02  3.01438790E+01 -5.64255559E-01  1.29847542E+01
  11   11   11     Ga   31  --   1.40799855E+02  3.13480993E+01 -4.85385310E-01  1.30175964E+01
  12   12   12     Ga   31  --   1.40786710E+02  3.02239028E+01 -6.44418279E-01  1.30576019E+01
  13   13   13     Ga   31  --   9.10692275E+01  3.04948201E+01 -5.54604408E-01  1.29733702E+01
  14   14   14     Ga   31  --   1.32693897E+02  3.11614363E+01 -4.82496723E-01  1.30117772E+01
  15   15   15     Ga   31  --   1.41112271E+02  3.21975740E+01 -4.98563471E-01  1.30069222E+01
  16   16   16     Ga   31  --   9.99952739E+01  2.99962430E+01 -4.36977319E-01  1.29529368E+01
  17   17   17     Ga   31  --   1.41316177E+02  2.98660373E+01 -6.26889555E-01  1.30609018E+01
  18   18   18     Ga   31  --   1.40992819E+02  3.01899082E+01 -6.44430201E-01  1.30596761E+01
  19   19   19     Ga   31  --   1.14629958E+02  3.09691643E+01 -4.87039830E-01  1.30272738E+01
  20   20   20     Ga   31  --   1.34616905E+02  3.45185874E+01 -5.62291132E-01  1.30071527E+01
  21   21   21     Ga   31  --   1.38487653E+02  3.08880459E+01 -4.59252151E-01  1.30125073E+01
  22   22   22     Ga   31  --   1.12806383E+02  4.03375612E+01 -6.25424842E-01  1.29947521E+01
  23   23   23     Ga   31  --   1.41352383E+02  3.06597907E+01 -6.40089788E-01  1.30577189E+01
  24   24   24     Ga   31  --   1.41829164E+02  3.14923255E+01 -4.69556491E-01  1.30167367E+01
  25   25   25     Ga   31  --   1.05803003E+02  3.00897590E+01 -3.91867308E-01  1.29766698E+01
  26   26   26     Ga   31  --   8.68820550E+01  4.50962909E+01 -9.03711701E-01  1.29706066E+01
  27   27   27     Ba   56  --   2.37103932E+02  5.88737521E+01  1.83092186E+00  9.98038307E+00
  28   28   28     Ba   56  --   2.69483492E+02  5.41780439E+01  1.50602939E+00  9.89687862E+00
  29   29   29     Ba   56  --   2.34011483E+02  5.46206857E+01  1.90940466E+00  9.95728065E+00
  30   30   30     Ba   56  --   2.86665567E+02  5.42453360E+01  1.49202805E+00  9.83721645E+00
  31   31   31     Ba   56  --   2.61279809E+02  7.00569207E+01  1.74675702E+00  9.87215907E+00
  32   32   32     Ba   56  --   2.35929960E+02  5.44461692E+01  1.82329459E+00  9.94475705E+00
  33   33   33     Ta   73  --   1.24650739E+02  7.10518519E+01  6.91891300E-01  1.30386462E+01
  34   34   34     Ta   73  --   1.19154937E+02  7.74281911E+01  4.60903781E-01  1.30628470E+01
  35   35   35     Ta   73  --   1.40971759E+02  7.11027416E+01  5.17316554E-01  1.30430182E+01
  36   36   36     Ta   73  --   1.31662528E+02  7.26117539E+01  6.23578408E-01  1.30129430E+01
  37   37   37     Ta   73  --   1.32540221E+02  2.34804605E+02 -3.35943225E-01  1.30060487E+01
  38   38   38     Ta   73  --   1.39638437E+02  7.44643343E+01  4.45808282E-01  1.29828852E+01
  39   39   39     Ta   73  --   1.23716356E+02  7.22434528E+01  7.49713267E-01  1.30576459E+01
  40   40   40     Ta   73  --   1.22954177E+02  7.00630066E+01  5.88506004E-01  1.30578171E+01
------------------------------------------------------------------------------------------------
  Sum                            5.82001821E+03  1.92871626E+03  6.25549934E-09  5.02000009E+02
```

critic2 took 37.5 s, reading the grids included, with 16 threads (AMD EPYC).

| Element | Valence | Mean N | Hirshfeld charge (e) | Bader charge (e) |
| --- | --- | --- | --- | --- |
| Ba | 10 | 9.915 | +0.085 | +1.188 |
| Ta | 13 | 13.033 | -0.033 | +0.476 |
| Ga | 13 | 13.010 | -0.010 | -0.421 |

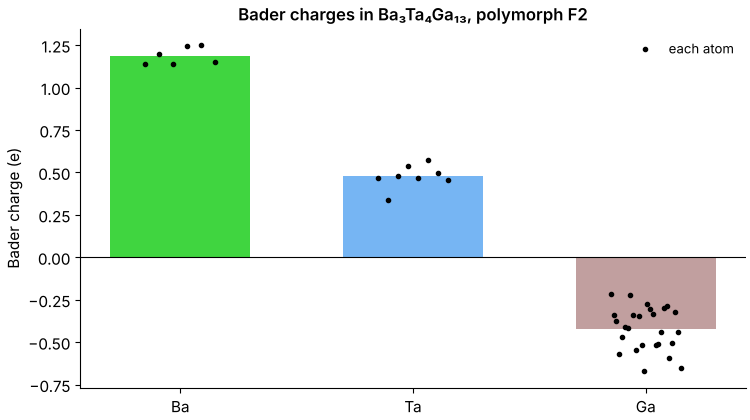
Ordering F2-4 (Pm). The Bader charge of each atom (dots) and each element's mean (bars).

Neighbours are pairs with no third atom in the sphere that they span, and within 1.2 times either atom's nearest distance, with each distance scaled by the two covalent radii. A contact with under a fifth of the density of the densest one between the same elements is left out, as is one whose line dips twice. Along each pair's straight line the density of all electrons was interpolated, and its least value found. That lies close to the bond critical point of an unbent bond. It is low where closed shells touch, and higher where electrons are shared. Its place divides the distance into two radii.

| Pair | Distance (Å) | In the cell | Least density (e/Å³) | First radius (Å) | Second radius (Å) |
| --- | --- | --- | --- | --- | --- |
| Ta6–Ta8 | 2.745 | 1 | 0.412 | 1.37 | 1.37 |
| Ta1–Ta2 | 2.757 | 2 | 0.406 | 1.38 | 1.38 |
| Ta2–Ta8 | 2.792 | 2 | 0.386 | 1.42 | 1.37 |
| Ta1–Ta6 | 2.819 | 1 | 0.369 | 1.41 | 1.41 |
| Ta3–Ta7 | 2.869 | 1 | 0.355 | 1.43 | 1.43 |
| Ta5–Ta7 | 2.871 | 2 | 0.375 | 1.44 | 1.44 |
| Ta3–Ta4 | 2.886 | 2 | 0.382 | 1.44 | 1.44 |
| Ta4–Ta5 | 2.918 | 1 | 0.338 | 1.49 | 1.43 |
| Ta2–Ta5 | 2.921 | 1 | 0.310 | 1.46 | 1.46 |
| Ta6–Ta7 | 2.928 | 1 | 0.310 | 1.43 | 1.49 |
| Ta2–Ta4 | 2.991 | 1 | 0.270 | 1.53 | 1.47 |
| Ta7–Ta8 | 3.006 | 1 | 0.298 | 1.50 | 1.50 |
| Ta1–Ta8 | 3.287 | 1 | 0.243 | 1.68 | 1.61 |
| Ta7–Ga26 | 2.577 | 1 | 0.359 | 1.34 | 1.24 |
| Ta8–Ga26 | 2.631 | 1 | 0.347 | 1.37 | 1.26 |
| Ta6–Ga22 | 2.641 | 1 | 0.338 | 1.35 | 1.29 |
| Ta1–Ga5 | 2.649 | 2 | 0.326 | 1.38 | 1.27 |
| Ta2–Ga13 | 2.656 | 1 | 0.330 | 1.35 | 1.30 |
| Ta3–Ga19 | 2.660 | 1 | 0.337 | 1.33 | 1.33 |
| Ta4–Ga16 | 2.677 | 1 | 0.291 | 1.34 | 1.34 |
| Ta2–Ga10 | 2.683 | 1 | 0.314 | 1.37 | 1.31 |
| Ta1–Ga26 | 2.687 | 1 | 0.308 | 1.37 | 1.32 |
| Ta5–Ga13 | 2.689 | 1 | 0.320 | 1.37 | 1.32 |
| Ta3–Ga4 | 2.691 | 1 | 0.354 | 1.37 | 1.32 |
| Ta8–Ga25 | 2.700 | 2 | 0.305 | 1.38 | 1.32 |
| Ta1–Ga7 | 2.728 | 1 | 0.293 | 1.36 | 1.36 |
| Ta5–Ga22 | 2.729 | 2 | 0.290 | 1.39 | 1.34 |
| Ta4–Ga26 | 2.740 | 2 | 0.278 | 1.40 | 1.34 |
| Ta6–Ga13 | 2.741 | 2 | 0.291 | 1.37 | 1.37 |
| Ta7–Ga13 | 2.746 | 2 | 0.285 | 1.35 | 1.40 |
| Ta6–Ga10 | 2.761 | 2 | 0.279 | 1.38 | 1.38 |
| Ta3–Ga16 | 2.764 | 2 | 0.293 | 1.38 | 1.38 |
| Ta4–Ga25 | 2.772 | 1 | 0.270 | 1.39 | 1.39 |
| Ta5–Ga26 | 2.789 | 2 | 0.275 | 1.37 | 1.42 |
| Ta3–Ga1 | 2.791 | 1 | 0.261 | 1.40 | 1.40 |
| Ta1–Ga22 | 2.793 | 1 | 0.289 | 1.45 | 1.34 |
| Ta7–Ga16 | 2.794 | 2 | 0.267 | 1.42 | 1.37 |
| Ta8–Ga1 | 2.815 | 1 | 0.272 | 1.46 | 1.35 |
| Ta5–Ga5 | 2.824 | 1 | 0.240 | 1.38 | 1.44 |
| Ta7–Ga19 | 2.829 | 1 | 0.267 | 1.39 | 1.44 |
| Ta8–Ga19 | 2.832 | 1 | 0.270 | 1.42 | 1.42 |
| Ta4–Ga8 | 2.838 | 1 | 0.264 | 1.42 | 1.42 |
| Ta8–Ga13 | 2.853 | 2 | 0.262 | 1.40 | 1.46 |
| Ta2–Ga26 | 2.855 | 2 | 0.259 | 1.37 | 1.48 |
| Ta3–Ga8 | 2.908 | 2 | 0.223 | 1.42 | 1.48 |
| Ta1–Ga6 | 2.915 | 1 | 0.228 | 1.46 | 1.46 |
| Ta1–Ga10 | 2.933 | 2 | 0.242 | 1.44 | 1.50 |
| Ta6–Ga6 | 2.933 | 1 | 0.225 | 1.47 | 1.47 |
| Ta2–Ga5 | 2.994 | 1 | 0.233 | 1.44 | 1.56 |
| Ta4–Ga1 | 3.049 | 2 | 0.193 | 1.49 | 1.55 |
| Ta7–Ga22 | 3.049 | 1 | 0.206 | 1.49 | 1.55 |
| Ta2–Ga25 | 3.096 | 1 | 0.213 | 1.46 | 1.64 |
| Ga24–Ga9 | 2.551 | 1 | 0.355 | 1.28 | 1.28 |
| Ga1–Ga3 | 2.555 | 1 | 0.343 | 1.28 | 1.28 |
| Ga11–Ga2 | 2.584 | 1 | 0.337 | 1.29 | 1.29 |
| Ga21–Ga4 | 2.594 | 1 | 0.337 | 1.30 | 1.30 |
| Ga17–Ga20 | 2.595 | 1 | 0.304 | 1.27 | 1.32 |
| Ga12–Ga15 | 2.606 | 1 | 0.302 | 1.28 | 1.33 |
| Ga14–Ga23 | 2.606 | 1 | 0.299 | 1.33 | 1.28 |
| Ga14–Ga7 | 2.607 | 1 | 0.336 | 1.28 | 1.33 |
| Ga15–Ga21 | 2.609 | 1 | 0.333 | 1.30 | 1.30 |
| Ga18–Ga21 | 2.620 | 1 | 0.296 | 1.28 | 1.34 |
| Ga3–Ga4 | 2.621 | 1 | 0.297 | 1.31 | 1.31 |
| Ga14–Ga20 | 2.647 | 1 | 0.317 | 1.32 | 1.32 |
| Ga12–Ga9 | 2.652 | 2 | 0.296 | 1.33 | 1.33 |
| Ga17–Ga23 | 2.654 | 1 | 0.307 | 1.33 | 1.33 |
| Ga18–Ga24 | 2.659 | 2 | 0.291 | 1.33 | 1.33 |
| Ga16–Ga19 | 2.663 | 2 | 0.275 | 1.33 | 1.33 |
| Ga10–Ga6 | 2.668 | 2 | 0.289 | 1.36 | 1.31 |
| Ga11–Ga17 | 2.694 | 2 | 0.278 | 1.35 | 1.35 |
| Ga2–Ga23 | 2.697 | 2 | 0.275 | 1.35 | 1.35 |
| Ga5–Ga7 | 2.709 | 2 | 0.288 | 1.38 | 1.33 |
| Ga1–Ga19 | 2.710 | 1 | 0.257 | 1.35 | 1.35 |
| Ga1–Ga25 | 2.731 | 2 | 0.263 | 1.34 | 1.39 |
| Ga6–Ga7 | 2.757 | 1 | 0.272 | 1.38 | 1.38 |
| Ga4–Ga8 | 2.768 | 2 | 0.253 | 1.38 | 1.38 |
| Ga15–Ga3 | 2.769 | 1 | 0.262 | 1.38 | 1.38 |
| Ga12–Ga18 | 2.779 | 1 | 0.265 | 1.39 | 1.39 |
| Ga14–Ga2 | 2.779 | 2 | 0.246 | 1.39 | 1.39 |
| Ga11–Ga20 | 2.797 | 2 | 0.239 | 1.40 | 1.40 |
| Ga20–Ga6 | 2.843 | 1 | 0.244 | 1.39 | 1.45 |
| Ga21–Ga24 | 2.861 | 2 | 0.220 | 1.43 | 1.43 |
| Ga15–Ga9 | 2.880 | 2 | 0.212 | 1.44 | 1.44 |
| Ga3–Ga8 | 2.902 | 2 | 0.200 | 1.45 | 1.45 |
| Ba3–Ga5 | 3.124 | 1 | 0.148 | 1.66 | 1.47 |
| Ba3–Ga10 | 3.253 | 1 | 0.128 | 1.66 | 1.59 |
| Ba6–Ga7 | 3.253 | 2 | 0.125 | 1.69 | 1.56 |
| Ba3–Ga20 | 3.325 | 2 | 0.112 | 1.70 | 1.63 |
| Ba1–Ga9 | 3.366 | 1 | 0.103 | 1.72 | 1.65 |
| Ba1–Ga3 | 3.367 | 2 | 0.110 | 1.72 | 1.65 |
| Ba2–Ga23 | 3.372 | 2 | 0.108 | 1.72 | 1.65 |
| Ba1–Ga8 | 3.376 | 1 | 0.109 | 1.72 | 1.65 |
| Ba1–Ga24 | 3.377 | 1 | 0.102 | 1.72 | 1.65 |
| Ba3–Ga14 | 3.386 | 2 | 0.103 | 1.73 | 1.66 |
| Ba1–Ga4 | 3.397 | 2 | 0.107 | 1.73 | 1.66 |
| Ba2–Ga17 | 3.397 | 2 | 0.104 | 1.73 | 1.66 |
| Ba2–Ga18 | 3.399 | 2 | 0.104 | 1.73 | 1.67 |
| Ba6–Ga11 | 3.401 | 1 | 0.097 | 1.73 | 1.67 |
| Ba6–Ga6 | 3.404 | 2 | 0.104 | 1.74 | 1.67 |
| Ba6–Ga2 | 3.421 | 1 | 0.096 | 1.74 | 1.68 |
| Ba2–Ga12 | 3.427 | 2 | 0.100 | 1.75 | 1.68 |
| Ba5–Ga19 | 3.442 | 2 | 0.099 | 1.72 | 1.72 |
| Ba1–Ga12 | 3.445 | 2 | 0.099 | 1.76 | 1.69 |
| Ba3–Ga6 | 3.455 | 2 | 0.098 | 1.73 | 1.73 |
| Ba4–Ga18 | 3.467 | 1 | 0.104 | 1.73 | 1.73 |
| Ba4–Ga23 | 3.485 | 1 | 0.101 | 1.74 | 1.74 |
| Ba3–Ga22 | 3.490 | 2 | 0.091 | 1.75 | 1.75 |
| Ba4–Ga17 | 3.490 | 1 | 0.100 | 1.75 | 1.75 |
| Ba1–Ga18 | 3.491 | 2 | 0.093 | 1.75 | 1.75 |
| Ba5–Ga4 | 3.499 | 2 | 0.088 | 1.75 | 1.75 |
| Ba4–Ga12 | 3.512 | 1 | 0.097 | 1.76 | 1.76 |
| Ba5–Ga15 | 3.522 | 2 | 0.085 | 1.76 | 1.76 |
| Ba6–Ga20 | 3.527 | 2 | 0.088 | 1.76 | 1.76 |
| Ba1–Ga21 | 3.546 | 2 | 0.087 | 1.77 | 1.77 |
| Ba1–Ga15 | 3.549 | 2 | 0.087 | 1.77 | 1.77 |
| Ba5–Ga21 | 3.550 | 2 | 0.082 | 1.77 | 1.77 |
| Ba6–Ga17 | 3.550 | 2 | 0.089 | 1.77 | 1.77 |
| Ba3–Ga7 | 3.553 | 2 | 0.088 | 1.78 | 1.78 |
| Ba6–Ga14 | 3.560 | 2 | 0.086 | 1.78 | 1.78 |
| Ba6–Ga23 | 3.584 | 2 | 0.085 | 1.79 | 1.79 |
| Ba5–Ga3 | 3.596 | 2 | 0.075 | 1.80 | 1.80 |
| Ba5–Ga16 | 3.615 | 1 | 0.078 | 1.81 | 1.81 |
| Ba4–Ga9 | 3.656 | 2 | 0.075 | 1.79 | 1.86 |
| Ba4–Ga11 | 3.664 | 2 | 0.073 | 1.80 | 1.87 |
| Ba4–Ga24 | 3.675 | 2 | 0.073 | 1.80 | 1.87 |
| Ba4–Ga2 | 3.690 | 2 | 0.072 | 1.81 | 1.88 |
| Ba5–Ga25 | 3.754 | 1 | 0.067 | 1.84 | 1.91 |
| Ba6–Ga5 | 3.794 | 1 | 0.066 | 1.86 | 1.93 |
| Ba2–Ga9 | 3.803 | 1 | 0.070 | 1.83 | 1.98 |
| Ba2–Ga24 | 3.820 | 1 | 0.069 | 1.83 | 1.99 |
| Ba2–Ga2 | 3.852 | 1 | 0.067 | 1.85 | 2.00 |
| Ba2–Ga11 | 3.862 | 1 | 0.066 | 1.85 | 2.01 |
| Ba5–Ga8 | 3.959 | 1 | 0.051 | 1.90 | 2.06 |
| Ba3–Ga11 | 4.034 | 1 | 0.057 | 1.90 | 2.14 |
| Ba3–Ga2 | 4.057 | 1 | 0.054 | 1.95 | 2.11 |
| Ba3–Ta6 | 4.164 | 2 | 0.070 | 1.87 | 2.29 |
| Ba5–Ta3 | 4.261 | 2 | 0.062 | 1.92 | 2.34 |
| Ba3–Ba6 | 4.390 | 1 | 0.038 | 2.19 | 2.19 |
| Ba1–Ba1 | 4.433 | 1 | 0.038 | 2.22 | 2.22 |
| Ba2–Ba2 | 4.433 | 1 | 0.038 | 2.22 | 2.22 |
| Ba3–Ba3 | 4.433 | 1 | 0.036 | 2.22 | 2.22 |
| Ba4–Ba4 | 4.433 | 1 | 0.025 | 2.22 | 2.22 |
| Ba5–Ba5 | 4.433 | 1 | 0.029 | 2.22 | 2.22 |
| Ba6–Ba6 | 4.433 | 1 | 0.040 | 2.22 | 2.22 |
| Ba1–Ba2 | 4.469 | 1 | 0.032 | 2.28 | 2.19 |
| Ba3–Ba6 | 4.566 | 1 | 0.040 | 2.28 | 2.28 |

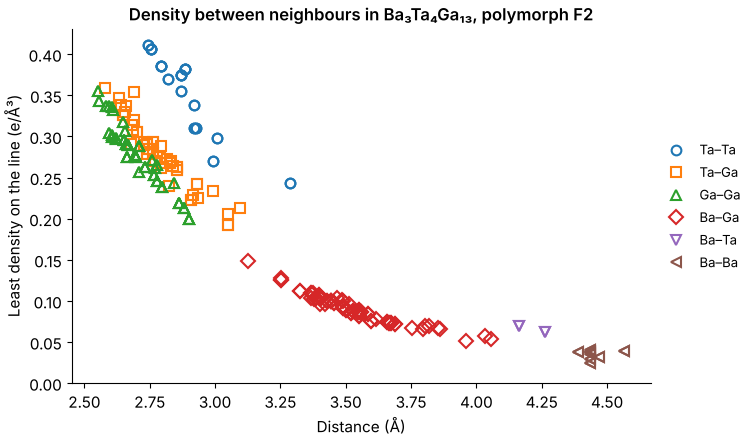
Ordering F2-4 (Pm). The least electron density on the straight line between each pair of neighbours, against their distance.

This is the density in e/Å³ along the densest contact of each pair of elements, against the share of the way from the first atom to the second.

| Share | Ta–Ta, 2.74 Å | Ta–Ga, 2.58 Å | Ga–Ga, 2.55 Å | Ba–Ga, 3.12 Å | Ba–Ta, 4.16 Å | Ba–Ba, 4.43 Å |
| --- | --- | --- | --- | --- | --- | --- |
| 0.15 | 23.6 | 30.9 | 22.2 | 14.2 | 3.76 | 2.98 |
| 0.20 | 8.17 | 10.2 | 6.64 | 3.75 | 1.51 | 1.25 |
| 0.25 | 3.62 | 4.62 | 2.19 | 1.82 | 0.706 | 0.538 |
| 0.30 | 1.67 | 2.15 | 0.954 | 1.06 | 0.305 | 0.215 |
| 0.35 | 0.872 | 1.05 | 0.566 | 0.597 | 0.139 | 0.0936 |
| 0.40 | 0.559 | 0.59 | 0.423 | 0.335 | 0.0822 | 0.054 |
| 0.45 | 0.442 | 0.414 | 0.369 | 0.205 | 0.0698 | 0.0424 |
| 0.50 | 0.412 | 0.362 | 0.355 | 0.154 | 0.0751 | 0.04 |
| 0.55 | 0.438 | 0.369 | 0.369 | 0.152 | 0.0888 | 0.0424 |
| 0.60 | 0.55 | 0.423 | 0.423 | 0.186 | 0.11 | 0.054 |
| 0.65 | 0.86 | 0.562 | 0.564 | 0.258 | 0.144 | 0.0936 |
| 0.70 | 1.66 | 0.933 | 0.953 | 0.415 | 0.222 | 0.215 |
| 0.75 | 3.61 | 2.11 | 2.19 | 0.843 | 0.481 | 0.538 |
| 0.80 | 8.18 | 6.33 | 6.64 | 2.44 | 1.48 | 1.25 |
| 0.85 | 23.6 | 21.4 | 22.2 | 9.86 | 5.14 | 2.98 |

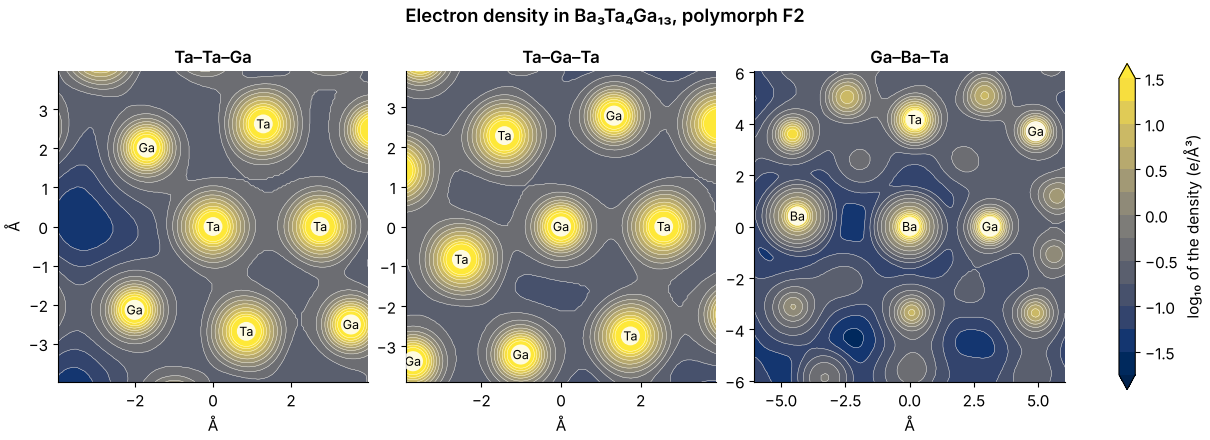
Ordering F2-4 (Pm). The density of all electrons in planes through Ta–Ta–Ga, Ta–Ga–Ta and Ga–Ba–Ta, with contours a quarter of a decade apart. Atoms within 0.35 Å of a plane are labelled.

The electron localisation function, ELF, is near 1 where electrons pair, 0.5 in a uniform gas, and near 0 between closed shells. It was found from the smooth valence orbitals on a grid of 28×50×144 points, so it is only qualitative near a nucleus, and means nothing inside the cores. These are its values along the same lines.

| Share | Ta–Ta | Ta–Ga | Ga–Ga | Ba–Ga | Ba–Ta | Ba–Ba |
| --- | --- | --- | --- | --- | --- | --- |
| 0.25 | 0.76 | 0.80 | 0.17 | 0.89 | 0.83 | 0.78 |
| 0.30 | 0.56 | 0.64 | 0.22 | 0.87 | 0.57 | 0.44 |
| 0.35 | 0.36 | 0.39 | 0.25 | 0.76 | 0.18 | 0.11 |
| 0.40 | 0.31 | 0.22 | 0.38 | 0.50 | 0.07 | 0.04 |
| 0.45 | 0.36 | 0.19 | 0.56 | 0.22 | 0.09 | 0.04 |
| 0.50 | 0.39 | 0.27 | 0.63 | 0.13 | 0.18 | 0.05 |
| 0.55 | 0.35 | 0.34 | 0.56 | 0.17 | 0.26 | 0.04 |
| 0.60 | 0.30 | 0.30 | 0.37 | 0.28 | 0.26 | 0.04 |
| 0.65 | 0.35 | 0.24 | 0.25 | 0.29 | 0.19 | 0.11 |
| 0.70 | 0.56 | 0.22 | 0.22 | 0.22 | 0.15 | 0.44 |
| 0.75 | 0.76 | 0.18 | 0.18 | 0.22 | 0.23 | 0.78 |

| Pair | Mean ELF where the density is least |
| --- | --- |
| Ta–Ta | 0.44 |
| Ta–Ga | 0.29 |
| Ga–Ga | 0.52 |
| Ba–Ga | 0.09 |
| Ba–Ta | 0.09 |
| Ba–Ba | 0.04 |

Its maxima above 0.6 that lie over 0.45 Å from every nucleus mark bonding pairs, lone pairs, or the closed outer shell of an anion or a cation. One this close to a heavy atom can lie inside its core. In a void with almost no density the function is unreliable. This is the highest beside each site.

| Nearest site | ELF | Fractional position | Distance (Å) | Next nearest | Its distance (Å) |
| --- | --- | --- | --- | --- | --- |
| Ba5 | 0.91 | 0.000 0.820 0.028 | 0.84 | Ga4 | 3.00 |
| Ba4 | 0.90 | 0.679 0.800 0.326 | 0.81 | Ga24 | 3.12 |
| Ba3 | 0.90 | 0.000 0.880 0.576 | 0.79 | Ga14 | 2.84 |
| Ba1 | 0.90 | 0.000 0.160 0.125 | 0.83 | Ga4 | 2.91 |
| Ba2 | 0.90 | 0.000 0.180 0.333 | 0.83 | Ga23 | 3.08 |
| Ba6 | 0.90 | 0.857 0.320 0.500 | 0.85 | Ga17 | 2.76 |
| Ta2 | 0.86 | 0.000 0.420 0.771 | 0.47 | Ga13 | 2.26 |
| Ta7 | 0.86 | 0.500 0.840 0.812 | 0.48 | Ta6 | 2.45 |
| Ta6 | 0.86 | 0.607 0.640 0.736 | 0.49 | Ga13 | 2.31 |
| Ta3 | 0.86 | 0.571 0.000 0.944 | 0.47 | Ga19 | 2.37 |
| Ta4 | 0.86 | 0.000 0.140 0.868 | 0.48 | Ga16 | 2.44 |
| Ta5 | 0.85 | 0.000 0.020 0.792 | 0.46 | Ta4 | 2.48 |
| Ta1 | 0.85 | 0.500 0.240 0.715 | 0.46 | Ga22 | 2.34 |
| Ta8 | 0.85 | 0.500 0.460 0.847 | 0.48 | Ga26 | 2.36 |
| Ga2 | 0.71 | 0.000 0.800 0.403 | 1.56 | Ga11 | 1.60 |
| Ga24 | 0.70 | 0.000 0.780 0.257 | 1.48 | Ga9 | 1.61 |
| Ga19 | 0.69 | 0.500 0.780 0.986 | 1.36 | Ta3 | 2.45 |
| Ga14 | 0.69 | 0.500 0.820 0.535 | 1.42 | Ga20 | 1.44 |
| Ga15 | 0.68 | 0.500 0.740 0.118 | 1.39 | Ga21 | 1.50 |
| Ga23 | 0.66 | 0.500 0.080 0.361 | 1.46 | Ba4 | 2.49 |
| Ga22 | 0.66 | 0.500 0.800 0.674 | 1.44 | Ta6 | 1.96 |
| Ga17 | 0.65 | 0.500 0.480 0.361 | 1.45 | Ba4 | 2.61 |
| Ga12 | 0.65 | 0.500 0.260 0.208 | 1.54 | Ga18 | 1.56 |
| Ga18 | 0.65 | 0.500 0.080 0.299 | 1.45 | Ba4 | 2.59 |
| Ga3 | 0.65 | 0.500 0.460 0.000 | 1.35 | Ga1 | 1.49 |
| Ga6 | 0.64 | 0.500 0.340 0.583 | 1.49 | Ga7 | 1.56 |
| Ga7 | 0.63 | 0.500 0.060 0.562 | 1.27 | Ga14 | 1.35 |
| Ga4 | 0.62 | 0.500 0.020 0.104 | 1.32 | Ga21 | 1.34 |
| Ga21 | 0.61 | 0.500 0.980 0.097 | 1.29 | Ga4 | 1.31 |

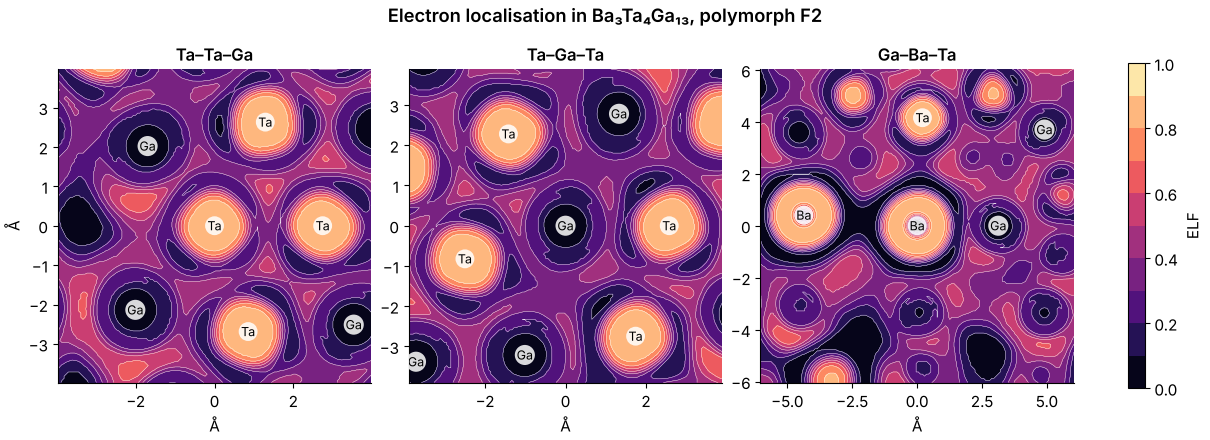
Ordering F2-4 (Pm). The electron localisation function of the valence electrons in planes through Ta–Ta–Ga, Ta–Ga–Ta and Ga–Ba–Ta. Atoms within 0.35 Å of a plane are labelled, and values inside their cores mean nothing. Any specks or ragged edges where the density is low are numerical noise.

VASP averages an electron's electrostatic energy in the smooth density over a small sphere round each nucleus. Between atoms of one element, a lower energy tends to bind the core electrons more tightly. It isn't a core level, which also feels exchange and correlation, and the true shape of the atom's own shells inside its sphere. So calculated core levels can split by more or less. These are VASP's values in eV, with the atoms in order of atomic number.

```
 average (electrostatic) potential at core
       1-113.9787       2-113.8272       3-113.7679       4-113.5767       5-114.0429
       6-113.9407       7-114.0116       8-113.8840       9-113.7830      10-113.9072
      11-113.8379      12-113.6751      13-113.7061      14-113.9259      15-113.8229
      16-113.8931      17-113.7004      18-113.6396      19-113.7192      20-113.9438
      21-113.8007      22-113.6203      23-113.7005      24-113.7816      25-113.9923
      26-113.5921      27 -85.3586      28 -85.7801      29 -85.5573      30 -86.2157
      31 -86.0476      32 -85.6722      33 -92.9909      34 -92.4843      35 -92.9200
      36 -92.9627      37 -92.8802      38 -93.1201      39 -92.5935      40 -92.6737
```

| Site | Energy at the core (eV) | Below the element's mean (eV) | Madelung potential of the Bader charges (V) |
| --- | --- | --- | --- |
| Ba1 | -85.359 | -0.41 | -8.19 |
| Ba2 | -85.780 | +0.01 | -5.79 |
| Ba3 | -85.557 | -0.21 | -8.30 |
| Ba4 | -86.216 | +0.44 | -6.12 |
| Ba5 | -86.048 | +0.28 | -8.30 |
| Ba6 | -85.672 | -0.10 | -8.43 |
| Ta1 | -92.991 | +0.16 | -5.39 |
| Ta2 | -92.484 | -0.34 | -2.35 |
| Ta3 | -92.920 | +0.09 | -3.99 |
| Ta4 | -92.963 | +0.13 | -3.83 |
| Ta5 | -92.880 | +0.05 | -4.08 |
| Ta6 | -93.120 | +0.29 | -4.89 |
| Ta7 | -92.594 | -0.23 | -4.09 |
| Ta8 | -92.674 | -0.15 | -4.41 |
| Ga1 | -113.979 | +0.17 | -0.41 |
| Ga2 | -113.827 | +0.02 | +1.36 |
| Ga3 | -113.768 | -0.04 | +1.44 |
| Ga4 | -113.577 | -0.23 | +3.49 |
| Ga5 | -114.043 | +0.23 | +1.60 |
| Ga6 | -113.941 | +0.13 | +1.94 |
| Ga7 | -114.012 | +0.20 | +1.29 |
| Ga8 | -113.884 | +0.07 | +0.30 |
| Ga9 | -113.783 | -0.03 | +1.47 |
| Ga10 | -113.907 | +0.10 | +3.28 |
| Ga11 | -113.838 | +0.03 | +1.49 |
| Ga12 | -113.675 | -0.14 | +4.13 |
| Ga13 | -113.706 | -0.10 | +5.51 |
| Ga14 | -113.926 | +0.12 | +0.27 |
| Ga15 | -113.823 | +0.01 | +0.79 |
| Ga16 | -113.893 | +0.08 | +2.13 |
| Ga17 | -113.700 | -0.11 | +4.00 |
| Ga18 | -113.640 | -0.17 | +4.14 |
| Ga19 | -113.719 | -0.09 | +1.86 |
| Ga20 | -113.944 | +0.13 | +0.89 |
| Ga21 | -113.801 | -0.01 | +0.38 |
| Ga22 | -113.620 | -0.19 | +4.04 |
| Ga23 | -113.701 | -0.11 | +3.93 |
| Ga24 | -113.782 | -0.03 | +1.28 |
| Ga25 | -113.992 | +0.18 | +1.21 |
| Ga26 | -113.592 | -0.22 | +6.80 |

The Madelung potentials are Ewald sums over point charges at the other nuclei. A higher one binds electrons more tightly, but it leaves out the atom's own charge and the shapes of its neighbours, so it need not follow small shifts. Their energy, E = ½ Σ qV, is -1.24 eV per atom with the Bader charges.

### Means over the orderings

The weights are scaled to add to one: 0.992 and 0.008. The spread is the weighted standard deviation.

| Element | Bader charge (e) | Spread between orderings (e) | Volume (Å³) |
| --- | --- | --- | --- |
| Ba | +1.175 | 0.001 | 27.27 |
| Ta | +0.478 | 0.000 | 17.09 |
| Ga | -0.418 | 0.000 | 21.16 |

| Pair | Distance (Å) | Least density (e/Å³) | Orderings that have it |
| --- | --- | --- | --- |
| Ta–Ta | 2.952 | 0.329 | F2-1 (Pm) and F2-4 (Pm) |
| Ta–Ga | 2.804 | 0.278 | F2-1 (Pm) and F2-4 (Pm) |
| Ga–Ga | 2.707 | 0.273 | F2-1 (Pm) and F2-4 (Pm) |
| Ba–Ga | 3.510 | 0.094 | F2-1 (Pm) and F2-4 (Pm) |
| Ba–Ta | 4.055 | 0.068 | F2-1 (Pm) and F2-4 (Pm) |
| Ba–Ba | 4.430 | 0.035 | F2-1 (Pm) and F2-4 (Pm) |

## Vibrations at the zone centre, in DFT: polymorph F2 of Ba3Ta4Ga13

Polymorph F2 of Ba3Ta4Ga13 has several orderings, and each that is calculated stands for those nearest to it. At 300 K, ordering F2-6 (Pm) stands for 100% of the polymorph. Such shares take in the orderings that have had no DFT themselves, which hold 100% of the polymorph, and for which a calculated one is only a stand-in.

### The relaxed cell

Frequencies are curvatures of the energy at its minimum, and a low one moves a lot with a small error in the structure. So the cell and the atoms were relaxed again with the settings that give the forces: r²SCAN+rVV10 in our DFT code, with projector-augmented waves up to 500 eV and a mesh of 8×5×2 k-points through Γ. All the runs here are without spin polarisation or spin–orbit coupling, so what follows holds for the unpolarised crystal only. Our DFT code's steps follow, between which the energy can also shift slightly as the basis follows the cell. The aim was forces under 0.004 eV/Å and stresses under 0.01 GPa.

| Step | Energy above the lowest (meV/atom) | Largest force component (eV/Å) | Pressure (GPa) |
| --- | --- | --- | --- |
| 1 | 0.611 | 0.1849 | -0.381 |
| 2 | 0.269 | 0.1666 | 0.236 |
| 3 | 0.052 | 0.0428 | 0.014 |
| 4 | 0.024 | 0.0193 | -0.011 |
| 5 | 0.005 | 0.0099 | -0.011 |
| 6 | 0.001 | 0.0061 | 0.001 |
| 7 | 0.001 | 0.0056 | -0.006 |
| 8 | 0.000 | 0.0028 | 0.002 |
| 9 | 0.032 | 0.0028 | 0.001 |

The volume went from 21.608 to 21.505 Å³ per atom. The total energy at rest is -5345.8962 eV per atom, which compares only with runs of the same build and settings. The space group is Pm and the point group m. The primitive cell that it returned, averaged over that symmetry, has these vectors, as rows in Å. They fix the Cartesian axes x, y and z of every tensor below:

```
  0.0000   -4.3865    0.0000
 -8.0047    0.0000   -0.0059
  0.3483    0.0000  -24.4982
```

The conventional cell, to whose axes a, b and c the modes' labels refer, is:

```
 -8.0047    0.0000   -0.0059
  0.0000    4.3865    0.0000
  0.3483    0.0000  -24.4982
```

| Atom | Fractional coordinates in the primitive cell |
| --- | --- |
| Ga1 | 0.00000 0.93602 0.56251 |
| Ga2 | 0.50000 0.46934 0.94261 |
| Ga3 | 0.50000 0.12580 0.95477 |
| Ga4 | 0.00000 0.13090 0.34028 |
| Ga5 | 0.50000 0.39773 0.37557 |
| Ga6 | 0.50000 0.07910 0.39482 |
| Ga7 | 0.00000 0.35949 0.98750 |
| Ga8 | 0.00000 0.62718 0.77986 |
| Ga9 | 0.00000 0.36728 0.19888 |
| Ga10 | 0.00000 0.43994 0.30943 |
| Ga11 | 0.00000 0.61730 0.57001 |
| Ga12 | 0.50000 0.45273 0.76329 |
| Ga13 | 0.50000 0.00135 0.05335 |
| Ga14 | 0.50000 0.94689 0.49150 |
| Ga15 | 0.00000 0.16291 0.08526 |
| Ga16 | 0.50000 0.63286 0.85415 |
| Ga17 | 0.50000 0.43887 0.58058 |
| Ga18 | 0.50000 0.11447 0.76715 |
| Ga19 | 0.50000 0.69569 0.07173 |
| Ga20 | 0.50000 0.61135 0.28934 |
| Ga21 | 0.50000 0.62782 0.49761 |
| Ga22 | 0.50000 0.95245 0.85995 |
| Ga23 | 0.50000 0.89693 0.19079 |
| Ga24 | 0.50000 0.92158 0.29775 |
| Ga25 | 0.50000 0.11683 0.58140 |
| Ga26 | 0.00000 0.94196 0.78088 |
| Ba1 | 0.00000 0.28747 0.85698 |
| Ba2 | 0.00000 0.27695 0.67338 |
| Ba3 | 0.00000 0.75653 0.39864 |
| Ba4 | 0.50000 0.78278 0.67073 |
| Ba5 | 0.00000 0.78725 0.96397 |
| Ba6 | 0.00000 0.28229 0.47696 |
| Ta1 | 0.50000 0.36376 0.04670 |
| Ta2 | 0.50000 0.25613 0.26027 |
| Ta3 | 0.00000 0.69880 0.22983 |
| Ta4 | 0.00000 0.85217 0.12801 |
| Ta5 | 0.00000 0.05513 0.23238 |
| Ta6 | 0.00000 0.49857 0.10021 |
| Ta7 | 0.50000 0.21134 0.14965 |
| Ta8 | 0.50000 0.56319 0.17198 |

On the 8×5×2 k-mesh, r²SCAN+rVV10 gives this structure no gap. The levels are filled as a metal's, with a Gaussian smearing of 0.1 eV, and the frequencies can depend on both that width and the mesh. The response to an electric field wasn't calculated, as that is done here only for gaps above 0.3 eV.

### Displaced cells and force constants

Each atom that symmetry doesn't relate to an earlier one was moved by 0.015 Å, in as many directions as its site's symmetry needs, and in both senses unless symmetry turns one into the other. That takes 160 cells, where there would be 240 without symmetry. Our DFT code returned these energies in eV (at zero smearing) and forces along x, y and z in eV/Å, with the shifts in Å:

```
at rest; energy -213835.848817
Ga1 0.00033 0.00000 0.00069
Ga2 0.00014 0.00000 -0.00114
Ga3 -0.00008 0.00000 0.00029
Ga4 0.00003 0.00000 -0.00049
Ga5 0.00007 0.00000 -0.00034
Ga6 -0.00060 0.00000 0.00045
Ga7 -0.00112 0.00000 -0.00245
Ga8 -0.00083 0.00000 0.00081
Ga9 -0.00075 0.00000 -0.00023
Ga10 -0.00065 0.00000 -0.00046
Ga11 0.00067 0.00000 0.00022
Ga12 0.00026 0.00000 0.00136
Ga13 0.00054 0.00000 -0.00020
Ga14 0.00050 0.00000 -0.00016
Ga15 0.00120 0.00000 0.00006
Ga16 0.00031 0.00000 -0.00131
Ga17 -0.00010 0.00000 0.00055
Ga18 -0.00034 0.00000 0.00002
Ga19 -0.00009 0.00000 -0.00094
Ga20 -0.00007 0.00000 -0.00037
Ga21 0.00031 0.00000 -0.00032
Ga22 0.00018 0.00000 -0.00046
Ga23 0.00059 0.00000 -0.00003
Ga24 0.00019 0.00000 0.00032
Ga25 0.00029 0.00000 -0.00018
Ga26 -0.00014 0.00000 -0.00071
Ba1 0.00096 0.00000 0.00170
Ba2 0.00144 0.00000 0.00013
Ba3 0.00090 0.00000 0.00028
Ba4 -0.00241 0.00000 -0.00034
Ba5 0.00025 0.00000 0.00091
Ba6 -0.00139 0.00000 -0.00036
Ta1 0.00076 0.00000 0.00280
Ta2 0.00000 0.00000 0.00005
Ta3 -0.00001 0.00000 0.00012
Ta4 -0.00056 0.00000 0.00025
Ta5 0.00055 0.00000 0.00022
Ta6 -0.00056 0.00000 -0.00052
Ta7 -0.00063 0.00000 -0.00052
Ta8 -0.00013 0.00000 0.00029

Ga1 moved by -0.01315 -0.00721 -0.00001; energy -213835.848148
Ga1 0.08108 0.03805 -0.01031
Ga2 0.00005 -0.00002 -0.00119
Ga3 -0.00005 0.00000 0.00031
Ga4 -0.00003 0.00036 -0.00056
Ga5 -0.00029 -0.00010 -0.00090
Ga6 -0.00121 0.00016 -0.00010
Ga7 -0.00099 0.00001 -0.00256
Ga8 -0.00070 -0.00004 0.00072
Ga9 -0.00089 -0.00005 -0.00037
Ga10 -0.00076 0.00018 -0.00020
Ga11 -0.04495 -0.00133 0.00428
Ga12 0.00015 0.00002 0.00152
Ga13 0.00054 0.00003 -0.00032
Ga14 0.00333 -0.01175 0.00766
Ga15 0.00119 0.00000 0.00010
Ga16 0.00015 0.00003 -0.00132
Ga17 -0.00055 0.00053 0.00184
Ga18 -0.00046 0.00000 0.00025
Ga19 -0.00014 0.00006 -0.00092
Ga20 -0.00001 0.00000 -0.00071
Ga21 0.00032 -0.00017 -0.00395
Ga22 0.00031 0.00002 -0.00049
Ga23 0.00048 0.00006 0.00009
Ga24 0.00005 -0.00002 -0.00026
Ga25 -0.02370 -0.02256 -0.00684
Ga26 -0.00025 -0.00003 -0.00061
Ba1 0.00093 0.00001 0.00187
Ba2 0.00012 -0.00069 -0.00117
Ba3 0.00070 0.00023 0.00062
Ba4 -0.00292 -0.00307 0.00349
Ba5 0.00020 0.00000 0.00093
Ba6 -0.01053 0.00017 0.00675
Ta1 0.00073 0.00008 0.00270
Ta2 -0.00001 0.00000 -0.00027
Ta3 -0.00025 -0.00011 0.00062
Ta4 -0.00053 -0.00001 0.00034
Ta5 -0.00005 -0.00001 0.00019
Ta6 -0.00063 -0.00014 -0.00030
Ta7 -0.00060 0.00002 -0.00069
Ta8 0.00015 0.00009 -0.00023

Ga1 moved by 0.01315 0.00721 0.00001; energy -213835.848140
Ga1 -0.08202 -0.03640 0.01210
Ga2 0.00023 0.00002 -0.00109
Ga3 -0.00011 0.00000 0.00027
Ga4 0.00008 -0.00036 -0.00042
Ga5 0.00043 0.00009 0.00024
Ga6 0.00002 -0.00017 0.00098
Ga7 -0.00126 -0.00001 -0.00234
Ga8 -0.00095 0.00004 0.00090
Ga9 -0.00061 0.00005 -0.00010
Ga10 -0.00050 -0.00018 -0.00074
Ga11 0.04867 0.00108 -0.00412
Ga12 0.00036 -0.00002 0.00121
Ga13 0.00053 -0.00003 -0.00008
Ga14 -0.00226 0.01175 -0.00788
Ga15 0.00121 0.00000 0.00002
Ga16 0.00047 -0.00003 -0.00130
Ga17 0.00039 -0.00055 -0.00079
Ga18 -0.00020 0.00000 -0.00020
Ga19 -0.00004 -0.00006 -0.00095
Ga20 -0.00011 0.00001 -0.00002
Ga21 0.00023 0.00018 0.00325
Ga22 0.00004 -0.00002 -0.00043
Ga23 0.00070 -0.00005 -0.00015
Ga24 0.00033 0.00002 0.00092
Ga25 0.02367 0.02111 0.00622
Ga26 -0.00004 0.00003 -0.00080
Ba1 0.00099 -0.00001 0.00152
Ba2 0.00271 0.00067 0.00140
Ba3 0.00110 -0.00021 -0.00004
Ba4 -0.00187 0.00317 -0.00430
Ba5 0.00030 0.00000 0.00090
Ba6 0.00752 -0.00019 -0.00725
Ta1 0.00081 -0.00007 0.00291
Ta2 0.00000 0.00001 0.00037
Ta3 0.00023 0.00010 -0.00038
Ta4 -0.00060 0.00001 0.00016
Ta5 0.00116 0.00000 0.00026
Ta6 -0.00050 0.00014 -0.00074
Ta7 -0.00068 -0.00002 -0.00035
Ta8 -0.00042 -0.00009 0.00083

Ga1 moved by 0.00021 0.00000 -0.01500; energy -213835.848610
Ga1 -0.01368 0.00000 0.02904
Ga2 0.00034 0.00000 -0.00125
Ga3 -0.00015 0.00000 0.00021
Ga4 0.00033 0.00000 -0.00100
Ga5 -0.00006 0.00000 -0.00055
Ga6 -0.00061 0.00000 0.00166
Ga7 -0.00106 0.00000 -0.00229
Ga8 -0.00088 0.00000 0.00068
Ga9 -0.00078 0.00000 0.00002
Ga10 -0.00098 0.00000 -0.00094
Ga11 0.00603 0.00000 0.00305
Ga12 0.00051 0.00000 0.00138
Ga13 0.00058 0.00000 -0.00008
Ga14 0.00081 0.00000 -0.02081
Ga15 0.00112 0.00000 -0.00003
Ga16 0.00004 0.00000 -0.00129
Ga17 -0.00005 0.00000 -0.00266
Ga18 -0.00060 0.00000 -0.00017
Ga19 -0.00002 0.00000 -0.00110
Ga20 -0.00011 0.00000 0.00002
Ga21 -0.00104 0.00000 -0.00161
Ga22 0.00023 0.00000 -0.00025
Ga23 0.00069 0.00000 0.00017
Ga24 0.00030 0.00000 0.00056
Ga25 0.00430 0.00000 0.00893
Ga26 -0.00008 0.00000 -0.00040
Ba1 0.00100 0.00000 0.00146
Ba2 -0.00017 0.00000 -0.00373
Ba3 0.00199 0.00000 0.00152
Ba4 0.00060 0.00000 -0.00807
Ba5 0.00023 0.00000 0.00096
Ba6 0.00212 0.00000 -0.00519
Ta1 0.00067 0.00000 0.00291
Ta2 -0.00016 0.00000 0.00045
Ta3 -0.00018 0.00000 -0.00010
Ta4 -0.00046 0.00000 0.00031
Ta5 0.00093 0.00000 -0.00091
Ta6 -0.00050 0.00000 -0.00068
Ta7 -0.00093 0.00000 -0.00067
Ta8 -0.00028 0.00000 0.00044

Ga1 moved by -0.00021 0.00000 0.01500; energy -213835.848598
Ga1 0.01456 0.00000 -0.02804
Ga2 -0.00007 0.00000 -0.00103
Ga3 -0.00001 0.00000 0.00036
Ga4 -0.00029 0.00000 0.00002
Ga5 0.00019 0.00000 -0.00013
Ga6 -0.00062 0.00000 -0.00073
Ga7 -0.00118 0.00000 -0.00261
Ga8 -0.00079 0.00000 0.00092
Ga9 -0.00073 0.00000 -0.00048
Ga10 -0.00032 0.00000 0.00002
Ga11 -0.00492 0.00000 -0.00255
Ga12 0.00003 0.00000 0.00135
Ga13 0.00050 0.00000 -0.00033
Ga14 0.00014 0.00000 0.02091
Ga15 0.00128 0.00000 0.00015
Ga16 0.00059 0.00000 -0.00133
Ga17 -0.00016 0.00000 0.00371
Ga18 -0.00007 0.00000 0.00019
Ga19 -0.00016 0.00000 -0.00077
Ga20 -0.00001 0.00000 -0.00076
Ga21 0.00167 0.00000 0.00101
Ga22 0.00012 0.00000 -0.00068
Ga23 0.00048 0.00000 -0.00022
Ga24 0.00008 0.00000 0.00010
Ga25 -0.00355 0.00000 -0.00928
Ga26 -0.00019 0.00000 -0.00100
Ba1 0.00092 0.00000 0.00194
Ba2 0.00293 0.00000 0.00394
Ba3 -0.00015 0.00000 -0.00089
Ba4 -0.00526 0.00000 0.00714
Ba5 0.00027 0.00000 0.00087
Ba6 -0.00506 0.00000 0.00458
Ta1 0.00086 0.00000 0.00270
Ta2 0.00017 0.00000 -0.00038
Ta3 0.00016 0.00000 0.00033
Ta4 -0.00067 0.00000 0.00018
Ta5 0.00018 0.00000 0.00137
Ta6 -0.00061 0.00000 -0.00037
Ta7 -0.00033 0.00000 -0.00036
Ta8 0.00001 0.00000 0.00014

Ga2 moved by -0.01315 -0.00721 -0.00001; energy -213835.848361
Ga1 0.00024 -0.00002 0.00087
Ga2 0.05743 0.03520 -0.04606
Ga3 -0.01525 0.00320 -0.00600
Ga4 -0.00004 -0.00006 -0.00048
Ga5 0.00027 0.00004 -0.00036
Ga6 -0.00077 -0.00007 0.00038
Ga7 0.00073 -0.02627 0.01232
Ga8 -0.00165 0.00099 0.00181
Ga9 -0.00085 0.00017 0.00009
Ga10 -0.00054 -0.00022 -0.00042
Ga11 0.00081 0.00000 0.00040
Ga12 0.00078 -0.00047 0.00060
Ga13 0.00086 -0.00018 -0.00003
Ga14 0.00058 0.00004 -0.00009
Ga15 0.00194 0.00053 -0.00102
Ga16 -0.01396 -0.00211 0.01378
Ga17 -0.00015 0.00000 0.00023
Ga18 -0.00012 0.00013 -0.00053
Ga19 -0.00156 -0.00005 0.00106
Ga20 -0.00034 0.00001 0.00022
Ga21 0.00024 -0.00008 -0.00018
Ga22 -0.00072 0.00024 0.00187
Ga23 0.00059 -0.00010 0.00021
Ga24 0.00019 -0.00006 0.00045
Ga25 0.00032 -0.00001 -0.00018
Ga26 -0.00060 -0.00021 -0.00017
Ba1 -0.00145 -0.00788 -0.00437
Ba2 0.00088 -0.00006 0.00037
Ba3 0.00089 0.00010 0.00029
Ba4 -0.00279 0.00031 0.00003
Ba5 -0.01671 -0.00618 -0.00372
Ba6 -0.00143 0.00003 -0.00032
Ta1 -0.01105 0.00385 0.03252
Ta2 -0.00052 -0.00021 0.00019
Ta3 0.00030 0.00055 -0.00143
Ta4 -0.00068 -0.00019 0.00131
Ta5 0.00144 0.00048 0.00042
Ta6 0.00032 -0.00163 -0.00373
Ta7 0.00272 -0.00012 -0.00152
Ta8 -0.00032 0.00029 0.00118

Ga2 moved by 0.01315 0.00721 0.00001; energy -213835.848268
Ga1 0.00043 0.00002 0.00052
Ga2 -0.05782 -0.03616 0.04397
Ga3 0.01601 -0.00332 0.00634
Ga4 0.00009 0.00006 -0.00050
Ga5 -0.00011 -0.00004 -0.00031
Ga6 -0.00044 0.00007 0.00051
Ga7 -0.00287 0.02747 -0.01764
Ga8 -0.00004 -0.00099 -0.00013
Ga9 -0.00065 -0.00017 -0.00057
Ga10 -0.00075 0.00022 -0.00049
Ga11 0.00053 0.00000 0.00005
Ga12 -0.00026 0.00047 0.00217
Ga13 0.00017 0.00020 -0.00039
Ga14 0.00043 -0.00004 -0.00024
Ga15 0.00047 -0.00053 0.00118
Ga16 0.01449 0.00222 -0.01590
Ga17 -0.00006 0.00000 0.00088
Ga18 -0.00054 -0.00013 0.00053
Ga19 0.00139 0.00004 -0.00284
Ga20 0.00020 -0.00002 -0.00093
Ga21 0.00038 0.00008 -0.00046
Ga22 0.00108 -0.00026 -0.00276
Ga23 0.00057 0.00010 -0.00025
Ga24 0.00018 0.00006 0.00019
Ga25 0.00026 0.00001 -0.00020
Ga26 0.00038 0.00022 -0.00122
Ba1 0.00338 0.00821 0.00791
Ba2 0.00199 0.00005 -0.00009
Ba3 0.00090 -0.00009 0.00026
Ba4 -0.00202 -0.00031 -0.00073
Ba5 0.01686 0.00575 0.00544
Ba6 -0.00135 -0.00003 -0.00041
Ta1 0.01272 -0.00401 -0.02725
Ta2 0.00052 0.00021 -0.00012
Ta3 -0.00034 -0.00054 0.00164
Ta4 -0.00045 0.00020 -0.00086
Ta5 -0.00034 -0.00049 0.00002
Ta6 -0.00151 0.00165 0.00277
Ta7 -0.00399 0.00014 0.00049
Ta8 0.00011 -0.00030 -0.00057

Ga2 moved by 0.00021 0.00000 -0.01500; energy -213835.847927
Ga1 0.00028 0.00000 0.00058
Ga2 -0.05254 0.00000 0.12627
Ga3 0.01201 0.00000 -0.00556
Ga4 0.00002 0.00000 -0.00054
Ga5 -0.00009 0.00000 -0.00047
Ga6 -0.00059 0.00000 0.00055
Ga7 0.01468 0.00000 -0.01629
Ga8 -0.00163 0.00000 0.00137
Ga9 -0.00098 0.00000 0.00054
Ga10 -0.00067 0.00000 -0.00066
Ga11 0.00072 0.00000 0.00014
Ga12 -0.00032 0.00000 -0.00107
Ga13 -0.00011 0.00000 0.00170
Ga14 0.00041 0.00000 -0.00013
Ga15 0.00150 0.00000 0.00075
Ga16 0.01738 0.00000 -0.03731
Ga17 0.00009 0.00000 0.00047
Ga18 0.00092 0.00000 -0.00094
Ga19 -0.00157 0.00000 -0.00205
Ga20 -0.00016 0.00000 0.00007
Ga21 0.00049 0.00000 -0.00037
Ga22 -0.00101 0.00000 0.00029
Ga23 0.00023 0.00000 0.00035
Ga24 0.00038 0.00000 0.00043
Ga25 0.00014 0.00000 -0.00009
Ga26 -0.00008 0.00000 -0.00039
Ba1 -0.00937 0.00000 -0.00996
Ba2 0.00173 0.00000 0.00069
Ba3 0.00090 0.00000 0.00041
Ba4 -0.00242 0.00000 -0.00058
Ba5 -0.00198 0.00000 0.00344
Ba6 -0.00147 0.00000 -0.00028
Ta1 0.02254 0.00000 -0.05350
Ta2 -0.00035 0.00000 0.00034
Ta3 0.00003 0.00000 -0.00001
Ta4 0.00045 0.00000 0.00230
Ta5 0.00081 0.00000 0.00015
Ta6 -0.00127 0.00000 -0.00831
Ta7 0.00112 0.00000 -0.00195
Ta8 -0.00023 0.00000 -0.00041

Ga2 moved by -0.00021 0.00000 0.01500; energy -213835.847795
Ga1 0.00039 0.00000 0.00081
Ga2 0.05221 0.00000 -0.12747
Ga3 -0.01218 0.00000 0.00601
Ga4 0.00004 0.00000 -0.00045
Ga5 0.00025 0.00000 -0.00019
Ga6 -0.00063 0.00000 0.00035
Ga7 -0.01657 0.00000 0.01148
Ga8 -0.00005 0.00000 0.00029
Ga9 -0.00051 0.00000 -0.00103
Ga10 -0.00062 0.00000 -0.00025
Ga11 0.00063 0.00000 0.00031
Ga12 0.00086 0.00000 0.00387
Ga13 0.00120 0.00000 -0.00211
Ga14 0.00059 0.00000 -0.00020
Ga15 0.00092 0.00000 -0.00064
Ga16 -0.01825 0.00000 0.03643
Ga17 -0.00030 0.00000 0.00061
Ga18 -0.00160 0.00000 0.00098
Ga19 0.00140 0.00000 0.00018
Ga20 0.00003 0.00000 -0.00078
Ga21 0.00013 0.00000 -0.00027
Ga22 0.00126 0.00000 -0.00119
Ga23 0.00091 0.00000 -0.00040
Ga24 -0.00001 0.00000 0.00021
Ga25 0.00043 0.00000 -0.00030
Ga26 -0.00018 0.00000 -0.00103
Ba1 0.01154 0.00000 0.01357
Ba2 0.00114 0.00000 -0.00040
Ba3 0.00090 0.00000 0.00013
Ba4 -0.00240 0.00000 -0.00010
Ba5 0.00257 0.00000 -0.00146
Ba6 -0.00130 0.00000 -0.00045
Ta1 -0.01955 0.00000 0.05578
Ta2 0.00034 0.00000 -0.00030
Ta3 -0.00003 0.00000 0.00024
Ta4 -0.00161 0.00000 -0.00185
Ta5 0.00029 0.00000 0.00030
Ta6 0.00008 0.00000 0.00730
Ta7 -0.00228 0.00000 0.00100
Ta8 -0.00002 0.00000 0.00102

Ga3 moved by -0.01315 -0.00721 -0.00001; energy -213835.848341
Ga1 0.00037 -0.00001 0.00063
Ga2 -0.01605 0.00335 0.00931
Ga3 0.06528 0.00917 0.00847
Ga4 0.00010 0.00006 -0.00030
Ga5 -0.00006 0.00001 -0.00030
Ga6 -0.00058 -0.00004 0.00037
Ga7 -0.00783 -0.00455 -0.00628
Ga8 -0.00124 0.00002 0.00051
Ga9 -0.00069 -0.00010 0.00018
Ga10 -0.00082 0.00008 -0.00037
Ga11 0.00062 0.00001 0.00021
Ga12 0.00032 -0.00020 0.00165
Ga13 -0.00687 -0.00014 0.00726
Ga14 0.00043 0.00000 -0.00008
Ga15 0.00115 -0.00023 -0.00149
Ga16 0.00110 -0.00005 -0.00252
Ga17 -0.00001 -0.00004 0.00074
Ga18 0.00041 -0.00069 0.00136
Ga19 -0.00157 0.00038 0.00015
Ga20 0.00002 -0.00011 -0.00062
Ga21 0.00035 0.00003 -0.00029
Ga22 -0.00712 -0.00274 -0.00622
Ga23 0.00027 -0.00009 0.00008
Ga24 0.00015 -0.00003 0.00032
Ga25 0.00021 0.00002 -0.00003
Ga26 -0.00090 0.00156 -0.00151
Ba1 -0.00168 -0.00315 0.00496
Ba2 0.00127 -0.00016 -0.00004
Ba3 0.00095 -0.00002 0.00023
Ba4 -0.00279 0.00033 -0.00104
Ba5 -0.01266 -0.00312 0.00221
Ba6 -0.00142 -0.00001 -0.00048
Ta1 -0.00824 0.00108 -0.01806
Ta2 0.00021 0.00007 -0.00036
Ta3 0.00022 -0.00018 0.00032
Ta4 -0.00063 -0.00008 -0.00061
Ta5 0.00010 0.00010 0.00064
Ta6 -0.00116 -0.00043 -0.00049
Ta7 0.00014 -0.00006 -0.00053
Ta8 -0.00134 -0.00004 0.00199

Ga3 moved by 0.01315 0.00721 0.00001; energy -213835.848382
Ga1 0.00030 0.00000 0.00075
Ga2 0.01523 -0.00317 -0.01146
Ga3 -0.06433 -0.00899 -0.00748
Ga4 -0.00004 -0.00006 -0.00068
Ga5 0.00021 -0.00001 -0.00037
Ga6 -0.00063 0.00004 0.00051
Ga7 0.00546 0.00414 0.00119
Ga8 -0.00046 -0.00003 0.00112
Ga9 -0.00080 0.00010 -0.00065
Ga10 -0.00047 -0.00009 -0.00054
Ga11 0.00072 -0.00001 0.00025
Ga12 0.00021 0.00020 0.00105
Ga13 0.00785 0.00009 -0.00784
Ga14 0.00058 0.00000 -0.00025
Ga15 0.00127 0.00022 0.00163
Ga16 -0.00051 0.00006 -0.00009
Ga17 -0.00019 0.00004 0.00036
Ga18 -0.00107 0.00069 -0.00129
Ga19 0.00139 -0.00040 -0.00202
Ga20 -0.00015 0.00011 -0.00010
Ga21 0.00027 -0.00003 -0.00035
Ga22 0.00752 0.00266 0.00550
Ga23 0.00090 0.00009 -0.00013
Ga24 0.00023 0.00003 0.00031
Ga25 0.00036 -0.00001 -0.00035
Ga26 0.00065 -0.00158 0.00015
Ba1 0.00366 0.00297 -0.00151
Ba2 0.00161 0.00016 0.00030
Ba3 0.00085 0.00002 0.00032
Ba4 -0.00203 -0.00033 0.00033
Ba5 0.01352 0.00342 -0.00037
Ba6 -0.00136 0.00001 -0.00025
Ta1 0.00950 -0.00096 0.02317
Ta2 -0.00022 -0.00007 0.00043
Ta3 -0.00024 0.00019 -0.00008
Ta4 -0.00052 0.00009 0.00109
Ta5 0.00099 -0.00010 -0.00019
Ta6 0.00002 0.00040 -0.00058
Ta7 -0.00137 0.00005 -0.00050
Ta8 0.00108 0.00005 -0.00140

Ga3 moved by 0.00021 0.00000 -0.01500; energy -213835.848152
Ga1 0.00036 0.00000 0.00062
Ga2 -0.00656 0.00000 -0.00719
Ga3 0.00741 0.00000 0.08601
Ga4 0.00012 0.00000 -0.00052
Ga5 -0.00004 0.00000 -0.00017
Ga6 -0.00068 0.00000 0.00039
Ga7 -0.00384 0.00000 -0.00454
Ga8 -0.00116 0.00000 0.00093
Ga9 -0.00074 0.00000 -0.00006
Ga10 -0.00062 0.00000 -0.00077
Ga11 0.00074 0.00000 0.00035
Ga12 0.00051 0.00000 0.00111
Ga13 0.01563 0.00000 -0.03352
Ga14 0.00059 0.00000 -0.00006
Ga15 0.00007 0.00000 -0.00389
Ga16 0.00312 0.00000 -0.00033
Ga17 0.00000 0.00000 0.00030
Ga18 -0.00111 0.00000 -0.00056
Ga19 -0.00001 0.00000 -0.00121
Ga20 -0.00014 0.00000 -0.00018
Ga21 0.00033 0.00000 -0.00036
Ga22 -0.00916 0.00000 -0.01863
Ga23 0.00085 0.00000 -0.00067
Ga24 0.00041 0.00000 0.00064
Ga25 0.00014 0.00000 -0.00020
Ga26 0.00036 0.00000 -0.00113
Ba1 0.00989 0.00000 -0.00922
Ba2 0.00106 0.00000 0.00058
Ba3 0.00089 0.00000 0.00052
Ba4 -0.00243 0.00000 -0.00060
Ba5 0.00330 0.00000 0.00301
Ba6 -0.00141 0.00000 -0.00037
Ta1 -0.01779 0.00000 -0.00970
Ta2 -0.00059 0.00000 -0.00035
Ta3 0.00009 0.00000 -0.00014
Ta4 -0.00062 0.00000 0.00197
Ta5 0.00101 0.00000 0.00059
Ta6 -0.00184 0.00000 -0.00092
Ta7 0.00201 0.00000 -0.00292
Ta8 -0.00014 0.00000 0.00116

Ga3 moved by -0.00021 0.00000 0.01500; energy -213835.848208
Ga1 0.00031 0.00000 0.00077
Ga2 0.00700 0.00000 0.00491
Ga3 -0.00855 0.00000 -0.08417
Ga4 -0.00005 0.00000 -0.00045
Ga5 0.00018 0.00000 -0.00049
Ga6 -0.00053 0.00000 0.00050
Ga7 0.00147 0.00000 -0.00042
Ga8 -0.00053 0.00000 0.00069
Ga9 -0.00077 0.00000 -0.00042
Ga10 -0.00067 0.00000 -0.00015
Ga11 0.00059 0.00000 0.00009
Ga12 0.00005 0.00000 0.00160
Ga13 -0.01360 0.00000 0.03118
Ga14 0.00042 0.00000 -0.00027
Ga15 0.00235 0.00000 0.00398
Ga16 -0.00248 0.00000 -0.00226
Ga17 -0.00020 0.00000 0.00079
Ga18 0.00043 0.00000 0.00068
Ga19 -0.00020 0.00000 -0.00069
Ga20 0.00001 0.00000 -0.00057
Ga21 0.00028 0.00000 -0.00028
Ga22 0.01032 0.00000 0.01873
Ga23 0.00030 0.00000 0.00060
Ga24 -0.00004 0.00000 -0.00001
Ga25 0.00044 0.00000 -0.00018
Ga26 -0.00063 0.00000 -0.00024
Ba1 -0.00817 0.00000 0.01291
Ba2 0.00181 0.00000 -0.00031
Ba3 0.00091 0.00000 0.00003
Ba4 -0.00238 0.00000 -0.00008
Ba5 -0.00295 0.00000 -0.00112
Ba6 -0.00137 0.00000 -0.00036
Ta1 0.01886 0.00000 0.01488
Ta2 0.00058 0.00000 0.00045
Ta3 -0.00009 0.00000 0.00036
Ta4 -0.00057 0.00000 -0.00151
Ta5 0.00012 0.00000 -0.00019
Ta6 0.00066 0.00000 -0.00015
Ta7 -0.00323 0.00000 0.00172
Ta8 -0.00010 0.00000 -0.00055

Ga4 moved by -0.01315 -0.00721 -0.00001; energy -213835.848307
Ga1 0.00027 0.00036 0.00096
Ga2 0.00008 -0.00006 -0.00115
Ga3 -0.00001 0.00006 0.00037
Ga4 0.05525 0.03096 -0.01984
Ga5 -0.00387 -0.00075 -0.00140
Ga6 0.00242 -0.02274 0.01038
Ga7 -0.00098 -0.00009 -0.00226
Ga8 -0.00083 0.00000 0.00069
Ga9 -0.00053 -0.00014 0.00146
Ga10 -0.03597 0.00072 0.01284
Ga11 0.00030 -0.00008 0.00000
Ga12 0.00027 0.00000 0.00145
Ga13 0.00031 -0.00009 0.00003
Ga14 0.00007 -0.00033 -0.00151
Ga15 0.00173 -0.00011 0.00007
Ga16 0.00020 0.00001 -0.00136
Ga17 -0.00028 0.00006 0.00065
Ga18 -0.00031 -0.00002 0.00013
Ga19 0.00011 -0.00008 -0.00084
Ga20 0.00191 0.00103 -0.00202
Ga21 -0.00003 0.00015 -0.00133
Ga22 0.00026 0.00000 -0.00051
Ga23 0.00008 0.00017 0.00014
Ga24 -0.00506 -0.00559 -0.00398
Ga25 0.00052 -0.00028 -0.00034
Ga26 -0.00015 0.00000 -0.00074
Ba1 0.00104 0.00000 0.00179
Ba2 0.00137 -0.00006 0.00026
Ba3 -0.01446 -0.00007 0.00900
Ba4 -0.00233 0.00010 -0.00021
Ba5 0.00020 0.00005 0.00105
Ba6 -0.00208 -0.00024 -0.00439
Ta1 0.00065 0.00019 0.00238
Ta2 0.00203 -0.00381 0.00585
Ta3 0.00208 0.00036 -0.00544
Ta4 -0.00163 0.00067 -0.00117
Ta5 -0.00109 0.00055 -0.00129
Ta6 -0.00016 0.00022 -0.00098
Ta7 -0.00031 -0.00061 -0.00148
Ta8 -0.00106 -0.00053 0.00274

Ga4 moved by 0.01315 0.00721 0.00001; energy -213835.848390
Ga1 0.00039 -0.00036 0.00042
Ga2 0.00021 0.00006 -0.00113
Ga3 -0.00015 -0.00006 0.00022
Ga4 -0.05397 -0.03144 0.01876
Ga5 0.00389 0.00061 0.00073
Ga6 -0.00364 0.02329 -0.00980
Ga7 -0.00127 0.00009 -0.00263
Ga8 -0.00083 0.00000 0.00093
Ga9 -0.00099 0.00013 -0.00193
Ga10 0.03301 -0.00051 -0.01318
Ga11 0.00104 0.00008 0.00044
Ga12 0.00026 0.00000 0.00128
Ga13 0.00075 0.00010 -0.00043
Ga14 0.00096 0.00035 0.00119
Ga15 0.00066 0.00010 0.00004
Ga16 0.00043 -0.00001 -0.00126
Ga17 0.00008 -0.00006 0.00044
Ga18 -0.00036 0.00002 -0.00008
Ga19 -0.00030 0.00007 -0.00103
Ga20 -0.00195 -0.00106 0.00126
Ga21 0.00065 -0.00014 0.00071
Ga22 0.00010 0.00000 -0.00042
Ga23 0.00109 -0.00018 -0.00018
Ga24 0.00556 0.00593 0.00483
Ga25 0.00006 0.00027 -0.00002
Ga26 -0.00012 0.00000 -0.00067
Ba1 0.00087 0.00000 0.00160
Ba2 0.00149 0.00006 0.00000
Ba3 0.01676 0.00003 -0.00871
Ba4 -0.00249 -0.00011 -0.00048
Ba5 0.00030 -0.00005 0.00079
Ba6 -0.00073 0.00020 0.00362
Ta1 0.00088 -0.00019 0.00322
Ta2 -0.00210 0.00357 -0.00561
Ta3 -0.00210 -0.00043 0.00563
Ta4 0.00050 -0.00068 0.00166
Ta5 0.00212 -0.00061 0.00150
Ta6 -0.00098 -0.00022 -0.00004
Ta7 -0.00093 0.00059 0.00046
Ta8 0.00082 0.00055 -0.00214

Ga4 moved by 0.00021 0.00000 -0.01500; energy -213835.847974
Ga1 0.00025 0.00000 0.00017
Ga2 0.00015 0.00000 -0.00119
Ga3 0.00013 0.00000 0.00026
Ga4 -0.02335 0.00000 0.11377
Ga5 -0.00653 0.00000 -0.00369
Ga6 0.00902 0.00000 -0.02351
Ga7 -0.00095 0.00000 -0.00192
Ga8 -0.00085 0.00000 0.00086
Ga9 0.00075 0.00000 -0.00303
Ga10 0.01954 0.00000 -0.00078
Ga11 0.00034 0.00000 0.00026
Ga12 0.00029 0.00000 0.00136
Ga13 0.00048 0.00000 -0.00022
Ga14 0.00022 0.00000 -0.00030
Ga15 0.00117 0.00000 -0.00021
Ga16 0.00007 0.00000 -0.00143
Ga17 0.00032 0.00000 0.00035
Ga18 -0.00054 0.00000 0.00000
Ga19 -0.00008 0.00000 -0.00105
Ga20 0.00016 0.00000 -0.00136
Ga21 0.00062 0.00000 -0.00020
Ga22 0.00030 0.00000 -0.00048
Ga23 0.00162 0.00000 -0.00042
Ga24 -0.00544 0.00000 0.00256
Ga25 0.00023 0.00000 -0.00061
Ga26 -0.00004 0.00000 -0.00074
Ba1 0.00106 0.00000 0.00170
Ba2 0.00146 0.00000 0.00082
Ba3 0.01063 0.00000 -0.00420
Ba4 -0.00256 0.00000 -0.00021
Ba5 0.00013 0.00000 0.00122
Ba6 -0.00424 0.00000 -0.01215
Ta1 0.00106 0.00000 0.00223
Ta2 0.00977 0.00000 -0.00960
Ta3 -0.00193 0.00000 -0.00187
Ta4 -0.00120 0.00000 -0.00105
Ta5 -0.01114 0.00000 -0.05300
Ta6 -0.00034 0.00000 -0.00108
Ta7 -0.00054 0.00000 -0.00189
Ta8 -0.00007 0.00000 0.00062

Ga4 moved by -0.00021 0.00000 0.01500; energy -213835.847917
Ga1 0.00041 0.00000 0.00120
Ga2 0.00013 0.00000 -0.00110
Ga3 -0.00030 0.00000 0.00032
Ga4 0.02255 0.00000 -0.11749
Ga5 0.00661 0.00000 0.00305
Ga6 -0.00991 0.00000 0.02423
Ga7 -0.00129 0.00000 -0.00299
Ga8 -0.00081 0.00000 0.00076
Ga9 -0.00227 0.00000 0.00263
Ga10 -0.02088 0.00000 -0.00038
Ga11 0.00099 0.00000 0.00018
Ga12 0.00023 0.00000 0.00136
Ga13 0.00057 0.00000 -0.00018
Ga14 0.00078 0.00000 -0.00006
Ga15 0.00122 0.00000 0.00034
Ga16 0.00056 0.00000 -0.00119
Ga17 -0.00051 0.00000 0.00075
Ga18 -0.00013 0.00000 0.00004
Ga19 -0.00009 0.00000 -0.00082
Ga20 -0.00026 0.00000 0.00062
Ga21 0.00003 0.00000 -0.00043
Ga22 0.00005 0.00000 -0.00046
Ga23 -0.00045 0.00000 0.00040
Ga24 0.00588 0.00000 -0.00201
Ga25 0.00034 0.00000 0.00022
Ga26 -0.00024 0.00000 -0.00067
Ba1 0.00085 0.00000 0.00170
Ba2 0.00141 0.00000 -0.00054
Ba3 -0.00869 0.00000 0.00478
Ba4 -0.00226 0.00000 -0.00046
Ba5 0.00037 0.00000 0.00062
Ba6 0.00125 0.00000 0.01089
Ta1 0.00045 0.00000 0.00340
Ta2 -0.01011 0.00000 0.01001
Ta3 0.00192 0.00000 0.00211
Ta4 0.00005 0.00000 0.00154
Ta5 0.01323 0.00000 0.05671
Ta6 -0.00075 0.00000 0.00005
Ta7 -0.00069 0.00000 0.00087
Ta8 -0.00023 0.00000 -0.00002

Ga5 moved by -0.01315 -0.00721 -0.00001; energy -213835.848337
Ga1 -0.00003 -0.00009 0.00057
Ga2 0.00033 0.00004 -0.00129
Ga3 -0.00022 0.00001 0.00019
Ga4 -0.00381 -0.00062 -0.00625
Ga5 0.06333 0.01595 -0.01895
Ga6 -0.03633 0.00264 0.00915
Ga7 -0.00145 -0.00009 -0.00241
Ga8 -0.00069 -0.00001 0.00075
Ga9 -0.00149 -0.00006 -0.00081
Ga10 -0.00248 -0.01207 0.00235
Ga11 0.00100 0.00046 0.00017
Ga12 0.00012 0.00001 0.00165
Ga13 0.00099 0.00000 -0.00035
Ga14 -0.00017 -0.00039 -0.00019
Ga15 0.00098 0.00005 0.00050
Ga16 0.00020 0.00000 -0.00131
Ga17 -0.00004 -0.00023 0.00101
Ga18 -0.00027 0.00000 0.00006
Ga19 -0.00007 -0.00005 -0.00112
Ga20 -0.00612 0.00317 0.00325
Ga21 0.00011 -0.00087 0.00026
Ga22 0.00032 0.00004 -0.00051
Ga23 0.00046 -0.00017 0.00010
Ga24 -0.00069 -0.00170 0.00061
Ga25 0.00043 -0.00008 -0.00022
Ga26 -0.00012 -0.00002 -0.00077
Ba1 0.00086 -0.00001 0.00175
Ba2 0.00132 0.00001 -0.00015
Ba3 -0.00738 -0.00217 0.00104
Ba4 -0.00250 0.00013 -0.00089
Ba5 0.00033 -0.00003 0.00079
Ba6 -0.00116 -0.00475 0.00465
Ta1 0.00054 0.00008 0.00334
Ta2 -0.00006 -0.00057 -0.00067
Ta3 -0.00331 0.00190 0.00572
Ta4 -0.00081 -0.00093 -0.00007
Ta5 -0.00146 0.00027 0.00088
Ta6 0.00021 0.00008 0.00022
Ta7 -0.00107 -0.00019 -0.00106
Ta8 0.00022 0.00026 -0.00202

Ga5 moved by 0.01315 0.00721 0.00001; energy -213835.848339
Ga1 0.00068 0.00009 0.00081
Ga2 -0.00005 -0.00004 -0.00099
Ga3 0.00005 -0.00001 0.00039
Ga4 0.00394 0.00073 0.00539
Ga5 -0.06491 -0.01561 0.01828
Ga6 0.03710 -0.00291 -0.00869
Ga7 -0.00080 0.00010 -0.00249
Ga8 -0.00098 0.00001 0.00087
Ga9 -0.00002 0.00006 0.00034
Ga10 0.00121 0.01173 -0.00318
Ga11 0.00035 -0.00044 0.00029
Ga12 0.00041 -0.00002 0.00108
Ga13 0.00008 0.00000 -0.00006
Ga14 0.00121 0.00039 -0.00013
Ga15 0.00142 -0.00005 -0.00037
Ga16 0.00043 0.00000 -0.00131
Ga17 -0.00017 0.00023 0.00007
Ga18 -0.00040 0.00000 -0.00002
Ga19 -0.00011 0.00006 -0.00076
Ga20 0.00588 -0.00302 -0.00369
Ga21 0.00054 0.00085 -0.00088
Ga22 0.00004 -0.00004 -0.00042
Ga23 0.00072 0.00017 -0.00015
Ga24 0.00105 0.00173 0.00001
Ga25 0.00014 0.00009 -0.00013
Ga26 -0.00015 0.00002 -0.00065
Ba1 0.00105 0.00001 0.00164
Ba2 0.00154 -0.00002 0.00043
Ba3 0.00893 0.00199 -0.00057
Ba4 -0.00231 -0.00013 0.00021
Ba5 0.00017 0.00003 0.00104
Ba6 -0.00163 0.00490 -0.00547
Ta1 0.00099 -0.00008 0.00227
Ta2 0.00002 0.00061 0.00071
Ta3 0.00330 -0.00188 -0.00542
Ta4 -0.00031 0.00094 0.00056
Ta5 0.00261 -0.00025 -0.00048
Ta6 -0.00131 -0.00008 -0.00126
Ta7 -0.00021 0.00018 0.00005
Ta8 -0.00051 -0.00031 0.00267

Ga5 moved by 0.00021 0.00000 -0.01500; energy -213835.848402
Ga1 -0.00031 0.00000 0.00047
Ga2 0.00012 0.00000 -0.00127
Ga3 -0.00004 0.00000 0.00045
Ga4 -0.00113 0.00000 -0.00380
Ga5 -0.02208 0.00000 0.06535
Ga6 0.00553 0.00000 -0.00329
Ga7 -0.00107 0.00000 -0.00277
Ga8 -0.00084 0.00000 0.00086
Ga9 -0.00116 0.00000 0.00182
Ga10 0.00523 0.00000 -0.01488
Ga11 0.00171 0.00000 0.00151
Ga12 0.00038 0.00000 0.00143
Ga13 0.00099 0.00000 0.00006
Ga14 0.00222 0.00000 0.00223
Ga15 0.00118 0.00000 0.00031
Ga16 0.00029 0.00000 -0.00126
Ga17 -0.00034 0.00000 0.00102
Ga18 -0.00049 0.00000 0.00019
Ga19 -0.00029 0.00000 -0.00086
Ga20 0.00879 0.00000 -0.01354
Ga21 0.00209 0.00000 -0.00040
Ga22 0.00034 0.00000 -0.00052
Ga23 0.00125 0.00000 0.00113
Ga24 0.00050 0.00000 0.00034
Ga25 0.00059 0.00000 -0.00017
Ga26 -0.00016 0.00000 -0.00074
Ba1 0.00104 0.00000 0.00163
Ba2 0.00111 0.00000 -0.00017
Ba3 -0.00384 0.00000 -0.00026
Ba4 -0.00242 0.00000 -0.00108
Ba5 0.00026 0.00000 0.00090
Ba6 0.00734 0.00000 -0.01708
Ta1 0.00022 0.00000 0.00280
Ta2 -0.00073 0.00000 -0.01349
Ta3 -0.00005 0.00000 -0.00300
Ta4 -0.00067 0.00000 0.00110
Ta5 -0.00174 0.00000 -0.00198
Ta6 0.00005 0.00000 -0.00112
Ta7 -0.00342 0.00000 -0.00394
Ta8 -0.00044 0.00000 0.00203

Ga5 moved by -0.00021 0.00000 0.01500; energy -213835.848233
Ga1 0.00098 0.00000 0.00090
Ga2 0.00017 0.00000 -0.00100
Ga3 -0.00013 0.00000 0.00013
Ga4 0.00117 0.00000 0.00279
Ga5 0.02253 0.00000 -0.06756
Ga6 -0.00687 0.00000 0.00423
Ga7 -0.00118 0.00000 -0.00212
Ga8 -0.00083 0.00000 0.00076
Ga9 -0.00033 0.00000 -0.00231
Ga10 -0.00665 0.00000 0.01415
Ga11 -0.00038 0.00000 -0.00106
Ga12 0.00016 0.00000 0.00131
Ga13 0.00009 0.00000 -0.00047
Ga14 -0.00119 0.00000 -0.00259
Ga15 0.00121 0.00000 -0.00019
Ga16 0.00034 0.00000 -0.00136
Ga17 0.00014 0.00000 0.00005
Ga18 -0.00018 0.00000 -0.00014
Ga19 0.00011 0.00000 -0.00102
Ga20 -0.00950 0.00000 0.01334
Ga21 -0.00143 0.00000 -0.00024
Ga22 0.00002 0.00000 -0.00040
Ga23 -0.00011 0.00000 -0.00117
Ga24 -0.00018 0.00000 0.00031
Ga25 -0.00002 0.00000 -0.00017
Ga26 -0.00012 0.00000 -0.00068
Ba1 0.00088 0.00000 0.00176
Ba2 0.00174 0.00000 0.00042
Ba3 0.00569 0.00000 0.00086
Ba4 -0.00239 0.00000 0.00041
Ba5 0.00025 0.00000 0.00094
Ba6 -0.00989 0.00000 0.01599
Ta1 0.00131 0.00000 0.00279
Ta2 0.00102 0.00000 0.01453
Ta3 -0.00006 0.00000 0.00332
Ta4 -0.00042 0.00000 -0.00061
Ta5 0.00287 0.00000 0.00246
Ta6 -0.00118 0.00000 0.00012
Ta7 0.00219 0.00000 0.00298
Ta8 0.00017 0.00000 -0.00147

Ga6 moved by -0.01315 -0.00721 -0.00001; energy -213835.848236
Ga1 -0.00028 0.00017 0.00069
Ga2 -0.00003 -0.00007 -0.00113
Ga3 -0.00006 -0.00004 0.00023
Ga4 0.00304 -0.02334 0.00807
Ga5 -0.03765 0.00289 0.00484
Ga6 0.07572 0.03040 -0.00887
Ga7 -0.00112 0.00004 -0.00267
Ga8 -0.00087 0.00000 0.00086
Ga9 -0.00118 0.00029 0.00055
Ga10 -0.00362 0.00070 -0.00138
Ga11 0.00015 -0.00019 0.00039
Ga12 0.00029 0.00001 0.00129
Ga13 0.00027 0.00003 -0.00011
Ga14 -0.00789 -0.00212 0.01074
Ga15 0.00142 0.00007 0.00003
Ga16 0.00031 -0.00004 -0.00131
Ga17 0.00075 0.00005 -0.00026
Ga18 -0.00037 0.00001 -0.00011
Ga19 -0.00013 0.00013 -0.00080
Ga20 -0.00127 -0.00159 -0.00194
Ga21 -0.00014 -0.00029 0.00204
Ga22 0.00016 0.00000 -0.00045
Ga23 0.00077 -0.00024 -0.00087
Ga24 -0.00596 0.00239 -0.00595
Ga25 -0.00038 -0.00010 -0.00080
Ga26 -0.00008 0.00001 -0.00079
Ba1 0.00106 0.00000 0.00167
Ba2 0.00087 -0.00011 0.00023
Ba3 -0.01610 -0.00491 -0.00023
Ba4 -0.00234 0.00001 0.00000
Ba5 0.00030 -0.00003 0.00111
Ba6 -0.00621 -0.00675 -0.00913
Ta1 0.00090 0.00006 0.00218
Ta2 0.00377 0.00267 -0.00368
Ta3 -0.00042 -0.00126 0.00100
Ta4 -0.00081 -0.00021 -0.00045
Ta5 0.00047 0.00081 0.00480
Ta6 -0.00065 -0.00008 -0.00027
Ta7 -0.00205 0.00041 0.00061
Ta8 -0.00065 0.00020 -0.00017

Ga6 moved by 0.01315 0.00721 0.00001; energy -213835.848188
Ga1 0.00095 -0.00017 0.00070
Ga2 0.00031 0.00007 -0.00116
Ga3 -0.00011 0.00004 0.00035
Ga4 -0.00302 0.02269 -0.00859
Ga5 0.03578 -0.00265 -0.00500
Ga6 -0.07536 -0.02996 0.00915
Ga7 -0.00113 -0.00004 -0.00223
Ga8 -0.00079 0.00000 0.00076
Ga9 -0.00032 -0.00029 -0.00100
Ga10 0.00228 -0.00072 0.00048
Ga11 0.00120 0.00019 0.00005
Ga12 0.00023 -0.00001 0.00144
Ga13 0.00080 -0.00004 -0.00030
Ga14 0.00882 0.00208 -0.01123
Ga15 0.00098 -0.00007 0.00009
Ga16 0.00031 0.00004 -0.00131
Ga17 -0.00095 -0.00006 0.00136
Ga18 -0.00030 0.00000 0.00016
Ga19 -0.00006 -0.00013 -0.00108
Ga20 0.00121 0.00156 0.00113
Ga21 0.00079 0.00029 -0.00266
Ga22 0.00019 0.00000 -0.00048
Ga23 0.00041 0.00025 0.00082
Ga24 0.00637 -0.00243 0.00687
Ga25 0.00095 0.00009 0.00044
Ga26 -0.00019 -0.00001 -0.00062
Ba1 0.00085 0.00000 0.00173
Ba2 0.00199 0.00011 0.00005
Ba3 0.01843 0.00535 0.00076
Ba4 -0.00247 0.00000 -0.00070
Ba5 0.00020 0.00003 0.00071
Ba6 0.00335 0.00640 0.00816
Ta1 0.00063 -0.00007 0.00340
Ta2 -0.00378 -0.00267 0.00357
Ta3 0.00035 0.00125 -0.00067
Ta4 -0.00033 0.00021 0.00096
Ta5 0.00068 -0.00079 -0.00446
Ta6 -0.00049 0.00009 -0.00074
Ta7 0.00081 -0.00042 -0.00160
Ta8 0.00042 -0.00021 0.00069

Ga6 moved by 0.00021 0.00000 -0.01500; energy -213835.848050
Ga1 -0.00026 0.00000 0.00186
Ga2 0.00007 0.00000 -0.00104
Ga3 -0.00016 0.00000 0.00024
Ga4 0.01134 0.00000 -0.02430
Ga5 0.01092 0.00000 -0.00407
Ga6 -0.01291 0.00000 0.10077
Ga7 -0.00111 0.00000 -0.00228
Ga8 -0.00081 0.00000 0.00079
Ga9 -0.00038 0.00000 -0.00036
Ga10 0.00177 0.00000 -0.00380
Ga11 0.00173 0.00000 0.00028
Ga12 0.00033 0.00000 0.00158
Ga13 0.00040 0.00000 -0.00006
Ga14 0.01420 0.00000 -0.03116
Ga15 0.00137 0.00000 0.00004
Ga16 0.00026 0.00000 -0.00140
Ga17 -0.00009 0.00000 -0.00003
Ga18 -0.00032 0.00000 0.00000
Ga19 0.00016 0.00000 -0.00094
Ga20 -0.00210 0.00000 -0.00069
Ga21 -0.00109 0.00000 0.00138
Ga22 0.00034 0.00000 -0.00049
Ga23 0.00046 0.00000 0.00048
Ga24 -0.01455 0.00000 -0.02333
Ga25 -0.00032 0.00000 -0.00115
Ga26 -0.00013 0.00000 -0.00075
Ba1 0.00092 0.00000 0.00182
Ba2 0.00135 0.00000 0.00008
Ba3 0.00455 0.00000 0.00276
Ba4 -0.00198 0.00000 -0.00142
Ba5 0.00030 0.00000 0.00110
Ba6 -0.01431 0.00000 -0.01238
Ta1 0.00067 0.00000 0.00253
Ta2 -0.00089 0.00000 0.00370
Ta3 0.00124 0.00000 0.00012
Ta4 -0.00019 0.00000 0.00080
Ta5 0.00190 0.00000 -0.00894
Ta6 -0.00104 0.00000 -0.00045
Ta7 -0.00121 0.00000 -0.00292
Ta8 -0.00043 0.00000 0.00162

Ga6 moved by -0.00021 0.00000 0.01500; energy -213835.848081
Ga1 0.00096 0.00000 -0.00052
Ga2 0.00021 0.00000 -0.00124
Ga3 0.00000 0.00000 0.00034
Ga4 -0.01159 0.00000 0.02339
Ga5 -0.01061 0.00000 0.00332
Ga6 0.01023 0.00000 -0.09921
Ga7 -0.00113 0.00000 -0.00261
Ga8 -0.00085 0.00000 0.00082
Ga9 -0.00113 0.00000 -0.00008
Ga10 -0.00307 0.00000 0.00284
Ga11 -0.00042 0.00000 0.00016
Ga12 0.00019 0.00000 0.00115
Ga13 0.00066 0.00000 -0.00035
Ga14 -0.01218 0.00000 0.02904
Ga15 0.00101 0.00000 0.00008
Ga16 0.00036 0.00000 -0.00123
Ga17 -0.00009 0.00000 0.00113
Ga18 -0.00035 0.00000 0.00005
Ga19 -0.00033 0.00000 -0.00093
Ga20 0.00200 0.00000 0.00000
Ga21 0.00176 0.00000 -0.00209
Ga22 0.00002 0.00000 -0.00044
Ga23 0.00071 0.00000 -0.00059
Ga24 0.01582 0.00000 0.02540
Ga25 0.00087 0.00000 0.00072
Ga26 -0.00015 0.00000 -0.00067
Ba1 0.00099 0.00000 0.00158
Ba2 0.00151 0.00000 0.00020
Ba3 -0.00285 0.00000 -0.00221
Ba4 -0.00282 0.00000 0.00074
Ba5 0.00020 0.00000 0.00073
Ba6 0.01128 0.00000 0.01149
Ta1 0.00086 0.00000 0.00307
Ta2 0.00086 0.00000 -0.00364
Ta3 -0.00126 0.00000 0.00015
Ta4 -0.00095 0.00000 -0.00035
Ta5 -0.00073 0.00000 0.00942
Ta6 -0.00007 0.00000 -0.00058
Ta7 -0.00008 0.00000 0.00195
Ta8 0.00014 0.00000 -0.00104

Ga7 moved by -0.01315 -0.00721 -0.00001; energy -213835.848375
Ga1 0.00047 0.00001 0.00075
Ga2 0.00187 -0.02744 0.01279
Ga3 -0.00665 -0.00419 -0.00208
Ga4 0.00018 -0.00009 -0.00034
Ga5 -0.00025 -0.00009 -0.00030
Ga6 -0.00060 0.00004 0.00045
Ga7 0.01523 0.08794 -0.01214
Ga8 -0.00167 0.00002 0.00041
Ga9 -0.00079 0.00016 -0.00033
Ga10 -0.00072 -0.00001 -0.00095
Ga11 0.00059 0.00001 0.00017
Ga12 0.00097 -0.00011 0.00111
Ga13 -0.00139 -0.00174 0.00182
Ga14 0.00046 -0.00004 -0.00035
Ga15 -0.00101 -0.00037 0.00419
Ga16 -0.00036 0.00022 -0.00083
Ga17 -0.00012 0.00001 0.00045
Ga18 -0.00021 -0.00012 0.00002
Ga19 -0.00330 -0.00113 -0.00444
Ga20 0.00017 -0.00003 -0.00117
Ga21 0.00034 0.00003 -0.00034
Ga22 0.00005 0.00054 -0.00165
Ga23 0.00078 0.00006 -0.00038
Ga24 0.00043 0.00009 -0.00002
Ga25 0.00029 0.00000 -0.00003
Ga26 0.00014 0.00001 -0.00053
Ba1 0.00037 0.00122 -0.00363
Ba2 0.00133 0.00008 0.00020
Ba3 0.00087 -0.00002 0.00038
Ba4 -0.00225 -0.00006 -0.00037
Ba5 -0.00896 -0.00002 0.00368
Ba6 -0.00141 -0.00001 -0.00038
Ta1 0.00855 -0.05443 0.00335
Ta2 -0.00061 0.00029 0.00111
Ta3 0.00035 0.00032 0.00080
Ta4 -0.00119 -0.00037 -0.00044
Ta5 0.00106 0.00027 0.00127
Ta6 -0.00252 -0.00140 -0.00186
Ta7 -0.00084 -0.00009 -0.00206
Ta8 0.00036 0.00044 0.00169

Ga7 moved by 0.01315 0.00721 0.00001; energy -213835.848420
Ga1 0.00020 0.00000 0.00063
Ga2 -0.00174 0.02630 -0.01466
Ga3 0.00665 0.00450 0.00276
Ga4 -0.00011 0.00009 -0.00064
Ga5 0.00040 0.00010 -0.00038
Ga6 -0.00060 -0.00004 0.00044
Ga7 -0.01698 -0.08716 0.00756
Ga8 0.00000 -0.00004 0.00123
Ga9 -0.00071 -0.00016 -0.00012
Ga10 -0.00057 0.00001 0.00005
Ga11 0.00075 -0.00001 0.00028
Ga12 -0.00045 0.00012 0.00161
Ga13 0.00246 0.00180 -0.00223
Ga14 0.00054 0.00004 0.00003
Ga15 0.00343 0.00032 -0.00417
Ga16 0.00097 -0.00024 -0.00181
Ga17 -0.00008 -0.00001 0.00065
Ga18 -0.00047 0.00013 0.00003
Ga19 0.00309 0.00113 0.00257
Ga20 -0.00030 0.00003 0.00044
Ga21 0.00028 -0.00003 -0.00030
Ga22 0.00033 -0.00051 0.00071
Ga23 0.00038 -0.00006 0.00034
Ga24 -0.00006 -0.00009 0.00066
Ga25 0.00029 -0.00001 -0.00034
Ga26 -0.00039 -0.00001 -0.00087
Ba1 0.00149 -0.00123 0.00685
Ba2 0.00155 -0.00008 0.00007
Ba3 0.00092 0.00002 0.00017
Ba4 -0.00257 0.00006 -0.00032
Ba5 0.00902 0.00006 -0.00173
Ba6 -0.00137 0.00001 -0.00035
Ta1 -0.00701 0.05443 0.00188
Ta2 0.00061 -0.00029 -0.00101
Ta3 -0.00039 -0.00032 -0.00057
Ta4 0.00005 0.00038 0.00086
Ta5 0.00005 -0.00028 -0.00085
Ta6 0.00135 0.00134 0.00063
Ta7 -0.00037 0.00014 0.00097
Ta8 -0.00063 -0.00043 -0.00111

Ga7 moved by 0.00021 0.00000 -0.01500; energy -213835.847990
Ga1 0.00021 0.00000 0.00085
Ga2 0.01712 0.00000 -0.01517
Ga3 -0.00430 0.00000 -0.00181
Ga4 0.00024 0.00000 0.00005
Ga5 0.00013 0.00000 -0.00066
Ga6 -0.00085 0.00000 0.00060
Ga7 -0.01263 0.00000 0.10645
Ga8 -0.00080 0.00000 0.00016
Ga9 -0.00141 0.00000 -0.00112
Ga10 -0.00083 0.00000 -0.00051
Ga11 0.00075 0.00000 0.00007
Ga12 0.00146 0.00000 0.00162
Ga13 0.00401 0.00000 -0.00081
Ga14 0.00076 0.00000 -0.00035
Ga15 0.01116 0.00000 -0.00918
Ga16 0.00139 0.00000 -0.00305
Ga17 -0.00040 0.00000 0.00032
Ga18 -0.00119 0.00000 0.00014
Ga19 -0.00223 0.00000 -0.00346
Ga20 -0.00008 0.00000 -0.00025
Ga21 0.00032 0.00000 -0.00043
Ga22 -0.00012 0.00000 -0.00123
Ga23 0.00060 0.00000 -0.00073
Ga24 0.00017 0.00000 0.00024
Ga25 0.00047 0.00000 -0.00046
Ga26 -0.00030 0.00000 -0.00061
Ba1 -0.00385 0.00000 -0.02559
Ba2 0.00098 0.00000 0.00079
Ba3 0.00089 0.00000 0.00038
Ba4 -0.00230 0.00000 0.00074
Ba5 0.00115 0.00000 0.00026
Ba6 -0.00140 0.00000 -0.00011
Ta1 -0.00487 0.00000 -0.02399
Ta2 -0.00013 0.00000 0.00001
Ta3 0.00330 0.00000 0.00058
Ta4 -0.00289 0.00000 0.00182
Ta5 0.00084 0.00000 -0.00359
Ta6 -0.00551 0.00000 -0.02049
Ta7 0.00101 0.00000 -0.00209
Ta8 -0.00086 0.00000 0.00061

Ga7 moved by -0.00021 0.00000 0.01500; energy -213835.848024
Ga1 0.00046 0.00000 0.00053
Ga2 -0.01699 0.00000 0.01256
Ga3 0.00399 0.00000 0.00235
Ga4 -0.00018 0.00000 -0.00102
Ga5 0.00003 0.00000 -0.00001
Ga6 -0.00036 0.00000 0.00028
Ga7 0.01051 0.00000 -0.10981
Ga8 -0.00089 0.00000 0.00149
Ga9 -0.00010 0.00000 0.00065
Ga10 -0.00047 0.00000 -0.00040
Ga11 0.00059 0.00000 0.00038
Ga12 -0.00090 0.00000 0.00111
Ga13 -0.00303 0.00000 0.00039
Ga14 0.00024 0.00000 0.00003
Ga15 -0.00839 0.00000 0.00895
Ga16 -0.00081 0.00000 0.00043
Ga17 0.00020 0.00000 0.00077
Ga18 0.00051 0.00000 -0.00009
Ga19 0.00207 0.00000 0.00155
Ga20 -0.00006 0.00000 -0.00047
Ga21 0.00030 0.00000 -0.00021
Ga22 0.00048 0.00000 0.00029
Ga23 0.00058 0.00000 0.00066
Ga24 0.00021 0.00000 0.00041
Ga25 0.00010 0.00000 0.00010
Ga26 0.00002 0.00000 -0.00079
Ba1 0.00604 0.00000 0.03019
Ba2 0.00191 0.00000 -0.00055
Ba3 0.00091 0.00000 0.00017
Ba4 -0.00252 0.00000 -0.00144
Ba5 -0.00054 0.00000 0.00161
Ba6 -0.00137 0.00000 -0.00060
Ta1 0.00652 0.00000 0.02911
Ta2 0.00011 0.00000 0.00008
Ta3 -0.00325 0.00000 -0.00039
Ta4 0.00167 0.00000 -0.00124
Ta5 0.00028 0.00000 0.00397
Ta6 0.00376 0.00000 0.01806
Ta7 -0.00222 0.00000 0.00093
Ta8 0.00058 0.00000 -0.00002

Ga8 moved by -0.01315 -0.00721 -0.00001; energy -213835.847987
Ga1 0.00045 -0.00004 0.00065
Ga2 -0.00069 0.00100 -0.00182
Ga3 -0.00047 0.00003 0.00001
Ga4 0.00003 0.00000 -0.00051
Ga5 0.00021 -0.00001 -0.00034
Ga6 -0.00065 0.00000 0.00046
Ga7 -0.00194 0.00003 -0.00243
Ga8 0.10307 0.03638 -0.01051
Ga9 -0.00066 0.00000 -0.00010
Ga10 -0.00071 -0.00001 -0.00048
Ga11 0.00042 -0.00008 0.00008
Ga12 -0.02674 -0.02448 -0.00267
Ga13 0.00061 0.00000 -0.00025
Ga14 0.00037 0.00006 -0.00026
Ga15 0.00119 -0.00002 -0.00001
Ga16 0.00234 -0.00855 0.00457
Ga17 0.00000 0.00006 0.00073
Ga18 -0.00026 0.00051 0.00150
Ga19 -0.00005 0.00007 -0.00071
Ga20 -0.00006 -0.00001 -0.00033
Ga21 0.00044 0.00002 -0.00045
Ga22 -0.00027 -0.00042 -0.00344
Ga23 0.00051 -0.00005 0.00004
Ga24 0.00025 -0.00003 0.00035
Ga25 0.00000 -0.00003 -0.00024
Ga26 -0.05857 -0.00122 -0.00261
Ba1 -0.01392 0.00004 0.01200
Ba2 -0.00092 -0.00087 -0.00148
Ba3 0.00090 -0.00001 0.00028
Ba4 -0.00263 -0.00260 0.00512
Ba5 0.00068 0.00056 0.00112
Ba6 -0.00140 0.00002 -0.00021
Ta1 -0.00007 -0.00024 0.00234
Ta2 0.00001 0.00003 -0.00002
Ta3 -0.00008 -0.00013 -0.00004
Ta4 -0.00071 0.00001 0.00008
Ta5 0.00063 0.00001 0.00018
Ta6 -0.00013 -0.00014 -0.00043
Ta7 -0.00092 0.00003 -0.00051
Ta8 -0.00024 0.00006 0.00031

Ga8 moved by 0.01315 0.00721 0.00001; energy -213835.848026
Ga1 0.00020 0.00004 0.00074
Ga2 0.00092 -0.00099 -0.00041
Ga3 0.00031 -0.00002 0.00058
Ga4 0.00003 0.00000 -0.00047
Ga5 -0.00007 0.00001 -0.00033
Ga6 -0.00056 0.00000 0.00043
Ga7 -0.00027 -0.00004 -0.00247
Ga8 -0.10279 -0.03821 0.01205
Ga9 -0.00084 0.00000 -0.00037
Ga10 -0.00058 0.00000 -0.00043
Ga11 0.00095 0.00008 0.00038
Ga12 0.02787 0.02616 0.00568
Ga13 0.00046 -0.00001 -0.00015
Ga14 0.00064 -0.00006 -0.00007
Ga15 0.00120 0.00002 0.00012
Ga16 -0.00177 0.00846 -0.00732
Ga17 -0.00022 -0.00006 0.00035
Ga18 -0.00038 -0.00049 -0.00145
Ga19 -0.00013 -0.00007 -0.00117
Ga20 -0.00007 0.00001 -0.00041
Ga21 0.00019 -0.00002 -0.00018
Ga22 0.00066 0.00040 0.00253
Ga23 0.00067 0.00005 -0.00010
Ga24 0.00013 0.00003 0.00028
Ga25 0.00059 0.00003 -0.00014
Ga26 0.05540 0.00154 0.00123
Ba1 0.01619 -0.00006 -0.00898
Ba2 0.00385 0.00088 0.00183
Ba3 0.00089 0.00001 0.00027
Ba4 -0.00220 0.00251 -0.00567
Ba5 -0.00019 -0.00057 0.00069
Ba6 -0.00137 -0.00002 -0.00052
Ta1 0.00158 0.00025 0.00327
Ta2 -0.00001 -0.00004 0.00013
Ta3 0.00006 0.00013 0.00028
Ta4 -0.00041 0.00000 0.00042
Ta5 0.00047 -0.00001 0.00026
Ta6 -0.00099 0.00013 -0.00060
Ta7 -0.00036 -0.00003 -0.00053
Ta8 -0.00001 -0.00006 0.00027

Ga8 moved by 0.00021 0.00000 -0.01500; energy -213835.848604
Ga1 0.00023 0.00000 0.00058
Ga2 0.00126 0.00000 -0.00058
Ga3 -0.00043 0.00000 0.00041
Ga4 -0.00010 0.00000 -0.00044
Ga5 -0.00001 0.00000 -0.00028
Ga6 -0.00054 0.00000 0.00043
Ga7 -0.00157 0.00000 -0.00313
Ga8 -0.01556 0.00000 0.02637
Ga9 -0.00081 0.00000 -0.00042
Ga10 -0.00060 0.00000 -0.00045
Ga11 0.00061 0.00000 0.00023
Ga12 0.00497 0.00000 0.00980
Ga13 0.00041 0.00000 -0.00009
Ga14 0.00011 0.00000 -0.00031
Ga15 0.00132 0.00000 0.00032
Ga16 0.00125 0.00000 -0.01865
Ga17 -0.00044 0.00000 0.00028
Ga18 -0.00095 0.00000 -0.00290
Ga19 -0.00004 0.00000 -0.00100
Ga20 -0.00005 0.00000 -0.00033
Ga21 0.00046 0.00000 -0.00004
Ga22 -0.00097 0.00000 -0.00082
Ga23 0.00065 0.00000 -0.00007
Ga24 0.00014 0.00000 0.00039
Ga25 0.00068 0.00000 0.00007
Ga26 0.00144 0.00000 0.00188
Ba1 0.00743 0.00000 -0.00564
Ba2 -0.00037 0.00000 -0.00323
Ba3 0.00100 0.00000 0.00008
Ba4 0.00105 0.00000 -0.00796
Ba5 0.00094 0.00000 0.00363
Ba6 -0.00140 0.00000 -0.00057
Ta1 0.00114 0.00000 0.00303
Ta2 0.00012 0.00000 -0.00020
Ta3 0.00008 0.00000 -0.00004
Ta4 -0.00061 0.00000 -0.00026
Ta5 0.00058 0.00000 0.00058
Ta6 -0.00092 0.00000 -0.00093
Ta7 -0.00024 0.00000 -0.00049
Ta8 -0.00024 0.00000 0.00075

Ga8 moved by -0.00021 0.00000 0.01500; energy -213835.848651
Ga1 0.00044 0.00000 0.00082
Ga2 -0.00099 0.00000 -0.00172
Ga3 0.00026 0.00000 0.00017
Ga4 0.00017 0.00000 -0.00054
Ga5 0.00014 0.00000 -0.00039
Ga6 -0.00066 0.00000 0.00046
Ga7 -0.00066 0.00000 -0.00178
Ga8 0.01354 0.00000 -0.02441
Ga9 -0.00070 0.00000 -0.00005
Ga10 -0.00069 0.00000 -0.00046
Ga11 0.00073 0.00000 0.00019
Ga12 -0.00465 0.00000 -0.00710
Ga13 0.00066 0.00000 -0.00032
Ga14 0.00089 0.00000 -0.00002
Ga15 0.00107 0.00000 -0.00021
Ga16 -0.00061 0.00000 0.01563
Ga17 0.00024 0.00000 0.00084
Ga18 0.00031 0.00000 0.00295
Ga19 -0.00014 0.00000 -0.00088
Ga20 -0.00008 0.00000 -0.00041
Ga21 0.00018 0.00000 -0.00059
Ga22 0.00133 0.00000 -0.00010
Ga23 0.00054 0.00000 0.00001
Ga24 0.00024 0.00000 0.00024
Ga25 -0.00012 0.00000 -0.00042
Ga26 -0.00137 0.00000 -0.00327
Ba1 -0.00532 0.00000 0.00890
Ba2 0.00332 0.00000 0.00353
Ba3 0.00080 0.00000 0.00048
Ba4 -0.00600 0.00000 0.00744
Ba5 -0.00044 0.00000 -0.00181
Ba6 -0.00138 0.00000 -0.00015
Ta1 0.00044 0.00000 0.00255
Ta2 -0.00013 0.00000 0.00030
Ta3 -0.00010 0.00000 0.00027
Ta4 -0.00051 0.00000 0.00077
Ta5 0.00052 0.00000 -0.00014
Ta6 -0.00022 0.00000 -0.00010
Ta7 -0.00102 0.00000 -0.00055
Ta8 -0.00002 0.00000 -0.00016

Ga9 moved by -0.01315 -0.00721 -0.00001; energy -213835.847481
Ga1 0.00019 -0.00005 0.00067
Ga2 0.00004 0.00017 -0.00135
Ga3 -0.00003 -0.00010 0.00030
Ga4 0.00026 -0.00014 0.00085
Ga5 -0.00067 -0.00006 -0.00073
Ga6 -0.00104 0.00029 0.00077
Ga7 -0.00116 0.00016 -0.00303
Ga8 -0.00074 0.00000 0.00076
Ga9 0.16381 0.07661 -0.03949
Ga10 0.00112 0.00117 -0.00431
Ga11 0.00070 -0.00003 0.00030
Ga12 0.00023 0.00001 0.00132
Ga13 0.00046 0.00007 -0.00030
Ga14 0.00059 0.00007 -0.00013
Ga15 0.00083 0.00047 -0.00358
Ga16 0.00047 0.00006 -0.00124
Ga17 -0.00011 0.00001 0.00053
Ga18 -0.00028 0.00003 0.00003
Ga19 -0.00046 0.00009 -0.00017
Ga20 -0.00248 -0.00151 -0.00263
Ga21 0.00051 -0.00002 -0.00021
Ga22 -0.00003 0.00001 -0.00049
Ga23 -0.00032 0.00054 -0.00013
Ga24 -0.00130 -0.00016 -0.00007
Ga25 0.00024 -0.00002 -0.00002
Ga26 -0.00019 -0.00004 -0.00073
Ba1 0.00095 -0.00002 0.00167
Ba2 0.00139 0.00001 0.00010
Ba3 0.00089 -0.00027 0.00069
Ba4 -0.00236 0.00000 -0.00039
Ba5 0.00028 -0.00013 0.00037
Ba6 -0.00146 0.00006 -0.00017
Ta1 0.00081 -0.00004 0.00485
Ta2 -0.00484 -0.02392 0.00934
Ta3 -0.03445 -0.00018 -0.01527
Ta4 -0.00508 -0.00055 0.00154
Ta5 -0.06296 0.00086 0.02598
Ta6 -0.01095 -0.00064 0.03047
Ta7 -0.01710 -0.02313 -0.01878
Ta8 -0.02578 -0.02969 0.01265

Ga9 moved by 0.01315 0.00721 0.00001; energy -213835.847430
Ga1 0.00047 0.00005 0.00072
Ga2 0.00024 -0.00017 -0.00094
Ga3 -0.00013 0.00010 0.00027
Ga4 -0.00021 0.00014 -0.00180
Ga5 0.00080 0.00006 0.00002
Ga6 -0.00018 -0.00028 0.00012
Ga7 -0.00108 -0.00017 -0.00188
Ga8 -0.00092 0.00000 0.00086
Ga9 -0.16599 -0.07714 0.03980
Ga10 -0.00235 -0.00111 0.00346
Ga11 0.00064 0.00003 0.00015
Ga12 0.00030 -0.00002 0.00141
Ga13 0.00061 -0.00008 -0.00011
Ga14 0.00041 -0.00006 -0.00020
Ga15 0.00158 -0.00049 0.00373
Ga16 0.00016 -0.00006 -0.00138
Ga17 -0.00008 -0.00001 0.00057
Ga18 -0.00038 -0.00003 0.00001
Ga19 0.00029 -0.00009 -0.00171
Ga20 0.00235 0.00148 0.00190
Ga21 0.00012 0.00002 -0.00041
Ga22 0.00039 -0.00001 -0.00044
Ga23 0.00151 -0.00051 0.00009
Ga24 0.00166 0.00017 0.00068
Ga25 0.00033 0.00002 -0.00035
Ga26 -0.00009 0.00005 -0.00068
Ba1 0.00096 0.00002 0.00172
Ba2 0.00148 -0.00001 0.00017
Ba3 0.00091 0.00026 -0.00016
Ba4 -0.00246 0.00000 -0.00030
Ba5 0.00021 0.00013 0.00146
Ba6 -0.00132 -0.00007 -0.00056
Ta1 0.00066 0.00005 0.00072
Ta2 0.00501 0.02488 -0.00985
Ta3 0.03228 0.00039 0.01480
Ta4 0.00398 0.00054 -0.00094
Ta5 0.06703 -0.00117 -0.02675
Ta6 0.00997 0.00080 -0.03119
Ta7 0.01632 0.02469 0.01846
Ta8 0.02454 0.02762 -0.01151

Ga9 moved by 0.00021 0.00000 -0.01500; energy -213835.847648
Ga1 0.00018 0.00000 0.00094
Ga2 0.00052 0.00000 -0.00035
Ga3 0.00039 0.00000 0.00048
Ga4 0.00199 0.00000 -0.00334
Ga5 -0.00058 0.00000 0.00174
Ga6 0.00030 0.00000 0.00032
Ga7 -0.00124 0.00000 -0.00333
Ga8 -0.00068 0.00000 0.00063
Ga9 -0.04815 0.00000 0.14897
Ga10 -0.00861 0.00000 -0.02354
Ga11 0.00092 0.00000 0.00009
Ga12 0.00029 0.00000 0.00141
Ga13 -0.00029 0.00000 -0.00021
Ga14 0.00000 0.00000 -0.00008
Ga15 -0.00024 0.00000 -0.00331
Ga16 0.00036 0.00000 -0.00145
Ga17 -0.00030 0.00000 0.00057
Ga18 -0.00035 0.00000 0.00001
Ga19 0.00160 0.00000 -0.00269
Ga20 -0.00526 0.00000 -0.00522
Ga21 0.00009 0.00000 -0.00060
Ga22 0.00003 0.00000 -0.00060
Ga23 -0.00070 0.00000 0.00092
Ga24 0.00040 0.00000 -0.00058
Ga25 0.00041 0.00000 -0.00031
Ga26 -0.00024 0.00000 -0.00073
Ba1 0.00082 0.00000 0.00155
Ba2 0.00155 0.00000 0.00018
Ba3 0.00095 0.00000 0.00039
Ba4 -0.00246 0.00000 -0.00046
Ba5 -0.00074 0.00000 0.00157
Ba6 -0.00108 0.00000 -0.00061
Ta1 -0.00075 0.00000 -0.00034
Ta2 0.01770 0.00000 -0.02139
Ta3 -0.01011 0.00000 -0.00683
Ta4 -0.00188 0.00000 0.00049
Ta5 0.02850 0.00000 -0.00331
Ta6 0.02856 0.00000 -0.06220
Ta7 -0.01552 0.00000 -0.01702
Ta8 0.01362 0.00000 -0.00177

Ga9 moved by -0.00021 0.00000 0.01500; energy -213835.847724
Ga1 0.00048 0.00000 0.00044
Ga2 -0.00024 0.00000 -0.00194
Ga3 -0.00056 0.00000 0.00010
Ga4 -0.00187 0.00000 0.00231
Ga5 0.00071 0.00000 -0.00238
Ga6 -0.00149 0.00000 0.00058
Ga7 -0.00100 0.00000 -0.00156
Ga8 -0.00098 0.00000 0.00099
Ga9 0.04784 0.00000 -0.15129
Ga10 0.00694 0.00000 0.02127
Ga11 0.00043 0.00000 0.00037
Ga12 0.00024 0.00000 0.00132
Ga13 0.00136 0.00000 -0.00019
Ga14 0.00100 0.00000 -0.00025
Ga15 0.00272 0.00000 0.00352
Ga16 0.00026 0.00000 -0.00117
Ga17 0.00010 0.00000 0.00053
Ga18 -0.00032 0.00000 0.00004
Ga19 -0.00179 0.00000 0.00080
Ga20 0.00510 0.00000 0.00447
Ga21 0.00054 0.00000 -0.00003
Ga22 0.00032 0.00000 -0.00033
Ga23 0.00190 0.00000 -0.00097
Ga24 -0.00004 0.00000 0.00120
Ga25 0.00016 0.00000 -0.00006
Ga26 -0.00003 0.00000 -0.00068
Ba1 0.00110 0.00000 0.00184
Ba2 0.00132 0.00000 0.00009
Ba3 0.00084 0.00000 0.00014
Ba4 -0.00236 0.00000 -0.00023
Ba5 0.00126 0.00000 0.00025
Ba6 -0.00170 0.00000 -0.00011
Ta1 0.00229 0.00000 0.00602
Ta2 -0.01716 0.00000 0.02111
Ta3 0.00984 0.00000 0.00707
Ta4 0.00071 0.00000 -0.00003
Ta5 -0.02722 0.00000 0.00407
Ta6 -0.03160 0.00000 0.06457
Ta7 0.01468 0.00000 0.01598
Ta8 -0.01377 0.00000 0.00214

Ga10 moved by -0.01315 -0.00721 -0.00001; energy -213835.848089
Ga1 0.00020 0.00018 0.00040
Ga2 0.00025 -0.00022 -0.00116
Ga3 -0.00026 0.00009 0.00031
Ga4 -0.03361 0.00050 0.01646
Ga5 -0.00181 -0.01171 0.00478
Ga6 -0.00353 0.00070 0.00250
Ga7 -0.00120 -0.00001 -0.00260
Ga8 -0.00090 0.00000 0.00085
Ga9 0.00097 0.00115 -0.00710
Ga10 0.08449 0.04654 -0.01581
Ga11 0.00077 0.00008 0.00025
Ga12 0.00031 0.00001 0.00138
Ga13 0.00037 -0.00002 -0.00004
Ga14 0.00010 -0.00014 -0.00101
Ga15 0.00095 0.00016 -0.00020
Ga16 0.00039 -0.00004 -0.00129
Ga17 -0.00024 -0.00004 -0.00022
Ga18 -0.00033 0.00000 -0.00002
Ga19 -0.00013 0.00013 -0.00085
Ga20 -0.01218 -0.02313 0.00446
Ga21 0.00091 -0.00002 0.00135
Ga22 0.00012 0.00004 -0.00048
Ga23 0.00023 -0.00022 0.00067
Ga24 -0.00115 -0.00039 0.00145
Ga25 0.00022 -0.00021 0.00040
Ga26 -0.00007 -0.00002 -0.00071
Ba1 0.00093 0.00002 0.00177
Ba2 0.00101 -0.00001 0.00024
Ba3 -0.00876 0.00041 -0.01020
Ba4 -0.00227 0.00002 -0.00045
Ba5 0.00024 0.00000 0.00111
Ba6 -0.00168 0.00021 -0.00076
Ta1 0.00105 0.00032 0.00259
Ta2 -0.01179 -0.01766 -0.00875
Ta3 -0.01107 0.00362 0.00985
Ta4 -0.00248 -0.00006 0.00105
Ta5 0.00225 0.00081 0.00164
Ta6 -0.00033 0.00053 -0.00036
Ta7 -0.00071 0.00065 -0.00323
Ta8 -0.00125 -0.00226 0.00174

Ga10 moved by 0.01315 0.00721 0.00001; energy -213835.848090
Ga1 0.00046 -0.00018 0.00098
Ga2 0.00004 0.00022 -0.00113
Ga3 0.00009 -0.00008 0.00027
Ga4 0.03537 -0.00073 -0.01803
Ga5 0.00187 0.01209 -0.00557
Ga6 0.00237 -0.00072 -0.00165
Ga7 -0.00105 0.00001 -0.00229
Ga8 -0.00077 0.00000 0.00077
Ga9 -0.00251 -0.00113 0.00650
Ga10 -0.08637 -0.04636 0.01462
Ga11 0.00056 -0.00009 0.00020
Ga12 0.00022 -0.00001 0.00136
Ga13 0.00071 0.00001 -0.00037
Ga14 0.00090 0.00014 0.00068
Ga15 0.00143 -0.00016 0.00030
Ga16 0.00023 0.00003 -0.00133
Ga17 0.00005 0.00004 0.00131
Ga18 -0.00034 0.00000 0.00007
Ga19 -0.00005 -0.00013 -0.00102
Ga20 0.01152 0.02152 -0.00484
Ga21 -0.00028 0.00002 -0.00198
Ga22 0.00023 -0.00004 -0.00045
Ga23 0.00094 0.00025 -0.00072
Ga24 0.00144 0.00036 -0.00081
Ga25 0.00036 0.00021 -0.00077
Ga26 -0.00021 0.00002 -0.00070
Ba1 0.00098 -0.00002 0.00163
Ba2 0.00185 0.00001 0.00002
Ba3 0.01036 -0.00034 0.01050
Ba4 -0.00254 -0.00002 -0.00025
Ba5 0.00027 0.00000 0.00073
Ba6 -0.00108 -0.00019 0.00003
Ta1 0.00048 -0.00031 0.00302
Ta2 0.01218 0.01880 0.00931
Ta3 0.01044 -0.00350 -0.00895
Ta4 0.00142 0.00007 -0.00059
Ta5 -0.00123 -0.00087 -0.00121
Ta6 -0.00080 -0.00051 -0.00067
Ta7 -0.00053 -0.00068 0.00220
Ta8 0.00098 0.00227 -0.00118

Ga10 moved by 0.00021 0.00000 -0.01500; energy -213835.848350
Ga1 0.00066 0.00000 0.00021
Ga2 0.00019 0.00000 -0.00134
Ga3 0.00001 0.00000 -0.00001
Ga4 0.01537 0.00000 -0.00068
Ga5 0.00336 0.00000 -0.01494
Ga6 -0.00163 0.00000 -0.00289
Ga7 -0.00170 0.00000 -0.00251
Ga8 -0.00086 0.00000 0.00081
Ga9 -0.00504 0.00000 -0.02193
Ga10 -0.01927 0.00000 0.05476
Ga11 0.00010 0.00000 -0.00046
Ga12 0.00002 0.00000 0.00121
Ga13 0.00018 0.00000 -0.00039
Ga14 0.00131 0.00000 -0.00019
Ga15 0.00021 0.00000 -0.00149
Ga16 0.00025 0.00000 -0.00116
Ga17 -0.00058 0.00000 0.00072
Ga18 -0.00014 0.00000 -0.00007
Ga19 -0.00038 0.00000 -0.00119
Ga20 0.01117 0.00000 0.00725
Ga21 0.00053 0.00000 -0.00012
Ga22 0.00017 0.00000 -0.00040
Ga23 0.00059 0.00000 0.00006
Ga24 -0.00059 0.00000 0.00108
Ga25 0.00103 0.00000 -0.00002
Ga26 -0.00004 0.00000 -0.00068
Ba1 0.00083 0.00000 0.00190
Ba2 0.00146 0.00000 0.00014
Ba3 -0.01052 0.00000 -0.00920
Ba4 -0.00229 0.00000 0.00021
Ba5 0.00023 0.00000 0.00076
Ba6 -0.00253 0.00000 0.00374
Ta1 0.00136 0.00000 0.00327
Ta2 -0.01471 0.00000 0.00161
Ta3 0.01550 0.00000 -0.01614
Ta4 0.00149 0.00000 -0.00180
Ta5 0.00262 0.00000 0.00266
Ta6 0.00068 0.00000 0.00266
Ta7 -0.00055 0.00000 0.00098
Ta8 0.00151 0.00000 -0.00642

Ga10 moved by -0.00021 0.00000 0.01500; energy -213835.848461
Ga1 0.00004 0.00000 0.00115
Ga2 0.00011 0.00000 -0.00093
Ga3 -0.00019 0.00000 0.00061
Ga4 -0.01541 0.00000 -0.00015
Ga5 -0.00302 0.00000 0.01418
Ga6 0.00038 0.00000 0.00385
Ga7 -0.00056 0.00000 -0.00239
Ga8 -0.00081 0.00000 0.00081
Ga9 0.00385 0.00000 0.02278
Ga10 0.01826 0.00000 -0.05730
Ga11 0.00121 0.00000 0.00090
Ga12 0.00052 0.00000 0.00151
Ga13 0.00090 0.00000 -0.00002
Ga14 -0.00026 0.00000 -0.00017
Ga15 0.00219 0.00000 0.00161
Ga16 0.00038 0.00000 -0.00146
Ga17 0.00035 0.00000 0.00037
Ga18 -0.00053 0.00000 0.00011
Ga19 0.00019 0.00000 -0.00069
Ga20 -0.01094 0.00000 -0.00835
Ga21 0.00009 0.00000 -0.00049
Ga22 0.00018 0.00000 -0.00052
Ga23 0.00053 0.00000 -0.00012
Ga24 0.00096 0.00000 -0.00046
Ga25 -0.00046 0.00000 -0.00035
Ga26 -0.00023 0.00000 -0.00073
Ba1 0.00108 0.00000 0.00148
Ba2 0.00141 0.00000 0.00013
Ba3 0.01209 0.00000 0.00961
Ba4 -0.00253 0.00000 -0.00087
Ba5 0.00027 0.00000 0.00106
Ba6 -0.00030 0.00000 -0.00443
Ta1 0.00021 0.00000 0.00229
Ta2 0.01473 0.00000 -0.00161
Ta3 -0.01632 0.00000 0.01701
Ta4 -0.00259 0.00000 0.00224
Ta5 -0.00151 0.00000 -0.00213
Ta6 -0.00183 0.00000 -0.00367
Ta7 -0.00070 0.00000 -0.00191
Ta8 -0.00174 0.00000 0.00709

Ga11 moved by -0.01315 -0.00721 -0.00001; energy -213835.848072
Ga1 -0.04768 -0.00107 0.00492
Ga2 0.00028 0.00000 -0.00110
Ga3 -0.00013 0.00001 0.00035
Ga4 -0.00034 -0.00008 -0.00078
Ga5 0.00039 0.00045 0.00059
Ga6 -0.00113 -0.00018 0.00139
Ga7 -0.00120 0.00001 -0.00238
Ga8 -0.00109 -0.00008 0.00075
Ga9 -0.00072 -0.00003 -0.00002
Ga10 -0.00054 0.00009 -0.00095
Ga11 0.08885 0.04141 0.00543
Ga12 0.00013 -0.00003 0.00109
Ga13 0.00061 -0.00002 -0.00015
Ga14 0.00080 -0.00027 0.00221
Ga15 0.00117 0.00002 0.00008
Ga16 0.00057 0.00007 -0.00118
Ga17 -0.02904 -0.02378 0.00735
Ga18 -0.00046 -0.00002 0.00006
Ga19 -0.00004 0.00000 -0.00083
Ga20 0.00023 -0.00005 -0.00005
Ga21 0.00382 -0.01243 -0.00651
Ga22 -0.00002 -0.00002 -0.00039
Ga23 0.00067 0.00000 0.00008
Ga24 0.00026 -0.00008 0.00082
Ga25 -0.00007 0.00053 -0.00197
Ga26 0.00005 0.00004 -0.00070
Ba1 0.00079 0.00002 0.00151
Ba2 -0.00103 -0.00064 0.00138
Ba3 0.00082 0.00078 -0.00082
Ba4 -0.00352 -0.00499 -0.00557
Ba5 0.00027 0.00001 0.00084
Ba6 -0.01199 0.00040 -0.00742
Ta1 0.00081 -0.00013 0.00284
Ta2 -0.00006 0.00025 -0.00029
Ta3 -0.00011 0.00006 -0.00043
Ta4 -0.00050 -0.00005 0.00028
Ta5 0.00095 -0.00018 -0.00018
Ta6 -0.00051 0.00012 -0.00061
Ta7 -0.00069 -0.00003 -0.00041
Ta8 -0.00059 -0.00010 0.00073

Ga11 moved by 0.01315 0.00721 0.00001; energy -213835.848104
Ga1 0.04594 0.00134 -0.00336
Ga2 0.00000 0.00000 -0.00118
Ga3 -0.00003 -0.00001 0.00022
Ga4 0.00040 0.00008 -0.00020
Ga5 -0.00026 -0.00045 -0.00126
Ga6 -0.00008 0.00019 -0.00047
Ga7 -0.00104 -0.00001 -0.00252
Ga8 -0.00056 0.00008 0.00087
Ga9 -0.00078 0.00003 -0.00045
Ga10 -0.00075 -0.00008 0.00003
Ga11 -0.08593 -0.04311 -0.00506
Ga12 0.00040 0.00003 0.00164
Ga13 0.00046 0.00002 -0.00025
Ga14 0.00022 0.00027 -0.00258
Ga15 0.00123 -0.00002 0.00003
Ga16 0.00005 -0.00007 -0.00144
Ga17 0.02952 0.02549 -0.00642
Ga18 -0.00020 0.00002 0.00000
Ga19 -0.00014 0.00000 -0.00105
Ga20 -0.00036 0.00004 -0.00068
Ga21 -0.00322 0.01231 0.00595
Ga22 0.00038 0.00002 -0.00054
Ga23 0.00051 0.00000 -0.00015
Ga24 0.00012 0.00008 -0.00018
Ga25 0.00065 -0.00051 0.00158
Ga26 -0.00034 -0.00004 -0.00071
Ba1 0.00113 -0.00002 0.00189
Ba2 0.00397 0.00066 -0.00119
Ba3 0.00098 -0.00080 0.00138
Ba4 -0.00135 0.00484 0.00471
Ba5 0.00023 -0.00001 0.00099
Ba6 0.00935 -0.00042 0.00692
Ta1 0.00071 0.00013 0.00277
Ta2 0.00006 -0.00026 0.00038
Ta3 0.00009 -0.00006 0.00066
Ta4 -0.00063 0.00005 0.00022
Ta5 0.00015 0.00019 0.00064
Ta6 -0.00061 -0.00012 -0.00043
Ta7 -0.00058 0.00002 -0.00062
Ta8 0.00031 0.00010 -0.00014

Ga11 moved by 0.00021 0.00000 -0.01500; energy -213835.848653
Ga1 0.00597 0.00000 0.00346
Ga2 0.00033 0.00000 -0.00122
Ga3 -0.00011 0.00000 0.00042
Ga4 -0.00021 0.00000 -0.00045
Ga5 -0.00001 0.00000 0.00093
Ga6 -0.00039 0.00000 0.00050
Ga7 -0.00119 0.00000 -0.00261
Ga8 -0.00099 0.00000 0.00083
Ga9 -0.00067 0.00000 -0.00037
Ga10 -0.00061 0.00000 -0.00113
Ga11 0.00520 0.00000 0.02542
Ga12 0.00028 0.00000 0.00047
Ga13 0.00057 0.00000 -0.00021
Ga14 0.00064 0.00000 -0.00203
Ga15 0.00104 0.00000 -0.00003
Ga16 0.00058 0.00000 -0.00114
Ga17 -0.00772 0.00000 0.00992
Ga18 -0.00044 0.00000 -0.00043
Ga19 -0.00003 0.00000 -0.00101
Ga20 0.00046 0.00000 -0.00068
Ga21 0.00314 0.00000 -0.01959
Ga22 0.00017 0.00000 -0.00045
Ga23 0.00044 0.00000 0.00008
Ga24 0.00019 0.00000 0.00067
Ga25 0.00090 0.00000 -0.00192
Ga26 0.00014 0.00000 -0.00091
Ba1 0.00073 0.00000 0.00160
Ba2 0.00400 0.00000 -0.00361
Ba3 0.00073 0.00000 0.00229
Ba4 -0.00649 0.00000 -0.00946
Ba5 0.00019 0.00000 0.00083
Ba6 -0.00750 0.00000 -0.00458
Ta1 0.00085 0.00000 0.00293
Ta2 0.00007 0.00000 0.00162
Ta3 0.00065 0.00000 -0.00048
Ta4 -0.00080 0.00000 0.00011
Ta5 0.00136 0.00000 0.00057
Ta6 -0.00057 0.00000 -0.00056
Ta7 -0.00082 0.00000 -0.00050
Ta8 -0.00008 0.00000 0.00068

Ga11 moved by -0.00021 0.00000 0.01500; energy -213835.848605
Ga1 -0.00511 0.00000 -0.00214
Ga2 -0.00006 0.00000 -0.00105
Ga3 -0.00006 0.00000 0.00016
Ga4 0.00028 0.00000 -0.00052
Ga5 0.00015 0.00000 -0.00160
Ga6 -0.00079 0.00000 0.00041
Ga7 -0.00106 0.00000 -0.00229
Ga8 -0.00067 0.00000 0.00080
Ga9 -0.00084 0.00000 -0.00009
Ga10 -0.00067 0.00000 0.00021
Ga11 -0.00391 0.00000 -0.02511
Ga12 0.00024 0.00000 0.00225
Ga13 0.00051 0.00000 -0.00019
Ga14 0.00033 0.00000 0.00171
Ga15 0.00136 0.00000 0.00015
Ga16 0.00006 0.00000 -0.00149
Ga17 0.00737 0.00000 -0.00885
Ga18 -0.00023 0.00000 0.00045
Ga19 -0.00015 0.00000 -0.00086
Ga20 -0.00060 0.00000 -0.00003
Ga21 -0.00253 0.00000 0.01921
Ga22 0.00018 0.00000 -0.00047
Ga23 0.00075 0.00000 -0.00013
Ga24 0.00019 0.00000 -0.00005
Ga25 -0.00031 0.00000 0.00162
Ga26 -0.00042 0.00000 -0.00053
Ba1 0.00119 0.00000 0.00180
Ba2 -0.00109 0.00000 0.00382
Ba3 0.00105 0.00000 -0.00165
Ba4 0.00152 0.00000 0.00855
Ba5 0.00032 0.00000 0.00100
Ba6 0.00487 0.00000 0.00397
Ta1 0.00068 0.00000 0.00266
Ta2 -0.00010 0.00000 -0.00156
Ta3 -0.00067 0.00000 0.00067
Ta4 -0.00033 0.00000 0.00042
Ta5 -0.00027 0.00000 -0.00012
Ta6 -0.00055 0.00000 -0.00049
Ta7 -0.00045 0.00000 -0.00053
Ta8 -0.00017 0.00000 -0.00011

Ga12 moved by -0.01315 -0.00721 -0.00001; energy -213835.848202
Ga1 0.00023 0.00002 0.00090
Ga2 0.00065 -0.00048 -0.00164
Ga3 -0.00004 -0.00021 0.00049
Ga4 0.00004 0.00000 -0.00046
Ga5 -0.00007 0.00001 -0.00024
Ga6 -0.00057 0.00001 0.00051
Ga7 -0.00041 -0.00012 -0.00141
Ga8 -0.02846 -0.02620 0.00442
Ga9 -0.00079 0.00002 -0.00021
Ga10 -0.00060 0.00001 -0.00068
Ga11 0.00054 -0.00003 0.00023
Ga12 0.07141 0.03992 0.01159
Ga13 0.00055 0.00001 -0.00028
Ga14 0.00070 -0.00003 -0.00043
Ga15 0.00124 0.00002 -0.00017
Ga16 -0.01122 0.00314 -0.02140
Ga17 0.00007 -0.00016 0.00055
Ga18 -0.01719 -0.00409 0.00070
Ga19 -0.00027 -0.00001 -0.00122
Ga20 -0.00006 0.00003 -0.00047
Ga21 0.00018 -0.00003 -0.00020
Ga22 -0.00137 -0.00051 -0.00042
Ga23 0.00066 0.00007 0.00008
Ga24 0.00018 0.00001 0.00028
Ga25 -0.00005 0.00004 -0.00058
Ga26 -0.00041 0.00064 -0.00018
Ba1 -0.00070 -0.00694 0.00979
Ba2 -0.00207 -0.00528 -0.00960
Ba3 0.00081 0.00001 0.00009
Ba4 -0.01063 0.00046 0.00683
Ba5 -0.00028 -0.00023 -0.00041
Ba6 -0.00141 -0.00002 -0.00038
Ta1 -0.00007 -0.00015 0.00358
Ta2 -0.00004 -0.00005 0.00029
Ta3 -0.00007 0.00003 0.00040
Ta4 -0.00028 0.00005 0.00059
Ta5 0.00057 -0.00001 0.00022
Ta6 -0.00051 0.00000 -0.00067
Ta7 -0.00042 0.00010 -0.00061
Ta8 0.00015 -0.00003 0.00014

Ga12 moved by 0.01315 0.00721 0.00001; energy -213835.848212
Ga1 0.00044 -0.00002 0.00048
Ga2 -0.00039 0.00047 -0.00061
Ga3 -0.00014 0.00020 0.00009
Ga4 0.00003 0.00000 -0.00051
Ga5 0.00022 -0.00002 -0.00043
Ga6 -0.00064 -0.00001 0.00038
Ga7 -0.00182 0.00012 -0.00349
Ga8 0.02616 0.02445 -0.00324
Ga9 -0.00072 -0.00002 -0.00025
Ga10 -0.00069 -0.00001 -0.00024
Ga11 0.00081 0.00003 0.00020
Ga12 -0.07120 -0.03863 -0.00828
Ga13 0.00052 -0.00001 -0.00011
Ga14 0.00029 0.00003 0.00009
Ga15 0.00115 -0.00002 0.00029
Ga16 0.01169 -0.00301 0.01840
Ga17 -0.00028 0.00016 0.00055
Ga18 0.01771 0.00405 -0.00068
Ga19 0.00009 0.00001 -0.00067
Ga20 -0.00007 -0.00003 -0.00026
Ga21 0.00045 0.00004 -0.00045
Ga22 0.00181 0.00053 -0.00051
Ga23 0.00052 -0.00007 -0.00015
Ga24 0.00020 -0.00001 0.00036
Ga25 0.00064 -0.00004 0.00022
Ga26 0.00009 -0.00070 -0.00127
Ba1 0.00267 0.00713 -0.00655
Ba2 0.00503 0.00551 0.01007
Ba3 0.00098 -0.00001 0.00047
Ba4 0.00562 -0.00043 -0.00727
Ba5 0.00076 0.00023 0.00227
Ba6 -0.00137 0.00002 -0.00035
Ta1 0.00158 0.00015 0.00204
Ta2 0.00004 0.00005 -0.00019
Ta3 0.00004 -0.00003 -0.00017
Ta4 -0.00084 -0.00005 -0.00008
Ta5 0.00053 0.00001 0.00022
Ta6 -0.00063 0.00000 -0.00037
Ta7 -0.00085 -0.00010 -0.00043
Ta8 -0.00042 0.00003 0.00045

Ga12 moved by 0.00021 0.00000 -0.01500; energy -213835.848375
Ga1 0.00051 0.00000 0.00072
Ga2 -0.00079 0.00000 -0.00365
Ga3 0.00026 0.00000 0.00004
Ga4 0.00013 0.00000 -0.00049
Ga5 0.00040 0.00000 -0.00027
Ga6 -0.00069 0.00000 0.00066
Ga7 -0.00143 0.00000 -0.00223
Ga8 -0.00508 0.00000 0.00920
Ga9 -0.00080 0.00000 -0.00019
Ga10 -0.00064 0.00000 -0.00060
Ga11 0.00036 0.00000 -0.00067
Ga12 0.01077 0.00000 0.06002
Ga13 0.00124 0.00000 -0.00041
Ga14 0.00086 0.00000 -0.00090
Ga15 0.00102 0.00000 0.00014
Ga16 -0.00819 0.00000 -0.03248
Ga17 0.00014 0.00000 0.00030
Ga18 0.00009 0.00000 -0.00145
Ga19 -0.00002 0.00000 -0.00064
Ga20 -0.00018 0.00000 -0.00026
Ga21 0.00045 0.00000 -0.00065
Ga22 0.00026 0.00000 0.00034
Ga23 0.00053 0.00000 0.00021
Ga24 0.00022 0.00000 0.00056
Ga25 0.00000 0.00000 -0.00171
Ga26 -0.00264 0.00000 -0.00496
Ba1 0.00738 0.00000 -0.01034
Ba2 -0.00556 0.00000 -0.00938
Ba3 0.00060 0.00000 0.00038
Ba4 0.00098 0.00000 -0.00216
Ba5 0.00047 0.00000 -0.00067
Ba6 -0.00146 0.00000 -0.00007
Ta1 0.00242 0.00000 0.00165
Ta2 -0.00013 0.00000 0.00007
Ta3 0.00019 0.00000 -0.00015
Ta4 -0.00061 0.00000 0.00033
Ta5 0.00047 0.00000 0.00012
Ta6 -0.00061 0.00000 -0.00027
Ta7 -0.00060 0.00000 -0.00019
Ta8 -0.00029 0.00000 0.00007

Ga12 moved by -0.00021 0.00000 0.01500; energy -213835.848391
Ga1 0.00016 0.00000 0.00069
Ga2 0.00102 0.00000 0.00130
Ga3 -0.00043 0.00000 0.00053
Ga4 -0.00006 0.00000 -0.00048
Ga5 -0.00026 0.00000 -0.00040
Ga6 -0.00052 0.00000 0.00022
Ga7 -0.00084 0.00000 -0.00270
Ga8 0.00355 0.00000 -0.00743
Ga9 -0.00070 0.00000 -0.00028
Ga10 -0.00066 0.00000 -0.00031
Ga11 0.00098 0.00000 0.00112
Ga12 -0.00950 0.00000 -0.05625
Ga13 -0.00018 0.00000 0.00001
Ga14 0.00012 0.00000 0.00057
Ga15 0.00136 0.00000 -0.00001
Ga16 0.00785 0.00000 0.02869
Ga17 -0.00034 0.00000 0.00075
Ga18 -0.00088 0.00000 0.00154
Ga19 -0.00015 0.00000 -0.00125
Ga20 0.00005 0.00000 -0.00048
Ga21 0.00019 0.00000 0.00001
Ga22 0.00010 0.00000 -0.00127
Ga23 0.00065 0.00000 -0.00027
Ga24 0.00016 0.00000 0.00007
Ga25 0.00059 0.00000 0.00137
Ga26 0.00238 0.00000 0.00360
Ba1 -0.00533 0.00000 0.01356
Ba2 0.00867 0.00000 0.00982
Ba3 0.00120 0.00000 0.00018
Ba4 -0.00596 0.00000 0.00151
Ba5 0.00008 0.00000 0.00257
Ba6 -0.00131 0.00000 -0.00068
Ta1 -0.00083 0.00000 0.00386
Ta2 0.00012 0.00000 0.00002
Ta3 -0.00021 0.00000 0.00039
Ta4 -0.00052 0.00000 0.00017
Ta5 0.00063 0.00000 0.00031
Ta6 -0.00052 0.00000 -0.00074
Ta7 -0.00068 0.00000 -0.00083
Ta8 0.00002 0.00000 0.00051

Ga13 moved by -0.01315 -0.00721 -0.00001; energy -213835.847908
Ga1 0.00034 0.00003 0.00073
Ga2 0.00049 -0.00020 -0.00171
Ga3 -0.00741 -0.00007 0.01302
Ga4 -0.00018 -0.00009 -0.00052
Ga5 0.00053 0.00000 0.00007
Ga6 -0.00087 0.00003 0.00033
Ga7 -0.00306 -0.00178 0.00061
Ga8 -0.00076 0.00001 0.00070
Ga9 -0.00082 0.00009 -0.00094
Ga10 -0.00081 -0.00001 -0.00078
Ga11 0.00074 -0.00002 0.00025
Ga12 0.00027 0.00001 0.00199
Ga13 0.11726 0.02873 0.00212
Ga14 0.00058 -0.00004 -0.00002
Ga15 -0.01141 -0.02204 -0.00938
Ga16 0.00029 -0.00037 -0.00203
Ga17 -0.00008 0.00001 0.00037
Ga18 -0.00061 -0.00005 -0.00080
Ga19 -0.04775 0.00041 0.00483
Ga20 0.00013 0.00005 0.00017
Ga21 0.00025 0.00003 -0.00027
Ga22 0.00113 -0.00018 -0.00050
Ga23 0.00213 -0.00016 0.00221
Ga24 0.00013 -0.00004 0.00058
Ga25 0.00009 -0.00001 -0.00029
Ga26 -0.00015 -0.00004 -0.00084
Ba1 0.00098 -0.00039 0.00169
Ba2 0.00113 -0.00003 0.00004
Ba3 0.00091 -0.00004 0.00030
Ba4 -0.00222 -0.00002 -0.00018
Ba5 -0.00240 -0.00463 -0.00316
Ba6 -0.00139 -0.00001 -0.00032
Ta1 -0.02410 0.00119 0.00250
Ta2 0.00039 -0.00001 -0.00141
Ta3 -0.00116 -0.00033 0.00035
Ta4 -0.00706 -0.00286 0.00236
Ta5 0.00115 0.00030 0.00067
Ta6 -0.00427 0.00039 0.00037
Ta7 -0.00972 0.00289 -0.01265
Ta8 -0.00272 -0.00073 -0.00044

Ga13 moved by 0.01315 0.00721 0.00001; energy -213835.847978
Ga1 0.00033 -0.00003 0.00066
Ga2 -0.00021 0.00019 -0.00057
Ga3 0.00732 0.00016 -0.01235
Ga4 0.00025 0.00010 -0.00044
Ga5 -0.00038 0.00000 -0.00074
Ga6 -0.00034 -0.00004 0.00057
Ga7 0.00079 0.00176 -0.00551
Ga8 -0.00091 0.00000 0.00092
Ga9 -0.00067 -0.00007 0.00051
Ga10 -0.00047 0.00002 -0.00014
Ga11 0.00060 0.00002 0.00019
Ga12 0.00025 -0.00001 0.00074
Ga13 -0.11724 -0.02781 -0.00130
Ga14 0.00042 0.00004 -0.00031
Ga15 0.01338 0.02067 0.00910
Ga16 0.00034 0.00036 -0.00057
Ga17 -0.00012 -0.00001 0.00073
Ga18 -0.00005 0.00005 0.00084
Ga19 0.05037 -0.00071 -0.00726
Ga20 -0.00026 -0.00006 -0.00091
Ga21 0.00038 -0.00003 -0.00036
Ga22 -0.00079 0.00017 -0.00040
Ga23 -0.00098 0.00015 -0.00230
Ga24 0.00025 0.00003 0.00006
Ga25 0.00048 0.00001 -0.00008
Ga26 -0.00013 0.00004 -0.00056
Ba1 0.00094 0.00040 0.00172
Ba2 0.00174 0.00003 0.00023
Ba3 0.00088 0.00004 0.00025
Ba4 -0.00260 0.00002 -0.00051
Ba5 0.00297 0.00485 0.00510
Ba6 -0.00139 0.00001 -0.00041
Ta1 0.02428 -0.00119 0.00306
Ta2 -0.00042 0.00003 0.00151
Ta3 0.00118 0.00035 -0.00013
Ta4 0.00599 0.00322 -0.00184
Ta5 -0.00006 -0.00030 -0.00025
Ta6 0.00314 -0.00035 -0.00158
Ta7 0.00826 -0.00285 0.01127
Ta8 0.00247 0.00073 0.00105

Ga13 moved by 0.00021 0.00000 -0.01500; energy -213835.848265
Ga1 0.00019 0.00000 0.00082
Ga2 0.00033 0.00000 0.00080
Ga3 0.00818 0.00000 -0.03118
Ga4 0.00030 0.00000 -0.00050
Ga5 -0.00010 0.00000 -0.00008
Ga6 -0.00049 0.00000 0.00060
Ga7 0.00122 0.00000 -0.00309
Ga8 -0.00090 0.00000 0.00093
Ga9 -0.00086 0.00000 -0.00023
Ga10 -0.00045 0.00000 -0.00064
Ga11 0.00073 0.00000 0.00022
Ga12 0.00017 0.00000 0.00114
Ga13 0.00131 0.00000 0.08005
Ga14 0.00058 0.00000 -0.00013
Ga15 -0.01041 0.00000 -0.00464
Ga16 0.00004 0.00000 -0.00141
Ga17 -0.00020 0.00000 0.00067
Ga18 -0.00008 0.00000 0.00022
Ga19 0.01273 0.00000 -0.00190
Ga20 -0.00028 0.00000 -0.00027
Ga21 0.00038 0.00000 -0.00029
Ga22 0.00064 0.00000 -0.00050
Ga23 0.00173 0.00000 -0.00490
Ga24 0.00002 0.00000 -0.00021
Ga25 0.00036 0.00000 -0.00025
Ga26 -0.00028 0.00000 -0.00058
Ba1 0.00074 0.00000 0.00223
Ba2 0.00156 0.00000 0.00017
Ba3 0.00103 0.00000 0.00030
Ba4 -0.00249 0.00000 -0.00040
Ba5 -0.00856 0.00000 -0.00819
Ba6 -0.00148 0.00000 -0.00039
Ta1 0.00532 0.00000 0.00338
Ta2 -0.00041 0.00000 -0.00202
Ta3 -0.00016 0.00000 -0.00163
Ta4 0.00364 0.00000 -0.00506
Ta5 -0.00016 0.00000 -0.00226
Ta6 -0.00208 0.00000 -0.00150
Ta7 -0.01254 0.00000 -0.01758
Ta8 0.00075 0.00000 -0.00170

Ga13 moved by -0.00021 0.00000 0.01500; energy -213835.848156
Ga1 0.00047 0.00000 0.00057
Ga2 -0.00007 0.00000 -0.00304
Ga3 -0.00935 0.00000 0.03369
Ga4 -0.00023 0.00000 -0.00047
Ga5 0.00024 0.00000 -0.00059
Ga6 -0.00071 0.00000 0.00030
Ga7 -0.00347 0.00000 -0.00186
Ga8 -0.00079 0.00000 0.00070
Ga9 -0.00064 0.00000 -0.00023
Ga10 -0.00084 0.00000 -0.00028
Ga11 0.00061 0.00000 0.00023
Ga12 0.00036 0.00000 0.00158
Ga13 0.00133 0.00000 -0.08192
Ga14 0.00042 0.00000 -0.00019
Ga15 0.01280 0.00000 0.00506
Ga16 0.00057 0.00000 -0.00123
Ga17 0.00000 0.00000 0.00044
Ga18 -0.00058 0.00000 -0.00013
Ga19 -0.01314 0.00000 0.00029
Ga20 0.00016 0.00000 -0.00046
Ga21 0.00025 0.00000 -0.00035
Ga22 -0.00033 0.00000 -0.00039
Ga23 -0.00053 0.00000 0.00477
Ga24 0.00036 0.00000 0.00082
Ga25 0.00021 0.00000 -0.00012
Ga26 0.00000 0.00000 -0.00082
Ba1 0.00117 0.00000 0.00119
Ba2 0.00131 0.00000 0.00010
Ba3 0.00077 0.00000 0.00025
Ba4 -0.00233 0.00000 -0.00030
Ba5 0.00928 0.00000 0.01021
Ba6 -0.00130 0.00000 -0.00034
Ta1 -0.00368 0.00000 0.00232
Ta2 0.00041 0.00000 0.00206
Ta3 0.00012 0.00000 0.00190
Ta4 -0.00460 0.00000 0.00526
Ta5 0.00126 0.00000 0.00265
Ta6 0.00105 0.00000 0.00043
Ta7 0.01041 0.00000 0.01561
Ta8 -0.00098 0.00000 0.00229

Ga14 moved by -0.01315 -0.00721 -0.00001; energy -213835.848222
Ga1 0.00312 -0.01171 0.00097
Ga2 0.00021 0.00004 -0.00122
Ga3 -0.00016 0.00000 0.00036
Ga4 -0.00042 -0.00035 -0.00074
Ga5 -0.00063 -0.00039 0.00116
Ga6 -0.00891 -0.00207 0.01195
Ga7 -0.00117 -0.00004 -0.00222
Ga8 -0.00097 0.00006 0.00046
Ga9 -0.00066 0.00006 -0.00067
Ga10 -0.00104 -0.00014 0.00022
Ga11 0.00097 -0.00027 0.00036
Ga12 0.00047 -0.00003 0.00168
Ga13 0.00062 -0.00004 -0.00013
Ga14 0.08149 0.01699 0.00616
Ga15 0.00127 0.00005 -0.00009
Ga16 0.00018 -0.00004 -0.00112
Ga17 -0.00264 -0.00034 -0.00125
Ga18 -0.00067 -0.00002 -0.00003
Ga19 0.00005 -0.00003 -0.00091
Ga20 0.00042 -0.00013 -0.00056
Ga21 -0.04396 0.00111 0.00427
Ga22 0.00032 -0.00003 -0.00035
Ga23 0.00084 -0.00001 -0.00005
Ga24 0.00048 -0.00008 0.00045
Ga25 -0.01144 0.00441 -0.01111
Ga26 0.00012 0.00003 -0.00080
Ba1 0.00091 0.00001 0.00186
Ba2 0.00105 0.00008 -0.00187
Ba3 -0.00163 -0.00347 -0.00881
Ba4 -0.00271 0.00033 -0.00260
Ba5 0.00027 -0.00001 0.00109
Ba6 -0.01512 -0.00378 0.00023
Ta1 0.00052 0.00006 0.00308
Ta2 -0.00026 0.00035 0.00121
Ta3 -0.00053 -0.00018 0.00046
Ta4 -0.00070 0.00012 0.00028
Ta5 0.00097 -0.00054 -0.00091
Ta6 -0.00035 0.00013 -0.00057
Ta7 -0.00019 0.00012 -0.00029
Ta8 -0.00010 -0.00026 0.00004

Ga14 moved by 0.01315 0.00721 0.00001; energy -213835.848212
Ga1 -0.00249 0.01179 0.00034
Ga2 0.00007 -0.00004 -0.00106
Ga3 -0.00001 0.00000 0.00022
Ga4 0.00047 0.00033 -0.00023
Ga5 0.00076 0.00039 -0.00181
Ga6 0.00780 0.00212 -0.01088
Ga7 -0.00108 0.00004 -0.00267
Ga8 -0.00069 -0.00006 0.00116
Ga9 -0.00084 -0.00006 0.00021
Ga10 -0.00024 0.00014 -0.00115
Ga11 0.00038 0.00026 0.00008
Ga12 0.00005 0.00003 0.00103
Ga13 0.00046 0.00004 -0.00027
Ga14 -0.08267 -0.01686 -0.00629
Ga15 0.00113 -0.00005 0.00021
Ga16 0.00046 0.00004 -0.00149
Ga17 0.00246 0.00035 0.00234
Ga18 0.00000 0.00001 0.00007
Ga19 -0.00023 0.00003 -0.00097
Ga20 -0.00053 0.00013 -0.00016
Ga21 0.04705 -0.00136 -0.00509
Ga22 0.00003 0.00003 -0.00058
Ga23 0.00034 0.00001 0.00000
Ga24 -0.00011 0.00008 0.00020
Ga25 0.01199 -0.00428 0.01032
Ga26 -0.00041 -0.00003 -0.00062
Ba1 0.00101 -0.00001 0.00155
Ba2 0.00182 -0.00008 0.00216
Ba3 0.00348 0.00368 0.00953
Ba4 -0.00211 -0.00032 0.00193
Ba5 0.00023 0.00001 0.00074
Ba6 0.01195 0.00344 -0.00089
Ta1 0.00100 -0.00007 0.00253
Ta2 0.00025 -0.00036 -0.00114
Ta3 0.00050 0.00018 -0.00023
Ta4 -0.00043 -0.00012 0.00023
Ta5 0.00015 0.00054 0.00136
Ta6 -0.00077 -0.00013 -0.00048
Ta7 -0.00107 -0.00012 -0.00075
Ta8 -0.00017 0.00026 0.00054

Ga14 moved by 0.00021 0.00000 -0.01500; energy -213835.848025
Ga1 0.00924 0.00000 -0.02030
Ga2 0.00022 0.00000 -0.00111
Ga3 0.00002 0.00000 0.00039
Ga4 -0.00153 0.00000 -0.00060
Ga5 0.00004 0.00000 0.00208
Ga6 0.01159 0.00000 -0.02876
Ga7 -0.00134 0.00000 -0.00265
Ga8 -0.00094 0.00000 0.00067
Ga9 -0.00072 0.00000 -0.00014
Ga10 -0.00159 0.00000 -0.00050
Ga11 0.00339 0.00000 -0.00162
Ga12 -0.00004 0.00000 0.00062
Ga13 0.00069 0.00000 -0.00017
Ga14 0.00739 0.00000 0.10232
Ga15 0.00123 0.00000 0.00004
Ga16 0.00052 0.00000 -0.00118
Ga17 -0.00106 0.00000 0.00013
Ga18 -0.00016 0.00000 -0.00052
Ga19 -0.00008 0.00000 -0.00079
Ga20 0.00067 0.00000 -0.00143
Ga21 0.00770 0.00000 -0.00236
Ga22 -0.00014 0.00000 -0.00040
Ga23 0.00061 0.00000 -0.00001
Ga24 0.00029 0.00000 0.00050
Ga25 -0.02780 0.00000 -0.03798
Ga26 -0.00007 0.00000 -0.00079
Ba1 0.00096 0.00000 0.00176
Ba2 0.00151 0.00000 -0.00200
Ba3 -0.00875 0.00000 -0.01007
Ba4 -0.00268 0.00000 0.00109
Ba5 0.00026 0.00000 0.00072
Ba6 0.00034 0.00000 0.00071
Ta1 0.00085 0.00000 0.00298
Ta2 0.00121 0.00000 -0.00245
Ta3 -0.00066 0.00000 0.00022
Ta4 -0.00089 0.00000 -0.00018
Ta5 0.00135 0.00000 0.00238
Ta6 -0.00050 0.00000 -0.00039
Ta7 -0.00057 0.00000 -0.00001
Ta8 -0.00056 0.00000 -0.00020

Ga14 moved by -0.00021 0.00000 0.01500; energy -213835.848073
Ga1 -0.00842 0.00000 0.02118
Ga2 0.00006 0.00000 -0.00118
Ga3 -0.00018 0.00000 0.00018
Ga4 0.00153 0.00000 -0.00032
Ga5 0.00009 0.00000 -0.00270
Ga6 -0.01381 0.00000 0.03145
Ga7 -0.00091 0.00000 -0.00226
Ga8 -0.00073 0.00000 0.00095
Ga9 -0.00080 0.00000 -0.00032
Ga10 0.00032 0.00000 -0.00044
Ga11 -0.00207 0.00000 0.00205
Ga12 0.00056 0.00000 0.00211
Ga13 0.00037 0.00000 -0.00023
Ga14 -0.00400 0.00000 -0.10276
Ga15 0.00117 0.00000 0.00007
Ga16 0.00011 0.00000 -0.00143
Ga17 0.00090 0.00000 0.00085
Ga18 -0.00051 0.00000 0.00056
Ga19 -0.00010 0.00000 -0.00108
Ga20 -0.00078 0.00000 0.00068
Ga21 -0.00745 0.00000 0.00183
Ga22 0.00049 0.00000 -0.00052
Ga23 0.00057 0.00000 -0.00007
Ga24 0.00010 0.00000 0.00024
Ga25 0.02701 0.00000 0.03605
Ga26 -0.00020 0.00000 -0.00062
Ba1 0.00096 0.00000 0.00165
Ba2 0.00130 0.00000 0.00222
Ba3 0.01076 0.00000 0.01087
Ba4 -0.00211 0.00000 -0.00181
Ba5 0.00024 0.00000 0.00111
Ba6 -0.00310 0.00000 -0.00140
Ta1 0.00068 0.00000 0.00263
Ta2 -0.00120 0.00000 0.00246
Ta3 0.00062 0.00000 0.00004
Ta4 -0.00024 0.00000 0.00066
Ta5 -0.00020 0.00000 -0.00187
Ta6 -0.00061 0.00000 -0.00064
Ta7 -0.00069 0.00000 -0.00100
Ta8 0.00028 0.00000 0.00079

Ga15 moved by -0.01315 -0.00721 -0.00001; energy -213835.847698
Ga1 0.00033 0.00000 0.00062
Ga2 0.00086 0.00054 -0.00088
Ga3 -0.00014 -0.00023 -0.00072
Ga4 0.00057 -0.00011 -0.00050
Ga5 -0.00016 0.00005 -0.00035
Ga6 -0.00038 0.00007 0.00061
Ga7 -0.00337 -0.00036 0.00618
Ga8 -0.00084 -0.00002 0.00092
Ga9 -0.00113 0.00048 -0.00155
Ga10 -0.00088 0.00016 -0.00133
Ga11 0.00064 0.00002 0.00008
Ga12 0.00031 0.00002 0.00122
Ga13 -0.01164 -0.02067 -0.01040
Ga14 0.00057 0.00005 -0.00014
Ga15 0.12959 0.07884 -0.00711
Ga16 0.00021 0.00012 -0.00154
Ga17 -0.00018 -0.00002 0.00047
Ga18 -0.00015 0.00007 0.00004
Ga19 -0.00437 -0.00052 -0.00199
Ga20 0.00001 -0.00012 -0.00056
Ga21 0.00040 0.00002 -0.00026
Ga22 -0.00021 0.00027 -0.00011
Ga23 -0.00132 -0.00067 0.00110
Ga24 0.00004 0.00016 0.00017
Ga25 0.00039 0.00000 -0.00013
Ga26 -0.00034 -0.00008 -0.00075
Ba1 0.00082 -0.00038 0.00181
Ba2 0.00127 -0.00002 0.00033
Ba3 0.00082 -0.00005 0.00036
Ba4 -0.00235 0.00002 -0.00017
Ba5 -0.00035 0.00031 0.00048
Ba6 -0.00147 0.00002 -0.00036
Ta1 -0.01189 -0.01971 0.01032
Ta2 -0.00010 0.00108 0.00084
Ta3 -0.00032 0.00060 0.00378
Ta4 -0.03982 0.00088 0.01328
Ta5 0.00309 -0.00120 -0.00330
Ta6 -0.05938 0.00115 -0.00828
Ta7 0.00341 -0.03989 -0.00060
Ta8 -0.00251 -0.00088 -0.00159

Ga15 moved by 0.01315 0.00721 0.00001; energy -213835.847686
Ga1 0.00034 0.00000 0.00076
Ga2 -0.00061 -0.00052 -0.00141
Ga3 -0.00002 0.00022 0.00128
Ga4 -0.00050 0.00011 -0.00047
Ga5 0.00029 -0.00005 -0.00032
Ga6 -0.00082 -0.00007 0.00029
Ga7 0.00107 0.00033 -0.01088
Ga8 -0.00083 0.00002 0.00070
Ga9 -0.00038 -0.00049 0.00105
Ga10 -0.00041 -0.00016 0.00042
Ga11 0.00070 -0.00002 0.00036
Ga12 0.00022 -0.00002 0.00152
Ga13 0.01314 0.02205 0.01033
Ga14 0.00043 -0.00005 -0.00019
Ga15 -0.12635 -0.07832 0.00820
Ga16 0.00042 -0.00011 -0.00108
Ga17 -0.00002 0.00002 0.00063
Ga18 -0.00051 -0.00007 0.00001
Ga19 0.00415 0.00060 0.00013
Ga20 -0.00014 0.00013 -0.00016
Ga21 0.00023 -0.00002 -0.00037
Ga22 0.00056 -0.00028 -0.00081
Ga23 0.00253 0.00070 -0.00118
Ga24 0.00035 -0.00017 0.00046
Ga25 0.00018 0.00000 -0.00023
Ga26 0.00006 0.00008 -0.00066
Ba1 0.00110 0.00038 0.00157
Ba2 0.00160 0.00002 -0.00007
Ba3 0.00098 0.00005 0.00020
Ba4 -0.00247 -0.00002 -0.00053
Ba5 0.00087 -0.00029 0.00134
Ba6 -0.00130 -0.00002 -0.00037
Ta1 0.01294 0.01828 -0.00424
Ta2 0.00010 -0.00108 -0.00079
Ta3 0.00036 -0.00061 -0.00359
Ta4 0.04083 -0.00107 -0.01361
Ta5 -0.00204 0.00118 0.00366
Ta6 0.05535 -0.00093 0.00672
Ta7 -0.00458 0.03937 -0.00088
Ta8 0.00219 0.00086 0.00219

Ga15 moved by 0.00021 0.00000 -0.01500; energy -213835.848380
Ga1 0.00038 0.00000 0.00060
Ga2 -0.00112 0.00000 -0.00047
Ga3 -0.00183 0.00000 -0.00364
Ga4 0.00004 0.00000 -0.00078
Ga5 0.00057 0.00000 -0.00009
Ga6 -0.00064 0.00000 0.00043
Ga7 0.00351 0.00000 -0.01136
Ga8 -0.00091 0.00000 0.00107
Ga9 -0.00489 0.00000 -0.00370
Ga10 -0.00092 0.00000 -0.00200
Ga11 0.00070 0.00000 0.00014
Ga12 -0.00001 0.00000 0.00144
Ga13 -0.00979 0.00000 -0.00519
Ga14 0.00033 0.00000 -0.00018
Ga15 -0.00955 0.00000 0.06233
Ga16 0.00006 0.00000 -0.00130
Ga17 -0.00013 0.00000 0.00072
Ga18 -0.00028 0.00000 -0.00027
Ga19 -0.00159 0.00000 -0.00087
Ga20 0.00097 0.00000 -0.00007
Ga21 0.00029 0.00000 -0.00036
Ga22 -0.00002 0.00000 -0.00064
Ga23 0.00242 0.00000 -0.00098
Ga24 -0.00002 0.00000 0.00031
Ga25 0.00023 0.00000 -0.00003
Ga26 0.00035 0.00000 -0.00058
Ba1 0.00111 0.00000 0.00059
Ba2 0.00153 0.00000 -0.00002
Ba3 0.00080 0.00000 0.00032
Ba4 -0.00240 0.00000 -0.00059
Ba5 -0.00058 0.00000 0.00189
Ba6 -0.00137 0.00000 -0.00041
Ta1 0.01555 0.00000 -0.00560
Ta2 -0.00027 0.00000 -0.00068
Ta3 -0.00399 0.00000 -0.00099
Ta4 0.02285 0.00000 -0.00667
Ta5 0.00222 0.00000 0.00037
Ta6 -0.00853 0.00000 0.00271
Ta7 -0.00811 0.00000 -0.02465
Ta8 0.00303 0.00000 -0.00082

Ga15 moved by -0.00021 0.00000 0.01500; energy -213835.848322
Ga1 0.00029 0.00000 0.00078
Ga2 0.00141 0.00000 -0.00182
Ga3 0.00171 0.00000 0.00425
Ga4 0.00001 0.00000 -0.00023
Ga5 -0.00043 0.00000 -0.00060
Ga6 -0.00057 0.00000 0.00047
Ga7 -0.00611 0.00000 0.00690
Ga8 -0.00076 0.00000 0.00055
Ga9 0.00343 0.00000 0.00320
Ga10 -0.00036 0.00000 0.00108
Ga11 0.00064 0.00000 0.00031
Ga12 0.00052 0.00000 0.00130
Ga13 0.01086 0.00000 0.00448
Ga14 0.00068 0.00000 -0.00015
Ga15 0.01215 0.00000 -0.06179
Ga16 0.00057 0.00000 -0.00132
Ga17 -0.00006 0.00000 0.00038
Ga18 -0.00038 0.00000 0.00031
Ga19 0.00141 0.00000 -0.00098
Ga20 -0.00110 0.00000 -0.00064
Ga21 0.00034 0.00000 -0.00027
Ga22 0.00041 0.00000 -0.00025
Ga23 -0.00120 0.00000 0.00091
Ga24 0.00041 0.00000 0.00033
Ga25 0.00033 0.00000 -0.00033
Ga26 -0.00062 0.00000 -0.00082
Ba1 0.00079 0.00000 0.00284
Ba2 0.00133 0.00000 0.00029
Ba3 0.00100 0.00000 0.00023
Ba4 -0.00242 0.00000 -0.00011
Ba5 0.00113 0.00000 -0.00006
Ba6 -0.00141 0.00000 -0.00033
Ta1 -0.01419 0.00000 0.01097
Ta2 0.00026 0.00000 0.00064
Ta3 0.00391 0.00000 0.00121
Ta4 -0.02344 0.00000 0.00719
Ta5 -0.00123 0.00000 0.00024
Ta6 0.00743 0.00000 -0.00378
Ta7 0.00656 0.00000 0.02318
Ta8 -0.00325 0.00000 0.00145

Ga16 moved by -0.01315 -0.00721 -0.00001; energy -213835.848200
Ga1 0.00018 0.00003 0.00045
Ga2 -0.01406 -0.00220 0.01406
Ga3 0.00071 -0.00006 0.00277
Ga4 -0.00008 0.00001 -0.00070
Ga5 -0.00004 0.00000 -0.00036
Ga6 -0.00060 -0.00004 0.00040
Ga7 -0.00178 0.00022 -0.00150
Ga8 0.00125 -0.00848 0.00168
Ga9 -0.00059 0.00006 -0.00019
Ga10 -0.00057 -0.00003 -0.00051
Ga11 0.00093 0.00007 0.00046
Ga12 -0.01116 0.00302 -0.00566
Ga13 0.00051 -0.00037 -0.00043
Ga14 0.00036 -0.00004 0.00001
Ga15 0.00109 0.00012 -0.00017
Ga16 0.08641 0.01337 0.00184
Ga17 -0.00008 -0.00007 0.00029
Ga18 -0.00181 -0.00056 -0.00093
Ga19 0.00060 -0.00002 -0.00035
Ga20 -0.00003 -0.00002 -0.00039
Ga21 0.00045 0.00000 -0.00017
Ga22 -0.04873 0.00131 -0.00577
Ga23 0.00062 0.00001 -0.00007
Ga24 0.00027 0.00005 0.00025
Ga25 0.00020 -0.00002 0.00042
Ga26 -0.00056 -0.00043 0.00095
Ba1 -0.01196 -0.00353 0.00023
Ba2 0.00090 0.00027 -0.00139
Ba3 0.00100 0.00000 0.00034
Ba4 -0.00268 0.00010 -0.00143
Ba5 -0.00034 -0.00220 -0.00499
Ba6 -0.00132 0.00000 -0.00035
Ta1 0.00315 -0.00082 -0.00017
Ta2 0.00000 0.00004 -0.00012
Ta3 -0.00054 0.00017 0.00004
Ta4 -0.00044 0.00003 0.00053
Ta5 0.00049 -0.00007 0.00058
Ta6 -0.00031 -0.00007 -0.00059
Ta7 -0.00100 0.00015 0.00042
Ta8 -0.00044 0.00002 0.00055

Ga16 moved by 0.01315 0.00721 0.00001; energy -213835.848221
Ga1 0.00050 -0.00003 0.00093
Ga2 0.01439 0.00213 -0.01672
Ga3 -0.00090 0.00005 -0.00217
Ga4 0.00015 -0.00001 -0.00027
Ga5 0.00019 0.00000 -0.00032
Ga6 -0.00060 0.00004 0.00049
Ga7 -0.00045 -0.00023 -0.00341
Ga8 -0.00288 0.00853 0.00001
Ga9 -0.00091 -0.00006 -0.00028
Ga10 -0.00073 0.00003 -0.00041
Ga11 0.00041 -0.00007 -0.00001
Ga12 0.01176 -0.00313 0.00875
Ga13 0.00056 0.00036 0.00004
Ga14 0.00064 0.00004 -0.00035
Ga15 0.00130 -0.00011 0.00028
Ga16 -0.08371 -0.01368 -0.00409
Ga17 -0.00012 0.00007 0.00081
Ga18 0.00109 0.00057 0.00099
Ga19 -0.00078 0.00002 -0.00153
Ga20 -0.00010 0.00003 -0.00035
Ga21 0.00018 -0.00001 -0.00046
Ga22 0.04655 -0.00106 0.00459
Ga23 0.00055 -0.00001 0.00001
Ga24 0.00010 -0.00005 0.00039
Ga25 0.00038 0.00002 -0.00076
Ga26 0.00031 0.00043 -0.00234
Ba1 0.01421 0.00384 0.00313
Ba2 0.00197 -0.00026 0.00161
Ba3 0.00080 0.00000 0.00021
Ba4 -0.00213 -0.00010 0.00072
Ba5 0.00083 0.00210 0.00675
Ba6 -0.00146 0.00000 -0.00039
Ta1 -0.00162 0.00083 0.00573
Ta2 -0.00001 -0.00004 0.00021
Ta3 0.00052 -0.00018 0.00019
Ta4 -0.00069 -0.00003 -0.00003
Ta5 0.00061 0.00008 -0.00013
Ta6 -0.00083 0.00006 -0.00044
Ta7 -0.00026 -0.00016 -0.00145
Ta8 0.00018 -0.00002 0.00003

Ga16 moved by 0.00021 0.00000 -0.01500; energy -213835.848139
Ga1 0.00032 0.00000 0.00072
Ga2 0.01799 0.00000 -0.03889
Ga3 -0.00151 0.00000 0.00119
Ga4 -0.00002 0.00000 -0.00060
Ga5 0.00007 0.00000 -0.00029
Ga6 -0.00061 0.00000 0.00036
Ga7 -0.00052 0.00000 -0.00424
Ga8 0.00590 0.00000 -0.01600
Ga9 -0.00067 0.00000 -0.00038
Ga10 -0.00063 0.00000 -0.00030
Ga11 0.00081 0.00000 0.00040
Ga12 -0.02169 0.00000 -0.02880
Ga13 -0.00030 0.00000 -0.00030
Ga14 0.00071 0.00000 -0.00004
Ga15 0.00092 0.00000 0.00007
Ga16 0.00093 0.00000 0.09312
Ga17 -0.00024 0.00000 -0.00015
Ga18 -0.00035 0.00000 0.00088
Ga19 0.00014 0.00000 -0.00054
Ga20 -0.00016 0.00000 -0.00041
Ga21 0.00018 0.00000 -0.00012
Ga22 0.00178 0.00000 -0.00391
Ga23 0.00033 0.00000 0.00000
Ga24 0.00020 0.00000 0.00036
Ga25 0.00026 0.00000 -0.00056
Ga26 0.00310 0.00000 -0.00052
Ba1 0.00246 0.00000 0.00346
Ba2 0.00138 0.00000 -0.00213
Ba3 0.00093 0.00000 0.00024
Ba4 -0.00267 0.00000 -0.00058
Ba5 -0.00463 0.00000 -0.00693
Ba6 -0.00140 0.00000 -0.00033
Ta1 -0.00240 0.00000 0.00505
Ta2 -0.00009 0.00000 0.00019
Ta3 0.00018 0.00000 0.00010
Ta4 -0.00149 0.00000 0.00028
Ta5 0.00079 0.00000 -0.00019
Ta6 0.00004 0.00000 0.00004
Ta7 -0.00010 0.00000 -0.00050
Ta8 0.00002 0.00000 0.00024

Ga16 moved by -0.00021 0.00000 0.01500; energy -213835.848084
Ga1 0.00035 0.00000 0.00066
Ga2 -0.01639 0.00000 0.03487
Ga3 0.00129 0.00000 -0.00062
Ga4 0.00008 0.00000 -0.00037
Ga5 0.00007 0.00000 -0.00038
Ga6 -0.00060 0.00000 0.00053
Ga7 -0.00166 0.00000 -0.00074
Ga8 -0.00761 0.00000 0.01812
Ga9 -0.00083 0.00000 -0.00010
Ga10 -0.00066 0.00000 -0.00061
Ga11 0.00052 0.00000 0.00005
Ga12 0.02329 0.00000 0.03279
Ga13 0.00136 0.00000 -0.00011
Ga14 0.00029 0.00000 -0.00029
Ga15 0.00145 0.00000 0.00005
Ga16 -0.00293 0.00000 -0.09541
Ga17 0.00004 0.00000 0.00125
Ga18 -0.00030 0.00000 -0.00076
Ga19 -0.00031 0.00000 -0.00134
Ga20 0.00003 0.00000 -0.00032
Ga21 0.00044 0.00000 -0.00053
Ga22 -0.00109 0.00000 0.00304
Ga23 0.00084 0.00000 -0.00005
Ga24 0.00017 0.00000 0.00028
Ga25 0.00032 0.00000 0.00020
Ga26 -0.00341 0.00000 -0.00090
Ba1 -0.00061 0.00000 -0.00013
Ba2 0.00152 0.00000 0.00244
Ba3 0.00086 0.00000 0.00030
Ba4 -0.00215 0.00000 -0.00006
Ba5 0.00502 0.00000 0.00853
Ba6 -0.00138 0.00000 -0.00041
Ta1 0.00406 0.00000 0.00036
Ta2 0.00008 0.00000 -0.00011
Ta3 -0.00020 0.00000 0.00013
Ta4 0.00036 0.00000 0.00021
Ta5 0.00031 0.00000 0.00064
Ta6 -0.00117 0.00000 -0.00104
Ta7 -0.00118 0.00000 -0.00051
Ta8 -0.00028 0.00000 0.00034

Ga17 moved by -0.01315 -0.00721 -0.00001; energy -213835.848039
Ga1 -0.00015 0.00051 0.00074
Ga2 0.00010 0.00000 -0.00097
Ga3 0.00001 -0.00004 0.00038
Ga4 -0.00015 0.00006 -0.00012
Ga5 0.00013 -0.00023 -0.00054
Ga6 0.00024 0.00005 0.00045
Ga7 -0.00114 0.00001 -0.00271
Ga8 -0.00072 0.00006 0.00051
Ga9 -0.00077 0.00001 -0.00041
Ga10 -0.00079 -0.00004 -0.00087
Ga11 -0.02896 -0.02551 -0.00667
Ga12 0.00043 -0.00016 0.00158
Ga13 0.00056 0.00001 -0.00029
Ga14 -0.00202 -0.00034 -0.00106
Ga15 0.00112 -0.00002 0.00003
Ga16 0.00033 -0.00007 -0.00143
Ga17 0.09511 0.03459 -0.02048
Ga18 -0.00051 0.00003 0.00003
Ga19 -0.00015 0.00003 -0.00105
Ga20 -0.00015 0.00001 -0.00072
Ga21 -0.01856 0.00507 0.02721
Ga22 0.00025 0.00001 -0.00052
Ga23 0.00040 -0.00001 0.00004
Ga24 0.00005 0.00007 -0.00006
Ga25 -0.03242 -0.00370 -0.00101
Ga26 -0.00050 -0.00008 -0.00085
Ba1 0.00093 0.00000 0.00174
Ba2 -0.00166 -0.00512 0.00950
Ba3 0.00076 -0.00077 0.00216
Ba4 -0.01049 0.00056 -0.00558
Ba5 0.00017 -0.00001 0.00103
Ba6 -0.00207 -0.00514 -0.00428
Ta1 0.00075 0.00009 0.00281
Ta2 0.00010 -0.00026 0.00093
Ta3 0.00056 -0.00012 0.00000
Ta4 -0.00062 0.00005 0.00028
Ta5 0.00056 0.00032 0.00101
Ta6 -0.00065 -0.00010 -0.00037
Ta7 -0.00053 0.00005 -0.00061
Ta8 0.00043 0.00011 0.00016

Ga17 moved by 0.01315 0.00721 0.00001; energy -213835.848093
Ga1 0.00079 -0.00057 0.00066
Ga2 0.00019 0.00000 -0.00131
Ga3 -0.00017 0.00004 0.00020
Ga4 0.00021 -0.00006 -0.00085
Ga5 0.00000 0.00023 -0.00012
Ga6 -0.00146 -0.00006 0.00043
Ga7 -0.00111 -0.00001 -0.00219
Ga8 -0.00094 -0.00006 0.00111
Ga9 -0.00073 -0.00001 -0.00006
Ga10 -0.00050 0.00004 -0.00005
Ga11 0.02959 0.02376 0.00738
Ga12 0.00008 0.00016 0.00115
Ga13 0.00052 -0.00001 -0.00012
Ga14 0.00309 0.00034 0.00073
Ga15 0.00128 0.00002 0.00008
Ga16 0.00030 0.00007 -0.00118
Ga17 -0.09620 -0.03317 0.02092
Ga18 -0.00015 -0.00003 0.00002
Ga19 -0.00003 -0.00003 -0.00082
Ga20 0.00002 -0.00002 -0.00002
Ga21 0.01886 -0.00484 -0.02720
Ga22 0.00010 -0.00001 -0.00041
Ga23 0.00078 0.00001 -0.00010
Ga24 0.00033 -0.00007 0.00070
Ga25 0.03504 0.00355 0.00068
Ga26 0.00021 0.00008 -0.00056
Ba1 0.00099 0.00000 0.00166
Ba2 0.00456 0.00532 -0.00942
Ba3 0.00104 0.00074 -0.00160
Ba4 0.00548 -0.00052 0.00466
Ba5 0.00033 0.00001 0.00080
Ba6 -0.00071 0.00523 0.00364
Ta1 0.00077 -0.00009 0.00280
Ta2 -0.00011 0.00027 -0.00082
Ta3 -0.00059 0.00012 0.00023
Ta4 -0.00051 -0.00005 0.00023
Ta5 0.00053 -0.00032 -0.00059
Ta6 -0.00047 0.00009 -0.00066
Ta7 -0.00073 -0.00005 -0.00043
Ta8 -0.00069 -0.00010 0.00042

Ga17 moved by 0.00021 0.00000 -0.01500; energy -213835.848356
Ga1 0.00185 0.00000 -0.00246
Ga2 -0.00024 0.00000 -0.00122
Ga3 0.00013 0.00000 0.00005
Ga4 0.00014 0.00000 -0.00070
Ga5 0.00060 0.00000 0.00017
Ga6 -0.00154 0.00000 -0.00013
Ga7 -0.00123 0.00000 -0.00268
Ga8 -0.00061 0.00000 0.00054
Ga9 -0.00078 0.00000 -0.00021
Ga10 -0.00151 0.00000 -0.00030
Ga11 0.00906 0.00000 0.00981
Ga12 0.00027 0.00000 0.00116
Ga13 0.00033 0.00000 -0.00009
Ga14 -0.00146 0.00000 -0.00052
Ga15 0.00111 0.00000 0.00023
Ga16 0.00001 0.00000 -0.00202
Ga17 -0.02471 0.00000 0.05178
Ga18 -0.00023 0.00000 -0.00087
Ga19 -0.00010 0.00000 -0.00102
Ga20 -0.00057 0.00000 -0.00154
Ga21 0.01888 0.00000 -0.03259
Ga22 0.00015 0.00000 -0.00117
Ga23 0.00061 0.00000 -0.00028
Ga24 0.00014 0.00000 0.00030
Ga25 0.00115 0.00000 0.00270
Ga26 0.00006 0.00000 -0.00054
Ba1 0.00071 0.00000 0.00216
Ba2 0.00704 0.00000 -0.00969
Ba3 0.00107 0.00000 -0.00122
Ba4 -0.00517 0.00000 -0.00324
Ba5 0.00034 0.00000 0.00122
Ba6 -0.00519 0.00000 -0.01020
Ta1 0.00099 0.00000 0.00256
Ta2 -0.00005 0.00000 -0.00028
Ta3 -0.00077 0.00000 0.00107
Ta4 -0.00055 0.00000 -0.00001
Ta5 0.00034 0.00000 0.00118
Ta6 -0.00050 0.00000 -0.00051
Ta7 -0.00001 0.00000 -0.00053
Ta8 0.00023 0.00000 -0.00088

Ga17 moved by -0.00021 0.00000 0.01500; energy -213835.848504
Ga1 -0.00117 0.00000 0.00387
Ga2 0.00050 0.00000 -0.00106
Ga3 -0.00029 0.00000 0.00054
Ga4 -0.00011 0.00000 -0.00029
Ga5 -0.00047 0.00000 -0.00082
Ga6 0.00033 0.00000 0.00106
Ga7 -0.00101 0.00000 -0.00223
Ga8 -0.00104 0.00000 0.00108
Ga9 -0.00073 0.00000 -0.00025
Ga10 0.00022 0.00000 -0.00064
Ga11 -0.00756 0.00000 -0.00941
Ga12 0.00028 0.00000 0.00161
Ga13 0.00074 0.00000 -0.00032
Ga14 0.00255 0.00000 0.00023
Ga15 0.00128 0.00000 -0.00011
Ga16 0.00061 0.00000 -0.00061
Ga17 0.02569 0.00000 -0.05192
Ga18 -0.00044 0.00000 0.00092
Ga19 -0.00009 0.00000 -0.00086
Ga20 0.00045 0.00000 0.00083
Ga21 -0.01971 0.00000 0.03319
Ga22 0.00018 0.00000 0.00024
Ga23 0.00058 0.00000 0.00022
Ga24 0.00024 0.00000 0.00034
Ga25 -0.00077 0.00000 -0.00306
Ga26 -0.00036 0.00000 -0.00088
Ba1 0.00121 0.00000 0.00126
Ba2 -0.00397 0.00000 0.00972
Ba3 0.00076 0.00000 0.00177
Ba4 0.00024 0.00000 0.00248
Ba5 0.00016 0.00000 0.00061
Ba6 0.00254 0.00000 0.00967
Ta1 0.00055 0.00000 0.00304
Ta2 0.00006 0.00000 0.00035
Ta3 0.00075 0.00000 -0.00086
Ta4 -0.00057 0.00000 0.00051
Ta5 0.00075 0.00000 -0.00070
Ta6 -0.00061 0.00000 -0.00053
Ta7 -0.00125 0.00000 -0.00048
Ta8 -0.00052 0.00000 0.00147

Ga18 moved by -0.01315 -0.00721 -0.00001; energy -213835.848247
Ga1 0.00021 0.00000 0.00045
Ga2 0.00036 0.00014 -0.00003
Ga3 0.00067 -0.00068 -0.00037
Ga4 0.00006 -0.00002 -0.00067
Ga5 0.00014 0.00000 -0.00047
Ga6 -0.00064 0.00001 0.00046
Ga7 -0.00099 -0.00013 -0.00318
Ga8 -0.00075 0.00053 0.00023
Ga9 -0.00070 0.00003 -0.00024
Ga10 -0.00064 0.00000 -0.00029
Ga11 0.00054 -0.00002 0.00012
Ga12 -0.01778 -0.00406 0.00156
Ga13 0.00026 -0.00005 0.00002
Ga14 0.00016 -0.00001 -0.00002
Ga15 0.00138 0.00007 0.00010
Ga16 -0.00117 -0.00057 -0.00135
Ga17 -0.00028 0.00003 0.00064
Ga18 0.07154 0.04121 -0.00816
Ga19 -0.00002 -0.00004 -0.00090
Ga20 -0.00006 0.00003 -0.00030
Ga21 0.00045 -0.00006 -0.00041
Ga22 -0.01084 0.00302 0.01914
Ga23 0.00061 -0.00004 -0.00018
Ga24 0.00026 0.00000 0.00036
Ga25 0.00063 -0.00013 0.00052
Ga26 -0.02885 -0.02604 -0.00567
Ba1 -0.00205 -0.00895 -0.00788
Ba2 -0.00088 -0.00454 0.00896
Ba3 0.00089 0.00001 0.00058
Ba4 -0.00945 0.00049 -0.00624
Ba5 -0.00048 -0.00040 0.00189
Ba6 -0.00129 0.00002 -0.00027
Ta1 0.00090 0.00009 0.00257
Ta2 0.00000 0.00004 -0.00020
Ta3 -0.00005 -0.00003 0.00004
Ta4 -0.00076 -0.00003 -0.00024
Ta5 0.00058 -0.00003 0.00050
Ta6 -0.00081 0.00016 -0.00043
Ta7 -0.00089 -0.00001 -0.00092
Ta8 -0.00024 -0.00003 0.00023

Ga18 moved by 0.01315 0.00721 0.00001; energy -213835.848142
Ga1 0.00046 0.00000 0.00093
Ga2 -0.00005 -0.00013 -0.00225
Ga3 -0.00082 0.00069 0.00096
Ga4 0.00001 0.00002 -0.00031
Ga5 0.00001 0.00001 -0.00021
Ga6 -0.00057 -0.00001 0.00043
Ga7 -0.00125 0.00012 -0.00170
Ga8 -0.00089 -0.00047 0.00135
Ga9 -0.00080 -0.00003 -0.00022
Ga10 -0.00065 0.00000 -0.00063
Ga11 0.00080 0.00002 0.00031
Ga12 0.01712 0.00409 0.00121
Ga13 0.00082 0.00005 -0.00042
Ga14 0.00083 0.00001 -0.00032
Ga15 0.00102 -0.00007 0.00001
Ga16 0.00173 0.00056 -0.00126
Ga17 0.00008 -0.00003 0.00046
Ga18 -0.07185 -0.04264 0.00868
Ga19 -0.00016 0.00003 -0.00098
Ga20 -0.00007 -0.00003 -0.00044
Ga21 0.00018 0.00006 -0.00023
Ga22 0.01130 -0.00314 -0.02041
Ga23 0.00057 0.00004 0.00012
Ga24 0.00012 0.00000 0.00027
Ga25 -0.00005 0.00013 -0.00088
Ga26 0.02925 0.02791 0.00385
Ba1 0.00392 0.00871 0.01109
Ba2 0.00368 0.00436 -0.00852
Ba3 0.00090 0.00000 -0.00002
Ba4 0.00479 -0.00052 0.00578
Ba5 0.00097 0.00042 -0.00003
Ba6 -0.00148 -0.00002 -0.00047
Ta1 0.00062 -0.00009 0.00304
Ta2 0.00000 -0.00004 0.00030
Ta3 0.00003 0.00003 0.00019
Ta4 -0.00036 0.00003 0.00074
Ta5 0.00052 0.00003 -0.00006
Ta6 -0.00032 -0.00016 -0.00062
Ta7 -0.00038 0.00001 -0.00012
Ta8 -0.00003 0.00003 0.00035

Ga18 moved by 0.00021 0.00000 -0.01500; energy -213835.848407
Ga1 0.00059 0.00000 0.00052
Ga2 -0.00046 0.00000 -0.00213
Ga3 0.00142 0.00000 -0.00033
Ga4 0.00015 0.00000 -0.00051
Ga5 0.00011 0.00000 -0.00017
Ga6 -0.00075 0.00000 0.00042
Ga7 -0.00113 0.00000 -0.00232
Ga8 0.00086 0.00000 -0.00209
Ga9 -0.00074 0.00000 -0.00024
Ga10 -0.00070 0.00000 -0.00055
Ga11 0.00072 0.00000 -0.00022
Ga12 0.00139 0.00000 -0.00012
Ga13 -0.00041 0.00000 -0.00005
Ga14 0.00045 0.00000 -0.00071
Ga15 0.00122 0.00000 -0.00024
Ga16 -0.00076 0.00000 -0.00052
Ga17 -0.00010 0.00000 -0.00035
Ga18 -0.01151 0.00000 0.06030
Ga19 -0.00031 0.00000 -0.00092
Ga20 -0.00016 0.00000 -0.00045
Ga21 0.00027 0.00000 -0.00068
Ga22 0.00826 0.00000 -0.03316
Ga23 0.00045 0.00000 0.00006
Ga24 0.00019 0.00000 0.00025
Ga25 0.00002 0.00000 -0.00146
Ga26 0.00596 0.00000 0.00675
Ba1 -0.00594 0.00000 -0.01027
Ba2 0.00727 0.00000 -0.00951
Ba3 0.00090 0.00000 0.00042
Ba4 -0.00525 0.00000 -0.00301
Ba5 -0.00019 0.00000 -0.00041
Ba6 -0.00156 0.00000 -0.00003
Ta1 0.00067 0.00000 0.00255
Ta2 -0.00020 0.00000 0.00022
Ta3 -0.00004 0.00000 -0.00018
Ta4 -0.00047 0.00000 0.00034
Ta5 0.00082 0.00000 -0.00028
Ta6 -0.00102 0.00000 -0.00028
Ta7 -0.00019 0.00000 -0.00084
Ta8 0.00018 0.00000 0.00016

Ga18 moved by -0.00021 0.00000 0.01500; energy -213835.848334
Ga1 0.00007 0.00000 0.00087
Ga2 0.00075 0.00000 -0.00015
Ga3 -0.00157 0.00000 0.00085
Ga4 -0.00008 0.00000 -0.00048
Ga5 0.00003 0.00000 -0.00050
Ga6 -0.00045 0.00000 0.00047
Ga7 -0.00110 0.00000 -0.00257
Ga8 -0.00250 0.00000 0.00369
Ga9 -0.00076 0.00000 -0.00022
Ga10 -0.00059 0.00000 -0.00037
Ga11 0.00064 0.00000 0.00065
Ga12 -0.00075 0.00000 0.00285
Ga13 0.00146 0.00000 -0.00036
Ga14 0.00055 0.00000 0.00037
Ga15 0.00118 0.00000 0.00035
Ga16 0.00139 0.00000 -0.00213
Ga17 -0.00011 0.00000 0.00145
Ga18 0.01011 0.00000 -0.05887
Ga19 0.00013 0.00000 -0.00096
Ga20 0.00003 0.00000 -0.00029
Ga21 0.00039 0.00000 0.00003
Ga22 -0.00685 0.00000 0.03082
Ga23 0.00073 0.00000 -0.00012
Ga24 0.00019 0.00000 0.00038
Ga25 0.00055 0.00000 0.00109
Ga26 -0.00640 0.00000 -0.00805
Ba1 0.00763 0.00000 0.01343
Ba2 -0.00464 0.00000 0.01000
Ba3 0.00089 0.00000 0.00014
Ba4 0.00059 0.00000 0.00240
Ba5 0.00066 0.00000 0.00229
Ba6 -0.00121 0.00000 -0.00072
Ta1 0.00086 0.00000 0.00303
Ta2 0.00019 0.00000 -0.00013
Ta3 0.00002 0.00000 0.00041
Ta4 -0.00067 0.00000 0.00017
Ta5 0.00028 0.00000 0.00071
Ta6 -0.00009 0.00000 -0.00076
Ta7 -0.00109 0.00000 -0.00021
Ta8 -0.00046 0.00000 0.00042

Ga19 moved by -0.01315 -0.00721 -0.00001; energy -213835.847717
Ga1 0.00028 0.00006 0.00075
Ga2 -0.00133 -0.00005 -0.00246
Ga3 -0.00157 0.00040 0.00034
Ga4 0.00023 -0.00008 -0.00047
Ga5 0.00010 -0.00006 -0.00051
Ga6 -0.00064 0.00013 0.00066
Ga7 -0.00430 -0.00113 -0.00439
Ga8 -0.00079 0.00007 0.00086
Ga9 -0.00113 0.00009 0.00125
Ga10 -0.00069 0.00013 -0.00071
Ga11 0.00073 0.00000 0.00028
Ga12 0.00008 -0.00001 0.00141
Ga13 -0.04994 0.00071 0.01077
Ga14 0.00064 -0.00003 -0.00015
Ga15 -0.00312 -0.00058 -0.00133
Ga16 0.00101 -0.00003 -0.00110
Ga17 -0.00016 0.00003 0.00054
Ga18 -0.00027 -0.00004 -0.00017
Ga19 0.14821 0.04506 -0.02693
Ga20 0.00005 -0.00007 -0.00033
Ga21 0.00038 0.00004 -0.00032
Ga22 0.00002 -0.00015 -0.00068
Ga23 -0.00021 0.00044 -0.00353
Ga24 -0.00001 0.00018 -0.00003
Ga25 0.00032 -0.00007 -0.00010
Ga26 -0.00017 0.00004 -0.00052
Ba1 0.00097 0.00017 0.00214
Ba2 0.00133 0.00000 0.00018
Ba3 0.00100 -0.00002 0.00011
Ba4 -0.00229 0.00001 -0.00039
Ba5 0.00020 -0.00422 0.00416
Ba6 -0.00145 0.00001 -0.00041
Ta1 -0.03251 -0.00135 -0.00932
Ta2 0.00033 -0.00075 -0.00085
Ta3 0.00155 -0.00038 -0.00092
Ta4 -0.01774 -0.01556 -0.00988
Ta5 -0.00010 0.00061 -0.00034
Ta6 -0.02591 -0.02395 0.01215
Ta7 -0.00351 0.00011 -0.00116
Ta8 -0.00957 0.00022 0.03139

Ga19 moved by 0.01315 0.00721 0.00001; energy -213835.847638
Ga1 0.00038 -0.00006 0.00063
Ga2 0.00161 0.00004 0.00018
Ga3 0.00138 -0.00039 0.00022
Ga4 -0.00017 0.00007 -0.00049
Ga5 0.00006 0.00005 -0.00016
Ga6 -0.00057 -0.00013 0.00023
Ga7 0.00209 0.00113 -0.00052
Ga8 -0.00087 -0.00007 0.00077
Ga9 -0.00037 -0.00009 -0.00171
Ga10 -0.00060 -0.00014 -0.00021
Ga11 0.00062 0.00000 0.00017
Ga12 0.00045 0.00001 0.00131
Ga13 0.04818 -0.00041 -0.01054
Ga14 0.00037 0.00003 -0.00017
Ga15 0.00540 0.00055 0.00142
Ga16 -0.00038 0.00002 -0.00151
Ga17 -0.00004 -0.00003 0.00056
Ga18 -0.00040 0.00004 0.00022
Ga19 -0.14834 -0.04566 0.02495
Ga20 -0.00017 0.00008 -0.00040
Ga21 0.00025 -0.00004 -0.00032
Ga22 0.00033 0.00015 -0.00024
Ga23 0.00140 -0.00042 0.00345
Ga24 0.00038 -0.00017 0.00067
Ga25 0.00025 0.00007 -0.00028
Ga26 -0.00011 -0.00004 -0.00089
Ba1 0.00096 -0.00018 0.00125
Ba2 0.00154 0.00000 0.00009
Ba3 0.00080 0.00002 0.00044
Ba4 -0.00252 -0.00001 -0.00030
Ba5 0.00028 0.00412 -0.00227
Ba6 -0.00133 -0.00001 -0.00032
Ta1 0.03642 0.00115 0.01564
Ta2 -0.00033 0.00072 0.00092
Ta3 -0.00151 0.00035 0.00114
Ta4 0.01619 0.01451 0.01005
Ta5 0.00120 -0.00058 0.00081
Ta6 0.02580 0.02576 -0.01381
Ta7 0.00221 -0.00008 -0.00001
Ta8 0.00919 -0.00036 -0.03098

Ga19 moved by 0.00021 0.00000 -0.01500; energy -213835.847977
Ga1 0.00035 0.00000 0.00052
Ga2 0.00231 0.00000 -0.00220
Ga3 0.00116 0.00000 0.00004
Ga4 0.00013 0.00000 -0.00060
Ga5 -0.00013 0.00000 -0.00026
Ga6 -0.00045 0.00000 0.00044
Ga7 -0.00509 0.00000 -0.00499
Ga8 -0.00058 0.00000 0.00076
Ga9 0.00014 0.00000 -0.00198
Ga10 -0.00055 0.00000 -0.00070
Ga11 0.00079 0.00000 0.00015
Ga12 -0.00005 0.00000 0.00166
Ga13 0.00830 0.00000 -0.00147
Ga14 0.00053 0.00000 -0.00002
Ga15 0.00007 0.00000 0.00014
Ga16 0.00097 0.00000 -0.00090
Ga17 -0.00023 0.00000 0.00047
Ga18 -0.00029 0.00000 0.00005
Ga19 -0.03279 0.00000 0.10699
Ga20 -0.00040 0.00000 -0.00143
Ga21 0.00022 0.00000 -0.00036
Ga22 0.00022 0.00000 -0.00103
Ga23 -0.00155 0.00000 -0.00482
Ga24 0.00032 0.00000 -0.00004
Ga25 0.00035 0.00000 -0.00011
Ga26 -0.00004 0.00000 -0.00072
Ba1 0.00142 0.00000 0.00262
Ba2 0.00148 0.00000 -0.00009
Ba3 0.00093 0.00000 0.00029
Ba4 -0.00237 0.00000 -0.00027
Ba5 0.00341 0.00000 -0.01176
Ba6 -0.00147 0.00000 -0.00025
Ta1 -0.00410 0.00000 -0.00256
Ta2 -0.00148 0.00000 0.00140
Ta3 -0.00048 0.00000 -0.00270
Ta4 -0.01404 0.00000 -0.00841
Ta5 0.00183 0.00000 -0.00178
Ta6 0.01398 0.00000 -0.00460
Ta7 -0.00310 0.00000 -0.00069
Ta8 0.03024 0.00000 -0.06083

Ga19 moved by -0.00021 0.00000 0.01500; energy -213835.848060
Ga1 0.00032 0.00000 0.00086
Ga2 -0.00218 0.00000 -0.00008
Ga3 -0.00136 0.00000 0.00052
Ga4 -0.00007 0.00000 -0.00037
Ga5 0.00028 0.00000 -0.00043
Ga6 -0.00077 0.00000 0.00045
Ga7 0.00280 0.00000 0.00008
Ga8 -0.00110 0.00000 0.00087
Ga9 -0.00163 0.00000 0.00153
Ga10 -0.00074 0.00000 -0.00020
Ga11 0.00055 0.00000 0.00030
Ga12 0.00057 0.00000 0.00106
Ga13 -0.00706 0.00000 0.00087
Ga14 0.00047 0.00000 -0.00031
Ga15 0.00235 0.00000 0.00001
Ga16 -0.00035 0.00000 -0.00171
Ga17 0.00003 0.00000 0.00064
Ga18 -0.00038 0.00000 0.00000
Ga19 0.03135 0.00000 -0.10565
Ga20 0.00026 0.00000 0.00071
Ga21 0.00040 0.00000 -0.00028
Ga22 0.00012 0.00000 0.00011
Ga23 0.00264 0.00000 0.00469
Ga24 0.00006 0.00000 0.00066
Ga25 0.00022 0.00000 -0.00027
Ga26 -0.00023 0.00000 -0.00068
Ba1 0.00049 0.00000 0.00075
Ba2 0.00139 0.00000 0.00037
Ba3 0.00086 0.00000 0.00026
Ba4 -0.00245 0.00000 -0.00042
Ba5 -0.00298 0.00000 0.01392
Ba6 -0.00131 0.00000 -0.00047
Ta1 0.00572 0.00000 0.00796
Ta2 0.00144 0.00000 -0.00128
Ta3 0.00039 0.00000 0.00286
Ta4 0.01256 0.00000 0.00856
Ta5 -0.00069 0.00000 0.00227
Ta6 -0.01501 0.00000 0.00355
Ta7 0.00195 0.00000 -0.00032
Ta8 -0.02891 0.00000 0.05859

Ga20 moved by -0.01315 -0.00721 -0.00001; energy -213835.847975
Ga1 0.00039 0.00000 0.00064
Ga2 -0.00012 0.00002 -0.00122
Ga3 -0.00001 -0.00011 0.00022
Ga4 0.00195 0.00107 -0.00026
Ga5 -0.00585 0.00302 0.00746
Ga6 -0.00187 -0.00156 -0.00138
Ga7 -0.00089 -0.00003 -0.00246
Ga8 -0.00083 -0.00001 0.00082
Ga9 -0.00316 -0.00149 -0.00484
Ga10 -0.01219 -0.02156 0.00886
Ga11 0.00096 -0.00005 0.00069
Ga12 0.00027 0.00003 0.00126
Ga13 0.00073 0.00005 -0.00039
Ga14 0.00099 -0.00012 0.00048
Ga15 0.00127 -0.00012 0.00097
Ga16 0.00035 -0.00003 -0.00139
Ga17 -0.00018 0.00001 0.00010
Ga18 -0.00033 0.00003 -0.00006
Ga19 0.00002 -0.00008 -0.00123
Ga20 0.10765 0.05484 -0.00448
Ga21 0.00050 0.00014 0.00014
Ga22 0.00018 -0.00008 -0.00037
Ga23 -0.00185 -0.00067 0.00392
Ga24 -0.06086 0.00375 -0.01045
Ga25 0.00031 0.00001 -0.00070
Ga26 -0.00024 -0.00001 -0.00073
Ba1 0.00113 0.00005 0.00160
Ba2 0.00141 0.00000 0.00040
Ba3 -0.00058 -0.00295 -0.00219
Ba4 -0.00242 -0.00001 -0.00028
Ba5 0.00027 0.00004 0.00102
Ba6 -0.00138 -0.00006 -0.00105
Ta1 0.00020 0.00003 0.00236
Ta2 -0.02332 0.00770 -0.00517
Ta3 0.00575 -0.03757 0.01151
Ta4 -0.00183 0.00045 0.00273
Ta5 -0.00345 -0.00211 -0.00094
Ta6 -0.00097 0.00116 -0.00032
Ta7 -0.00093 -0.00068 -0.00364
Ta8 -0.00106 -0.00311 -0.00165

Ga20 moved by 0.01315 0.00721 0.00001; energy -213835.847866
Ga1 0.00030 0.00000 0.00073
Ga2 0.00042 -0.00001 -0.00105
Ga3 -0.00017 0.00011 0.00036
Ga4 -0.00190 -0.00102 -0.00068
Ga5 0.00615 -0.00317 -0.00839
Ga6 0.00061 0.00160 0.00225
Ga7 -0.00136 0.00003 -0.00244
Ga8 -0.00084 0.00001 0.00079
Ga9 0.00166 0.00151 0.00432
Ga10 0.01152 0.02309 -0.01022
Ga11 0.00037 0.00005 -0.00024
Ga12 0.00026 -0.00003 0.00146
Ga13 0.00034 -0.00006 0.00000
Ga14 0.00004 0.00014 -0.00080
Ga15 0.00113 0.00013 -0.00085
Ga16 0.00028 0.00003 -0.00123
Ga17 -0.00001 -0.00002 0.00099
Ga18 -0.00034 -0.00003 0.00011
Ga19 -0.00020 0.00008 -0.00065
Ga20 -0.10611 -0.05516 0.00417
Ga21 0.00011 -0.00013 -0.00080
Ga22 0.00017 0.00008 -0.00055
Ga23 0.00303 0.00066 -0.00391
Ga24 0.05809 -0.00339 0.01068
Ga25 0.00026 -0.00002 0.00033
Ga26 -0.00004 0.00001 -0.00069
Ba1 0.00078 -0.00005 0.00179
Ba2 0.00146 0.00000 -0.00013
Ba3 0.00239 0.00287 0.00266
Ba4 -0.00240 0.00001 -0.00039
Ba5 0.00023 -0.00003 0.00081
Ba6 -0.00141 0.00005 0.00038
Ta1 0.00134 -0.00001 0.00323
Ta2 0.02441 -0.00793 0.00540
Ta3 -0.00603 0.03646 -0.01060
Ta4 0.00075 -0.00042 -0.00222
Ta5 0.00451 0.00198 0.00129
Ta6 -0.00017 -0.00116 -0.00068
Ta7 -0.00036 0.00069 0.00271
Ta8 0.00073 0.00308 0.00206

Ga20 moved by 0.00021 0.00000 -0.01500; energy -213835.848288
Ga1 -0.00006 0.00000 0.00107
Ga2 0.00080 0.00000 -0.00070
Ga3 -0.00038 0.00000 0.00048
Ga4 -0.00185 0.00000 -0.00151
Ga5 0.00446 0.00000 -0.01414
Ga6 -0.00235 0.00000 0.00007
Ga7 -0.00204 0.00000 -0.00235
Ga8 -0.00079 0.00000 0.00085
Ga9 -0.00329 0.00000 -0.00505
Ga10 0.00479 0.00000 0.00738
Ga11 0.00102 0.00000 -0.00011
Ga12 0.00014 0.00000 0.00147
Ga13 0.00114 0.00000 -0.00010
Ga14 0.00028 0.00000 -0.00123
Ga15 0.00097 0.00000 0.00034
Ga16 0.00029 0.00000 -0.00136
Ga17 -0.00051 0.00000 -0.00063
Ga18 -0.00025 0.00000 -0.00006
Ga19 -0.00005 0.00000 -0.00200
Ga20 -0.00707 0.00000 0.06866
Ga21 0.00067 0.00000 0.00034
Ga22 0.00034 0.00000 -0.00059
Ga23 0.00540 0.00000 -0.00353
Ga24 -0.00250 0.00000 0.00563
Ga25 0.00030 0.00000 -0.00014
Ga26 -0.00009 0.00000 -0.00075
Ba1 0.00076 0.00000 0.00177
Ba2 0.00118 0.00000 0.00031
Ba3 -0.00383 0.00000 -0.00633
Ba4 -0.00227 0.00000 -0.00010
Ba5 0.00046 0.00000 0.00049
Ba6 -0.00123 0.00000 -0.00199
Ta1 0.00116 0.00000 0.00397
Ta2 -0.00872 0.00000 0.00293
Ta3 0.01150 0.00000 -0.01959
Ta4 0.00124 0.00000 -0.00281
Ta5 0.00710 0.00000 -0.00256
Ta6 -0.00103 0.00000 0.00014
Ta7 -0.00149 0.00000 -0.00181
Ta8 -0.00419 0.00000 -0.02651

Ga20 moved by -0.00021 0.00000 0.01500; energy -213835.848297
Ga1 0.00074 0.00000 0.00030
Ga2 -0.00052 0.00000 -0.00158
Ga3 0.00022 0.00000 0.00009
Ga4 0.00194 0.00000 0.00053
Ga5 -0.00368 0.00000 0.01288
Ga6 0.00112 0.00000 0.00075
Ga7 -0.00020 0.00000 -0.00255
Ga8 -0.00088 0.00000 0.00077
Ga9 0.00179 0.00000 0.00457
Ga10 -0.00617 0.00000 -0.00805
Ga11 0.00032 0.00000 0.00055
Ga12 0.00038 0.00000 0.00126
Ga13 -0.00008 0.00000 -0.00031
Ga14 0.00075 0.00000 0.00091
Ga15 0.00143 0.00000 -0.00020
Ga16 0.00034 0.00000 -0.00126
Ga17 0.00029 0.00000 0.00174
Ga18 -0.00041 0.00000 0.00010
Ga19 -0.00013 0.00000 0.00013
Ga20 0.00636 0.00000 -0.07111
Ga21 -0.00002 0.00000 -0.00100
Ga22 0.00002 0.00000 -0.00034
Ga23 -0.00425 0.00000 0.00353
Ga24 0.00321 0.00000 -0.00486
Ga25 0.00028 0.00000 -0.00022
Ga26 -0.00019 0.00000 -0.00067
Ba1 0.00114 0.00000 0.00162
Ba2 0.00170 0.00000 -0.00005
Ba3 0.00549 0.00000 0.00657
Ba4 -0.00254 0.00000 -0.00059
Ba5 0.00004 0.00000 0.00135
Ba6 -0.00152 0.00000 0.00123
Ta1 0.00034 0.00000 0.00158
Ta2 0.00869 0.00000 -0.00287
Ta3 -0.01202 0.00000 0.02007
Ta4 -0.00238 0.00000 0.00338
Ta5 -0.00602 0.00000 0.00292
Ta6 -0.00008 0.00000 -0.00111
Ta7 0.00028 0.00000 0.00078
Ta8 0.00426 0.00000 0.02917

Ga21 moved by -0.01315 -0.00721 -0.00001; energy -213835.848220
Ga1 0.00038 -0.00015 -0.00050
Ga2 0.00007 -0.00008 -0.00099
Ga3 -0.00004 0.00003 0.00031
Ga4 -0.00032 0.00015 -0.00023
Ga5 -0.00014 -0.00085 0.00122
Ga6 -0.00107 -0.00029 -0.00080
Ga7 -0.00109 0.00003 -0.00244
Ga8 -0.00070 0.00002 0.00093
Ga9 -0.00055 -0.00002 -0.00043
Ga10 -0.00004 -0.00002 -0.00027
Ga11 0.00423 -0.01229 0.00272
Ga12 0.00012 -0.00003 0.00147
Ga13 0.00047 0.00003 -0.00014
Ga14 -0.04618 0.00137 0.00593
Ga15 0.00128 0.00002 0.00004
Ga16 0.00045 0.00000 -0.00142
Ga17 -0.01868 0.00486 0.01681
Ga18 -0.00020 -0.00006 -0.00003
Ga19 -0.00003 0.00004 -0.00102
Ga20 0.00014 0.00014 -0.00007
Ga21 0.08083 0.01567 -0.03460
Ga22 0.00014 -0.00004 -0.00060
Ga23 0.00060 -0.00004 0.00021
Ga24 0.00021 -0.00018 0.00009
Ga25 -0.00270 -0.00063 -0.00088
Ga26 -0.00025 0.00007 -0.00047
Ba1 0.00088 -0.00001 0.00145
Ba2 0.00076 0.00063 0.00236
Ba3 -0.00100 -0.00490 0.00896
Ba4 -0.00329 -0.00052 0.00028
Ba5 0.00027 0.00001 0.00084
Ba6 -0.01276 -0.00245 -0.00014
Ta1 0.00094 -0.00011 0.00259
Ta2 -0.00116 -0.00012 -0.00016
Ta3 0.00004 -0.00009 -0.00051
Ta4 -0.00027 -0.00004 0.00115
Ta5 0.00021 -0.00019 -0.00145
Ta6 -0.00095 0.00011 -0.00080
Ta7 -0.00047 0.00006 -0.00017
Ta8 -0.00012 -0.00011 0.00075

Ga21 moved by 0.01315 0.00721 0.00001; energy -213835.848250
Ga1 0.00029 0.00019 0.00188
Ga2 0.00021 0.00008 -0.00130
Ga3 -0.00012 -0.00003 0.00027
Ga4 0.00037 -0.00015 -0.00074
Ga5 0.00029 0.00087 -0.00186
Ga6 -0.00015 0.00029 0.00172
Ga7 -0.00116 -0.00003 -0.00246
Ga8 -0.00096 -0.00002 0.00069
Ga9 -0.00095 0.00002 -0.00004
Ga10 -0.00124 0.00002 -0.00067
Ga11 -0.00280 0.01245 -0.00233
Ga12 0.00039 0.00003 0.00125
Ga13 0.00060 -0.00003 -0.00026
Ga14 0.04483 -0.00111 -0.00607
Ga15 0.00111 -0.00002 0.00007
Ga16 0.00018 0.00000 -0.00120
Ga17 0.01873 -0.00505 -0.01644
Ga18 -0.00046 0.00006 0.00007
Ga19 -0.00016 -0.00004 -0.00086
Ga20 -0.00026 -0.00014 -0.00069
Ga21 -0.07846 -0.01603 0.03426
Ga22 0.00021 0.00004 -0.00032
Ga23 0.00058 0.00004 -0.00027
Ga24 0.00017 0.00019 0.00055
Ga25 0.00322 0.00062 0.00054
Ga26 -0.00003 -0.00007 -0.00095
Ba1 0.00103 0.00001 0.00195
Ba2 0.00207 -0.00061 -0.00208
Ba3 0.00284 0.00471 -0.00826
Ba4 -0.00148 0.00051 -0.00095
Ba5 0.00023 -0.00001 0.00099
Ba6 0.01025 0.00272 -0.00051
Ta1 0.00059 0.00011 0.00302
Ta2 0.00115 0.00012 0.00027
Ta3 -0.00006 0.00009 0.00074
Ta4 -0.00085 0.00004 -0.00064
Ta5 0.00091 0.00019 0.00190
Ta6 -0.00017 -0.00010 -0.00024
Ta7 -0.00079 -0.00006 -0.00086
Ta8 -0.00015 0.00011 -0.00017

Ga21 moved by 0.00021 0.00000 -0.01500; energy -213835.848245
Ga1 -0.00382 0.00000 -0.00064
Ga2 0.00030 0.00000 -0.00119
Ga3 -0.00005 0.00000 0.00025
Ga4 -0.00112 0.00000 -0.00039
Ga5 0.00070 0.00000 -0.00042
Ga6 0.00207 0.00000 0.00224
Ga7 -0.00115 0.00000 -0.00256
Ga8 -0.00099 0.00000 0.00108
Ga9 -0.00064 0.00000 -0.00051
Ga10 0.00124 0.00000 -0.00025
Ga11 -0.00647 0.00000 -0.01950
Ga12 0.00041 0.00000 0.00104
Ga13 0.00059 0.00000 -0.00017
Ga14 0.00675 0.00000 -0.00231
Ga15 0.00126 0.00000 0.00002
Ga16 0.00047 0.00000 -0.00110
Ga17 0.03198 0.00000 -0.03285
Ga18 -0.00044 0.00000 -0.00033
Ga19 -0.00009 0.00000 -0.00097
Ga20 0.00047 0.00000 0.00032
Ga21 -0.04098 0.00000 0.07193
Ga22 -0.00011 0.00000 -0.00029
Ga23 0.00058 0.00000 -0.00012
Ga24 0.00065 0.00000 0.00024
Ga25 0.00128 0.00000 -0.00198
Ga26 0.00001 0.00000 -0.00062
Ba1 0.00104 0.00000 0.00194
Ba2 0.00230 0.00000 -0.00220
Ba3 0.00997 0.00000 -0.01319
Ba4 -0.00281 0.00000 -0.00131
Ba5 0.00015 0.00000 0.00076
Ba6 -0.00355 0.00000 0.00125
Ta1 0.00100 0.00000 0.00266
Ta2 -0.00033 0.00000 -0.00048
Ta3 0.00092 0.00000 -0.00088
Ta4 -0.00047 0.00000 0.00048
Ta5 0.00127 0.00000 -0.00130
Ta6 -0.00075 0.00000 -0.00073
Ta7 -0.00097 0.00000 0.00005
Ta8 -0.00068 0.00000 0.00202

Ga21 moved by -0.00021 0.00000 0.01500; energy -213835.848307
Ga1 0.00439 0.00000 0.00205
Ga2 -0.00002 0.00000 -0.00110
Ga3 -0.00011 0.00000 0.00033
Ga4 0.00120 0.00000 -0.00058
Ga5 -0.00060 0.00000 -0.00023
Ga6 -0.00330 0.00000 -0.00135
Ga7 -0.00110 0.00000 -0.00234
Ga8 -0.00068 0.00000 0.00054
Ga9 -0.00086 0.00000 0.00005
Ga10 -0.00253 0.00000 -0.00067
Ga11 0.00781 0.00000 0.01958
Ga12 0.00012 0.00000 0.00170
Ga13 0.00048 0.00000 -0.00023
Ga14 -0.00539 0.00000 0.00192
Ga15 0.00114 0.00000 0.00010
Ga16 0.00015 0.00000 -0.00151
Ga17 -0.03073 0.00000 0.03259
Ga18 -0.00023 0.00000 0.00038
Ga19 -0.00009 0.00000 -0.00090
Ga20 -0.00060 0.00000 -0.00102
Ga21 0.04023 0.00000 -0.07102
Ga22 0.00046 0.00000 -0.00063
Ga23 0.00061 0.00000 0.00005
Ga24 -0.00026 0.00000 0.00040
Ga25 -0.00068 0.00000 0.00155
Ga26 -0.00029 0.00000 -0.00078
Ba1 0.00088 0.00000 0.00146
Ba2 0.00057 0.00000 0.00239
Ba3 -0.00846 0.00000 0.01416
Ba4 -0.00202 0.00000 0.00050
Ba5 0.00035 0.00000 0.00107
Ba6 0.00080 0.00000 -0.00199
Ta1 0.00054 0.00000 0.00295
Ta2 0.00031 0.00000 0.00052
Ta3 -0.00097 0.00000 0.00110
Ta4 -0.00066 0.00000 0.00002
Ta5 -0.00017 0.00000 0.00174
Ta6 -0.00037 0.00000 -0.00032
Ta7 -0.00032 0.00000 -0.00107
Ta8 0.00041 0.00000 -0.00142

Ga22 moved by -0.01315 -0.00721 -0.00001; energy -213835.848250
Ga1 0.00047 0.00002 0.00075
Ga2 -0.00073 0.00025 -0.00211
Ga3 -0.00742 -0.00270 -0.00847
Ga4 0.00011 0.00000 -0.00037
Ga5 0.00021 0.00004 -0.00019
Ga6 -0.00062 0.00000 0.00059
Ga7 -0.00126 0.00053 -0.00272
Ga8 -0.00131 -0.00041 -0.00021
Ga9 -0.00096 0.00001 -0.00037
Ga10 -0.00070 0.00004 -0.00046
Ga11 0.00047 -0.00002 0.00021
Ga12 -0.00129 -0.00052 0.00141
Ga13 0.00150 -0.00018 0.00024
Ga14 0.00064 -0.00003 -0.00044
Ga15 0.00081 0.00028 -0.00014
Ga16 -0.04606 0.00106 -0.00068
Ga17 -0.00003 0.00001 0.00054
Ga18 -0.01142 0.00313 0.00664
Ga19 -0.00024 -0.00015 -0.00090
Ga20 -0.00006 -0.00008 -0.00023
Ga21 0.00028 -0.00004 -0.00056
Ga22 0.08383 0.01186 -0.01151
Ga23 0.00060 0.00003 0.00005
Ga24 0.00009 -0.00001 0.00029
Ga25 0.00017 -0.00002 -0.00069
Ga26 0.00290 -0.00689 -0.00138
Ba1 -0.01602 -0.00413 0.00498
Ba2 0.00083 0.00038 0.00154
Ba3 0.00083 0.00002 0.00019
Ba4 -0.00257 -0.00020 0.00045
Ba5 -0.00161 -0.00178 0.00836
Ba6 -0.00149 -0.00002 -0.00039
Ta1 0.00055 -0.00107 0.00470
Ta2 0.00007 -0.00006 -0.00026
Ta3 0.00041 0.00007 -0.00008
Ta4 -0.00063 -0.00008 0.00088
Ta5 0.00041 0.00013 -0.00005
Ta6 -0.00018 0.00068 -0.00060
Ta7 -0.00013 -0.00023 0.00080
Ta8 -0.00047 0.00008 0.00018

Ga22 moved by 0.01315 0.00721 0.00001; energy -213835.848189
Ga1 0.00020 -0.00002 0.00064
Ga2 0.00106 -0.00025 -0.00009
Ga3 0.00722 0.00270 0.00883
Ga4 -0.00004 0.00000 -0.00060
Ga5 -0.00007 -0.00004 -0.00048
Ga6 -0.00059 0.00000 0.00031
Ga7 -0.00098 -0.00053 -0.00219
Ga8 -0.00038 0.00041 0.00183
Ga9 -0.00054 -0.00001 -0.00011
Ga10 -0.00059 -0.00004 -0.00045
Ga11 0.00087 0.00002 0.00022
Ga12 0.00188 0.00051 0.00132
Ga13 -0.00042 0.00017 -0.00063
Ga14 0.00035 0.00003 0.00011
Ga15 0.00158 -0.00027 0.00025
Ga16 0.04923 -0.00131 -0.00184
Ga17 -0.00017 -0.00001 0.00057
Ga18 0.01070 -0.00302 -0.00624
Ga19 0.00007 0.00015 -0.00098
Ga20 -0.00007 0.00008 -0.00051
Ga21 0.00035 0.00004 -0.00007
Ga22 -0.08557 -0.01148 0.01044
Ga23 0.00058 -0.00003 -0.00011
Ga24 0.00029 0.00000 0.00034
Ga25 0.00040 0.00003 0.00033
Ga26 -0.00320 0.00686 -0.00001
Ba1 0.01753 0.00378 -0.00160
Ba2 0.00205 -0.00038 -0.00130
Ba3 0.00097 -0.00002 0.00036
Ba4 -0.00226 0.00021 -0.00116
Ba5 0.00210 0.00191 -0.00663
Ba6 -0.00129 0.00002 -0.00035
Ta1 0.00095 0.00108 0.00089
Ta2 -0.00008 0.00006 0.00036
Ta3 -0.00044 -0.00008 0.00031
Ta4 -0.00050 0.00008 -0.00039
Ta5 0.00069 -0.00013 0.00049
Ta6 -0.00095 -0.00069 -0.00044
Ta7 -0.00113 0.00023 -0.00184
Ta8 0.00021 -0.00008 0.00040

Ga22 moved by 0.00021 0.00000 -0.01500; energy -213835.848324
Ga1 0.00030 0.00000 0.00091
Ga2 0.00280 0.00000 -0.00037
Ga3 -0.00697 0.00000 -0.01886
Ga4 -0.00002 0.00000 -0.00050
Ga5 0.00002 0.00000 -0.00040
Ga6 -0.00058 0.00000 0.00042
Ga7 -0.00247 0.00000 -0.00324
Ga8 -0.00422 0.00000 0.00040
Ga9 -0.00077 0.00000 -0.00037
Ga10 -0.00066 0.00000 -0.00039
Ga11 0.00076 0.00000 0.00023
Ga12 0.00034 0.00000 0.00221
Ga13 0.00043 0.00000 -0.00028
Ga14 0.00063 0.00000 -0.00010
Ga15 0.00161 0.00000 -0.00013
Ga16 -0.00499 0.00000 -0.00489
Ga17 -0.00016 0.00000 -0.00015
Ga18 0.02187 0.00000 -0.03101
Ga19 -0.00034 0.00000 -0.00151
Ga20 0.00004 0.00000 -0.00050
Ga21 0.00016 0.00000 -0.00015
Ga22 -0.01283 0.00000 0.07128
Ga23 0.00035 0.00000 0.00028
Ga24 0.00011 0.00000 0.00021
Ga25 0.00041 0.00000 -0.00042
Ga26 -0.00671 0.00000 -0.01225
Ba1 0.00007 0.00000 0.00387
Ba2 0.00106 0.00000 -0.00214
Ba3 0.00093 0.00000 0.00013
Ba4 -0.00179 0.00000 0.00000
Ba5 0.00733 0.00000 -0.00771
Ba6 -0.00125 0.00000 -0.00024
Ta1 0.00698 0.00000 0.00612
Ta2 -0.00003 0.00000 0.00035
Ta3 -0.00023 0.00000 0.00026
Ta4 -0.00129 0.00000 0.00026
Ta5 0.00095 0.00000 -0.00028
Ta6 -0.00060 0.00000 -0.00087
Ta7 -0.00115 0.00000 -0.00047
Ta8 -0.00007 0.00000 0.00028

Ga22 moved by -0.00021 0.00000 0.01500; energy -213835.848235
Ga1 0.00038 0.00000 0.00048
Ga2 -0.00250 0.00000 -0.00195
Ga3 0.00614 0.00000 0.01840
Ga4 0.00009 0.00000 -0.00047
Ga5 0.00013 0.00000 -0.00027
Ga6 -0.00062 0.00000 0.00047
Ga7 0.00021 0.00000 -0.00169
Ga8 0.00257 0.00000 0.00119
Ga9 -0.00073 0.00000 -0.00010
Ga10 -0.00063 0.00000 -0.00052
Ga11 0.00058 0.00000 0.00020
Ga12 0.00018 0.00000 0.00060
Ga13 0.00057 0.00000 -0.00015
Ga14 0.00037 0.00000 -0.00024
Ga15 0.00079 0.00000 0.00025
Ga16 0.00528 0.00000 0.00225
Ga17 -0.00004 0.00000 0.00126
Ga18 -0.02364 0.00000 0.03253
Ga19 0.00015 0.00000 -0.00036
Ga20 -0.00017 0.00000 -0.00024
Ga21 0.00047 0.00000 -0.00049
Ga22 0.01506 0.00000 -0.07269
Ga23 0.00082 0.00000 -0.00034
Ga24 0.00027 0.00000 0.00042
Ga25 0.00016 0.00000 0.00006
Ga26 0.00649 0.00000 0.01129
Ba1 0.00196 0.00000 -0.00058
Ba2 0.00179 0.00000 0.00245
Ba3 0.00086 0.00000 0.00042
Ba4 -0.00303 0.00000 -0.00066
Ba5 -0.00670 0.00000 0.00932
Ba6 -0.00153 0.00000 -0.00050
Ta1 -0.00540 0.00000 -0.00051
Ta2 0.00003 0.00000 -0.00026
Ta3 0.00020 0.00000 -0.00003
Ta4 0.00015 0.00000 0.00023
Ta5 0.00016 0.00000 0.00071
Ta6 -0.00054 0.00000 -0.00022
Ta7 -0.00013 0.00000 -0.00061
Ta8 -0.00019 0.00000 0.00032

Ga23 moved by -0.01315 -0.00721 -0.00001; energy -213835.847559
Ga1 0.00023 0.00006 0.00078
Ga2 0.00014 -0.00010 -0.00144
Ga3 -0.00040 -0.00009 0.00052
Ga4 -0.00048 0.00018 0.00040
Ga5 -0.00006 -0.00017 0.00025
Ga6 -0.00041 -0.00025 0.00033
Ga7 -0.00092 0.00006 -0.00245
Ga8 -0.00091 -0.00005 0.00086
Ga9 -0.00166 0.00051 -0.00138
Ga10 -0.00099 -0.00025 -0.00046
Ga11 0.00075 0.00000 0.00009
Ga12 0.00033 0.00007 0.00132
Ga13 0.00209 -0.00016 0.00079
Ga14 0.00075 -0.00001 -0.00014
Ga15 -0.00074 -0.00070 0.00162
Ga16 0.00035 0.00001 -0.00153
Ga17 -0.00029 -0.00001 0.00056
Ga18 -0.00031 -0.00004 -0.00010
Ga19 -0.00091 0.00043 -0.00280
Ga20 -0.00249 -0.00066 0.00382
Ga21 0.00032 -0.00004 -0.00034
Ga22 0.00019 0.00003 -0.00067
Ga23 0.13231 0.09302 0.00588
Ga24 0.00527 0.00139 -0.00212
Ga25 0.00043 -0.00006 -0.00011
Ga26 -0.00014 0.00000 -0.00073
Ba1 0.00091 -0.00008 0.00190
Ba2 0.00133 -0.00001 0.00006
Ba3 0.00080 -0.00017 0.00016
Ba4 -0.00236 0.00001 -0.00015
Ba5 0.00041 -0.00007 0.00075
Ba6 -0.00156 0.00011 -0.00005
Ta1 0.00098 0.00056 0.00632
Ta2 0.00398 -0.00095 0.00452
Ta3 -0.01055 -0.01621 0.00838
Ta4 0.00190 -0.04162 -0.00910
Ta5 -0.02147 -0.03562 -0.02418
Ta6 -0.00367 -0.00046 -0.00145
Ta7 -0.04809 0.00172 0.01912
Ta8 -0.05507 -0.00039 -0.00926

Ga23 moved by 0.01315 0.00721 0.00001; energy -213835.847669
Ga1 0.00044 -0.00005 0.00060
Ga2 0.00013 0.00010 -0.00085
Ga3 0.00023 0.00009 0.00005
Ga4 0.00053 -0.00017 -0.00139
Ga5 0.00020 0.00018 -0.00094
Ga6 -0.00078 0.00025 0.00055
Ga7 -0.00132 -0.00007 -0.00246
Ga8 -0.00076 0.00005 0.00076
Ga9 0.00016 -0.00054 0.00092
Ga10 -0.00028 0.00022 -0.00049
Ga11 0.00059 0.00000 0.00036
Ga12 0.00019 -0.00007 0.00141
Ga13 -0.00102 0.00015 -0.00123
Ga14 0.00025 0.00001 -0.00018
Ga15 0.00311 0.00067 -0.00150
Ga16 0.00028 -0.00001 -0.00109
Ga17 0.00009 0.00001 0.00054
Ga18 -0.00036 0.00004 0.00014
Ga19 0.00070 -0.00042 0.00091
Ga20 0.00239 0.00067 -0.00457
Ga21 0.00030 0.00004 -0.00031
Ga22 0.00017 -0.00002 -0.00026
Ga23 -0.13164 -0.09278 -0.00691
Ga24 -0.00489 -0.00140 0.00302
Ga25 0.00015 0.00006 -0.00027
Ga26 -0.00014 0.00000 -0.00068
Ba1 0.00100 0.00008 0.00149
Ba2 0.00154 0.00001 0.00021
Ba3 0.00099 0.00017 0.00040
Ba4 -0.00246 -0.00001 -0.00054
Ba5 0.00010 0.00007 0.00109
Ba6 -0.00122 -0.00011 -0.00068
Ta1 0.00052 -0.00055 -0.00071
Ta2 -0.00404 0.00097 -0.00446
Ta3 0.01110 0.01763 -0.00866
Ta4 -0.00304 0.04211 0.01017
Ta5 0.02200 0.03345 0.02384
Ta6 0.00257 0.00050 0.00047
Ta7 0.04463 -0.00149 -0.01918
Ta8 0.05756 0.00019 0.01042

Ga23 moved by 0.00021 0.00000 -0.01500; energy -213835.847960
Ga1 0.00047 0.00000 0.00089
Ga2 0.00041 0.00000 -0.00076
Ga3 0.00002 0.00000 -0.00034
Ga4 0.00022 0.00000 -0.00090
Ga5 0.00022 0.00000 0.00080
Ga6 -0.00156 0.00000 0.00099
Ga7 -0.00154 0.00000 -0.00316
Ga8 -0.00076 0.00000 0.00077
Ga9 -0.00087 0.00000 0.00071
Ga10 0.00016 0.00000 -0.00036
Ga11 0.00080 0.00000 0.00033
Ga12 0.00039 0.00000 0.00161
Ga13 0.00309 0.00000 -0.00500
Ga14 0.00047 0.00000 -0.00012
Ga15 0.00253 0.00000 -0.00087
Ga16 0.00027 0.00000 -0.00128
Ga17 -0.00002 0.00000 0.00030
Ga18 -0.00051 0.00000 0.00012
Ga19 -0.00406 0.00000 -0.00567
Ga20 0.00448 0.00000 -0.00393
Ga21 0.00059 0.00000 -0.00040
Ga22 0.00027 0.00000 -0.00015
Ga23 0.00587 0.00000 0.11559
Ga24 -0.00041 0.00000 -0.04276
Ga25 -0.00002 0.00000 0.00020
Ga26 -0.00015 0.00000 -0.00086
Ba1 0.00099 0.00000 0.00167
Ba2 0.00143 0.00000 -0.00003
Ba3 0.00100 0.00000 0.00038
Ba4 -0.00236 0.00000 -0.00075
Ba5 0.00068 0.00000 0.00173
Ba6 -0.00090 0.00000 0.00009
Ta1 0.00033 0.00000 0.00260
Ta2 -0.00017 0.00000 0.00323
Ta3 0.01211 0.00000 -0.00684
Ta4 -0.00709 0.00000 -0.03530
Ta5 -0.02129 0.00000 -0.01507
Ta6 -0.00089 0.00000 -0.00196
Ta7 0.01500 0.00000 -0.00741
Ta8 -0.00919 0.00000 0.00190

Ga23 moved by -0.00021 0.00000 0.01500; energy -213835.847954
Ga1 0.00020 0.00000 0.00050
Ga2 -0.00012 0.00000 -0.00153
Ga3 -0.00023 0.00000 0.00094
Ga4 -0.00016 0.00000 -0.00005
Ga5 -0.00007 0.00000 -0.00148
Ga6 0.00036 0.00000 -0.00006
Ga7 -0.00071 0.00000 -0.00175
Ga8 -0.00092 0.00000 0.00085
Ga9 -0.00065 0.00000 -0.00121
Ga10 -0.00144 0.00000 -0.00056
Ga11 0.00054 0.00000 0.00012
Ga12 0.00013 0.00000 0.00112
Ga13 -0.00200 0.00000 0.00463
Ga14 0.00054 0.00000 -0.00019
Ga15 -0.00013 0.00000 0.00103
Ga16 0.00036 0.00000 -0.00134
Ga17 -0.00018 0.00000 0.00080
Ga18 -0.00016 0.00000 -0.00007
Ga19 0.00387 0.00000 0.00389
Ga20 -0.00453 0.00000 0.00313
Ga21 0.00004 0.00000 -0.00024
Ga22 0.00009 0.00000 -0.00078
Ga23 -0.00426 0.00000 -0.11388
Ga24 0.00052 0.00000 0.04092
Ga25 0.00059 0.00000 -0.00057
Ga26 -0.00012 0.00000 -0.00055
Ba1 0.00092 0.00000 0.00176
Ba2 0.00145 0.00000 0.00029
Ba3 0.00082 0.00000 0.00012
Ba4 -0.00246 0.00000 0.00006
Ba5 -0.00019 0.00000 0.00008
Ba6 -0.00189 0.00000 -0.00081
Ta1 0.00122 0.00000 0.00300
Ta2 0.00015 0.00000 -0.00313
Ta3 -0.01193 0.00000 0.00729
Ta4 0.00628 0.00000 0.03625
Ta5 0.02215 0.00000 0.01569
Ta6 -0.00028 0.00000 0.00086
Ta7 -0.01663 0.00000 0.00625
Ta8 0.00883 0.00000 -0.00139

Ga24 moved by -0.01315 -0.00721 -0.00001; energy -213835.848005
Ga1 0.00019 -0.00002 0.00079
Ga2 0.00014 -0.00006 -0.00097
Ga3 -0.00012 -0.00003 0.00048
Ga4 -0.00535 -0.00597 -0.00561
Ga5 -0.00080 -0.00171 -0.00005
Ga6 -0.00676 0.00247 -0.01306
Ga7 -0.00088 0.00009 -0.00246
Ga8 -0.00078 -0.00003 0.00077
Ga9 -0.00223 -0.00017 -0.00006
Ga10 -0.00192 -0.00037 -0.00115
Ga11 0.00074 -0.00008 0.00022
Ga12 0.00026 0.00001 0.00139
Ga13 0.00047 -0.00004 -0.00035
Ga14 0.00080 -0.00008 -0.00007
Ga15 0.00104 0.00016 -0.00014
Ga16 0.00040 0.00005 -0.00130
Ga17 -0.00024 0.00007 0.00050
Ga18 -0.00026 0.00000 0.00002
Ga19 -0.00029 0.00018 -0.00083
Ga20 -0.05800 0.00342 -0.00360
Ga21 0.00033 -0.00019 0.00009
Ga22 0.00008 0.00000 -0.00054
Ga23 0.00566 0.00139 -0.00052
Ga24 0.10851 0.01378 -0.00228
Ga25 0.00036 -0.00009 0.00023
Ga26 -0.00023 0.00000 -0.00067
Ba1 0.00081 0.00000 0.00166
Ba2 0.00141 0.00006 0.00009
Ba3 -0.00104 -0.00387 0.00289
Ba4 -0.00238 -0.00002 -0.00025
Ba5 0.00016 -0.00006 0.00075
Ba6 -0.00149 -0.00010 0.00006
Ta1 0.00105 -0.00028 0.00250
Ta2 -0.02852 0.00168 0.01409
Ta3 -0.00091 0.00167 -0.00528
Ta4 -0.00056 -0.00128 0.00078
Ta5 -0.00784 -0.01014 0.00955
Ta6 -0.00092 0.00031 -0.00093
Ta7 -0.00129 0.00039 0.00256
Ta8 0.00042 -0.00113 0.00069

Ga24 moved by 0.01315 0.00721 0.00001; energy -213835.848097
Ga1 0.00047 0.00002 0.00060
Ga2 0.00013 0.00006 -0.00132
Ga3 -0.00004 0.00003 0.00009
Ga4 0.00527 0.00555 0.00447
Ga5 0.00094 0.00172 -0.00062
Ga6 0.00556 -0.00234 0.01377
Ga7 -0.00136 -0.00008 -0.00243
Ga8 -0.00089 0.00003 0.00085
Ga9 0.00073 0.00016 -0.00041
Ga10 0.00067 0.00038 0.00025
Ga11 0.00060 0.00008 0.00022
Ga12 0.00027 -0.00001 0.00134
Ga13 0.00059 0.00003 -0.00005
Ga14 0.00021 0.00008 -0.00025
Ga15 0.00136 -0.00016 0.00025
Ga16 0.00023 -0.00005 -0.00132
Ga17 0.00004 -0.00007 0.00059
Ga18 -0.00040 0.00000 0.00003
Ga19 0.00011 -0.00017 -0.00105
Ga20 0.06097 -0.00372 0.00310
Ga21 0.00029 0.00018 -0.00072
Ga22 0.00028 0.00001 -0.00039
Ga23 -0.00450 -0.00141 0.00020
Ga24 -0.10967 -0.01316 0.00237
Ga25 0.00021 0.00009 -0.00060
Ga26 -0.00005 0.00000 -0.00074
Ba1 0.00110 0.00000 0.00174
Ba2 0.00146 -0.00006 0.00017
Ba3 0.00288 0.00401 -0.00246
Ba4 -0.00243 0.00002 -0.00044
Ba5 0.00035 0.00006 0.00108
Ba6 -0.00130 0.00009 -0.00079
Ta1 0.00047 0.00028 0.00311
Ta2 0.02700 -0.00146 -0.01337
Ta3 0.00112 -0.00139 0.00561
Ta4 -0.00057 0.00129 -0.00026
Ta5 0.00877 0.00950 -0.00886
Ta6 -0.00019 -0.00030 -0.00009
Ta7 0.00004 -0.00037 -0.00357
Ta8 -0.00070 0.00110 -0.00012

Ga24 moved by 0.00021 0.00000 -0.01500; energy -213835.848124
Ga1 -0.00033 0.00000 0.00091
Ga2 0.00029 0.00000 -0.00103
Ga3 -0.00007 0.00000 0.00061
Ga4 -0.00492 0.00000 0.00184
Ga5 0.00043 0.00000 -0.00032
Ga6 -0.00827 0.00000 -0.02458
Ga7 -0.00151 0.00000 -0.00254
Ga8 -0.00079 0.00000 0.00089
Ga9 -0.00114 0.00000 -0.00114
Ga10 0.00066 0.00000 0.00031
Ga11 0.00123 0.00000 0.00059
Ga12 0.00022 0.00000 0.00161
Ga13 0.00083 0.00000 -0.00071
Ga14 0.00062 0.00000 -0.00003
Ga15 0.00103 0.00000 0.00005
Ga16 0.00023 0.00000 -0.00127
Ga17 -0.00052 0.00000 0.00053
Ga18 -0.00028 0.00000 -0.00004
Ga19 -0.00048 0.00000 -0.00130
Ga20 -0.01133 0.00000 0.00466
Ga21 0.00004 0.00000 -0.00041
Ga22 0.00015 0.00000 -0.00057
Ga23 -0.00231 0.00000 -0.04068
Ga24 -0.00362 0.00000 0.09625
Ga25 0.00116 0.00000 -0.00015
Ga26 -0.00011 0.00000 -0.00049
Ba1 0.00090 0.00000 0.00151
Ba2 0.00148 0.00000 0.00010
Ba3 0.00590 0.00000 -0.00738
Ba4 -0.00265 0.00000 -0.00066
Ba5 0.00015 0.00000 0.00053
Ba6 -0.00043 0.00000 -0.00012
Ta1 0.00115 0.00000 0.00305
Ta2 0.00888 0.00000 -0.00113
Ta3 0.00532 0.00000 0.00144
Ta4 -0.00048 0.00000 -0.00361
Ta5 0.01015 0.00000 -0.02070
Ta6 -0.00020 0.00000 0.00057
Ta7 0.00148 0.00000 -0.00358
Ta8 -0.00286 0.00000 -0.00302

Ga24 moved by -0.00021 0.00000 0.01500; energy -213835.848063
Ga1 0.00101 0.00000 0.00047
Ga2 -0.00001 0.00000 -0.00125
Ga3 -0.00008 0.00000 -0.00003
Ga4 0.00495 0.00000 -0.00275
Ga5 -0.00029 0.00000 -0.00035
Ga6 0.00612 0.00000 0.02393
Ga7 -0.00072 0.00000 -0.00236
Ga8 -0.00087 0.00000 0.00073
Ga9 -0.00034 0.00000 0.00066
Ga10 -0.00195 0.00000 -0.00128
Ga11 0.00010 0.00000 -0.00015
Ga12 0.00031 0.00000 0.00112
Ga13 0.00024 0.00000 0.00031
Ga14 0.00035 0.00000 -0.00029
Ga15 0.00136 0.00000 0.00007
Ga16 0.00039 0.00000 -0.00135
Ga17 0.00033 0.00000 0.00058
Ga18 -0.00039 0.00000 0.00009
Ga19 0.00031 0.00000 -0.00059
Ga20 0.01084 0.00000 -0.00560
Ga21 0.00056 0.00000 -0.00023
Ga22 0.00020 0.00000 -0.00036
Ga23 0.00365 0.00000 0.04307
Ga24 0.00534 0.00000 -0.09626
Ga25 -0.00060 0.00000 -0.00025
Ga26 -0.00017 0.00000 -0.00093
Ba1 0.00102 0.00000 0.00189
Ba2 0.00139 0.00000 0.00018
Ba3 -0.00389 0.00000 0.00759
Ba4 -0.00216 0.00000 -0.00002
Ba5 0.00036 0.00000 0.00130
Ba6 -0.00236 0.00000 -0.00062
Ta1 0.00038 0.00000 0.00253
Ta2 -0.00901 0.00000 0.00113
Ta3 -0.00533 0.00000 -0.00116
Ta4 -0.00067 0.00000 0.00434
Ta5 -0.00924 0.00000 0.02121
Ta6 -0.00092 0.00000 -0.00159
Ta7 -0.00275 0.00000 0.00261
Ta8 0.00256 0.00000 0.00358

Ga25 moved by -0.01315 -0.00721 -0.00001; energy -213835.848192
Ga1 -0.02305 -0.02107 0.00400
Ga2 0.00017 -0.00001 -0.00126
Ga3 -0.00016 0.00002 0.00016
Ga4 0.00026 -0.00027 -0.00054
Ga5 0.00021 -0.00008 -0.00006
Ga6 -0.00126 -0.00009 -0.00010
Ga7 -0.00112 0.00000 -0.00229
Ga8 -0.00112 -0.00003 0.00116
Ga9 -0.00080 -0.00002 -0.00012
Ga10 -0.00071 -0.00021 0.00019
Ga11 0.00032 0.00054 0.00075
Ga12 -0.00009 0.00004 0.00110
Ga13 0.00034 -0.00001 -0.00014
Ga14 -0.01113 0.00426 -0.02417
Ga15 0.00130 0.00000 0.00002
Ga16 0.00023 -0.00002 -0.00133
Ga17 -0.03486 -0.00355 0.00092
Ga18 0.00001 -0.00013 -0.00020
Ga19 -0.00006 -0.00007 -0.00088
Ga20 -0.00004 0.00001 -0.00036
Ga21 -0.00269 -0.00064 0.00049
Ga22 0.00006 -0.00003 -0.00036
Ga23 0.00073 -0.00006 -0.00030
Ga24 0.00026 -0.00009 0.00110
Ga25 0.08772 0.03193 0.01973
Ga26 -0.00015 0.00002 -0.00073
Ba1 0.00111 0.00002 0.00171
Ba2 -0.00206 -0.00662 -0.00975
Ba3 0.00012 -0.00034 -0.00127
Ba4 -0.01101 0.00020 0.00592
Ba5 0.00033 0.00002 0.00078
Ba6 -0.00225 -0.00390 0.00329
Ta1 0.00068 -0.00007 0.00285
Ta2 0.00034 -0.00012 -0.00060
Ta3 -0.00037 0.00027 0.00058
Ta4 -0.00079 -0.00002 -0.00012
Ta5 0.00108 0.00016 0.00070
Ta6 -0.00027 0.00003 -0.00048
Ta7 -0.00067 0.00001 -0.00052
Ta8 -0.00059 -0.00006 0.00012

Ga25 moved by 0.01315 0.00721 0.00001; energy -213835.848066
Ga1 0.02433 0.02260 -0.00221
Ga2 0.00011 0.00001 -0.00102
Ga3 0.00000 -0.00002 0.00043
Ga4 -0.00019 0.00028 -0.00044
Ga5 -0.00008 0.00008 -0.00061
Ga6 0.00006 0.00009 0.00096
Ga7 -0.00112 0.00000 -0.00261
Ga8 -0.00053 0.00003 0.00047
Ga9 -0.00070 0.00001 -0.00034
Ga10 -0.00057 0.00021 -0.00112
Ga11 0.00104 -0.00050 -0.00029
Ga12 0.00060 -0.00004 0.00163
Ga13 0.00074 0.00001 -0.00027
Ga14 0.01227 -0.00443 0.02426
Ga15 0.00109 0.00000 0.00010
Ga16 0.00040 0.00003 -0.00128
Ga17 0.03260 0.00370 0.00019
Ga18 -0.00067 0.00013 0.00025
Ga19 -0.00012 0.00007 -0.00099
Ga20 -0.00009 -0.00002 -0.00038
Ga21 0.00323 0.00061 -0.00115
Ga22 0.00030 0.00002 -0.00057
Ga23 0.00045 0.00006 0.00024
Ga24 0.00011 0.00008 -0.00045
Ga25 -0.08591 -0.03316 -0.02058
Ga26 -0.00014 -0.00002 -0.00068
Ba1 0.00081 -0.00002 0.00169
Ba2 0.00486 0.00641 0.00981
Ba3 0.00169 0.00037 0.00185
Ba4 0.00643 -0.00023 -0.00687
Ba5 0.00017 -0.00002 0.00104
Ba6 -0.00056 0.00380 -0.00394
Ta1 0.00085 0.00007 0.00276
Ta2 -0.00036 0.00012 0.00071
Ta3 0.00035 -0.00027 -0.00034
Ta4 -0.00034 0.00002 0.00062
Ta5 0.00002 -0.00016 -0.00030
Ta6 -0.00085 -0.00003 -0.00056
Ta7 -0.00059 0.00000 -0.00052
Ta8 0.00032 0.00006 0.00047

Ga25 moved by 0.00021 0.00000 -0.01500; energy -213835.848400
Ga1 -0.00674 0.00000 0.00954
Ga2 0.00014 0.00000 -0.00103
Ga3 0.00011 0.00000 0.00029
Ga4 -0.00016 0.00000 -0.00091
Ga5 0.00002 0.00000 -0.00034
Ga6 -0.00131 0.00000 -0.00045
Ga7 -0.00094 0.00000 -0.00273
Ga8 -0.00088 0.00000 0.00104
Ga9 -0.00056 0.00000 -0.00036
Ga10 0.00002 0.00000 -0.00030
Ga11 -0.00134 0.00000 -0.00157
Ga12 -0.00018 0.00000 -0.00016
Ga13 0.00042 0.00000 -0.00027
Ga14 -0.01090 0.00000 -0.03620
Ga15 0.00126 0.00000 0.00021
Ga16 0.00099 0.00000 -0.00167
Ga17 -0.00040 0.00000 0.00334
Ga18 0.00045 0.00000 -0.00122
Ga19 0.00001 0.00000 -0.00086
Ga20 -0.00065 0.00000 -0.00033
Ga21 -0.00044 0.00000 -0.00209
Ga22 -0.00040 0.00000 -0.00071
Ga23 0.00068 0.00000 0.00035
Ga24 0.00066 0.00000 0.00038
Ga25 0.02120 0.00000 0.05799
Ga26 -0.00059 0.00000 -0.00070
Ba1 0.00124 0.00000 0.00237
Ba2 -0.00514 0.00000 -0.01169
Ba3 0.00106 0.00000 -0.00039
Ba4 0.00096 0.00000 -0.00348
Ba5 0.00013 0.00000 0.00055
Ba6 0.00250 0.00000 -0.00850
Ta1 0.00070 0.00000 0.00235
Ta2 -0.00085 0.00000 0.00061
Ta3 0.00028 0.00000 -0.00058
Ta4 -0.00063 0.00000 0.00113
Ta5 0.00026 0.00000 -0.00310
Ta6 -0.00084 0.00000 -0.00068
Ta7 -0.00007 0.00000 -0.00047
Ta8 -0.00007 0.00000 0.00064

Ga25 moved by -0.00021 0.00000 0.01500; energy -213835.848361
Ga1 0.00739 0.00000 -0.00835
Ga2 0.00013 0.00000 -0.00125
Ga3 -0.00027 0.00000 0.00029
Ga4 0.00022 0.00000 -0.00008
Ga5 0.00012 0.00000 -0.00033
Ga6 0.00009 0.00000 0.00142
Ga7 -0.00130 0.00000 -0.00216
Ga8 -0.00077 0.00000 0.00057
Ga9 -0.00094 0.00000 -0.00011
Ga10 -0.00131 0.00000 -0.00063
Ga11 0.00268 0.00000 0.00205
Ga12 0.00072 0.00000 0.00292
Ga13 0.00065 0.00000 -0.00013
Ga14 0.01314 0.00000 0.03740
Ga15 0.00114 0.00000 -0.00009
Ga16 -0.00036 0.00000 -0.00094
Ga17 0.00043 0.00000 -0.00238
Ga18 -0.00114 0.00000 0.00130
Ga19 -0.00019 0.00000 -0.00102
Ga20 0.00053 0.00000 -0.00039
Ga21 0.00108 0.00000 0.00149
Ga22 0.00076 0.00000 -0.00021
Ga23 0.00051 0.00000 -0.00042
Ga24 -0.00028 0.00000 0.00030
Ga25 -0.02187 0.00000 -0.05946
Ga26 0.00030 0.00000 -0.00071
Ba1 0.00067 0.00000 0.00104
Ba2 0.00767 0.00000 0.01161
Ba3 0.00071 0.00000 0.00094
Ba4 -0.00557 0.00000 0.00266
Ba5 0.00037 0.00000 0.00129
Ba6 -0.00537 0.00000 0.00792
Ta1 0.00083 0.00000 0.00326
Ta2 0.00087 0.00000 -0.00054
Ta3 -0.00030 0.00000 0.00080
Ta4 -0.00052 0.00000 -0.00064
Ta5 0.00086 0.00000 0.00355
Ta6 -0.00026 0.00000 -0.00036
Ta7 -0.00122 0.00000 -0.00056
Ta8 -0.00021 0.00000 -0.00004

Ga26 moved by -0.01315 -0.00721 -0.00001; energy -213835.847994
Ga1 0.00022 -0.00003 0.00074
Ga2 -0.00035 -0.00022 -0.00111
Ga3 -0.00085 0.00157 0.00074
Ga4 0.00002 0.00000 -0.00040
Ga5 0.00008 -0.00002 -0.00036
Ga6 -0.00055 0.00001 0.00045
Ga7 -0.00085 0.00001 -0.00257
Ga8 -0.05636 -0.00154 0.00128
Ga9 -0.00080 -0.00004 -0.00032
Ga10 -0.00058 -0.00002 -0.00038
Ga11 0.00088 0.00003 0.00047
Ga12 0.00000 0.00065 -0.00083
Ga13 0.00053 -0.00004 -0.00033
Ga14 0.00077 0.00003 -0.00010
Ga15 0.00100 -0.00008 0.00048
Ga16 -0.00014 -0.00042 0.00155
Ga17 -0.00047 -0.00008 0.00072
Ga18 -0.02971 -0.02788 0.00515
Ga19 -0.00012 0.00004 -0.00086
Ga20 -0.00017 -0.00001 -0.00033
Ga21 0.00020 0.00007 -0.00018
Ga22 0.00324 -0.00685 -0.00628
Ga23 0.00059 0.00000 -0.00004
Ga24 0.00010 0.00000 0.00035
Ga25 0.00029 0.00002 -0.00058
Ga26 0.10342 0.03740 0.01181
Ba1 -0.01640 0.00044 -0.00919
Ba2 -0.00067 -0.00084 0.00200
Ba3 0.00086 -0.00001 0.00021
Ba4 -0.00274 -0.00257 -0.00589
Ba5 0.00031 0.00048 0.00129
Ba6 -0.00153 0.00002 -0.00055
Ta1 0.00069 -0.00006 0.00338
Ta2 0.00007 -0.00008 0.00000
Ta3 0.00020 0.00012 0.00004
Ta4 -0.00054 0.00007 0.00048
Ta5 0.00041 0.00000 0.00006
Ta6 -0.00050 -0.00011 -0.00097
Ta7 -0.00038 -0.00006 -0.00038
Ta8 -0.00018 -0.00001 0.00046

Ga26 moved by 0.01315 0.00721 0.00001; energy -213835.848003
Ga1 0.00043 0.00003 0.00065
Ga2 0.00063 0.00021 -0.00119
Ga3 0.00071 -0.00157 -0.00011
Ga4 0.00005 0.00000 -0.00058
Ga5 0.00006 0.00002 -0.00032
Ga6 -0.00066 -0.00001 0.00044
Ga7 -0.00139 -0.00001 -0.00229
Ga8 0.05761 0.00122 0.00044
Ga9 -0.00070 0.00004 -0.00014
Ga10 -0.00071 0.00002 -0.00054
Ga11 0.00048 -0.00004 -0.00002
Ga12 0.00050 -0.00068 0.00358
Ga13 0.00054 0.00004 -0.00008
Ga14 0.00024 -0.00003 -0.00022
Ga15 0.00140 0.00008 -0.00037
Ga16 0.00073 0.00045 -0.00414
Ga17 0.00024 0.00008 0.00036
Ga18 0.02840 0.02607 -0.00488
Ga19 -0.00007 -0.00004 -0.00103
Ga20 0.00003 0.00001 -0.00041
Ga21 0.00043 -0.00007 -0.00045
Ga22 -0.00287 0.00691 0.00522
Ga23 0.00059 0.00000 -0.00002
Ga24 0.00027 0.00000 0.00029
Ga25 0.00030 -0.00002 0.00020
Ga26 -0.10556 -0.03542 -0.01333
Ba1 0.01798 -0.00042 0.01219
Ba2 0.00348 0.00083 -0.00165
Ba3 0.00094 0.00001 0.00035
Ba4 -0.00204 0.00266 0.00535
Ba5 0.00018 -0.00047 0.00052
Ba6 -0.00125 -0.00002 -0.00017
Ta1 0.00084 0.00006 0.00222
Ta2 -0.00008 0.00008 0.00011
Ta3 -0.00023 -0.00012 0.00019
Ta4 -0.00059 -0.00007 0.00004
Ta5 0.00069 -0.00001 0.00038
Ta6 -0.00063 0.00010 -0.00006
Ta7 -0.00089 0.00006 -0.00066
Ta8 -0.00008 0.00001 0.00013

Ga26 moved by 0.00021 0.00000 -0.01500; energy -213835.848630
Ga1 0.00044 0.00000 0.00099
Ga2 0.00073 0.00000 -0.00081
Ga3 -0.00101 0.00000 -0.00017
Ga4 -0.00001 0.00000 -0.00053
Ga5 0.00000 0.00000 -0.00037
Ga6 -0.00070 0.00000 0.00040
Ga7 -0.00093 0.00000 -0.00237
Ga8 -0.00227 0.00000 0.00334
Ga9 -0.00078 0.00000 -0.00026
Ga10 -0.00066 0.00000 -0.00043
Ga11 0.00068 0.00000 0.00003
Ga12 0.00087 0.00000 -0.00290
Ga13 0.00037 0.00000 -0.00008
Ga14 0.00039 0.00000 -0.00025
Ga15 0.00115 0.00000 0.00018
Ga16 0.00221 0.00000 -0.00112
Ga17 -0.00026 0.00000 0.00072
Ga18 -0.00519 0.00000 0.00728
Ga19 0.00012 0.00000 -0.00096
Ga20 -0.00008 0.00000 -0.00041
Ga21 0.00059 0.00000 -0.00023
Ga22 -0.00067 0.00000 -0.01233
Ga23 0.00056 0.00000 -0.00019
Ga24 0.00023 0.00000 0.00054
Ga25 0.00026 0.00000 -0.00016
Ga26 0.01268 0.00000 0.02230
Ba1 -0.00571 0.00000 -0.00510
Ba2 0.00388 0.00000 -0.00363
Ba3 0.00099 0.00000 0.00027
Ba4 -0.00590 0.00000 -0.00854
Ba5 -0.00049 0.00000 0.00333
Ba6 -0.00153 0.00000 -0.00056
Ta1 0.00083 0.00000 0.00282
Ta2 0.00007 0.00000 0.00020
Ta3 0.00020 0.00000 0.00018
Ta4 -0.00083 0.00000 -0.00024
Ta5 0.00072 0.00000 0.00012
Ta6 -0.00043 0.00000 -0.00065
Ta7 -0.00020 0.00000 -0.00075
Ta8 -0.00032 0.00000 0.00032

Ga26 moved by -0.00021 0.00000 0.01500; energy -213835.848666
Ga1 0.00022 0.00000 0.00039
Ga2 -0.00048 0.00000 -0.00147
Ga3 0.00086 0.00000 0.00075
Ga4 0.00008 0.00000 -0.00045
Ga5 0.00014 0.00000 -0.00030
Ga6 -0.00051 0.00000 0.00049
Ga7 -0.00130 0.00000 -0.00256
Ga8 0.00027 0.00000 -0.00173
Ga9 -0.00072 0.00000 -0.00021
Ga10 -0.00064 0.00000 -0.00048
Ga11 0.00067 0.00000 0.00042
Ga12 -0.00038 0.00000 0.00558
Ga13 0.00069 0.00000 -0.00033
Ga14 0.00061 0.00000 -0.00008
Ga15 0.00124 0.00000 -0.00005
Ga16 -0.00156 0.00000 -0.00146
Ga17 0.00007 0.00000 0.00039
Ga18 0.00473 0.00000 -0.00720
Ga19 -0.00031 0.00000 -0.00092
Ga20 -0.00004 0.00000 -0.00033
Ga21 0.00004 0.00000 -0.00040
Ga22 0.00098 0.00000 0.01106
Ga23 0.00062 0.00000 0.00013
Ga24 0.00015 0.00000 0.00010
Ga25 0.00031 0.00000 -0.00018
Ga26 -0.01256 0.00000 -0.02349
Ba1 0.00742 0.00000 0.00839
Ba2 -0.00110 0.00000 0.00393
Ba3 0.00080 0.00000 0.00029
Ba4 0.00118 0.00000 0.00800
Ba5 0.00097 0.00000 -0.00150
Ba6 -0.00125 0.00000 -0.00017
Ta1 0.00070 0.00000 0.00279
Ta2 -0.00007 0.00000 -0.00011
Ta3 -0.00022 0.00000 0.00006
Ta4 -0.00029 0.00000 0.00075
Ta5 0.00038 0.00000 0.00032
Ta6 -0.00070 0.00000 -0.00039
Ta7 -0.00106 0.00000 -0.00031
Ta8 0.00006 0.00000 0.00027

Ba1 moved by -0.01315 -0.00721 -0.00001; energy -213835.848147
Ga1 0.00031 0.00001 0.00073
Ga2 -0.00234 -0.00818 -0.01049
Ga3 -0.00272 -0.00301 0.00806
Ga4 0.00012 0.00000 -0.00040
Ga5 -0.00002 0.00000 -0.00027
Ga6 -0.00050 0.00000 0.00042
Ga7 -0.00166 0.00124 -0.00677
Ga8 -0.01609 0.00006 0.00635
Ga9 -0.00076 -0.00002 -0.00036
Ga10 -0.00067 0.00002 -0.00057
Ga11 0.00050 0.00002 0.00002
Ga12 -0.00144 -0.00715 0.00694
Ga13 0.00056 -0.00039 -0.00039
Ga14 0.00045 0.00001 -0.00017
Ga15 0.00107 -0.00038 0.00019
Ga16 -0.01302 -0.00380 -0.00013
Ga17 -0.00013 0.00000 0.00034
Ga18 -0.00328 -0.00869 -0.00589
Ga19 -0.00008 0.00017 -0.00054
Ga20 0.00011 0.00005 -0.00053
Ga21 0.00024 -0.00001 -0.00025
Ga22 -0.01632 -0.00381 -0.00150
Ga23 0.00055 -0.00008 0.00000
Ga24 0.00004 0.00000 0.00026
Ga25 0.00043 0.00002 0.00007
Ga26 -0.01713 0.00042 -0.00654
Ba1 0.08252 0.03692 0.00880
Ba2 0.00129 -0.00024 -0.00002
Ba3 0.00087 -0.00004 0.00025
Ba4 -0.00392 -0.00034 -0.00014
Ba5 -0.00587 -0.00129 0.00017
Ba6 -0.00134 0.00000 -0.00032
Ta1 0.00000 -0.00107 0.00291
Ta2 0.00003 -0.00006 0.00021
Ta3 -0.00019 -0.00019 0.00019
Ta4 -0.00025 0.00008 0.00024
Ta5 0.00060 0.00005 -0.00004
Ta6 -0.00087 -0.00041 -0.00126
Ta7 -0.00094 0.00005 -0.00069
Ta8 -0.00017 0.00006 0.00111

Ba1 moved by 0.01315 0.00721 0.00001; energy -213835.848149
Ga1 0.00036 -0.00001 0.00066
Ga2 0.00249 0.00791 0.00793
Ga3 0.00263 0.00311 -0.00768
Ga4 -0.00005 0.00000 -0.00058
Ga5 0.00016 0.00001 -0.00041
Ga6 -0.00071 0.00000 0.00047
Ga7 -0.00054 -0.00121 0.00195
Ga8 0.01402 -0.00004 -0.00441
Ga9 -0.00074 0.00002 -0.00011
Ga10 -0.00062 -0.00002 -0.00035
Ga11 0.00084 -0.00002 0.00042
Ga12 0.00192 0.00692 -0.00414
Ga13 0.00052 0.00041 -0.00002
Ga14 0.00055 -0.00001 -0.00016
Ga15 0.00134 0.00038 -0.00008
Ga16 0.01316 0.00356 -0.00246
Ga17 -0.00006 0.00000 0.00077
Ga18 0.00269 0.00897 0.00610
Ga19 -0.00009 -0.00017 -0.00136
Ga20 -0.00024 -0.00005 -0.00020
Ga21 0.00039 0.00001 -0.00039
Ga22 0.01723 0.00410 0.00063
Ga23 0.00064 0.00008 -0.00006
Ga24 0.00034 0.00000 0.00037
Ga25 0.00013 -0.00002 -0.00043
Ga26 0.01726 -0.00044 0.00548
Ba1 -0.08069 -0.03687 -0.00595
Ba2 0.00158 0.00024 0.00025
Ba3 0.00092 0.00004 0.00031
Ba4 -0.00091 0.00034 -0.00054
Ba5 0.00635 0.00131 0.00161
Ba6 -0.00143 0.00000 -0.00041
Ta1 0.00150 0.00105 0.00272
Ta2 -0.00004 0.00006 -0.00011
Ta3 0.00016 0.00019 0.00004
Ta4 -0.00088 -0.00007 0.00028
Ta5 0.00050 -0.00005 0.00048
Ta6 -0.00025 0.00040 0.00021
Ta7 -0.00034 -0.00004 -0.00033
Ta8 -0.00010 -0.00005 -0.00052

Ba1 moved by 0.00021 0.00000 -0.01500; energy -213835.848011
Ga1 0.00054 0.00000 0.00046
Ga2 -0.00695 0.00000 -0.01297
Ga3 0.00375 0.00000 -0.01103
Ga4 0.00014 0.00000 -0.00049
Ga5 0.00014 0.00000 -0.00040
Ga6 -0.00065 0.00000 0.00056
Ga7 -0.00718 0.00000 -0.03094
Ga8 0.01126 0.00000 -0.00633
Ga9 -0.00078 0.00000 -0.00038
Ga10 -0.00056 0.00000 -0.00024
Ga11 0.00045 0.00000 0.00013
Ga12 0.00947 0.00000 -0.01043
Ga13 0.00053 0.00000 0.00031
Ga14 0.00066 0.00000 -0.00011
Ga15 0.00134 0.00000 -0.00108
Ga16 -0.00108 0.00000 0.00044
Ga17 -0.00005 0.00000 0.00101
Ga18 -0.01093 0.00000 -0.01178
Ga19 0.00043 0.00000 0.00001
Ga20 -0.00018 0.00000 -0.00028
Ga21 0.00004 0.00000 -0.00009
Ga22 0.00413 0.00000 0.00185
Ga23 0.00083 0.00000 -0.00007
Ga24 0.00015 0.00000 0.00013
Ga25 0.00029 0.00000 0.00048
Ga26 -0.01193 0.00000 -0.00747
Ba1 0.00811 0.00000 0.10033
Ba2 0.00136 0.00000 -0.00781
Ba3 0.00094 0.00000 0.00027
Ba4 -0.00240 0.00000 -0.00283
Ba5 0.00073 0.00000 -0.00160
Ba6 -0.00136 0.00000 -0.00055
Ta1 0.00025 0.00000 0.00303
Ta2 0.00012 0.00000 -0.00015
Ta3 -0.00054 0.00000 -0.00095
Ta4 -0.00088 0.00000 0.00033
Ta5 0.00056 0.00000 0.00086
Ta6 0.00030 0.00000 -0.00210
Ta7 -0.00008 0.00000 -0.00103
Ta8 -0.00096 0.00000 0.00091

Ba1 moved by -0.00021 0.00000 0.01500; energy -213835.848154
Ga1 0.00013 0.00000 0.00093
Ga2 0.00695 0.00000 0.01046
Ga3 -0.00373 0.00000 0.01125
Ga4 -0.00008 0.00000 -0.00049
Ga5 0.00001 0.00000 -0.00027
Ga6 -0.00057 0.00000 0.00033
Ga7 0.00472 0.00000 0.02487
Ga8 -0.01317 0.00000 0.00804
Ga9 -0.00072 0.00000 -0.00009
Ga10 -0.00072 0.00000 -0.00067
Ga11 0.00089 0.00000 0.00032
Ga12 -0.00923 0.00000 0.01338
Ga13 0.00056 0.00000 -0.00074
Ga14 0.00031 0.00000 -0.00023
Ga15 0.00106 0.00000 0.00117
Ga16 0.00180 0.00000 -0.00306
Ga17 -0.00015 0.00000 0.00009
Ga18 0.01058 0.00000 0.01204
Ga19 -0.00059 0.00000 -0.00187
Ga20 0.00004 0.00000 -0.00044
Ga21 0.00061 0.00000 -0.00056
Ga22 -0.00391 0.00000 -0.00274
Ga23 0.00035 0.00000 0.00001
Ga24 0.00023 0.00000 0.00051
Ga25 0.00027 0.00000 -0.00084
Ga26 0.01187 0.00000 0.00617
Ba1 -0.00591 0.00000 -0.09598
Ba2 0.00152 0.00000 0.00820
Ba3 0.00086 0.00000 0.00029
Ba4 -0.00242 0.00000 0.00211
Ba5 -0.00022 0.00000 0.00340
Ba6 -0.00141 0.00000 -0.00017
Ta1 0.00132 0.00000 0.00273
Ta2 -0.00013 0.00000 0.00023
Ta3 0.00053 0.00000 0.00116
Ta4 -0.00028 0.00000 0.00015
Ta5 0.00054 0.00000 -0.00040
Ta6 -0.00142 0.00000 0.00099
Ta7 -0.00116 0.00000 0.00001
Ta8 0.00069 0.00000 -0.00030

Ba2 moved by -0.01315 -0.00721 -0.00001; energy -213835.848418
Ga1 -0.00094 -0.00067 -0.00065
Ga2 -0.00042 -0.00006 -0.00090
Ga3 -0.00025 -0.00016 -0.00004
Ga4 -0.00002 -0.00006 -0.00047
Ga5 -0.00004 0.00001 -0.00062
Ga6 -0.00116 -0.00011 0.00037
Ga7 -0.00123 0.00008 -0.00286
Ga8 -0.00324 -0.00089 -0.00089
Ga9 -0.00079 0.00001 -0.00013
Ga10 -0.00107 -0.00001 -0.00045
Ga11 -0.00187 -0.00066 0.00247
Ga12 -0.00333 -0.00552 -0.00502
Ga13 0.00023 -0.00003 -0.00009
Ga14 0.00012 0.00009 -0.00007
Ga15 0.00103 -0.00002 0.00014
Ga16 -0.00023 0.00026 -0.00139
Ga17 -0.00324 -0.00533 0.00540
Ga18 -0.00259 -0.00434 0.00514
Ga19 -0.00020 0.00000 -0.00090
Ga20 -0.00009 0.00000 -0.00060
Ga21 -0.00034 0.00062 0.00045
Ga22 -0.00043 0.00038 -0.00081
Ga23 0.00049 -0.00001 -0.00004
Ga24 0.00016 0.00006 0.00036
Ga25 -0.00315 -0.00639 -0.00577
Ga26 -0.00218 -0.00082 0.00140
Ba1 0.00081 -0.00024 0.00165
Ba2 0.03774 0.02708 0.00059
Ba3 0.00103 -0.00053 0.00034
Ba4 -0.01260 -0.00188 -0.00021
Ba5 0.00047 -0.00007 0.00117
Ba6 -0.00180 -0.00074 -0.00013
Ta1 0.00032 -0.00006 0.00262
Ta2 0.00003 0.00009 -0.00010
Ta3 -0.00047 0.00001 0.00063
Ta4 -0.00036 0.00003 -0.00012
Ta5 0.00071 -0.00006 0.00067
Ta6 -0.00074 0.00003 -0.00042
Ta7 -0.00040 -0.00005 -0.00064
Ta8 0.00003 -0.00004 -0.00010

Ba2 moved by 0.01315 0.00721 0.00001; energy -213835.848544
Ga1 0.00165 0.00070 0.00212
Ga2 0.00069 0.00005 -0.00140
Ga3 0.00009 0.00017 0.00062
Ga4 0.00009 0.00006 -0.00051
Ga5 0.00018 -0.00002 -0.00006
Ga6 -0.00004 0.00011 0.00053
Ga7 -0.00102 -0.00008 -0.00204
Ga8 0.00152 0.00086 0.00242
Ga9 -0.00071 -0.00001 -0.00033
Ga10 -0.00022 0.00001 -0.00048
Ga11 0.00314 0.00064 -0.00192
Ga12 0.00378 0.00527 0.00758
Ga13 0.00084 0.00003 -0.00031
Ga14 0.00090 -0.00008 -0.00024
Ga15 0.00136 0.00002 -0.00003
Ga16 0.00084 -0.00027 -0.00125
Ga17 0.00298 0.00511 -0.00416
Ga18 0.00197 0.00455 -0.00524
Ga19 0.00002 0.00000 -0.00098
Ga20 -0.00004 0.00000 -0.00014
Ga21 0.00096 -0.00062 -0.00105
Ga22 0.00079 -0.00037 -0.00015
Ga23 0.00069 0.00001 -0.00002
Ga24 0.00021 -0.00006 0.00028
Ga25 0.00378 0.00664 0.00559
Ga26 0.00196 0.00084 -0.00291
Ba1 0.00111 0.00024 0.00181
Ba2 -0.03484 -0.02707 -0.00035
Ba3 0.00076 0.00053 0.00022
Ba4 0.00780 0.00189 -0.00048
Ba5 0.00004 0.00007 0.00066
Ba6 -0.00098 0.00074 -0.00064
Ta1 0.00121 0.00006 0.00298
Ta2 -0.00003 -0.00009 0.00019
Ta3 0.00045 -0.00001 -0.00039
Ta4 -0.00076 -0.00003 0.00062
Ta5 0.00039 0.00006 -0.00023
Ta6 -0.00038 -0.00003 -0.00062
Ta7 -0.00087 0.00005 -0.00040
Ta8 -0.00029 0.00004 0.00068

Ba2 moved by 0.00021 0.00000 -0.01500; energy -213835.848263
Ga1 -0.00106 0.00000 -0.00310
Ga2 0.00041 0.00000 -0.00060
Ga3 -0.00027 0.00000 0.00073
Ga4 0.00018 0.00000 0.00019
Ga5 -0.00026 0.00000 -0.00063
Ga6 -0.00049 0.00000 0.00039
Ga7 -0.00105 0.00000 -0.00177
Ga8 -0.00271 0.00000 -0.00261
Ga9 -0.00079 0.00000 -0.00019
Ga10 -0.00052 0.00000 -0.00045
Ga11 0.00213 0.00000 -0.00346
Ga12 -0.01104 0.00000 -0.00841
Ga13 0.00043 0.00000 -0.00017
Ga14 -0.00177 0.00000 -0.00228
Ga15 0.00143 0.00000 -0.00009
Ga16 -0.00142 0.00000 -0.00365
Ga17 0.01060 0.00000 -0.00893
Ga18 0.00983 0.00000 -0.00982
Ga19 -0.00004 0.00000 -0.00117
Ga20 0.00024 0.00000 -0.00018
Ga21 0.00282 0.00000 -0.00256
Ga22 0.00183 0.00000 -0.00277
Ga23 0.00051 0.00000 -0.00019
Ga24 0.00015 0.00000 0.00028
Ga25 -0.01064 0.00000 -0.01173
Ga26 0.00202 0.00000 -0.00453
Ba1 0.00081 0.00000 -0.00638
Ba2 0.00134 0.00000 0.07089
Ba3 0.00128 0.00000 0.00105
Ba4 -0.00207 0.00000 0.00097
Ba5 0.00015 0.00000 0.00219
Ba6 -0.00129 0.00000 -0.00514
Ta1 0.00059 0.00000 0.00326
Ta2 0.00034 0.00000 0.00010
Ta3 0.00020 0.00000 0.00057
Ta4 -0.00084 0.00000 -0.00016
Ta5 0.00051 0.00000 0.00033
Ta6 -0.00029 0.00000 -0.00006
Ta7 -0.00088 0.00000 -0.00043
Ta8 -0.00036 0.00000 0.00052

Ba2 moved by -0.00021 0.00000 0.01500; energy -213835.848312
Ga1 0.00182 0.00000 0.00456
Ga2 -0.00013 0.00000 -0.00168
Ga3 0.00011 0.00000 -0.00016
Ga4 -0.00012 0.00000 -0.00117
Ga5 0.00040 0.00000 -0.00004
Ga6 -0.00072 0.00000 0.00050
Ga7 -0.00119 0.00000 -0.00312
Ga8 0.00097 0.00000 0.00415
Ga9 -0.00071 0.00000 -0.00027
Ga10 -0.00078 0.00000 -0.00046
Ga11 -0.00089 0.00000 0.00399
Ga12 0.01126 0.00000 0.01091
Ga13 0.00064 0.00000 -0.00023
Ga14 0.00281 0.00000 0.00202
Ga15 0.00097 0.00000 0.00021
Ga16 0.00199 0.00000 0.00096
Ga17 -0.01109 0.00000 0.01033
Ga18 -0.01020 0.00000 0.00958
Ga19 -0.00014 0.00000 -0.00071
Ga20 -0.00037 0.00000 -0.00056
Ga21 -0.00226 0.00000 0.00199
Ga22 -0.00143 0.00000 0.00176
Ga23 0.00067 0.00000 0.00013
Ga24 0.00023 0.00000 0.00036
Ga25 0.01152 0.00000 0.01170
Ga26 -0.00221 0.00000 0.00304
Ba1 0.00110 0.00000 0.00963
Ba2 0.00155 0.00000 -0.07069
Ba3 0.00052 0.00000 -0.00048
Ba4 -0.00275 0.00000 -0.00167
Ba5 0.00035 0.00000 -0.00034
Ba6 -0.00149 0.00000 0.00453
Ta1 0.00095 0.00000 0.00233
Ta2 -0.00035 0.00000 -0.00001
Ta3 -0.00023 0.00000 -0.00033
Ta4 -0.00029 0.00000 0.00066
Ta5 0.00059 0.00000 0.00010
Ta6 -0.00083 0.00000 -0.00097
Ta7 -0.00039 0.00000 -0.00060
Ta8 0.00010 0.00000 0.00006

Ba3 moved by -0.01315 -0.00721 -0.00001; energy -213835.848267
Ga1 0.00013 0.00022 0.00162
Ga2 0.00013 0.00010 -0.00115
Ga3 -0.00003 -0.00002 0.00028
Ga4 -0.01584 -0.00004 0.00785
Ga5 -0.00794 -0.00200 -0.00458
Ga6 -0.01814 -0.00536 0.00352
Ga7 -0.00115 -0.00002 -0.00246
Ga8 -0.00083 -0.00001 0.00090
Ga9 -0.00076 -0.00026 -0.00018
Ga10 -0.01009 0.00035 -0.01034
Ga11 0.00060 0.00079 0.00008
Ga12 0.00018 0.00001 0.00110
Ga13 0.00056 -0.00005 -0.00009
Ga14 -0.00205 -0.00366 -0.00884
Ga15 0.00112 -0.00005 -0.00003
Ga16 0.00041 0.00000 -0.00128
Ga17 -0.00024 -0.00076 0.00068
Ga18 -0.00034 0.00000 0.00003
Ga19 0.00001 -0.00002 -0.00091
Ga20 -0.00156 -0.00287 -0.00446
Ga21 -0.00163 -0.00472 0.00767
Ga22 0.00011 0.00002 -0.00044
Ga23 0.00049 -0.00017 0.00004
Ga24 -0.00178 -0.00401 0.00463
Ga25 -0.00050 -0.00036 -0.00006
Ga26 -0.00018 -0.00001 -0.00062
Ba1 0.00093 -0.00004 0.00173
Ba2 0.00157 -0.00053 0.00046
Ba3 0.07313 0.02505 0.00370
Ba4 -0.00271 0.00003 -0.00057
Ba5 0.00020 0.00000 0.00079
Ba6 -0.01061 -0.00032 -0.00002
Ta1 0.00077 0.00005 0.00288
Ta2 -0.00376 -0.00092 -0.00002
Ta3 -0.00061 -0.00050 0.00158
Ta4 -0.00016 -0.00010 0.00004
Ta5 0.00211 0.00043 -0.00365
Ta6 -0.00066 -0.00002 -0.00036
Ta7 -0.00046 -0.00016 -0.00028
Ta8 -0.00044 -0.00010 0.00072

Ba3 moved by 0.01315 0.00721 0.00001; energy -213835.848242
Ga1 0.00052 -0.00021 -0.00025
Ga2 0.00015 -0.00010 -0.00114
Ga3 -0.00013 0.00002 0.00030
Ga4 0.01537 0.00006 -0.00865
Ga5 0.00837 0.00216 0.00401
Ga6 0.01640 0.00491 -0.00249
Ga7 -0.00110 0.00002 -0.00244
Ga8 -0.00084 0.00001 0.00072
Ga9 -0.00074 0.00027 -0.00028
Ga10 0.00903 -0.00041 0.00977
Ga11 0.00075 -0.00078 0.00035
Ga12 0.00035 -0.00001 0.00164
Ga13 0.00052 0.00004 -0.00031
Ga14 0.00306 0.00350 0.00836
Ga15 0.00128 0.00005 0.00015
Ga16 0.00021 0.00000 -0.00134
Ga17 0.00004 0.00075 0.00041
Ga18 -0.00033 -0.00001 0.00002
Ga19 -0.00019 0.00002 -0.00097
Ga20 0.00141 0.00295 0.00376
Ga21 0.00221 0.00489 -0.00842
Ga22 0.00025 -0.00002 -0.00049
Ga23 0.00069 0.00017 -0.00011
Ga24 0.00214 0.00388 -0.00389
Ga25 0.00107 0.00035 -0.00034
Ga26 -0.00010 0.00001 -0.00079
Ba1 0.00098 0.00003 0.00166
Ba2 0.00130 0.00053 -0.00021
Ba3 -0.07061 -0.02467 -0.00362
Ba4 -0.00211 -0.00003 -0.00012
Ba5 0.00030 0.00000 0.00104
Ba6 0.00780 0.00029 -0.00076
Ta1 0.00075 -0.00005 0.00273
Ta2 0.00375 0.00092 0.00015
Ta3 0.00058 0.00049 -0.00141
Ta4 -0.00097 0.00010 0.00048
Ta5 -0.00107 -0.00043 0.00407
Ta6 -0.00046 0.00002 -0.00068
Ta7 -0.00080 0.00016 -0.00078
Ta8 0.00017 0.00010 -0.00013

Ba3 moved by 0.00021 0.00000 -0.01500; energy -213835.848406
Ga1 0.00070 0.00000 0.00187
Ga2 0.00016 0.00000 -0.00100
Ga3 -0.00014 0.00000 0.00053
Ga4 0.01034 0.00000 -0.00498
Ga5 0.00110 0.00000 -0.00085
Ga6 -0.00081 0.00000 0.00288
Ga7 -0.00101 0.00000 -0.00234
Ga8 -0.00083 0.00000 0.00061
Ga9 -0.00027 0.00000 -0.00010
Ga10 -0.01214 0.00000 -0.00977
Ga11 -0.00059 0.00000 0.00218
Ga12 0.00005 0.00000 0.00147
Ga13 0.00056 0.00000 -0.00018
Ga14 -0.01000 0.00000 -0.01078
Ga15 0.00129 0.00000 0.00011
Ga16 0.00038 0.00000 -0.00134
Ga17 0.00207 0.00000 -0.00092
Ga18 0.00000 0.00000 0.00017
Ga19 -0.00028 0.00000 -0.00093
Ga20 -0.00278 0.00000 -0.00661
Ga21 0.01026 0.00000 -0.01418
Ga22 0.00008 0.00000 -0.00061
Ga23 0.00045 0.00000 0.00011
Ga24 0.00320 0.00000 -0.00705
Ga25 -0.00149 0.00000 -0.00088
Ga26 -0.00022 0.00000 -0.00072
Ba1 0.00092 0.00000 0.00168
Ba2 0.00150 0.00000 0.00089
Ba3 0.00376 0.00000 0.05365
Ba4 -0.00248 0.00000 -0.00096
Ba5 0.00033 0.00000 0.00068
Ba6 -0.00167 0.00000 -0.00169
Ta1 0.00050 0.00000 0.00321
Ta2 0.00233 0.00000 -0.00374
Ta3 -0.00047 0.00000 -0.00587
Ta4 -0.00041 0.00000 -0.00067
Ta5 -0.00291 0.00000 0.00701
Ta6 -0.00057 0.00000 -0.00097
Ta7 -0.00056 0.00000 -0.00155
Ta8 -0.00036 0.00000 0.00162

Ba3 moved by -0.00021 0.00000 0.01500; energy -213835.848427
Ga1 -0.00006 0.00000 -0.00052
Ga2 0.00012 0.00000 -0.00128
Ga3 -0.00003 0.00000 0.00005
Ga4 -0.01036 0.00000 0.00397
Ga5 -0.00100 0.00000 0.00010
Ga6 -0.00025 0.00000 -0.00198
Ga7 -0.00124 0.00000 -0.00256
Ga8 -0.00084 0.00000 0.00101
Ga9 -0.00123 0.00000 -0.00036
Ga10 0.01114 0.00000 0.00905
Ga11 0.00192 0.00000 -0.00174
Ga12 0.00049 0.00000 0.00127
Ga13 0.00051 0.00000 -0.00023
Ga14 0.01082 0.00000 0.01018
Ga15 0.00111 0.00000 0.00000
Ga16 0.00024 0.00000 -0.00128
Ga17 -0.00222 0.00000 0.00201
Ga18 -0.00068 0.00000 -0.00012
Ga19 0.00011 0.00000 -0.00095
Ga20 0.00270 0.00000 0.00624
Ga21 -0.00946 0.00000 0.01315
Ga22 0.00028 0.00000 -0.00032
Ga23 0.00072 0.00000 -0.00015
Ga24 -0.00298 0.00000 0.00798
Ga25 0.00203 0.00000 0.00050
Ga26 -0.00006 0.00000 -0.00069
Ba1 0.00099 0.00000 0.00170
Ba2 0.00137 0.00000 -0.00064
Ba3 -0.00217 0.00000 -0.05334
Ba4 -0.00234 0.00000 0.00023
Ba5 0.00017 0.00000 0.00115
Ba6 -0.00112 0.00000 0.00098
Ta1 0.00104 0.00000 0.00239
Ta2 -0.00233 0.00000 0.00389
Ta3 0.00047 0.00000 0.00622
Ta4 -0.00072 0.00000 0.00123
Ta5 0.00402 0.00000 -0.00660
Ta6 -0.00054 0.00000 -0.00007
Ta7 -0.00069 0.00000 0.00050
Ta8 0.00012 0.00000 -0.00099

Ba4 moved by -0.01315 -0.00721 -0.00001; energy -213835.848494
Ga1 -0.00019 -0.00318 0.00329
Ga2 -0.00025 0.00031 -0.00116
Ga3 -0.00046 0.00033 0.00026
Ga4 0.00011 0.00010 -0.00062
Ga5 -0.00003 0.00013 -0.00035
Ga6 -0.00054 0.00000 0.00081
Ga7 -0.00097 -0.00006 -0.00235
Ga8 -0.00106 -0.00251 0.00385
Ga9 -0.00070 0.00000 -0.00027
Ga10 -0.00051 0.00002 -0.00035
Ga11 -0.00041 -0.00484 -0.00323
Ga12 -0.00774 0.00043 0.00419
Ga13 0.00072 -0.00002 -0.00027
Ga14 0.00020 0.00033 -0.00040
Ga15 0.00126 0.00002 0.00007
Ga16 0.00004 0.00010 -0.00154
Ga17 -0.00798 0.00053 -0.00184
Ga18 -0.00755 0.00051 -0.00274
Ga19 0.00003 0.00001 -0.00090
Ga20 -0.00008 -0.00001 -0.00025
Ga21 -0.00059 -0.00051 -0.00068
Ga22 0.00002 -0.00020 0.00008
Ga23 0.00064 0.00001 0.00001
Ga24 0.00022 -0.00002 0.00010
Ga25 -0.00855 0.00022 0.00267
Ga26 -0.00048 -0.00266 -0.00386
Ba1 -0.00055 -0.00034 0.00170
Ba2 -0.00877 -0.00189 0.00028
Ba3 0.00059 0.00003 0.00021
Ba4 0.04688 0.01352 0.00068
Ba5 0.00018 0.00004 0.00081
Ba6 -0.00255 -0.00038 -0.00067
Ta1 0.00065 0.00002 0.00297
Ta2 -0.00004 0.00001 -0.00001
Ta3 0.00011 -0.00004 -0.00015
Ta4 -0.00062 0.00001 0.00045
Ta5 0.00035 -0.00001 -0.00022
Ta6 -0.00041 -0.00007 -0.00059
Ta7 -0.00074 0.00001 -0.00042
Ta8 -0.00024 0.00003 0.00044

Ba4 moved by 0.01315 0.00721 0.00001; energy -213835.848393
Ga1 0.00086 0.00306 -0.00182
Ga2 0.00052 -0.00031 -0.00113
Ga3 0.00030 -0.00033 0.00031
Ga4 -0.00004 -0.00010 -0.00036
Ga5 0.00017 -0.00013 -0.00033
Ga6 -0.00067 -0.00001 0.00007
Ga7 -0.00128 0.00006 -0.00255
Ga8 -0.00063 0.00261 -0.00232
Ga9 -0.00080 0.00000 -0.00019
Ga10 -0.00078 -0.00002 -0.00056
Ga11 0.00176 0.00499 0.00384
Ga12 0.00850 -0.00045 -0.00166
Ga13 0.00035 0.00002 -0.00013
Ga14 0.00081 -0.00032 0.00010
Ga15 0.00114 -0.00002 0.00005
Ga16 0.00059 -0.00011 -0.00108
Ga17 0.00800 -0.00055 0.00314
Ga18 0.00670 -0.00050 0.00259
Ga19 -0.00021 -0.00001 -0.00098
Ga20 -0.00006 0.00001 -0.00049
Ga21 0.00122 0.00052 0.00004
Ga22 0.00033 0.00021 -0.00101
Ga23 0.00054 -0.00001 -0.00007
Ga24 0.00016 0.00002 0.00053
Ga25 0.00889 -0.00021 -0.00281
Ga26 0.00023 0.00257 0.00237
Ba1 0.00246 0.00034 0.00173
Ba2 0.01163 0.00189 -0.00003
Ba3 0.00119 -0.00003 0.00034
Ba4 -0.05169 -0.01358 -0.00148
Ba5 0.00032 -0.00004 0.00104
Ba6 -0.00022 0.00038 -0.00008
Ta1 0.00087 -0.00002 0.00264
Ta2 0.00003 -0.00002 0.00009
Ta3 -0.00013 0.00004 0.00040
Ta4 -0.00051 -0.00001 0.00006
Ta5 0.00074 0.00001 0.00066
Ta6 -0.00071 0.00007 -0.00046
Ta7 -0.00052 -0.00001 -0.00061
Ta8 -0.00002 -0.00003 0.00014

Ba4 moved by 0.00021 0.00000 -0.01500; energy -213835.848466
Ga1 0.00474 0.00000 -0.00677
Ga2 0.00059 0.00000 -0.00137
Ga3 -0.00086 0.00000 0.00002
Ga4 0.00019 0.00000 -0.00036
Ga5 -0.00055 0.00000 -0.00109
Ga6 -0.00021 0.00000 -0.00063
Ga7 -0.00115 0.00000 -0.00136
Ga8 0.00538 0.00000 -0.00696
Ga9 -0.00081 0.00000 -0.00035
Ga10 -0.00076 0.00000 0.00008
Ga11 -0.00508 0.00000 -0.00866
Ga12 0.00854 0.00000 -0.00044
Ga13 0.00072 0.00000 -0.00024
Ga14 -0.00204 0.00000 0.00126
Ga15 0.00141 0.00000 -0.00019
Ga16 -0.00094 0.00000 -0.00160
Ga17 -0.00573 0.00000 -0.00231
Ga18 -0.00716 0.00000 -0.00277
Ga19 -0.00015 0.00000 -0.00086
Ga20 0.00000 0.00000 -0.00013
Ga21 0.00102 0.00000 -0.00118
Ga22 0.00112 0.00000 -0.00014
Ga23 0.00081 0.00000 -0.00043
Ga24 0.00030 0.00000 0.00000
Ga25 0.00762 0.00000 -0.00315
Ga26 -0.00660 0.00000 -0.00913
Ba1 0.00122 0.00000 -0.00080
Ba2 0.00175 0.00000 0.00144
Ba3 0.00065 0.00000 -0.00031
Ba4 -0.00202 0.00000 0.04595
Ba5 0.00031 0.00000 0.00128
Ba6 -0.00060 0.00000 -0.00274
Ta1 0.00014 0.00000 0.00274
Ta2 0.00044 0.00000 -0.00067
Ta3 -0.00028 0.00000 0.00103
Ta4 -0.00026 0.00000 -0.00003
Ta5 -0.00035 0.00000 0.00131
Ta6 -0.00036 0.00000 -0.00016
Ta7 -0.00091 0.00000 -0.00034
Ta8 -0.00012 0.00000 0.00002

Ba4 moved by -0.00021 0.00000 0.01500; energy -213835.848474
Ga1 -0.00417 0.00000 0.00840
Ga2 -0.00030 0.00000 -0.00090
Ga3 0.00069 0.00000 0.00056
Ga4 -0.00012 0.00000 -0.00062
Ga5 0.00070 0.00000 0.00042
Ga6 -0.00101 0.00000 0.00153
Ga7 -0.00109 0.00000 -0.00353
Ga8 -0.00694 0.00000 0.00836
Ga9 -0.00070 0.00000 -0.00011
Ga10 -0.00053 0.00000 -0.00100
Ga11 0.00658 0.00000 0.00940
Ga12 -0.00780 0.00000 0.00310
Ga13 0.00036 0.00000 -0.00016
Ga14 0.00312 0.00000 -0.00157
Ga15 0.00099 0.00000 0.00029
Ga16 0.00151 0.00000 -0.00105
Ga17 0.00568 0.00000 0.00349
Ga18 0.00631 0.00000 0.00274
Ga19 -0.00003 0.00000 -0.00102
Ga20 -0.00013 0.00000 -0.00061
Ga21 -0.00042 0.00000 0.00060
Ga22 -0.00072 0.00000 -0.00081
Ga23 0.00037 0.00000 0.00037
Ga24 0.00008 0.00000 0.00063
Ga25 -0.00725 0.00000 0.00287
Ga26 0.00620 0.00000 0.00750
Ba1 0.00070 0.00000 0.00414
Ba2 0.00112 0.00000 -0.00120
Ba3 0.00115 0.00000 0.00089
Ba4 -0.00283 0.00000 -0.04681
Ba5 0.00020 0.00000 0.00055
Ba6 -0.00219 0.00000 0.00206
Ta1 0.00137 0.00000 0.00287
Ta2 -0.00045 0.00000 0.00077
Ta3 0.00026 0.00000 -0.00080
Ta4 -0.00087 0.00000 0.00054
Ta5 0.00145 0.00000 -0.00088
Ta6 -0.00076 0.00000 -0.00088
Ta7 -0.00036 0.00000 -0.00070
Ta8 -0.00015 0.00000 0.00055

Ba5 moved by -0.01315 -0.00721 -0.00001; energy -213835.848353
Ga1 0.00028 0.00000 0.00067
Ga2 -0.01643 -0.00577 -0.00337
Ga3 -0.01335 -0.00344 0.00283
Ga4 -0.00002 0.00005 -0.00059
Ga5 0.00015 -0.00003 -0.00033
Ga6 -0.00055 -0.00003 0.00049
Ga7 -0.00990 -0.00003 -0.00185
Ga8 -0.00039 0.00056 0.00143
Ga9 -0.00072 -0.00013 -0.00110
Ga10 -0.00066 0.00000 -0.00048
Ga11 0.00069 0.00001 0.00017
Ga12 -0.00025 -0.00022 0.00153
Ga13 -0.00217 -0.00485 -0.00815
Ga14 0.00052 -0.00001 -0.00015
Ga15 0.00058 0.00031 -0.00070
Ga16 -0.00028 -0.00212 -0.00551
Ga17 -0.00018 -0.00001 0.00063
Ga18 -0.00106 -0.00042 -0.00036
Ga19 -0.00012 -0.00413 0.00186
Ga20 -0.00005 0.00003 -0.00018
Ga21 0.00033 0.00001 -0.00041
Ga22 -0.00166 -0.00190 0.00570
Ga23 0.00074 -0.00007 0.00036
Ga24 0.00009 -0.00006 0.00022
Ga25 0.00036 0.00002 -0.00029
Ga26 -0.00008 0.00048 -0.00134
Ba1 -0.00514 -0.00130 0.00206
Ba2 0.00165 -0.00007 0.00005
Ba3 0.00085 0.00000 0.00035
Ba4 -0.00248 0.00004 -0.00030
Ba5 0.05521 0.02486 0.00264
Ba6 -0.00135 0.00002 -0.00035
Ta1 0.00038 -0.00035 -0.00025
Ta2 0.00039 0.00021 -0.00005
Ta3 -0.00003 0.00029 0.00008
Ta4 -0.00037 -0.00133 0.00094
Ta5 -0.00012 0.00006 -0.00030
Ta6 -0.00180 -0.00012 0.00128
Ta7 -0.00218 -0.00030 0.00097
Ta8 -0.00089 -0.00026 0.00177

Ba5 moved by 0.01315 0.00721 0.00001; energy -213835.848378
Ga1 0.00039 0.00000 0.00071
Ga2 0.01714 0.00616 0.00109
Ga3 0.01283 0.00310 -0.00227
Ga4 0.00008 -0.00005 -0.00038
Ga5 -0.00001 0.00003 -0.00034
Ga6 -0.00065 0.00003 0.00040
Ga7 0.00808 0.00005 -0.00307
Ga8 -0.00127 -0.00057 0.00020
Ga9 -0.00078 0.00013 0.00066
Ga10 -0.00063 0.00000 -0.00044
Ga11 0.00065 -0.00001 0.00028
Ga12 0.00078 0.00023 0.00120
Ga13 0.00319 0.00463 0.00759
Ga14 0.00048 0.00001 -0.00017
Ga15 0.00180 -0.00029 0.00082
Ga16 0.00089 0.00219 0.00298
Ga17 -0.00002 0.00001 0.00047
Ga18 0.00039 0.00040 0.00041
Ga19 -0.00004 0.00421 -0.00373
Ga20 -0.00009 -0.00004 -0.00055
Ga21 0.00029 -0.00001 -0.00023
Ga22 0.00205 0.00180 -0.00654
Ga23 0.00043 0.00007 -0.00041
Ga24 0.00028 0.00006 0.00041
Ga25 0.00021 -0.00002 -0.00008
Ga26 -0.00021 -0.00047 -0.00006
Ba1 0.00707 0.00130 0.00141
Ba2 0.00122 0.00007 0.00022
Ba3 0.00094 0.00000 0.00020
Ba4 -0.00233 -0.00004 -0.00040
Ba5 -0.05531 -0.02484 -0.00088
Ba6 -0.00143 -0.00002 -0.00038
Ta1 0.00127 0.00039 0.00586
Ta2 -0.00039 -0.00021 0.00014
Ta3 0.00000 -0.00028 0.00016
Ta4 -0.00074 0.00132 -0.00045
Ta5 0.00121 -0.00006 0.00076
Ta6 0.00069 0.00015 -0.00233
Ta7 0.00092 0.00031 -0.00207
Ta8 0.00063 0.00025 -0.00120

Ba5 moved by 0.00021 0.00000 -0.01500; energy -213835.848556
Ga1 0.00035 0.00000 0.00074
Ga2 -0.00484 0.00000 0.00122
Ga3 0.00164 0.00000 0.00231
Ga4 0.00018 0.00000 -0.00019
Ga5 -0.00008 0.00000 -0.00036
Ga6 -0.00038 0.00000 0.00063
Ga7 0.00206 0.00000 -0.00309
Ga8 -0.00061 0.00000 0.00351
Ga9 -0.00138 0.00000 0.00044
Ga10 -0.00042 0.00000 -0.00060
Ga11 0.00058 0.00000 0.00014
Ga12 -0.00124 0.00000 -0.00026
Ga13 -0.00420 0.00000 -0.00943
Ga14 0.00070 0.00000 -0.00036
Ga15 0.00071 0.00000 0.00104
Ga16 -0.00630 0.00000 -0.00893
Ga17 0.00004 0.00000 0.00085
Ga18 0.00075 0.00000 -0.00129
Ga19 0.00366 0.00000 -0.01398
Ga20 0.00005 0.00000 -0.00080
Ga21 0.00023 0.00000 -0.00047
Ga22 0.00868 0.00000 -0.00884
Ga23 0.00040 0.00000 0.00080
Ga24 0.00000 0.00000 -0.00007
Ga25 0.00014 0.00000 -0.00056
Ga26 0.00031 0.00000 0.00172
Ba1 0.00024 0.00000 -0.00082
Ba2 0.00172 0.00000 0.00140
Ba3 0.00075 0.00000 0.00004
Ba4 -0.00254 0.00000 0.00002
Ba5 0.00134 0.00000 0.04547
Ba6 -0.00151 0.00000 -0.00023
Ta1 -0.00175 0.00000 0.00277
Ta2 -0.00007 0.00000 0.00047
Ta3 -0.00047 0.00000 0.00042
Ta4 0.00093 0.00000 -0.00532
Ta5 0.00039 0.00000 -0.00041
Ta6 -0.00029 0.00000 -0.00623
Ta7 -0.00080 0.00000 -0.00164
Ta8 0.00099 0.00000 -0.00015

Ba5 moved by -0.00021 0.00000 0.01500; energy -213835.848415
Ga1 0.00032 0.00000 0.00065
Ga2 0.00507 0.00000 -0.00360
Ga3 -0.00172 0.00000 -0.00178
Ga4 -0.00011 0.00000 -0.00079
Ga5 0.00022 0.00000 -0.00032
Ga6 -0.00083 0.00000 0.00026
Ga7 -0.00439 0.00000 -0.00181
Ga8 -0.00108 0.00000 -0.00192
Ga9 -0.00013 0.00000 -0.00090
Ga10 -0.00086 0.00000 -0.00031
Ga11 0.00076 0.00000 0.00031
Ga12 0.00181 0.00000 0.00302
Ga13 0.00512 0.00000 0.00885
Ga14 0.00030 0.00000 0.00003
Ga15 0.00168 0.00000 -0.00093
Ga16 0.00706 0.00000 0.00658
Ga17 -0.00023 0.00000 0.00024
Ga18 -0.00146 0.00000 0.00136
Ga19 -0.00370 0.00000 0.01169
Ga20 -0.00019 0.00000 0.00007
Ga21 0.00040 0.00000 -0.00016
Ga22 -0.00848 0.00000 0.00815
Ga23 0.00079 0.00000 -0.00083
Ga24 0.00038 0.00000 0.00070
Ga25 0.00043 0.00000 0.00018
Ga26 -0.00057 0.00000 -0.00315
Ba1 0.00168 0.00000 0.00422
Ba2 0.00115 0.00000 -0.00114
Ba3 0.00104 0.00000 0.00052
Ba4 -0.00227 0.00000 -0.00071
Ba5 -0.00082 0.00000 -0.04292
Ba6 -0.00127 0.00000 -0.00051
Ta1 0.00331 0.00000 0.00279
Ta2 0.00007 0.00000 -0.00039
Ta3 0.00044 0.00000 -0.00020
Ta4 -0.00205 0.00000 0.00558
Ta5 0.00068 0.00000 0.00086
Ta6 -0.00079 0.00000 0.00504
Ta7 -0.00049 0.00000 0.00058
Ta8 -0.00125 0.00000 0.00065

Ba6 moved by -0.01315 -0.00721 -0.00001; energy -213835.848292
Ga1 -0.00856 0.00018 0.00361
Ga2 0.00010 0.00003 -0.00121
Ga3 -0.00011 -0.00001 0.00027
Ga4 -0.00062 -0.00022 -0.00291
Ga5 0.00030 -0.00490 0.00726
Ga6 -0.00535 -0.00643 -0.01072
Ga7 -0.00114 -0.00001 -0.00246
Ga8 -0.00085 0.00002 0.00080
Ga9 -0.00082 0.00006 0.00003
Ga10 -0.00096 0.00019 -0.00144
Ga11 -0.01009 0.00044 -0.00550
Ga12 0.00024 -0.00002 0.00130
Ga13 0.00054 -0.00001 -0.00028
Ga14 -0.01282 -0.00347 0.00108
Ga15 0.00111 0.00002 0.00007
Ga16 0.00038 0.00000 -0.00132
Ga17 -0.00081 -0.00525 -0.00287
Ga18 -0.00024 0.00002 -0.00013
Ga19 -0.00015 0.00001 -0.00101
Ga20 -0.00004 -0.00005 -0.00023
Ga21 -0.01135 -0.00271 -0.00246
Ga22 0.00008 -0.00002 -0.00034
Ga23 0.00043 0.00011 0.00040
Ga24 0.00010 -0.00009 0.00118
Ga25 -0.00053 -0.00378 0.00325
Ga26 -0.00028 0.00002 -0.00083
Ba1 0.00100 0.00000 0.00172
Ba2 0.00103 -0.00074 0.00021
Ba3 -0.00828 -0.00029 -0.00007
Ba4 -0.00357 -0.00038 0.00033
Ba5 0.00029 0.00002 0.00081
Ba6 0.06207 0.02827 0.00770
Ta1 0.00082 0.00006 0.00303
Ta2 -0.00114 -0.00081 0.00026
Ta3 -0.00010 0.00012 0.00067
Ta4 -0.00064 0.00005 -0.00018
Ta5 0.00067 -0.00030 0.00086
Ta6 -0.00061 -0.00020 -0.00018
Ta7 -0.00009 0.00004 -0.00067
Ta8 -0.00002 0.00000 -0.00005

Ba6 moved by 0.01315 0.00721 0.00001; energy -213835.848301
Ga1 0.00948 -0.00018 -0.00242
Ga2 0.00019 -0.00003 -0.00107
Ga3 -0.00005 0.00001 0.00031
Ga4 0.00073 0.00021 0.00193
Ga5 -0.00016 0.00475 -0.00783
Ga6 0.00421 0.00672 0.01188
Ga7 -0.00111 0.00001 -0.00243
Ga8 -0.00082 -0.00002 0.00081
Ga9 -0.00068 -0.00006 -0.00051
Ga10 -0.00036 -0.00020 0.00053
Ga11 0.01126 -0.00038 0.00566
Ga12 0.00029 0.00002 0.00143
Ga13 0.00053 0.00001 -0.00012
Ga14 0.01426 0.00375 -0.00155
Ga15 0.00128 -0.00002 0.00004
Ga16 0.00024 0.00000 -0.00130
Ga17 0.00055 0.00511 0.00394
Ga18 -0.00043 -0.00002 0.00018
Ga19 -0.00003 -0.00001 -0.00087
Ga20 -0.00007 0.00005 -0.00048
Ga21 0.01166 0.00247 0.00169
Ga22 0.00028 0.00002 -0.00058
Ga23 0.00076 -0.00011 -0.00046
Ga24 0.00028 0.00010 -0.00051
Ga25 0.00116 0.00392 -0.00362
Ga26 0.00000 -0.00002 -0.00058
Ba1 0.00091 0.00000 0.00167
Ba2 0.00184 0.00074 0.00006
Ba3 0.01013 0.00032 0.00067
Ba4 -0.00123 0.00038 -0.00102
Ba5 0.00021 -0.00002 0.00102
Ba6 -0.06522 -0.02856 -0.00817
Ta1 0.00071 -0.00006 0.00259
Ta2 0.00113 0.00080 -0.00018
Ta3 0.00008 -0.00013 -0.00044
Ta4 -0.00049 -0.00005 0.00069
Ta5 0.00042 0.00031 -0.00038
Ta6 -0.00051 0.00020 -0.00087
Ta7 -0.00118 -0.00004 -0.00036
Ta8 -0.00024 0.00000 0.00066

Ba6 moved by 0.00021 0.00000 -0.01500; energy -213835.848276
Ga1 0.00856 0.00000 -0.00417
Ga2 0.00019 0.00000 -0.00105
Ga3 -0.00021 0.00000 0.00029
Ga4 -0.00440 0.00000 -0.01177
Ga5 0.00576 0.00000 -0.01673
Ga6 -0.01025 0.00000 -0.01136
Ga7 -0.00114 0.00000 -0.00220
Ga8 -0.00065 0.00000 0.00060
Ga9 -0.00053 0.00000 -0.00048
Ga10 -0.00109 0.00000 0.00362
Ga11 -0.00743 0.00000 -0.00411
Ga12 0.00025 0.00000 0.00168
Ga13 0.00059 0.00000 -0.00023
Ga14 0.00131 0.00000 0.00091
Ga15 0.00120 0.00000 0.00002
Ga16 0.00034 0.00000 -0.00127
Ga17 -0.00472 0.00000 -0.00949
Ga18 -0.00022 0.00000 0.00037
Ga19 -0.00014 0.00000 -0.00083
Ga20 -0.00088 0.00000 -0.00196
Ga21 0.00075 0.00000 0.00134
Ga22 0.00015 0.00000 -0.00034
Ga23 0.00095 0.00000 0.00042
Ga24 0.00068 0.00000 0.00057
Ga25 0.00454 0.00000 -0.00849
Ga26 -0.00036 0.00000 -0.00090
Ba1 0.00101 0.00000 0.00151
Ba2 0.00174 0.00000 -0.00478
Ba3 0.00146 0.00000 -0.00105
Ba4 -0.00273 0.00000 -0.00278
Ba5 0.00027 0.00000 0.00105
Ba6 0.00645 0.00000 0.07151
Ta1 0.00083 0.00000 0.00266
Ta2 -0.00031 0.00000 -0.00391
Ta3 -0.00107 0.00000 0.00110
Ta4 -0.00022 0.00000 0.00008
Ta5 -0.00008 0.00000 0.00076
Ta6 -0.00066 0.00000 -0.00068
Ta7 0.00000 0.00000 0.00014
Ta8 0.00007 0.00000 -0.00004

Ba6 moved by -0.00021 0.00000 0.01500; energy -213835.848281
Ga1 -0.00770 0.00000 0.00547
Ga2 0.00009 0.00000 -0.00123
Ga3 0.00005 0.00000 0.00030
Ga4 0.00471 0.00000 0.01133
Ga5 -0.00581 0.00000 0.01643
Ga6 0.00930 0.00000 0.01243
Ga7 -0.00111 0.00000 -0.00270
Ga8 -0.00101 0.00000 0.00102
Ga9 -0.00098 0.00000 0.00001
Ga10 -0.00019 0.00000 -0.00458
Ga11 0.00857 0.00000 0.00449
Ga12 0.00029 0.00000 0.00106
Ga13 0.00049 0.00000 -0.00018
Ga14 -0.00040 0.00000 -0.00118
Ga15 0.00119 0.00000 0.00010
Ga16 0.00029 0.00000 -0.00135
Ga17 0.00429 0.00000 0.01041
Ga18 -0.00045 0.00000 -0.00032
Ga19 -0.00004 0.00000 -0.00105
Ga20 0.00075 0.00000 0.00129
Ga21 -0.00005 0.00000 -0.00197
Ga22 0.00019 0.00000 -0.00059
Ga23 0.00023 0.00000 -0.00048
Ga24 -0.00030 0.00000 0.00008
Ga25 -0.00375 0.00000 0.00792
Ga26 0.00008 0.00000 -0.00051
Ba1 0.00091 0.00000 0.00189
Ba2 0.00114 0.00000 0.00489
Ba3 0.00032 0.00000 0.00160
Ba4 -0.00209 0.00000 0.00206
Ba5 0.00024 0.00000 0.00077
Ba6 -0.00948 0.00000 -0.07278
Ta1 0.00071 0.00000 0.00295
Ta2 0.00031 0.00000 0.00403
Ta3 0.00105 0.00000 -0.00087
Ta4 -0.00091 0.00000 0.00043
Ta5 0.00118 0.00000 -0.00027
Ta6 -0.00047 0.00000 -0.00035
Ta7 -0.00128 0.00000 -0.00120
Ta8 -0.00032 0.00000 0.00064

Ta1 moved by -0.01315 -0.00721 -0.00001; energy -213835.847441
Ga1 0.00030 0.00008 0.00061
Ga2 -0.01172 0.00396 0.01723
Ga3 -0.00892 0.00104 -0.01571
Ga4 -0.00008 0.00019 -0.00023
Ga5 -0.00015 0.00008 -0.00082
Ga6 -0.00046 0.00006 0.00036
Ga7 0.00654 -0.05453 -0.00699
Ga8 -0.00167 -0.00025 0.00112
Ga9 -0.00067 -0.00003 -0.00158
Ga10 -0.00035 0.00032 0.00007
Ga11 0.00072 -0.00013 0.00030
Ga12 -0.00057 -0.00015 0.00279
Ga13 -0.02295 0.00116 0.00330
Ga14 0.00026 0.00006 -0.00009
Ga15 -0.01099 -0.01836 0.01276
Ga16 0.00271 -0.00082 -0.00404
Ga17 -0.00011 0.00009 0.00075
Ga18 -0.00020 0.00008 -0.00005
Ga19 -0.03580 -0.00120 -0.00594
Ga20 -0.00063 0.00002 -0.00004
Ga21 0.00049 -0.00010 -0.00012
Ga22 -0.00001 -0.00108 0.00497
Ga23 0.00081 0.00056 -0.00039
Ga24 0.00046 -0.00029 0.00065
Ga25 0.00021 -0.00007 -0.00024
Ga26 -0.00019 -0.00004 -0.00064
Ba1 0.00022 -0.00105 0.00121
Ba2 0.00101 -0.00006 -0.00004
Ba3 0.00091 0.00005 0.00003
Ba4 -0.00252 0.00002 -0.00090
Ba5 -0.00020 -0.00041 -0.00134
Ba6 -0.00133 0.00006 -0.00032
Ta1 0.15672 0.11831 0.02089
Ta2 0.00154 0.00199 0.00398
Ta3 -0.00133 0.00083 0.00063
Ta4 -0.01461 -0.00021 -0.00711
Ta5 0.00133 -0.00101 -0.00185
Ta6 -0.04201 -0.03977 -0.02032
Ta7 -0.01488 -0.00338 0.00882
Ta8 -0.00185 -0.00602 -0.01174

Ta1 moved by 0.01315 0.00721 0.00001; energy -213835.847299
Ga1 0.00037 -0.00007 0.00077
Ga2 0.01202 -0.00390 -0.01925
Ga3 0.00883 -0.00099 0.01670
Ga4 0.00015 -0.00019 -0.00075
Ga5 0.00029 -0.00008 0.00014
Ga6 -0.00073 -0.00007 0.00053
Ga7 -0.00903 0.05433 0.00281
Ga8 -0.00002 0.00024 0.00053
Ga9 -0.00083 0.00007 0.00109
Ga10 -0.00092 -0.00031 -0.00095
Ga11 0.00062 0.00013 0.00015
Ga12 0.00108 0.00015 -0.00004
Ga13 0.02544 -0.00122 -0.00392
Ga14 0.00073 -0.00007 -0.00023
Ga15 0.01385 0.01962 -0.01297
Ga16 -0.00206 0.00082 0.00155
Ga17 -0.00009 -0.00009 0.00036
Ga18 -0.00048 -0.00010 0.00011
Ga19 0.03313 0.00130 0.00368
Ga20 0.00051 -0.00002 -0.00075
Ga21 0.00014 0.00011 -0.00053
Ga22 0.00040 0.00107 -0.00589
Ga23 0.00034 -0.00055 0.00039
Ga24 -0.00012 0.00027 -0.00003
Ga25 0.00038 0.00007 -0.00012
Ga26 -0.00004 0.00008 -0.00076
Ba1 0.00171 0.00107 0.00216
Ba2 0.00189 0.00006 0.00029
Ba3 0.00088 -0.00005 0.00050
Ba4 -0.00230 -0.00002 0.00018
Ba5 0.00069 0.00033 0.00311
Ba6 -0.00145 -0.00006 -0.00042
Ta1 -0.15405 -0.11767 -0.01363
Ta2 -0.00151 -0.00194 -0.00381
Ta3 0.00116 -0.00084 -0.00051
Ta4 0.01349 0.00013 0.00743
Ta5 -0.00021 0.00101 0.00237
Ta6 0.04010 0.03804 0.01789
Ta7 0.01392 0.00329 -0.01069
Ta8 0.00172 0.00604 0.01249

Ta1 moved by 0.00021 0.00000 -0.01500; energy -213835.847114
Ga1 0.00022 0.00000 0.00079
Ga2 0.03369 0.00000 -0.05409
Ga3 -0.02323 0.00000 -0.01195
Ga4 -0.00044 0.00000 -0.00106
Ga5 0.00069 0.00000 -0.00031
Ga6 -0.00131 0.00000 0.00017
Ga7 -0.00037 0.00000 -0.02865
Ga8 -0.00135 0.00000 0.00106
Ga9 0.00159 0.00000 -0.00345
Ga10 -0.00088 0.00000 0.00005
Ga11 0.00071 0.00000 0.00037
Ga12 0.00115 0.00000 0.00023
Ga13 0.00063 0.00000 0.00018
Ga14 0.00082 0.00000 0.00001
Ga15 0.00979 0.00000 -0.00827
Ga16 -0.00310 0.00000 0.00105
Ga17 -0.00009 0.00000 0.00030
Ga18 -0.00059 0.00000 -0.00022
Ga19 -0.01379 0.00000 -0.00617
Ga20 -0.00055 0.00000 0.00085
Ga21 0.00006 0.00000 -0.00047
Ga22 0.00236 0.00000 0.00278
Ga23 0.00460 0.00000 -0.00018
Ga24 -0.00020 0.00000 0.00058
Ga25 0.00034 0.00000 -0.00064
Ga26 0.00052 0.00000 -0.00067
Ba1 0.00106 0.00000 0.00178
Ba2 0.00124 0.00000 0.00061
Ba3 0.00099 0.00000 0.00070
Ba4 -0.00222 0.00000 -0.00041
Ba5 -0.00327 0.00000 0.00091
Ba6 -0.00114 0.00000 -0.00050
Ta1 0.01829 0.00000 0.22525
Ta2 -0.00002 0.00000 -0.00722
Ta3 -0.00157 0.00000 0.00062
Ta4 -0.00048 0.00000 -0.00527
Ta5 -0.00183 0.00000 0.00183
Ta6 -0.02797 0.00000 -0.05917
Ta7 0.00856 0.00000 -0.04194
Ta8 -0.00289 0.00000 -0.00947

Ta1 moved by -0.00021 0.00000 0.01500; energy -213835.847190
Ga1 0.00046 0.00000 0.00058
Ga2 -0.03495 0.00000 0.05481
Ga3 0.02348 0.00000 0.01277
Ga4 0.00052 0.00000 0.00012
Ga5 -0.00054 0.00000 -0.00036
Ga6 0.00009 0.00000 0.00072
Ga7 -0.00185 0.00000 0.02426
Ga8 -0.00032 0.00000 0.00060
Ga9 -0.00311 0.00000 0.00281
Ga10 -0.00038 0.00000 -0.00091
Ga11 0.00062 0.00000 0.00010
Ga12 -0.00064 0.00000 0.00246
Ga13 0.00049 0.00000 -0.00075
Ga14 0.00019 0.00000 -0.00035
Ga15 -0.00721 0.00000 0.00848
Ga16 0.00371 0.00000 -0.00364
Ga17 -0.00010 0.00000 0.00079
Ga18 -0.00005 0.00000 0.00027
Ga19 0.01353 0.00000 0.00460
Ga20 0.00042 0.00000 -0.00152
Ga21 0.00056 0.00000 -0.00018
Ga22 -0.00198 0.00000 -0.00373
Ga23 -0.00341 0.00000 0.00009
Ga24 0.00051 0.00000 0.00009
Ga25 0.00024 0.00000 0.00027
Ga26 -0.00080 0.00000 -0.00072
Ba1 0.00083 0.00000 0.00146
Ba2 0.00164 0.00000 -0.00033
Ba3 0.00081 0.00000 -0.00014
Ba4 -0.00259 0.00000 -0.00030
Ba5 0.00369 0.00000 0.00096
Ba6 -0.00163 0.00000 -0.00022
Ta1 -0.01563 0.00000 -0.21881
Ta2 0.00005 0.00000 0.00714
Ta3 0.00144 0.00000 -0.00069
Ta4 -0.00044 0.00000 0.00610
Ta5 0.00291 0.00000 -0.00171
Ta6 0.02544 0.00000 0.05637
Ta7 -0.00841 0.00000 0.03810
Ta8 0.00245 0.00000 0.01038

Ta2 moved by -0.01315 -0.00721 -0.00001; energy -213835.847612
Ga1 0.00032 -0.00001 0.00055
Ga2 -0.00037 -0.00021 -0.00144
Ga3 0.00012 0.00007 -0.00021
Ga4 0.00204 -0.00361 0.00823
Ga5 -0.00009 -0.00062 -0.00121
Ga6 0.00316 0.00267 -0.00024
Ga7 -0.00175 0.00030 -0.00258
Ga8 -0.00083 0.00004 0.00092
Ga9 -0.00578 -0.02482 0.01525
Ga10 -0.01287 -0.01867 -0.01385
Ga11 0.00062 0.00026 0.00031
Ga12 0.00023 -0.00005 0.00126
Ga13 0.00093 -0.00003 -0.00058
Ga14 0.00025 0.00035 0.00089
Ga15 0.00110 0.00109 -0.00015
Ga16 0.00032 0.00004 -0.00138
Ga17 0.00000 -0.00027 0.00050
Ga18 -0.00033 0.00004 -0.00015
Ga19 0.00024 -0.00072 -0.00222
Ga20 -0.02458 0.00799 -0.00854
Ga21 -0.00082 -0.00011 -0.00061
Ga22 0.00025 -0.00006 -0.00049
Ga23 0.00463 -0.00090 -0.00010
Ga24 -0.02680 0.00147 0.00752
Ga25 0.00063 -0.00013 -0.00091
Ga26 -0.00006 -0.00008 -0.00064
Ba1 0.00099 -0.00006 0.00180
Ba2 0.00146 0.00009 0.00042
Ba3 -0.00286 -0.00092 0.00224
Ba4 -0.00244 0.00001 0.00003
Ba5 0.00065 0.00021 0.00085
Ba6 -0.00254 -0.00082 -0.00066
Ta1 0.00230 0.00196 0.00275
Ta2 0.13869 0.06738 0.01091
Ta3 -0.00634 0.00678 -0.00117
Ta4 -0.00582 0.00100 -0.00524
Ta5 -0.05209 -0.03288 -0.01104
Ta6 -0.00253 -0.00353 0.00498
Ta7 -0.00942 -0.00302 -0.01571
Ta8 -0.00060 -0.00024 0.00969

Ta2 moved by 0.01315 0.00721 0.00001; energy -213835.847689
Ga1 0.00033 0.00001 0.00084
Ga2 0.00067 0.00021 -0.00082
Ga3 -0.00031 -0.00007 0.00080
Ga4 -0.00208 0.00377 -0.00924
Ga5 -0.00001 0.00056 0.00034
Ga6 -0.00439 -0.00267 0.00119
Ga7 -0.00053 -0.00028 -0.00235
Ga8 -0.00084 -0.00003 0.00070
Ga9 0.00407 0.02398 -0.01516
Ga10 0.01109 0.01780 0.01232
Ga11 0.00074 -0.00025 0.00015
Ga12 0.00030 0.00005 0.00148
Ga13 0.00012 0.00001 0.00013
Ga14 0.00076 -0.00036 -0.00122
Ga15 0.00130 -0.00107 0.00031
Ga16 0.00031 -0.00005 -0.00124
Ga17 -0.00021 0.00026 0.00060
Ga18 -0.00034 -0.00004 0.00020
Ga19 -0.00041 0.00074 0.00034
Ga20 0.02314 -0.00765 0.00741
Ga21 0.00150 0.00013 -0.00001
Ga22 0.00010 0.00006 -0.00044
Ga23 -0.00340 0.00101 0.00005
Ga24 0.02872 -0.00168 -0.00739
Ga25 -0.00007 0.00012 0.00059
Ga26 -0.00021 0.00008 -0.00077
Ba1 0.00092 0.00006 0.00159
Ba2 0.00140 -0.00009 -0.00019
Ba3 0.00465 0.00092 -0.00173
Ba4 -0.00237 -0.00002 -0.00075
Ba5 -0.00013 -0.00021 0.00096
Ba6 -0.00027 0.00079 -0.00009
Ta1 -0.00076 -0.00196 0.00278
Ta2 -0.14020 -0.06860 -0.01114
Ta3 0.00690 -0.00653 0.00140
Ta4 0.00476 -0.00104 0.00570
Ta5 0.05517 0.03523 0.01293
Ta6 0.00134 0.00348 -0.00588
Ta7 0.00814 0.00312 0.01453
Ta8 0.00011 0.00021 -0.00894

Ta2 moved by 0.00021 0.00000 -0.01500; energy -213835.847626
Ga1 -0.00009 0.00000 0.00112
Ga2 0.00032 0.00000 -0.00083
Ga3 -0.00054 0.00000 -0.00010
Ga4 0.00673 0.00000 -0.01042
Ga5 -0.00107 0.00000 -0.01503
Ga6 -0.00478 0.00000 0.00406
Ga7 0.00010 0.00000 -0.00246
Ga8 -0.00093 0.00000 0.00056
Ga9 0.01014 0.00000 -0.02141
Ga10 -0.01087 0.00000 0.00104
Ga11 0.00030 0.00000 0.00185
Ga12 0.00053 0.00000 0.00139
Ga13 -0.00113 0.00000 -0.00228
Ga14 0.00187 0.00000 -0.00260
Ga15 0.00220 0.00000 -0.00051
Ga16 0.00012 0.00000 -0.00117
Ga17 0.00091 0.00000 0.00021
Ga18 -0.00062 0.00000 0.00020
Ga19 -0.00111 0.00000 0.00042
Ga20 -0.00560 0.00000 0.00252
Ga21 0.00013 0.00000 -0.00074
Ga22 -0.00018 0.00000 -0.00017
Ga23 0.00558 0.00000 0.00320
Ga24 0.01635 0.00000 -0.00070
Ga25 -0.00046 0.00000 0.00037
Ga26 -0.00020 0.00000 -0.00056
Ba1 0.00115 0.00000 0.00151
Ba2 0.00125 0.00000 0.00018
Ba3 0.00085 0.00000 -0.00359
Ba4 -0.00246 0.00000 -0.00108
Ba5 0.00013 0.00000 0.00135
Ba6 -0.00111 0.00000 -0.00428
Ta1 0.00511 0.00000 -0.00425
Ta2 0.00956 0.00000 0.16578
Ta3 -0.00166 0.00000 -0.00392
Ta4 -0.00249 0.00000 -0.00047
Ta5 -0.01652 0.00000 -0.02329
Ta6 -0.00074 0.00000 -0.01091
Ta7 -0.01530 0.00000 -0.06463
Ta8 0.00449 0.00000 -0.01037

Ta2 moved by -0.00021 0.00000 0.01500; energy -213835.847499
Ga1 0.00064 0.00000 0.00030
Ga2 -0.00005 0.00000 -0.00149
Ga3 0.00037 0.00000 0.00070
Ga4 -0.00629 0.00000 0.00929
Ga5 0.00049 0.00000 0.01300
Ga6 0.00362 0.00000 -0.00319
Ga7 -0.00233 0.00000 -0.00243
Ga8 -0.00076 0.00000 0.00107
Ga9 -0.01193 0.00000 0.02128
Ga10 0.00933 0.00000 -0.00230
Ga11 0.00107 0.00000 -0.00132
Ga12 0.00000 0.00000 0.00134
Ga13 0.00221 0.00000 0.00184
Ga14 -0.00082 0.00000 0.00230
Ga15 0.00035 0.00000 0.00078
Ga16 0.00050 0.00000 -0.00146
Ga17 -0.00109 0.00000 0.00081
Ga18 -0.00005 0.00000 -0.00015
Ga19 0.00093 0.00000 -0.00227
Ga20 0.00568 0.00000 -0.00337
Ga21 0.00058 0.00000 0.00025
Ga22 0.00053 0.00000 -0.00077
Ga23 -0.00452 0.00000 -0.00331
Ga24 -0.01583 0.00000 0.00135
Ga25 0.00104 0.00000 -0.00079
Ga26 -0.00007 0.00000 -0.00086
Ba1 0.00078 0.00000 0.00189
Ba2 0.00159 0.00000 0.00009
Ba3 0.00092 0.00000 0.00410
Ba4 -0.00235 0.00000 0.00038
Ba5 0.00036 0.00000 0.00049
Ba6 -0.00166 0.00000 0.00365
Ta1 -0.00374 0.00000 0.00998
Ta2 -0.01082 0.00000 -0.16976
Ta3 0.00154 0.00000 0.00395
Ta4 0.00130 0.00000 0.00096
Ta5 0.01815 0.00000 0.02398
Ta6 -0.00056 0.00000 0.00997
Ta7 0.01579 0.00000 0.06853
Ta8 -0.00489 0.00000 0.01120

Ta3 moved by -0.01315 -0.00721 -0.00001; energy -213835.847518
Ga1 0.00009 -0.00011 0.00054
Ga2 0.00046 0.00056 -0.00110
Ga3 0.00013 -0.00019 0.00036
Ga4 0.00214 0.00041 -0.00212
Ga5 -0.00320 0.00187 -0.00044
Ga6 -0.00098 -0.00125 0.00150
Ga7 -0.00080 0.00030 0.00040
Ga8 -0.00090 -0.00013 0.00089
Ga9 -0.03308 -0.00035 -0.00915
Ga10 -0.01112 0.00360 0.01303
Ga11 0.00057 0.00006 0.00081
Ga12 0.00021 0.00003 0.00154
Ga13 -0.00061 -0.00034 -0.00037
Ga14 0.00001 -0.00018 -0.00073
Ga15 0.00086 0.00061 -0.00342
Ga16 -0.00022 0.00018 -0.00115
Ga17 0.00047 -0.00012 -0.00011
Ga18 -0.00038 -0.00003 0.00000
Ga19 0.00143 -0.00036 -0.00127
Ga20 0.00601 -0.03648 0.00979
Ga21 0.00037 -0.00009 0.00051
Ga22 0.00060 0.00008 -0.00065
Ga23 -0.01050 -0.01750 0.01066
Ga24 -0.00108 0.00146 0.00484
Ga25 -0.00007 0.00027 0.00006
Ga26 0.00007 0.00012 -0.00052
Ba1 0.00079 -0.00018 0.00122
Ba2 0.00098 0.00001 0.00031
Ba3 0.00028 -0.00051 -0.00013
Ba4 -0.00229 -0.00004 -0.00058
Ba5 0.00025 0.00028 0.00051
Ba6 -0.00147 0.00014 -0.00128
Ta1 -0.00051 0.00087 0.00145
Ta2 -0.00698 0.00665 -0.00143
Ta3 0.15230 0.08560 -0.00185
Ta4 -0.00898 0.00028 0.01398
Ta5 -0.04113 -0.01306 -0.00461
Ta6 -0.00076 -0.00671 -0.00763
Ta7 -0.00980 -0.00045 -0.00499
Ta8 -0.03315 -0.02525 -0.01890

Ta3 moved by 0.01315 0.00721 0.00001; energy -213835.847492
Ga1 0.00057 0.00010 0.00085
Ga2 -0.00017 -0.00053 -0.00116
Ga3 -0.00033 0.00018 0.00020
Ga4 -0.00203 -0.00038 0.00119
Ga5 0.00340 -0.00191 -0.00034
Ga6 -0.00021 0.00125 -0.00068
Ga7 -0.00153 -0.00034 -0.00536
Ga8 -0.00076 0.00013 0.00073
Ga9 0.03366 0.00023 0.00932
Ga10 0.01040 -0.00352 -0.01455
Ga11 0.00078 -0.00006 -0.00035
Ga12 0.00031 -0.00003 0.00119
Ga13 0.00172 0.00034 -0.00008
Ga14 0.00103 0.00018 0.00041
Ga15 0.00154 -0.00060 0.00351
Ga16 0.00084 -0.00018 -0.00147
Ga17 -0.00068 0.00012 0.00120
Ga18 -0.00029 0.00003 0.00006
Ga19 -0.00163 0.00037 -0.00055
Ga20 -0.00576 0.03755 -0.01099
Ga21 0.00027 0.00009 -0.00115
Ga22 -0.00024 -0.00007 -0.00028
Ga23 0.01116 0.01634 -0.01012
Ga24 0.00097 -0.00160 -0.00446
Ga25 0.00065 -0.00027 -0.00043
Ga26 -0.00035 -0.00012 -0.00090
Ba1 0.00113 0.00019 0.00216
Ba2 0.00189 -0.00001 -0.00005
Ba3 0.00147 0.00048 0.00072
Ba4 -0.00253 0.00004 -0.00011
Ba5 0.00027 -0.00029 0.00132
Ba6 -0.00129 -0.00012 0.00058
Ta1 0.00198 -0.00080 0.00412
Ta2 0.00626 -0.00666 0.00158
Ta3 -0.15247 -0.08678 0.00053
Ta4 0.00759 -0.00014 -0.01283
Ta5 0.04034 0.01290 0.00489
Ta6 -0.00022 0.00667 0.00674
Ta7 0.00869 0.00044 0.00411
Ta8 0.03360 0.02679 0.02046

Ta3 moved by 0.00021 0.00000 -0.01500; energy -213835.847294
Ga1 0.00091 0.00000 0.00049
Ga2 -0.00159 0.00000 -0.00127
Ga3 0.00012 0.00000 0.00006
Ga4 -0.00635 0.00000 -0.00256
Ga5 0.00656 0.00000 -0.00342
Ga6 0.00040 0.00000 0.00041
Ga7 -0.00037 0.00000 -0.00202
Ga8 -0.00101 0.00000 0.00065
Ga9 -0.01711 0.00000 -0.00736
Ga10 0.01058 0.00000 -0.01736
Ga11 0.00004 0.00000 -0.00036
Ga12 0.00059 0.00000 0.00108
Ga13 0.00086 0.00000 -0.00202
Ga14 0.00092 0.00000 -0.00005
Ga15 0.00538 0.00000 -0.00094
Ga16 0.00025 0.00000 -0.00132
Ga17 -0.00023 0.00000 0.00154
Ga18 -0.00042 0.00000 -0.00027
Ga19 -0.00127 0.00000 -0.00365
Ga20 0.01266 0.00000 -0.02035
Ga21 -0.00042 0.00000 -0.00137
Ga22 -0.00007 0.00000 -0.00031
Ga23 0.01043 0.00000 -0.00716
Ga24 -0.00616 0.00000 0.00139
Ga25 0.00082 0.00000 -0.00089
Ga26 -0.00023 0.00000 -0.00066
Ba1 0.00105 0.00000 0.00067
Ba2 0.00203 0.00000 0.00060
Ba3 0.00263 0.00000 -0.00583
Ba4 -0.00273 0.00000 0.00057
Ba5 0.00022 0.00000 0.00124
Ba6 -0.00073 0.00000 0.00065
Ta1 0.00147 0.00000 0.00351
Ta2 -0.00138 0.00000 -0.00389
Ta3 -0.00457 0.00000 0.17609
Ta4 0.00994 0.00000 -0.04056
Ta5 0.00373 0.00000 -0.00433
Ta6 -0.00423 0.00000 -0.01111
Ta7 -0.00307 0.00000 -0.00617
Ta8 -0.01967 0.00000 -0.04373

Ta3 moved by -0.00021 0.00000 0.01500; energy -213835.847668
Ga1 -0.00024 0.00000 0.00089
Ga2 0.00191 0.00000 -0.00097
Ga3 -0.00033 0.00000 0.00056
Ga4 0.00634 0.00000 0.00155
Ga5 -0.00624 0.00000 0.00272
Ga6 -0.00151 0.00000 0.00045
Ga7 -0.00192 0.00000 -0.00292
Ga8 -0.00065 0.00000 0.00097
Ga9 0.01607 0.00000 0.00673
Ga10 -0.01123 0.00000 0.01592
Ga11 0.00128 0.00000 0.00084
Ga12 -0.00007 0.00000 0.00163
Ga13 0.00028 0.00000 0.00150
Ga14 0.00013 0.00000 -0.00026
Ga15 -0.00304 0.00000 0.00102
Ga16 0.00041 0.00000 -0.00129
Ga17 0.00005 0.00000 -0.00040
Ga18 -0.00025 0.00000 0.00031
Ga19 0.00112 0.00000 0.00194
Ga20 -0.01239 0.00000 0.01929
Ga21 0.00102 0.00000 0.00065
Ga22 0.00039 0.00000 -0.00060
Ga23 -0.00935 0.00000 0.00703
Ga24 0.00623 0.00000 -0.00088
Ga25 -0.00024 0.00000 0.00048
Ga26 -0.00005 0.00000 -0.00077
Ba1 0.00086 0.00000 0.00276
Ba2 0.00086 0.00000 -0.00032
Ba3 -0.00081 0.00000 0.00619
Ba4 -0.00210 0.00000 -0.00126
Ba5 0.00031 0.00000 0.00061
Ba6 -0.00200 0.00000 -0.00137
Ta1 0.00014 0.00000 0.00213
Ta2 0.00134 0.00000 0.00396
Ta3 0.00339 0.00000 -0.17952
Ta4 -0.01239 0.00000 0.04472
Ta5 -0.00239 0.00000 0.00452
Ta6 0.00339 0.00000 0.01034
Ta7 0.00151 0.00000 0.00525
Ta8 0.02018 0.00000 0.04558

Ta4 moved by -0.01315 -0.00721 -0.00001; energy -213835.847695
Ga1 0.00036 -0.00001 0.00079
Ga2 0.00004 -0.00020 -0.00022
Ga3 -0.00015 -0.00009 0.00025
Ga4 -0.00106 0.00067 -0.00103
Ga5 -0.00019 -0.00094 -0.00045
Ga6 -0.00084 -0.00021 0.00079
Ga7 -0.00176 -0.00038 -0.00446
Ga8 -0.00099 0.00000 0.00078
Ga9 -0.00527 -0.00056 -0.00150
Ga10 -0.00262 -0.00008 0.00132
Ga11 0.00074 -0.00005 0.00002
Ga12 0.00054 0.00005 0.00132
Ga13 -0.00609 -0.00323 0.00350
Ga14 0.00036 0.00012 -0.00045
Ga15 -0.04018 0.00109 0.02037
Ga16 0.00044 0.00004 -0.00212
Ga17 -0.00015 0.00005 0.00055
Ga18 -0.00053 -0.00003 0.00011
Ga19 -0.01689 -0.01450 -0.01253
Ga20 -0.00135 0.00044 0.00120
Ga21 0.00062 -0.00004 -0.00023
Ga22 0.00011 -0.00008 -0.00109
Ga23 0.00304 -0.04211 -0.00624
Ga24 0.00017 -0.00128 0.00041
Ga25 0.00006 -0.00002 -0.00024
Ga26 -0.00010 0.00007 -0.00094
Ba1 0.00127 0.00007 0.00144
Ba2 0.00164 0.00003 -0.00010
Ba3 0.00130 -0.00010 0.00042
Ba4 -0.00246 0.00001 -0.00007
Ba5 0.00044 -0.00133 0.00216
Ba6 -0.00148 0.00005 -0.00008
Ta1 -0.01329 -0.00013 0.00273
Ta2 -0.00532 0.00100 -0.00168
Ta3 -0.00807 0.00016 0.00924
Ta4 0.14289 0.06408 -0.00658
Ta5 -0.00411 0.00246 -0.00448
Ta6 -0.02716 -0.00120 -0.00435
Ta7 0.00138 0.00198 -0.00033
Ta8 -0.01534 -0.00578 0.00178

Ta4 moved by 0.01315 0.00721 0.00001; energy -213835.847577
Ga1 0.00029 0.00001 0.00060
Ga2 0.00027 0.00019 -0.00203
Ga3 -0.00004 0.00008 0.00030
Ga4 0.00108 -0.00068 0.00009
Ga5 0.00031 0.00093 -0.00023
Ga6 -0.00035 0.00021 0.00013
Ga7 -0.00052 0.00037 -0.00045
Ga8 -0.00069 -0.00001 0.00086
Ga9 0.00379 0.00053 0.00090
Ga10 0.00129 0.00006 -0.00220
Ga11 0.00061 0.00005 0.00044
Ga12 -0.00002 -0.00005 0.00139
Ga13 0.00695 0.00287 -0.00354
Ga14 0.00064 -0.00013 0.00013
Ga15 0.04047 -0.00086 -0.01910
Ga16 0.00019 -0.00002 -0.00050
Ga17 -0.00005 -0.00005 0.00053
Ga18 -0.00014 0.00003 -0.00006
Ga19 0.01704 0.01557 0.01130
Ga20 0.00122 -0.00043 -0.00194
Ga21 0.00003 0.00004 -0.00040
Ga22 0.00024 0.00008 0.00017
Ga23 -0.00190 0.04162 0.00546
Ga24 0.00016 0.00129 0.00025
Ga25 0.00052 0.00002 -0.00014
Ga26 -0.00016 -0.00007 -0.00047
Ba1 0.00064 -0.00009 0.00196
Ba2 0.00124 -0.00003 0.00037
Ba3 0.00050 0.00010 0.00014
Ba4 -0.00236 -0.00001 -0.00061
Ba5 0.00008 0.00132 -0.00045
Ba6 -0.00132 -0.00005 -0.00068
Ta1 0.01483 0.00020 0.00317
Ta2 0.00527 -0.00104 0.00179
Ta3 0.00848 -0.00026 -0.01003
Ta4 -0.14443 -0.06453 0.00639
Ta5 0.00518 -0.00245 0.00448
Ta6 0.02796 0.00106 0.00359
Ta7 -0.00234 -0.00191 -0.00062
Ta8 0.01504 0.00604 -0.00101

Ta4 moved by 0.00021 0.00000 -0.01500; energy -213835.847861
Ga1 0.00043 0.00000 0.00077
Ga2 0.00144 0.00000 0.00099
Ga3 -0.00117 0.00000 0.00206
Ga4 -0.00160 0.00000 -0.00181
Ga5 -0.00030 0.00000 0.00050
Ga6 -0.00141 0.00000 0.00101
Ga7 -0.00188 0.00000 -0.00090
Ga8 -0.00104 0.00000 0.00030
Ga9 0.00080 0.00000 0.00010
Ga10 0.00032 0.00000 -0.00250
Ga11 0.00071 0.00000 0.00008
Ga12 0.00063 0.00000 0.00146
Ga13 0.00305 0.00000 -0.00516
Ga14 0.00056 0.00000 -0.00057
Ga15 0.01713 0.00000 -0.00699
Ga16 0.00061 0.00000 -0.00126
Ga17 -0.00007 0.00000 0.00029
Ga18 -0.00088 0.00000 0.00010
Ga19 -0.01107 0.00000 -0.00923
Ga20 0.00280 0.00000 -0.00346
Ga21 0.00133 0.00000 -0.00007
Ga22 0.00090 0.00000 -0.00042
Ga23 -0.01057 0.00000 -0.03615
Ga24 0.00074 0.00000 -0.00374
Ga25 -0.00013 0.00000 0.00069
Ga26 0.00012 0.00000 -0.00119
Ba1 0.00093 0.00000 0.00181
Ba2 0.00102 0.00000 -0.00029
Ba3 0.00064 0.00000 -0.00069
Ba4 -0.00219 0.00000 -0.00064
Ba5 0.00102 0.00000 -0.00448
Ba6 -0.00189 0.00000 -0.00055
Ta1 -0.00716 0.00000 -0.00302
Ta2 -0.00620 0.00000 -0.00073
Ta3 0.01617 0.00000 -0.04422
Ta4 -0.01056 0.00000 0.14558
Ta5 -0.00080 0.00000 -0.00794
Ta6 0.00615 0.00000 -0.01522
Ta7 0.00347 0.00000 -0.00249
Ta8 -0.00204 0.00000 -0.00202

Ta4 moved by -0.00021 0.00000 0.01500; energy -213835.847611
Ga1 0.00022 0.00000 0.00064
Ga2 -0.00103 0.00000 -0.00317
Ga3 0.00077 0.00000 -0.00140
Ga4 0.00158 0.00000 0.00081
Ga5 0.00042 0.00000 -0.00121
Ga6 0.00019 0.00000 -0.00010
Ga7 -0.00042 0.00000 -0.00400
Ga8 -0.00065 0.00000 0.00134
Ga9 -0.00217 0.00000 -0.00049
Ga10 -0.00162 0.00000 0.00157
Ga11 0.00064 0.00000 0.00038
Ga12 -0.00012 0.00000 0.00128
Ga13 -0.00195 0.00000 0.00521
Ga14 0.00050 0.00000 0.00025
Ga15 -0.01484 0.00000 0.00708
Ga16 -0.00002 0.00000 -0.00137
Ga17 -0.00013 0.00000 0.00080
Ga18 0.00023 0.00000 -0.00004
Ga19 0.01109 0.00000 0.00768
Ga20 -0.00288 0.00000 0.00271
Ga21 -0.00071 0.00000 -0.00055
Ga22 -0.00055 0.00000 -0.00049
Ga23 0.01142 0.00000 0.03552
Ga24 -0.00045 0.00000 0.00420
Ga25 0.00071 0.00000 -0.00107
Ga26 -0.00038 0.00000 -0.00021
Ba1 0.00099 0.00000 0.00162
Ba2 0.00186 0.00000 0.00054
Ba3 0.00115 0.00000 0.00122
Ba4 -0.00263 0.00000 -0.00007
Ba5 -0.00057 0.00000 0.00645
Ba6 -0.00090 0.00000 -0.00018
Ta1 0.00896 0.00000 0.00858
Ta2 0.00611 0.00000 0.00082
Ta3 -0.01475 0.00000 0.04093
Ta4 0.00910 0.00000 -0.14085
Ta5 0.00161 0.00000 0.00717
Ta6 -0.00759 0.00000 0.01388
Ta7 -0.00472 0.00000 0.00132
Ta8 0.00158 0.00000 0.00317

Ta5 moved by -0.01315 -0.00721 -0.00001; energy -213835.846958
Ga1 -0.00027 0.00000 0.00101
Ga2 0.00103 0.00049 -0.00090
Ga3 -0.00053 0.00010 0.00067
Ga4 -0.00152 0.00056 -0.01114
Ga5 -0.00203 0.00026 -0.00244
Ga6 -0.00072 0.00079 0.00162
Ga7 -0.00061 0.00029 -0.00221
Ga8 -0.00075 0.00001 0.00084
Ga9 -0.06719 0.00112 0.02382
Ga10 0.00120 0.00090 0.00129
Ga11 0.00106 -0.00018 0.00095
Ga12 0.00028 -0.00001 0.00129
Ga13 0.00114 0.00030 -0.00082
Ga14 0.00093 -0.00054 0.00052
Ga15 0.00379 -0.00118 0.00164
Ga16 0.00025 -0.00007 -0.00110
Ga17 -0.00009 0.00031 0.00036
Ga18 -0.00030 -0.00003 0.00026
Ga19 -0.00077 0.00061 0.00013
Ga20 -0.00395 -0.00203 0.00527
Ga21 -0.00004 -0.00018 0.00032
Ga22 0.00004 0.00013 -0.00012
Ga23 -0.02076 -0.03364 -0.01895
Ga24 -0.00799 -0.00948 0.00842
Ga25 0.00082 0.00016 -0.00043
Ga26 -0.00028 0.00001 -0.00056
Ba1 0.00101 0.00005 0.00170
Ba2 0.00159 -0.00006 0.00010
Ba3 0.00254 0.00043 -0.00275
Ba4 -0.00260 -0.00001 -0.00114
Ba5 -0.00042 0.00005 0.00077
Ba6 -0.00128 -0.00031 -0.00090
Ta1 0.00152 -0.00103 0.00075
Ta2 -0.05477 -0.03503 -0.01652
Ta3 -0.03967 -0.01297 0.00234
Ta4 -0.00515 0.00248 -0.00069
Ta5 0.22903 0.09691 0.00627
Ta6 -0.00517 -0.00037 -0.00366
Ta7 -0.00789 -0.00803 0.01022
Ta8 -0.02145 -0.00081 -0.00626

Ta5 moved by 0.01315 0.00721 0.00001; energy -213835.846962
Ga1 0.00093 0.00001 0.00037
Ga2 -0.00075 -0.00048 -0.00139
Ga3 0.00037 -0.00010 -0.00009
Ga4 0.00168 -0.00060 0.01033
Ga5 0.00204 -0.00026 0.00166
Ga6 -0.00051 -0.00081 -0.00068
Ga7 -0.00162 -0.00025 -0.00271
Ga8 -0.00092 -0.00001 0.00079
Ga9 0.06280 -0.00091 -0.02322
Ga10 -0.00228 -0.00078 -0.00239
Ga11 0.00027 0.00019 -0.00049
Ga12 0.00025 0.00001 0.00143
Ga13 -0.00008 -0.00030 0.00042
Ga14 0.00011 0.00053 -0.00086
Ga15 -0.00133 0.00120 -0.00146
Ga16 0.00037 0.00008 -0.00152
Ga17 -0.00012 -0.00032 0.00072
Ga18 -0.00036 0.00003 -0.00021
Ga19 0.00053 -0.00058 -0.00205
Ga20 0.00402 0.00206 -0.00611
Ga21 0.00068 0.00019 -0.00093
Ga22 0.00031 -0.00013 -0.00081
Ga23 0.02272 0.03545 0.01981
Ga24 0.00861 0.01016 -0.00832
Ga25 -0.00025 -0.00017 0.00008
Ga26 0.00001 0.00000 -0.00086
Ba1 0.00090 -0.00006 0.00168
Ba2 0.00127 0.00006 0.00017
Ba3 -0.00064 -0.00042 0.00327
Ba4 -0.00221 0.00001 0.00044
Ba5 0.00091 -0.00007 0.00105
Ba6 -0.00154 0.00030 0.00021
Ta1 -0.00002 0.00098 0.00488
Ta2 0.05250 0.03309 0.01547
Ta3 0.04181 0.01299 -0.00185
Ta4 0.00414 -0.00244 0.00156
Ta5 -0.22649 -0.09783 -0.00690
Ta6 0.00385 0.00046 0.00251
Ta7 0.00665 0.00806 -0.01119
Ta8 0.02140 0.00068 0.00717

Ta5 moved by 0.00021 0.00000 -0.01500; energy -213835.847572
Ga1 0.00034 0.00000 -0.00047
Ga2 0.00037 0.00000 -0.00118
Ga3 0.00039 0.00000 0.00073
Ga4 -0.00182 0.00000 -0.05669
Ga5 0.00080 0.00000 -0.00247
Ga6 0.00472 0.00000 -0.00876
Ga7 0.00007 0.00000 -0.00617
Ga8 -0.00090 0.00000 0.00119
Ga9 0.03026 0.00000 -0.00396
Ga10 0.00098 0.00000 0.00184
Ga11 0.00016 0.00000 0.00053
Ga12 0.00026 0.00000 0.00127
Ga13 0.00106 0.00000 -0.00258
Ga14 -0.00078 0.00000 0.00186
Ga15 -0.00273 0.00000 -0.00007
Ga16 0.00072 0.00000 -0.00173
Ga17 0.00081 0.00000 0.00151
Ga18 -0.00001 0.00000 -0.00048
Ga19 -0.00077 0.00000 -0.00298
Ga20 -0.00118 0.00000 -0.00329
Ga21 -0.00158 0.00000 -0.00187
Ga22 -0.00012 0.00000 -0.00097
Ga23 -0.02614 0.00000 -0.01556
Ga24 0.01095 0.00000 -0.02072
Ga25 0.00084 0.00000 -0.00348
Ga26 -0.00030 0.00000 -0.00080
Ba1 0.00066 0.00000 0.00232
Ba2 0.00193 0.00000 0.00026
Ba3 -0.00351 0.00000 0.00707
Ba4 -0.00290 0.00000 0.00078
Ba5 -0.00037 0.00000 0.00023
Ba6 -0.00075 0.00000 0.00012
Ta1 -0.00171 0.00000 0.00467
Ta2 -0.01327 0.00000 -0.02357
Ta3 -0.00495 0.00000 -0.00438
Ta4 -0.00517 0.00000 -0.00673
Ta5 0.00443 0.00000 0.14231
Ta6 -0.00127 0.00000 -0.00159
Ta7 0.01284 0.00000 0.00288
Ta8 -0.00233 0.00000 0.00092

Ta5 moved by -0.00021 0.00000 0.01500; energy -213835.847919
Ga1 0.00040 0.00000 0.00183
Ga2 -0.00006 0.00000 -0.00102
Ga3 -0.00056 0.00000 -0.00006
Ga4 0.00123 0.00000 0.05270
Ga5 -0.00081 0.00000 0.00189
Ga6 -0.00584 0.00000 0.00949
Ga7 -0.00233 0.00000 0.00136
Ga8 -0.00080 0.00000 0.00047
Ga9 -0.03196 0.00000 0.00332
Ga10 -0.00221 0.00000 -0.00294
Ga11 0.00112 0.00000 -0.00012
Ga12 0.00026 0.00000 0.00146
Ga13 0.00003 0.00000 0.00229
Ga14 0.00183 0.00000 -0.00232
Ga15 0.00530 0.00000 -0.00004
Ga16 -0.00010 0.00000 -0.00091
Ga17 -0.00102 0.00000 -0.00040
Ga18 -0.00065 0.00000 0.00051
Ga19 0.00051 0.00000 0.00113
Ga20 0.00123 0.00000 0.00241
Ga21 0.00222 0.00000 0.00124
Ga22 0.00049 0.00000 0.00004
Ga23 0.02787 0.00000 0.01536
Ga24 -0.01035 0.00000 0.02114
Ga25 -0.00028 0.00000 0.00314
Ga26 0.00006 0.00000 -0.00059
Ba1 0.00126 0.00000 0.00107
Ba2 0.00091 0.00000 0.00002
Ba3 0.00535 0.00000 -0.00652
Ba4 -0.00191 0.00000 -0.00142
Ba5 0.00081 0.00000 0.00150
Ba6 -0.00216 0.00000 -0.00096
Ta1 0.00313 0.00000 0.00114
Ta2 0.01227 0.00000 0.02355
Ta3 0.00455 0.00000 0.00466
Ta4 0.00486 0.00000 0.00847
Ta5 -0.00299 0.00000 -0.13865
Ta6 0.00000 0.00000 0.00032
Ta7 -0.01362 0.00000 -0.00435
Ta8 0.00199 0.00000 -0.00022

Ta6 moved by -0.01315 -0.00721 -0.00001; energy -213835.847002
Ga1 0.00027 -0.00014 0.00074
Ga2 0.00106 -0.00164 -0.00172
Ga3 -0.00069 -0.00038 -0.00082
Ga4 0.00046 0.00021 -0.00028
Ga5 0.00082 0.00007 0.00020
Ga6 -0.00069 -0.00008 0.00002
Ga7 -0.00303 -0.00139 -0.00660
Ga8 -0.00041 -0.00014 0.00051
Ga9 -0.01127 -0.00079 0.02572
Ga10 -0.00041 0.00052 0.00063
Ga11 0.00072 0.00012 0.00022
Ga12 0.00033 0.00001 0.00132
Ga13 -0.00314 0.00038 -0.00162
Ga14 0.00071 0.00013 -0.00012
Ga15 -0.05475 0.00100 -0.00747
Ga16 0.00058 -0.00007 -0.00077
Ga17 -0.00019 -0.00010 0.00059
Ga18 -0.00058 0.00016 -0.00038
Ga19 -0.02650 -0.02575 0.01166
Ga20 -0.00045 0.00119 -0.00083
Ga21 -0.00007 0.00011 -0.00049
Ga22 0.00055 0.00068 -0.00049
Ga23 -0.00253 -0.00047 -0.00041
Ga24 -0.00019 0.00029 0.00062
Ga25 0.00058 0.00003 -0.00043
Ga26 -0.00007 -0.00010 -0.00058
Ba1 0.00064 -0.00040 0.00245
Ba2 0.00125 0.00003 0.00037
Ba3 0.00079 -0.00002 0.00025
Ba4 -0.00225 -0.00007 -0.00016
Ba5 -0.00098 -0.00012 0.00112
Ba6 -0.00144 -0.00020 -0.00045
Ta1 -0.03970 -0.03795 -0.02065
Ta2 -0.00189 -0.00352 -0.00005
Ta3 -0.00013 -0.00678 -0.00331
Ta4 -0.02892 -0.00108 0.00578
Ta5 -0.00392 -0.00042 -0.00045
Ta6 0.20797 0.09947 0.00095
Ta7 -0.01416 -0.00309 0.00574
Ta8 -0.01838 -0.01971 -0.01082

Ta6 moved by 0.01315 0.00721 0.00001; energy -213835.847156
Ga1 0.00040 0.00014 0.00064
Ga2 -0.00077 0.00164 -0.00055
Ga3 0.00049 0.00044 0.00139
Ga4 -0.00036 -0.00022 -0.00065
Ga5 -0.00070 -0.00008 -0.00089
Ga6 -0.00053 0.00009 0.00088
Ga7 0.00084 0.00135 0.00160
Ga8 -0.00127 0.00013 0.00111
Ga9 0.00964 0.00066 -0.02664
Ga10 -0.00088 -0.00052 -0.00157
Ga11 0.00062 -0.00012 0.00023
Ga12 0.00021 0.00000 0.00140
Ga13 0.00427 -0.00036 0.00123
Ga14 0.00030 -0.00013 -0.00022
Ga15 0.05999 -0.00109 0.00816
Ga16 0.00006 0.00006 -0.00184
Ga17 -0.00001 0.00009 0.00050
Ga18 -0.00009 -0.00016 0.00044
Ga19 0.02521 0.02395 -0.01303
Ga20 0.00035 -0.00113 0.00001
Ga21 0.00071 -0.00010 -0.00014
Ga22 -0.00022 -0.00069 -0.00044
Ga23 0.00371 0.00049 0.00023
Ga24 0.00054 -0.00031 -0.00001
Ga25 0.00000 -0.00003 0.00007
Ga26 -0.00020 0.00011 -0.00082
Ba1 0.00126 0.00041 0.00094
Ba2 0.00162 -0.00003 -0.00010
Ba3 0.00099 0.00002 0.00028
Ba4 -0.00256 0.00007 -0.00052
Ba5 0.00151 0.00015 0.00073
Ba6 -0.00134 0.00020 -0.00028
Ta1 0.04240 0.03986 0.02745
Ta2 0.00198 0.00349 0.00018
Ta3 0.00042 0.00659 0.00340
Ta4 0.02620 0.00118 -0.00546
Ta5 0.00510 0.00041 0.00079
Ta6 -0.21117 -0.09957 -0.00254
Ta7 0.01345 0.00317 -0.00687
Ta8 0.01784 0.01986 0.01093

Ta6 moved by 0.00021 0.00000 -0.01500; energy -213835.847028
Ga1 0.00058 0.00000 0.00054
Ga2 -0.00351 0.00000 -0.00895
Ga3 -0.00006 0.00000 -0.00009
Ga4 -0.00053 0.00000 -0.00106
Ga5 0.00090 0.00000 -0.00096
Ga6 -0.00032 0.00000 0.00052
Ga7 -0.00221 0.00000 -0.02111
Ga8 -0.00075 0.00000 0.00041
Ga9 0.03558 0.00000 -0.06529
Ga10 -0.00044 0.00000 0.00271
Ga11 0.00057 0.00000 0.00020
Ga12 0.00010 0.00000 0.00159
Ga13 0.00177 0.00000 -0.00114
Ga14 0.00044 0.00000 -0.00004
Ga15 -0.00645 0.00000 0.00331
Ga16 0.00022 0.00000 -0.00078
Ga17 0.00007 0.00000 0.00056
Ga18 -0.00022 0.00000 0.00027
Ga19 0.01519 0.00000 -0.00501
Ga20 0.00017 0.00000 0.00029
Ga21 0.00001 0.00000 -0.00053
Ga22 0.00007 0.00000 -0.00081
Ga23 -0.00052 0.00000 -0.00147
Ga24 -0.00031 0.00000 0.00140
Ga25 0.00033 0.00000 -0.00035
Ga26 -0.00066 0.00000 -0.00085
Ba1 0.00015 0.00000 0.00021
Ba2 0.00156 0.00000 0.00059
Ba3 0.00109 0.00000 -0.00018
Ba4 -0.00249 0.00000 0.00001
Ba5 0.00226 0.00000 -0.00461
Ba6 -0.00099 0.00000 -0.00053
Ta1 -0.01974 0.00000 -0.05427
Ta2 0.00634 0.00000 -0.01042
Ta3 -0.00820 0.00000 -0.01087
Ta4 -0.00471 0.00000 -0.01439
Ta5 -0.00305 0.00000 -0.00085
Ta6 -0.00364 0.00000 0.24349
Ta7 0.00163 0.00000 -0.00919
Ta8 -0.01023 0.00000 -0.04233

Ta6 moved by -0.00021 0.00000 0.01500; energy -213835.846963
Ga1 0.00008 0.00000 0.00084
Ga2 0.00392 0.00000 0.00674
Ga3 -0.00018 0.00000 0.00064
Ga4 0.00056 0.00000 0.00009
Ga5 -0.00076 0.00000 0.00028
Ga6 -0.00086 0.00000 0.00036
Ga7 0.00055 0.00000 0.01734
Ga8 -0.00092 0.00000 0.00122
Ga9 -0.03519 0.00000 0.06134
Ga10 -0.00079 0.00000 -0.00359
Ga11 0.00078 0.00000 0.00026
Ga12 0.00045 0.00000 0.00112
Ga13 -0.00058 0.00000 0.00071
Ga14 0.00055 0.00000 -0.00028
Ga15 0.00878 0.00000 -0.00319
Ga16 0.00041 0.00000 -0.00184
Ga17 -0.00027 0.00000 0.00054
Ga18 -0.00045 0.00000 -0.00022
Ga19 -0.01524 0.00000 0.00312
Ga20 -0.00026 0.00000 -0.00098
Ga21 0.00063 0.00000 -0.00012
Ga22 0.00027 0.00000 -0.00015
Ga23 0.00157 0.00000 0.00137
Ga24 0.00065 0.00000 -0.00073
Ga25 0.00026 0.00000 -0.00003
Ga26 0.00038 0.00000 -0.00057
Ba1 0.00181 0.00000 0.00334
Ba2 0.00132 0.00000 -0.00032
Ba3 0.00072 0.00000 0.00071
Ba4 -0.00233 0.00000 -0.00070
Ba5 -0.00191 0.00000 0.00660
Ba6 -0.00179 0.00000 -0.00022
Ta1 0.02241 0.00000 0.06112
Ta2 -0.00611 0.00000 0.01029
Ta3 0.00815 0.00000 0.01070
Ta4 0.00341 0.00000 0.01501
Ta5 0.00384 0.00000 0.00115
Ta6 -0.00042 0.00000 -0.24102
Ta7 -0.00294 0.00000 0.00811
Ta8 0.00949 0.00000 0.04097

Ta7 moved by -0.01315 -0.00721 -0.00001; energy -213835.847519
Ga1 0.00038 0.00002 0.00043
Ga2 0.00351 -0.00012 0.00044
Ga3 0.00065 -0.00005 0.00261
Ga4 0.00032 -0.00059 -0.00042
Ga5 -0.00038 -0.00018 -0.00279
Ga6 -0.00203 0.00041 -0.00006
Ga7 -0.00140 -0.00012 -0.00106
Ga8 -0.00112 0.00003 0.00115
Ga9 -0.01766 -0.02464 -0.01408
Ga10 -0.00074 0.00064 -0.00044
Ga11 0.00061 -0.00002 0.00006
Ga12 0.00048 0.00010 0.00140
Ga13 -0.00847 0.00287 -0.01024
Ga14 0.00093 0.00012 -0.00011
Ga15 0.00521 -0.03947 -0.00606
Ga16 -0.00004 0.00015 -0.00084
Ga17 0.00000 0.00004 0.00109
Ga18 -0.00059 -0.00001 0.00042
Ga19 -0.00296 0.00011 -0.00309
Ga20 -0.00036 -0.00067 -0.00118
Ga21 0.00047 0.00006 -0.00060
Ga22 0.00067 -0.00022 -0.00089
Ga23 -0.04470 0.00152 0.01270
Ga24 -0.00048 0.00037 0.00214
Ga25 0.00025 0.00001 0.00032
Ga26 0.00012 -0.00006 -0.00033
Ba1 0.00065 0.00005 0.00216
Ba2 0.00167 -0.00005 -0.00008
Ba3 0.00107 -0.00016 0.00032
Ba4 -0.00251 0.00001 -0.00058
Ba5 -0.00127 -0.00030 0.00077
Ba6 -0.00085 0.00005 0.00019
Ta1 -0.01376 -0.00340 0.01029
Ta2 -0.00889 -0.00311 -0.01370
Ta3 -0.00921 -0.00041 -0.00219
Ta4 0.00141 0.00199 0.00383
Ta5 -0.00662 -0.00804 0.01167
Ta6 -0.01451 -0.00328 0.00139
Ta7 0.15716 0.07977 0.01880
Ta8 -0.03703 -0.00341 -0.01343

Ta7 moved by 0.01315 0.00721 0.00001; energy -213835.847476
Ga1 0.00030 -0.00002 0.00095
Ga2 -0.00319 0.00014 -0.00264
Ga3 -0.00085 0.00006 -0.00199
Ga4 -0.00030 0.00060 -0.00055
Ga5 0.00047 0.00019 0.00215
Ga6 0.00084 -0.00043 0.00097
Ga7 -0.00093 0.00011 -0.00389
Ga8 -0.00056 -0.00002 0.00047
Ga9 0.01577 0.02318 0.01291
Ga10 -0.00056 -0.00070 -0.00056
Ga11 0.00072 0.00003 0.00039
Ga12 0.00005 -0.00010 0.00132
Ga13 0.00952 -0.00287 0.01016
Ga14 0.00006 -0.00012 -0.00023
Ga15 -0.00279 0.03978 0.00672
Ga16 0.00069 -0.00016 -0.00178
Ga17 -0.00020 -0.00006 0.00000
Ga18 -0.00008 0.00001 -0.00036
Ga19 0.00277 -0.00008 0.00142
Ga20 0.00021 0.00070 0.00037
Ga21 0.00016 -0.00006 -0.00004
Ga22 -0.00033 0.00024 -0.00002
Ga23 0.04802 -0.00169 -0.01373
Ga24 0.00085 -0.00039 -0.00155
Ga25 0.00033 0.00000 -0.00069
Ga26 -0.00039 0.00006 -0.00109
Ba1 0.00126 -0.00005 0.00122
Ba2 0.00120 0.00005 0.00035
Ba3 0.00073 0.00016 0.00020
Ba4 -0.00230 -0.00001 -0.00010
Ba5 0.00182 0.00031 0.00108
Ba6 -0.00195 -0.00004 -0.00095
Ta1 0.01505 0.00328 -0.00412
Ta2 0.00867 0.00304 0.01388
Ta3 0.00928 0.00047 0.00210
Ta4 -0.00230 -0.00190 -0.00341
Ta5 0.00794 0.00805 -0.01132
Ta6 0.01309 0.00299 -0.00221
Ta7 -0.15756 -0.07817 -0.01884
Ta8 0.03450 0.00344 0.01340

Ta7 moved by 0.00021 0.00000 -0.01500; energy -213835.847201
Ga1 0.00014 0.00000 0.00053
Ga2 -0.00104 0.00000 -0.00264
Ga3 -0.00010 0.00000 -0.00200
Ga4 -0.00115 0.00000 -0.00193
Ga5 -0.00057 0.00000 -0.00380
Ga6 0.00069 0.00000 -0.00197
Ga7 -0.00292 0.00000 -0.00386
Ga8 -0.00083 0.00000 0.00084
Ga9 -0.02183 0.00000 -0.01693
Ga10 -0.00377 0.00000 0.00082
Ga11 0.00080 0.00000 0.00025
Ga12 0.00015 0.00000 0.00168
Ga13 -0.01262 0.00000 -0.01646
Ga14 0.00076 0.00000 0.00033
Ga15 0.00143 0.00000 -0.02347
Ga16 0.00136 0.00000 -0.00128
Ga17 -0.00019 0.00000 0.00051
Ga18 -0.00078 0.00000 -0.00028
Ga19 -0.00070 0.00000 -0.00105
Ga20 -0.00372 0.00000 -0.00173
Ga21 0.00072 0.00000 0.00026
Ga22 0.00166 0.00000 -0.00035
Ga23 0.02330 0.00000 -0.00673
Ga24 0.00371 0.00000 -0.00280
Ga25 0.00027 0.00000 -0.00013
Ga26 0.00002 0.00000 -0.00092
Ba1 0.00076 0.00000 0.00116
Ba2 0.00129 0.00000 0.00021
Ba3 0.00121 0.00000 -0.00076
Ba4 -0.00229 0.00000 -0.00016
Ba5 0.00200 0.00000 -0.00016
Ba6 -0.00158 0.00000 0.00031
Ta1 0.01162 0.00000 -0.03607
Ta2 -0.01772 0.00000 -0.06904
Ta3 -0.00507 0.00000 -0.00565
Ta4 -0.00012 0.00000 -0.00168
Ta5 0.01299 0.00000 0.00415
Ta6 0.00666 0.00000 -0.00911
Ta7 0.01882 0.00000 0.21244
Ta8 -0.01334 0.00000 -0.01255

Ta7 moved by -0.00021 0.00000 0.01500; energy -213835.847259
Ga1 0.00052 0.00000 0.00084
Ga2 0.00137 0.00000 0.00040
Ga3 -0.00005 0.00000 0.00272
Ga4 0.00107 0.00000 0.00086
Ga5 0.00067 0.00000 0.00306
Ga6 -0.00189 0.00000 0.00285
Ga7 0.00053 0.00000 -0.00074
Ga8 -0.00086 0.00000 0.00080
Ga9 0.02005 0.00000 0.01623
Ga10 0.00241 0.00000 -0.00199
Ga11 0.00055 0.00000 0.00021
Ga12 0.00036 0.00000 0.00104
Ga13 0.01435 0.00000 0.01679
Ga14 0.00025 0.00000 -0.00066
Ga15 0.00120 0.00000 0.02415
Ga16 -0.00078 0.00000 -0.00130
Ga17 0.00001 0.00000 0.00058
Ga18 0.00013 0.00000 0.00037
Ga19 0.00052 0.00000 -0.00073
Ga20 0.00351 0.00000 0.00094
Ga21 -0.00005 0.00000 -0.00088
Ga22 -0.00132 0.00000 -0.00055
Ga23 -0.02187 0.00000 0.00674
Ga24 -0.00330 0.00000 0.00335
Ga25 0.00028 0.00000 -0.00021
Ga26 -0.00029 0.00000 -0.00047
Ba1 0.00116 0.00000 0.00221
Ba2 0.00157 0.00000 0.00004
Ba3 0.00065 0.00000 0.00129
Ba4 -0.00252 0.00000 -0.00054
Ba5 -0.00153 0.00000 0.00201
Ba6 -0.00121 0.00000 -0.00100
Ta1 -0.01119 0.00000 0.04388
Ta2 0.01639 0.00000 0.06415
Ta3 0.00499 0.00000 0.00585
Ta4 -0.00038 0.00000 0.00224
Ta5 -0.01166 0.00000 -0.00305
Ta6 -0.00817 0.00000 0.00804
Ta7 -0.01870 0.00000 -0.21275
Ta8 0.01324 0.00000 0.01323

Ta8 moved by -0.01315 -0.00721 -0.00001; energy -213835.846910
Ga1 0.00063 0.00009 0.00057
Ga2 -0.00008 0.00030 -0.00121
Ga3 -0.00132 -0.00005 0.00025
Ga4 -0.00091 -0.00054 -0.00042
Ga5 0.00043 0.00028 -0.00060
Ga6 -0.00113 0.00021 0.00018
Ga7 -0.00062 0.00040 -0.00310
Ga8 -0.00095 0.00007 0.00071
Ga9 -0.02548 -0.02763 0.01114
Ga10 -0.00177 -0.00225 0.00092
Ga11 0.00021 -0.00010 0.00025
Ga12 0.00054 -0.00003 0.00124
Ga13 -0.00212 -0.00075 0.00055
Ga14 0.00054 -0.00026 -0.00053
Ga15 -0.00118 -0.00088 0.00287
Ga16 0.00000 0.00002 -0.00119
Ga17 0.00045 0.00011 0.00089
Ga18 -0.00044 -0.00003 0.00030
Ga19 -0.00943 0.00038 0.02504
Ga20 -0.00092 -0.00308 -0.00412
Ga21 0.00032 -0.00011 -0.00081
Ga22 -0.00015 0.00008 -0.00041
Ga23 -0.05726 -0.00019 -0.00897
Ga24 0.00071 -0.00113 -0.00206
Ga25 -0.00016 -0.00006 -0.00014
Ga26 -0.00019 -0.00001 -0.00088
Ba1 0.00092 0.00005 0.00098
Ba2 0.00160 -0.00004 -0.00007
Ba3 0.00058 -0.00009 0.00007
Ba4 -0.00252 0.00003 -0.00033
Ba5 -0.00051 -0.00027 0.00191
Ba6 -0.00129 0.00001 -0.00020
Ta1 -0.00118 -0.00593 0.00036
Ta2 -0.00023 -0.00016 0.00411
Ta3 -0.03399 -0.02671 -0.01862
Ta4 -0.01604 -0.00580 -0.00147
Ta5 -0.02069 -0.00093 -0.00203
Ta6 -0.01854 -0.01981 -0.00914
Ta7 -0.03542 -0.00342 -0.01239
Ta8 0.22756 0.09823 0.01635

Ta8 moved by 0.01315 0.00721 0.00001; energy -213835.847028
Ga1 0.00005 -0.00008 0.00081
Ga2 0.00036 -0.00029 -0.00102
Ga3 0.00110 0.00004 0.00032
Ga4 0.00097 0.00054 -0.00053
Ga5 -0.00030 -0.00029 -0.00007
Ga6 -0.00006 -0.00019 0.00070
Ga7 -0.00161 -0.00047 -0.00185
Ga8 -0.00072 -0.00006 0.00090
Ga9 0.02485 0.02968 -0.01218
Ga10 0.00046 0.00228 -0.00189
Ga11 0.00111 0.00010 0.00019
Ga12 -0.00003 0.00003 0.00150
Ga13 0.00307 0.00071 -0.00089
Ga14 0.00046 0.00026 0.00021
Ga15 0.00353 0.00086 -0.00257
Ga16 0.00062 -0.00002 -0.00144
Ga17 -0.00067 -0.00011 0.00022
Ga18 -0.00023 0.00003 -0.00026
Ga19 0.00932 -0.00020 -0.02647
Ga20 0.00087 0.00311 0.00334
Ga21 0.00029 0.00011 0.00015
Ga22 0.00052 -0.00008 -0.00051
Ga23 0.05538 0.00039 0.00845
Ga24 -0.00041 0.00110 0.00269
Ga25 0.00075 0.00006 -0.00025
Ga26 -0.00009 0.00000 -0.00055
Ba1 0.00099 -0.00006 0.00243
Ba2 0.00128 0.00004 0.00033
Ba3 0.00120 0.00011 0.00049
Ba4 -0.00230 -0.00003 -0.00035
Ba5 0.00101 0.00024 -0.00003
Ba6 -0.00150 0.00001 -0.00055
Ta1 0.00241 0.00612 0.00510
Ta2 0.00048 0.00029 -0.00410
Ta3 0.03274 0.02532 0.01734
Ta4 0.01433 0.00601 0.00214
Ta5 0.02218 0.00056 0.00235
Ta6 0.01768 0.01977 0.00871
Ta7 0.03609 0.00343 0.01196
Ta8 -0.22617 -0.09933 -0.01484

Ta8 moved by 0.00021 0.00000 -0.01500; energy -213835.847357
Ga1 -0.00025 0.00000 0.00084
Ga2 0.00106 0.00000 -0.00183
Ga3 0.00182 0.00000 0.00113
Ga4 0.00281 0.00000 -0.00010
Ga5 -0.00264 0.00000 0.00141
Ga6 -0.00110 0.00000 0.00176
Ga7 0.00042 0.00000 -0.00207
Ga8 -0.00081 0.00000 0.00126
Ga9 0.01341 0.00000 -0.00212
Ga10 0.00103 0.00000 -0.00724
Ga11 0.00117 0.00000 0.00063
Ga12 0.00009 0.00000 0.00113
Ga13 -0.00028 0.00000 -0.00221
Ga14 0.00025 0.00000 -0.00066
Ga15 -0.00083 0.00000 -0.00110
Ga16 0.00062 0.00000 -0.00136
Ga17 -0.00026 0.00000 -0.00065
Ga18 -0.00041 0.00000 -0.00011
Ga19 0.03474 0.00000 -0.05904
Ga20 -0.00215 0.00000 -0.02919
Ga21 0.00082 0.00000 0.00140
Ga22 0.00006 0.00000 -0.00047
Ga23 -0.00968 0.00000 0.00161
Ga24 0.00063 0.00000 -0.00296
Ga25 0.00009 0.00000 0.00015
Ga26 0.00005 0.00000 -0.00068
Ba1 0.00188 0.00000 0.00231
Ba2 0.00098 0.00000 0.00037
Ba3 0.00140 0.00000 0.00158
Ba4 -0.00223 0.00000 -0.00059
Ba5 0.00194 0.00000 0.00058
Ba6 -0.00179 0.00000 -0.00074
Ta1 -0.01280 0.00000 -0.00730
Ta2 0.01074 0.00000 -0.01082
Ta3 -0.02283 0.00000 -0.04505
Ta4 0.00134 0.00000 -0.00234
Ta5 -0.00663 0.00000 0.00074
Ta6 -0.01232 0.00000 -0.04122
Ta7 -0.01528 0.00000 -0.01349
Ta8 0.01495 0.00000 0.21641

Ta8 moved by -0.00021 0.00000 0.01500; energy -213835.847028
Ga1 0.00096 0.00000 0.00055
Ga2 -0.00094 0.00000 -0.00043
Ga3 -0.00209 0.00000 -0.00064
Ga4 -0.00279 0.00000 -0.00081
Ga5 0.00272 0.00000 -0.00202
Ga6 -0.00014 0.00000 -0.00089
Ga7 -0.00276 0.00000 -0.00277
Ga8 -0.00086 0.00000 0.00035
Ga9 -0.01494 0.00000 0.00178
Ga10 -0.00234 0.00000 0.00627
Ga11 0.00017 0.00000 -0.00017
Ga12 0.00045 0.00000 0.00157
Ga13 0.00133 0.00000 0.00183
Ga14 0.00082 0.00000 0.00033
Ga15 0.00340 0.00000 0.00131
Ga16 0.00002 0.00000 -0.00127
Ga17 0.00005 0.00000 0.00171
Ga18 -0.00027 0.00000 0.00016
Ga19 -0.03680 0.00000 0.06020
Ga20 0.00202 0.00000 0.02642
Ga21 -0.00022 0.00000 -0.00206
Ga22 0.00030 0.00000 -0.00043
Ga23 0.01092 0.00000 -0.00165
Ga24 -0.00027 0.00000 0.00355
Ga25 0.00047 0.00000 -0.00052
Ga26 -0.00033 0.00000 -0.00075
Ba1 0.00002 0.00000 0.00105
Ba2 0.00188 0.00000 -0.00008
Ba3 0.00043 0.00000 -0.00106
Ba4 -0.00258 0.00000 -0.00006
Ba5 -0.00147 0.00000 0.00137
Ba6 -0.00099 0.00000 -0.00003
Ta1 0.01475 0.00000 0.01285
Ta2 -0.01054 0.00000 0.01058
Ta3 0.02090 0.00000 0.04430
Ta4 -0.00233 0.00000 0.00275
Ta5 0.00798 0.00000 -0.00027
Ta6 0.01184 0.00000 0.04213
Ta7 0.01412 0.00000 0.01233
Ta8 -0.01289 0.00000 -0.21748
```

The force constants are Φ(iα, jβ) = −ΔF(jβ)/Δu(iα), with the forces at rest taken off. In the first cell the force on Ga1 changes by -0.08909 eV/Å along its shift, so its spring that way is 0.08909/0.015 = 5.939 eV/Å² from this one sense. The two senses are averaged, and symmetry supplies the other atoms.

An exact Φ is symmetric, and each row sums to zero over the atoms, since moving the whole crystal costs nothing. The raw one is asymmetric by 0.0001 eV/Å² in root mean square and 0.0026 at most, and its sums miss zero by up to 0.00013. Both faults were taken out. That repair, weighted by the masses and applied to a mode's eigenvector, measures the mode's noise, which is taken as no less than the root-mean-square asymmetry divided by the mode's mean mass, weighted by the squared displacements. For the lowest mode its size is 4.05e-06 eV/Å²/amu, which is worth 521.47 × √4.05e-06 = 1.0 cm⁻¹. A mode whose frequency is under its own noise can't be told from zero.

Each site's own block of Φ gives the springs that hold it when all other atoms stand still, and the frequencies at which it would rattle alone:

| Site | Atoms | Principal springs (eV/Å²) | Lone frequencies (cm⁻¹) |
| --- | --- | --- | --- |
| Ga1 | 1 | 1.73 5.16 6.36 | 82 142 158 |
| Ga2 | 1 | 2.42 4.95 10.37 | 97 139 201 |
| Ga3 | 1 | 1.26 4.59 6.01 | 70 134 153 |
| Ga4 | 1 | 3.62 4.33 8.22 | 119 130 179 |
| Ga5 | 1 | 2.19 3.21 6.08 | 92 112 154 |
| Ga6 | 1 | 4.19 5.37 7.03 | 128 145 166 |
| Ga7 | 1 | 1.13 7.29 12.15 | 66 169 218 |
| Ga8 | 1 | 1.56 5.17 7.94 | 78 142 176 |
| Ga9 | 1 | 7.97 10.67 14.54 | 176 204 238 |
| Ga10 | 1 | 3.30 6.44 6.92 | 113 159 164 |
| Ga11 | 1 | 1.66 5.86 6.67 | 80 151 161 |
| Ga12 | 1 | 3.58 5.45 5.73 | 118 146 149 |
| Ga13 | 1 | 3.92 5.40 8.92 | 124 145 186 |
| Ga14 | 1 | 2.35 5.98 7.10 | 96 153 166 |
| Ga15 | 1 | 4.07 9.79 10.90 | 126 195 206 |
| Ga16 | 1 | 1.88 6.14 6.62 | 86 155 161 |
| Ga17 | 1 | 2.87 4.70 7.84 | 106 135 175 |
| Ga18 | 1 | 3.72 5.69 5.82 | 121 149 151 |
| Ga19 | 1 | 6.28 6.29 12.06 | 156 157 217 |
| Ga20 | 1 | 4.62 7.63 8.16 | 134 173 178 |
| Ga21 | 1 | 2.20 2.69 8.10 | 93 102 178 |
| Ga22 | 1 | 1.62 4.44 6.79 | 79 132 163 |
| Ga23 | 1 | 7.56 10.13 12.89 | 172 199 224 |
| Ga24 | 1 | 1.87 6.40 8.31 | 85 158 180 |
| Ga25 | 1 | 3.24 4.51 7.29 | 112 133 169 |
| Ga26 | 1 | 1.40 5.05 8.08 | 74 140 178 |
| Ba1 | 1 | 5.12 5.80 6.96 | 101 107 117 |
| Ba2 | 1 | 2.76 3.76 4.72 | 74 86 97 |
| Ba3 | 1 | 3.45 3.53 5.50 | 83 84 104 |
| Ba4 | 1 | 1.88 3.08 3.76 | 61 78 86 |
| Ba5 | 1 | 2.93 3.45 4.21 | 76 83 91 |
| Ba6 | 1 | 3.94 4.23 5.43 | 88 92 104 |
| Ta1 | 1 | 11.33 15.31 16.37 | 130 152 157 |
| Ta2 | 1 | 9.43 10.02 11.78 | 119 123 133 |
| Ta3 | 1 | 11.55 11.89 11.96 | 132 134 134 |
| Ta4 | 1 | 8.92 9.38 11.08 | 116 119 129 |
| Ta5 | 1 | 9.34 13.51 17.34 | 118 142 161 |
| Ta6 | 1 | 13.81 15.88 16.21 | 144 154 156 |
| Ta7 | 1 | 10.96 11.27 14.88 | 128 130 150 |
| Ta8 | 1 | 13.70 14.05 17.68 | 144 145 163 |

### The modes

Dividing Φ by the square roots of the two masses gives the dynamical matrix, whose eigenvalues are the squared frequencies. Three are the crystal's rigid translations, which leaves 117 optical modes. The matrix was first split by the point group's representations, so that each mode has a label however close two frequencies lie. By symmetry the optical modes are 78A′ + 39A″, allowed in both Raman and infrared spectra.

For the highest mode the eigenvalue is 0.2413 eV/Å²/amu, and 521.47 × √0.2413 = 256.2 cm⁻¹. The number of atoms that take part is the inverse of the sum of the squares of their shares of the kinetic energy.

| Mode | cm⁻¹ | THz | Symmetry | Allowed in | Atoms taking part | Kinetic energy and motion |
| --- | --- | --- | --- | --- | --- | --- |
| 1 | 24.1 | 0.72 | A′ | Raman and infrared | 26.8 | Ga 48%, Ta 30%, Ba 22% |
| 2 | 26.2 | 0.79 | A″ | Raman and infrared | 24.1 | Ga 47%, Ta 28%, Ba 26% |
| 3 | 33.3 | 1.00 | A′ | Raman and infrared | 19.5 | Ga 65%, Ba 32% |
| 4 | 35.1 | 1.05 | A″ | Raman and infrared | 19.4 | Ga 66%, Ba 28% |
| 5 | 37.0 | 1.11 | A′ | Raman and infrared | 13.3 | Ga 60%, Ba 25% |
| 6 | 47.3 | 1.42 | A′ | Raman and infrared | 2.6 | Ga 83% |
| 7 | 50.3 | 1.51 | A′ | Raman and infrared | 22.2 | Ga 58%, Ba 23%, Ta 19% |
| 8 | 51.1 | 1.53 | A″ | Raman and infrared | 9.2 | Ga 59%, Ba 36% |
| 9 | 52.8 | 1.58 | A′ | Raman and infrared | 13.2 | Ga 65%, Ba 28% |
| 10 | 56.5 | 1.69 | A′ | Raman and infrared | 9.9 | Ga 84% |
| 11 | 57.0 | 1.71 | A′ | Raman and infrared | 12.0 | Ga 66%, Ba 22% |
| 12 | 60.6 | 1.82 | A′ | Raman and infrared | 8.5 | Ga 46%, Ba 32%, Ta 22% |
| 13 | 61.3 | 1.84 | A″ | Raman and infrared | 8.0 | Ga 90% |
| 14 | 61.9 | 1.86 | A″ | Raman and infrared | 15.7 | Ga 69%, Ba 17% |
| 15 | 64.0 | 1.92 | A′ | Raman and infrared | 8.9 | Ga 48%, Ba 45% |
| 16 | 65.1 | 1.95 | A″ | Raman and infrared | 5.9 | Ba 51%, Ga 48% |
| 17 | 66.5 | 1.99 | A′ | Raman and infrared | 9.1 | Ga 49%, Ba 46% |
| 18 | 66.8 | 2.00 | A″ | Raman and infrared | 15.9 | Ga 70%, Ta 18% |
| 19 | 69.9 | 2.09 | A′ | Raman and infrared | 7.4 | Ba 52%, Ga 45% |
| 20 | 71.5 | 2.14 | A″ | Raman and infrared | 9.6 | Ga 69%, Ta 17% |
| 21 | 71.9 | 2.15 | A′ | Raman and infrared | 9.0 | Ba 52%, Ga 29%, Ta 19% |
| 22 | 73.4 | 2.20 | A″ | Raman and infrared | 14.2 | Ga 76% |
| 23 | 74.9 | 2.25 | A′ | Raman and infrared | 19.1 | Ga 47%, Ba 29%, Ta 25% |
| 24 | 75.9 | 2.28 | A′ | Raman and infrared | 15.6 | Ga 44%, Ba 34%, Ta 23% |
| 25 | 76.2 | 2.28 | A″ | Raman and infrared | 11.8 | Ga 71%, Ba 24% |
| 26 | 78.2 | 2.34 | A″ | Raman and infrared | 11.6 | Ga 49%, Ta 28%, Ba 23% |
| 27 | 80.4 | 2.41 | A′ | Raman and infrared | 8.3 | Ga 48%, Ba 47% |
| 28 | 80.6 | 2.42 | A″ | Raman and infrared | 9.4 | Ba 45%, Ga 33%, Ta 22% |
| 29 | 82.5 | 2.47 | A′ | Raman and infrared | 20.5 | Ga 62%, Ta 24% |
| 30 | 85.4 | 2.56 | A′ | Raman and infrared | 15.2 | Ga 69%, Ba 22% |
| 31 | 86.0 | 2.58 | A″ | Raman and infrared | 15.5 | Ga 58%, Ta 24%, Ba 17% |
| 32 | 87.1 | 2.61 | A″ | Raman and infrared | 6.5 | Ba 58%, Ga 24%, Ta 18% |
| 33 | 87.3 | 2.62 | A′ | Raman and infrared | 18.9 | Ga 52%, Ba 28%, Ta 20% |
| 34 | 89.6 | 2.68 | A′ | Raman and infrared | 20.4 | Ga 64%, Ba 23% |
| 35 | 90.6 | 2.72 | A′ | Raman and infrared | 19.2 | Ga 46%, Ba 32%, Ta 22% |
| 36 | 92.4 | 2.77 | A″ | Raman and infrared | 6.9 | Ga 85% |
| 37 | 92.7 | 2.78 | A′ | Raman and infrared | 15.5 | Ga 53%, Ba 27%, Ta 19% |
| 38 | 94.3 | 2.83 | A′ | Raman and infrared | 11.2 | Ga 78% |
| 39 | 94.7 | 2.84 | A″ | Raman and infrared | 13.3 | Ga 62%, Ta 32% |
| 40 | 96.7 | 2.90 | A″ | Raman and infrared | 14.6 | Ga 60%, Ta 26% |
| 41 | 97.7 | 2.93 | A′ | Raman and infrared | 14.2 | Ba 51%, Ga 41% |
| 42 | 98.0 | 2.94 | A″ | Raman and infrared | 10.0 | Ga 72%, Ba 19% |
| 43 | 98.4 | 2.95 | A′ | Raman and infrared | 13.1 | Ga 77%, Ba 18% |
| 44 | 99.0 | 2.97 | A″ | Raman and infrared | 10.0 | Ga 76% |
| 45 | 100.9 | 3.02 | A′ | Raman and infrared | 11.2 | Ga 67%, Ba 23% |
| 46 | 102.0 | 3.06 | A″ | Raman and infrared | 5.6 | Ga 49%, Ba 46% |
| 47 | 102.6 | 3.08 | A′ | Raman and infrared | 13.5 | Ga 56%, Ba 24%, Ta 21% |
| 48 | 103.7 | 3.11 | A′ | Raman and infrared | 16.2 | Ga 59%, Ta 32% |
| 49 | 104.0 | 3.12 | A″ | Raman and infrared | 6.1 | Ba 45%, Ga 38%, Ta 17% |
| 50 | 105.9 | 3.17 | A′ | Raman and infrared | 17.4 | Ga 49%, Ta 29%, Ba 22% |
| 51 | 107.3 | 3.22 | A′ | Raman and infrared | 10.2 | Ga 70%, Ba 26% |
| 52 | 108.1 | 3.24 | A″ | Raman and infrared | 7.8 | Ga 61%, Ba 37% |
| 53 | 108.6 | 3.25 | A′ | Raman and infrared | 10.9 | Ga 64%, Ba 29% |
| 54 | 110.9 | 3.32 | A′ | Raman and infrared | 9.1 | Ga 51%, Ba 42% |
| 55 | 113.2 | 3.39 | A′ | Raman and infrared | 12.2 | Ga 62%, Ta 28% |
| 56 | 115.9 | 3.47 | A′ | Raman and infrared | 21.9 | Ga 53%, Ta 30%, Ba 16% |
| 57 | 117.8 | 3.53 | A″ | Raman and infrared | 9.7 | Ga 51%, Ta 36% |
| 58 | 118.0 | 3.54 | A′ | Raman and infrared | 18.3 | Ga 66%, Ba 24% |
| 59 | 118.7 | 3.56 | A′ | Raman and infrared | 17.0 | Ga 58%, Ba 24%, Ta 18% |
| 60 | 120.0 | 3.60 | A′ | Raman and infrared | 19.3 | Ga 54%, Ta 28%, Ba 17% |
| 61 | 123.8 | 3.71 | A′ | Raman and infrared | 7.8 | Ga 41%, Ba 38%, Ta 21% |
| 62 | 125.3 | 3.76 | A″ | Raman and infrared | 6.9 | Ga 51%, Ta 44% |
| 63 | 126.9 | 3.80 | A′ | Raman and infrared | 12.5 | Ta 47%, Ga 42% |
| 64 | 127.5 | 3.82 | A′ | Raman and infrared | 18.0 | Ga 60%, Ta 26% |
| 65 | 129.4 | 3.88 | A′ | Raman and infrared | 19.4 | Ga 55%, Ta 32% |
| 66 | 133.0 | 3.99 | A′ | Raman and infrared | 17.2 | Ga 60%, Ta 35% |
| 67 | 136.9 | 4.10 | A′ | Raman and infrared | 15.4 | Ga 65%, Ta 28% |
| 68 | 137.2 | 4.11 | A″ | Raman and infrared | 5.6 | Ta 71%, Ga 27% |
| 69 | 138.2 | 4.14 | A′ | Raman and infrared | 11.0 | Ga 53%, Ta 45% |
| 70 | 140.5 | 4.21 | A″ | Raman and infrared | 6.3 | Ga 64%, Ta 36% |
| 71 | 142.6 | 4.28 | A′ | Raman and infrared | 12.1 | Ga 62%, Ta 36% |
| 72 | 145.0 | 4.35 | A′ | Raman and infrared | 15.0 | Ga 65%, Ta 28% |
| 73 | 145.6 | 4.36 | A′ | Raman and infrared | 17.3 | Ga 63%, Ta 32% |
| 74 | 151.0 | 4.53 | A′ | Raman and infrared | 6.9 | Ga 63%, Ta 33% |
| 75 | 151.8 | 4.55 | A″ | Raman and infrared | 5.0 | Ga 50%, Ta 47% |
| 76 | 154.0 | 4.62 | A′ | Raman and infrared | 18.6 | Ga 63%, Ta 31% |
| 77 | 154.3 | 4.62 | A′ | Raman and infrared | 12.3 | Ga 74%, Ta 23% |
| 78 | 157.4 | 4.72 | A′ | Raman and infrared | 13.5 | Ta 53%, Ga 45% |
| 79 | 159.3 | 4.78 | A′ | Raman and infrared | 9.0 | Ta 51%, Ga 48% |
| 80 | 162.7 | 4.88 | A′ | Raman and infrared | 14.1 | Ta 50%, Ga 45% |
| 81 | 165.8 | 4.97 | A′ | Raman and infrared | 10.5 | Ta 51%, Ga 46% |
| 82 | 167.0 | 5.01 | A″ | Raman and infrared | 6.8 | Ta 69%, Ga 31% |
| 83 | 169.3 | 5.07 | A′ | Raman and infrared | 15.6 | Ga 72%, Ta 24% |
| 84 | 171.3 | 5.14 | A′ | Raman and infrared | 14.4 | Ga 82%, Ta 17% |
| 85 | 174.1 | 5.22 | A″ | Raman and infrared | 3.1 | Ga 87% |
| 86 | 174.8 | 5.24 | A′ | Raman and infrared | 11.3 | Ga 60%, Ta 38% |
| 87 | 176.0 | 5.28 | A′ | Raman and infrared | 7.6 | Ga 97% |
| 88 | 177.5 | 5.32 | A′ | Raman and infrared | 5.1 | Ga 83% |
| 89 | 179.8 | 5.39 | A″ | Raman and infrared | 2.8 | Ga 98% |
| 90 | 181.9 | 5.45 | A″ | Raman and infrared | 2.7 | Ga 51%, Ta 49% |
| 91 | 182.6 | 5.47 | A′ | Raman and infrared | 11.5 | Ga 52%, Ta 47% |
| 92 | 184.1 | 5.52 | A′ | Raman and infrared | 10.7 | Ga 63%, Ta 36% |
| 93 | 185.6 | 5.57 | A″ | Raman and infrared | 3.8 | Ga 98% |
| 94 | 188.3 | 5.64 | A′ | Raman and infrared | 13.9 | Ga 88% |
| 95 | 188.5 | 5.65 | A′ | Raman and infrared | 8.6 | Ga 94% |
| 96 | 191.0 | 5.73 | A″ | Raman and infrared | 2.6 | Ga 100% |
| 97 | 192.6 | 5.77 | A′ | Raman and infrared | 8.8 | Ga 74%, Ta 26% |
| 98 | 194.2 | 5.82 | A″ | Raman and infrared | 3.6 | Ga 100% |
| 99 | 194.6 | 5.83 | A′ | Raman and infrared | 5.2 | Ga 98% |
| 100 | 197.2 | 5.91 | A′ | Raman and infrared | 5.1 | Ga 86% |
| 101 | 200.4 | 6.01 | A′ | Raman and infrared | 3.5 | Ga 97% |
| 102 | 204.7 | 6.14 | A′ | Raman and infrared | 9.2 | Ga 70%, Ta 30% |
| 103 | 207.4 | 6.22 | A′ | Raman and infrared | 10.8 | Ga 91% |
| 104 | 209.4 | 6.28 | A″ | Raman and infrared | 3.8 | Ga 88% |
| 105 | 214.0 | 6.42 | A′ | Raman and infrared | 2.5 | Ga 81%, Ta 19% |
| 106 | 215.6 | 6.46 | A′ | Raman and infrared | 6.8 | Ga 98% |
| 107 | 220.0 | 6.60 | A″ | Raman and infrared | 4.6 | Ga 85% |
| 108 | 220.4 | 6.61 | A′ | Raman and infrared | 2.5 | Ga 77%, Ta 23% |
| 109 | 227.7 | 6.83 | A′ | Raman and infrared | 3.2 | Ga 99% |
| 110 | 228.0 | 6.84 | A′ | Raman and infrared | 3.6 | Ga 99% |
| 111 | 230.0 | 6.90 | A′ | Raman and infrared | 5.2 | Ga 99% |
| 112 | 230.4 | 6.91 | A″ | Raman and infrared | 3.2 | Ga 84%, Ta 16% |
| 113 | 230.6 | 6.91 | A′ | Raman and infrared | 2.6 | Ga 90% |
| 114 | 243.4 | 7.30 | A″ | Raman and infrared | 1.6 | Ga 82%, Ta 18% |
| 115 | 243.6 | 7.30 | A′ | Raman and infrared | 2.1 | Ga 94% |
| 116 | 250.8 | 7.52 | A″ | Raman and infrared | 2.2 | Ga 78%, Ta 21% |
| 117 | 256.2 | 7.68 | A′ | Raman and infrared | 1.6 | Ga 82%, Ta 18% |

The eigenvectors of the lowest and highest modes follow, weighted by mass and of unit length, with one partner of any degenerate set:

| Atom | 24 cm⁻¹ (A′) | 26 cm⁻¹ (A″) | 33 cm⁻¹ (A′) | 251 cm⁻¹ (A″) | 256 cm⁻¹ (A′) |
| --- | --- | --- | --- | --- | --- |
| Ga1 | 0.158 0.000 0.021 | 0.000 0.208 0.000 | 0.154 0.000 -0.016 | 0.000 0.000 0.000 | -0.002 0.000 0.001 |
| Ga2 | 0.105 0.000 0.068 | 0.000 -0.070 0.000 | -0.216 0.000 -0.038 | 0.000 0.285 0.000 | 0.007 0.000 0.008 |
| Ga3 | 0.011 0.000 0.002 | 0.000 -0.047 0.000 | -0.164 0.000 -0.010 | 0.000 0.046 0.000 | -0.003 0.000 0.004 |
| Ga4 | -0.054 0.000 -0.030 | 0.000 0.170 0.000 | 0.123 0.000 -0.028 | 0.000 0.001 0.000 | 0.006 0.000 -0.021 |
| Ga5 | -0.049 0.000 -0.074 | 0.000 0.021 0.000 | 0.141 0.000 -0.020 | 0.000 0.001 0.000 | -0.002 0.000 0.010 |
| Ga6 | -0.009 0.000 -0.016 | 0.000 0.209 0.000 | 0.161 0.000 -0.024 | 0.000 -0.001 0.000 | 0.004 0.000 0.000 |
| Ga7 | -0.042 0.000 -0.010 | 0.000 -0.100 0.000 | -0.202 0.000 -0.012 | 0.000 -0.802 0.000 | 0.001 0.000 0.019 |
| Ga8 | 0.160 0.000 0.050 | 0.000 0.106 0.000 | -0.180 0.000 -0.003 | 0.000 0.004 0.000 | -0.002 0.000 0.000 |
| Ga9 | -0.121 0.000 -0.020 | 0.000 -0.116 0.000 | 0.031 0.000 0.011 | 0.000 -0.032 0.000 | -0.739 0.000 0.497 |
| Ga10 | -0.058 0.000 -0.010 | 0.000 -0.087 0.000 | 0.121 0.000 0.032 | 0.000 -0.004 0.000 | -0.032 0.000 -0.036 |
| Ga11 | 0.158 0.000 0.138 | 0.000 0.208 0.000 | 0.156 0.000 0.112 | 0.000 -0.001 0.000 | 0.002 0.000 0.000 |
| Ga12 | 0.167 0.000 0.046 | 0.000 0.106 0.000 | -0.158 0.000 -0.002 | 0.000 -0.001 0.000 | 0.002 0.000 0.001 |
| Ga13 | -0.100 0.000 -0.018 | 0.000 -0.107 0.000 | -0.053 0.000 0.007 | 0.000 0.074 0.000 | 0.046 0.000 -0.008 |
| Ga14 | 0.170 0.000 0.017 | 0.000 0.184 0.000 | 0.231 0.000 -0.022 | 0.000 0.000 0.000 | -0.002 0.000 0.001 |
| Ga15 | -0.110 0.000 -0.015 | 0.000 -0.118 0.000 | -0.041 0.000 0.012 | 0.000 -0.217 0.000 | -0.023 0.000 0.000 |
| Ga16 | 0.136 0.000 0.049 | 0.000 0.026 0.000 | -0.212 0.000 0.000 | 0.000 -0.010 0.000 | -0.002 0.000 -0.002 |
| Ga17 | 0.156 0.000 0.048 | 0.000 0.209 0.000 | 0.141 0.000 0.023 | 0.000 0.000 0.000 | -0.002 0.000 0.001 |
| Ga18 | 0.158 0.000 0.032 | 0.000 0.104 0.000 | -0.153 0.000 -0.021 | 0.000 0.004 0.000 | -0.001 0.000 0.000 |
| Ga19 | -0.105 0.000 -0.039 | 0.000 -0.122 0.000 | -0.053 0.000 -0.007 | 0.000 0.033 0.000 | -0.112 0.000 0.054 |
| Ga20 | -0.085 0.000 -0.033 | 0.000 -0.117 0.000 | 0.087 0.000 0.007 | 0.000 0.004 0.000 | 0.001 0.000 0.001 |
| Ga21 | 0.205 0.000 0.137 | 0.000 0.172 0.000 | 0.252 0.000 0.113 | 0.000 -0.001 0.000 | -0.001 0.000 -0.001 |
| Ga22 | 0.136 0.000 0.031 | 0.000 0.036 0.000 | -0.211 0.000 -0.035 | 0.000 -0.008 0.000 | 0.002 0.000 0.000 |
| Ga23 | -0.127 0.000 -0.026 | 0.000 -0.118 0.000 | 0.003 0.000 -0.012 | 0.000 0.053 0.000 | -0.082 0.000 -0.036 |
| Ga24 | -0.086 0.000 -0.015 | 0.000 0.057 0.000 | 0.087 0.000 -0.007 | 0.000 0.000 0.000 | -0.014 0.000 0.025 |
| Ga25 | 0.166 0.000 0.021 | 0.000 0.205 0.000 | 0.137 0.000 0.002 | 0.000 -0.001 0.000 | 0.002 0.000 -0.001 |
| Ga26 | 0.157 0.000 0.040 | 0.000 0.111 0.000 | -0.180 0.000 0.010 | 0.000 -0.001 0.000 | 0.002 0.000 0.000 |
| Ba1 | 0.199 0.000 0.023 | 0.000 0.042 0.000 | -0.292 0.000 -0.017 | 0.000 -0.026 0.000 | 0.000 0.000 -0.003 |
| Ba2 | 0.221 0.000 0.064 | 0.000 0.251 0.000 | -0.021 0.000 -0.003 | 0.000 -0.001 0.000 | 0.000 0.000 0.000 |
| Ba3 | -0.025 0.000 0.023 | 0.000 0.156 0.000 | 0.222 0.000 0.031 | 0.000 0.000 0.000 | 0.003 0.000 -0.002 |
| Ba4 | 0.256 0.000 0.066 | 0.000 0.310 0.000 | 0.017 0.000 0.056 | 0.000 0.001 0.000 | 0.000 0.000 -0.001 |
| Ba5 | 0.061 0.000 -0.015 | 0.000 -0.106 0.000 | -0.276 0.000 -0.005 | 0.000 -0.017 0.000 | -0.004 0.000 0.001 |
| Ba6 | 0.225 0.000 -0.043 | 0.000 0.247 0.000 | 0.316 0.000 -0.024 | 0.000 0.000 0.000 | 0.001 0.000 -0.001 |
| Ta1 | -0.167 0.000 -0.027 | 0.000 -0.181 0.000 | -0.086 0.000 -0.001 | 0.000 0.448 0.000 | 0.009 0.000 0.010 |
| Ta2 | -0.166 0.000 -0.047 | 0.000 -0.161 0.000 | 0.105 0.000 -0.007 | 0.000 0.009 0.000 | 0.002 0.000 -0.070 |
| Ta3 | -0.196 0.000 -0.055 | 0.000 -0.202 0.000 | 0.042 0.000 -0.012 | 0.000 -0.004 0.000 | 0.048 0.000 0.035 |
| Ta4 | -0.186 0.000 -0.049 | 0.000 -0.195 0.000 | -0.047 0.000 -0.012 | 0.000 -0.019 0.000 | 0.006 0.000 0.012 |
| Ta5 | -0.196 0.000 -0.044 | 0.000 -0.166 0.000 | 0.050 0.000 -0.043 | 0.000 -0.019 0.000 | 0.283 0.000 -0.058 |
| Ta6 | -0.183 0.000 -0.028 | 0.000 -0.194 0.000 | -0.055 0.000 -0.022 | 0.000 -0.091 0.000 | 0.102 0.000 -0.234 |
| Ta7 | -0.210 0.000 -0.036 | 0.000 -0.195 0.000 | 0.015 0.000 0.013 | 0.000 0.065 0.000 | 0.018 0.000 0.040 |
| Ta8 | -0.193 0.000 -0.062 | 0.000 -0.192 0.000 | 0.003 0.000 0.007 | 0.000 0.002 0.000 | 0.117 0.000 -0.051 |

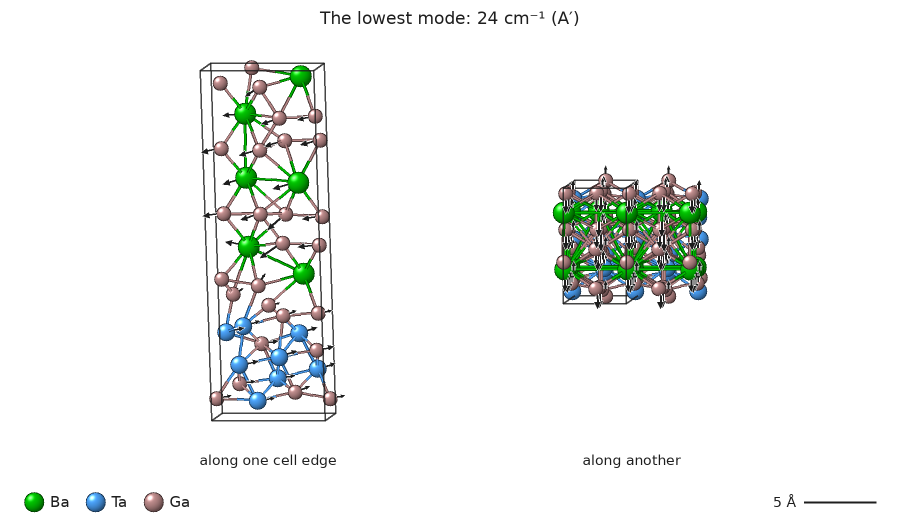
The lowest mode of ordering F2-6 (Pm), at 24 cm⁻¹ (A′). Its kinetic energy and motion: Ga 48%, Ta 30%, Ba 22%. The arrows give the atoms' displacements, much enlarged and seen along two edges of the cell. Those under 15% of the largest are left out.

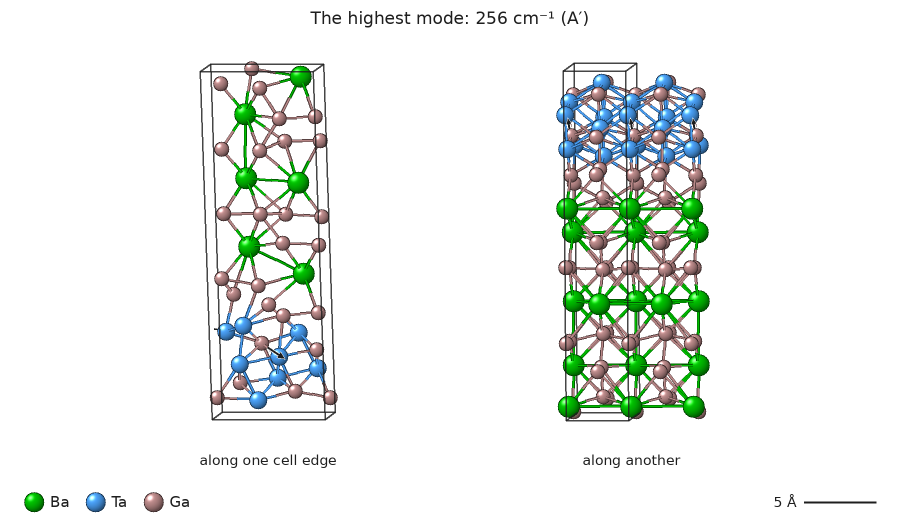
The highest mode of ordering F2-6 (Pm), at 256 cm⁻¹ (A′). Its kinetic energy and motion: Ga 82%, Ta 18%. The arrows give the atoms' displacements, much enlarged and seen along two edges of the cell. Those under 15% of the largest are left out.

### Convergence and error bars

To test the settings, a mode was frozen in, by 0.03 Å for the atom that moves most, in both senses. The table has its normal coordinate Q in Å √amu, and the returned forces projected on it, in eV/(Å √amu). The frequency is 521.47 times the root of (F₋ − F₊)/2Q.

| Mode | k-mesh | Cutoff (eV) | Q | F₊ | F₋ | cm⁻¹ |
| --- | --- | --- | --- | --- | --- | --- |
| 24 cm⁻¹ (A′) | 8×5×2 | 500 | 1.01642 | -0.002163 | 0.002195 | 24.14 |
| 24 cm⁻¹ (A′) | 12×7×2 | 500 | 1.01642 | -0.002313 | 0.002172 | 24.49 |
| 24 cm⁻¹ (A′) | 8×5×2 | 650 | 1.01642 | -0.002173 | 0.002184 | 24.14 |
| 256 cm⁻¹ (A′) | 8×5×2 | 500 | 0.28120 | -0.068252 | 0.067591 | 256.29 |
| 256 cm⁻¹ (A′) | 12×7×2 | 500 | 0.28120 | -0.067749 | 0.068036 | 256.23 |
| 256 cm⁻¹ (A′) | 8×5×2 | 650 | 0.28120 | -0.068267 | 0.067589 | 256.30 |

So the mode at 24 cm⁻¹ (A′) moves by 0.35 for the finer mesh, 0.00 for the higher cutoff, 0.01 for freezing the mode in place of single atoms and 0.02 for the noise in the force constants, which add in quadrature to ±0.4 cm⁻¹.

So the mode at 256 cm⁻¹ (A′) moves by 0.05 for the finer mesh, 0.01 for the higher cutoff, 0.12 for freezing the mode in place of single atoms and 0.00 for the noise in the force constants, which add in quadrature to ±0.2 cm⁻¹.

The error bars are numerical, and rounded up. They leave out the functional's own error, which is usually the larger, and all effects of temperature.

### Against the learned potential

The search for structures calculated the same modes in its learned interatomic potential, which is neither PET-MAD nor PET-OMat, and returned the frequencies in the last column.

| Place | DFT (cm⁻¹) | Potential (cm⁻¹) |
| --- | --- | --- |
| 1 | 24 | 23 |
| 2 | 26 | 25 |
| 3 | 33 | 31 |
| 4 | 35 | 35 |
| 5 | 37 | 37 |
| 6 | 47 | 45 |
| 7 | 50 | 48 |
| 8 | 51 | 50 |
| 9 | 53 | 51 |
| 10 | 56 | 53 |
| 11 | 57 | 54 |
| 12 | 61 | 59 |
| 13 | 61 | 59 |
| 14 | 62 | 61 |
| 15 | 64 | 61 |
| 16 | 65 | 64 |
| 17 | 67 | 65 |
| 18 | 67 | 67 |
| 19 | 70 | 68 |
| 20 | 72 | 68 |
| 21 | 72 | 69 |
| 22 | 73 | 70 |
| 23 | 75 | 72 |
| 24 | 76 | 73 |
| 25 | 76 | 73 |
| 26 | 78 | 77 |
| 27 | 80 | 78 |
| 28 | 81 | 79 |
| 29 | 83 | 79 |
| 30 | 85 | 81 |
| 31 | 86 | 82 |
| 32 | 87 | 86 |
| 33 | 87 | 86 |
| 34 | 90 | 86 |
| 35 | 91 | 87 |
| 36 | 92 | 88 |
| 37 | 93 | 90 |
| 38 | 94 | 90 |
| 39 | 95 | 91 |
| 40 | 97 | 92 |
| 41 | 98 | 95 |
| 42 | 98 | 95 |
| 43 | 98 | 95 |
| 44 | 99 | 97 |
| 45 | 101 | 98 |
| 46 | 102 | 99 |
| 47 | 103 | 100 |
| 48 | 104 | 101 |
| 49 | 104 | 101 |
| 50 | 106 | 103 |
| 51 | 107 | 105 |
| 52 | 108 | 106 |
| 53 | 109 | 109 |
| 54 | 111 | 109 |
| 55 | 113 | 110 |
| 56 | 116 | 111 |
| 57 | 118 | 113 |
| 58 | 118 | 116 |
| 59 | 119 | 117 |
| 60 | 120 | 119 |
| 61 | 124 | 121 |
| 62 | 125 | 121 |
| 63 | 127 | 123 |
| 64 | 127 | 124 |
| 65 | 129 | 127 |
| 66 | 133 | 130 |
| 67 | 137 | 130 |
| 68 | 137 | 132 |
| 69 | 138 | 132 |
| 70 | 140 | 133 |
| 71 | 143 | 139 |
| 72 | 145 | 141 |
| 73 | 146 | 143 |
| 74 | 151 | 147 |
| 75 | 152 | 148 |
| 76 | 154 | 149 |
| 77 | 154 | 151 |
| 78 | 157 | 154 |
| 79 | 159 | 155 |
| 80 | 163 | 155 |
| 81 | 166 | 158 |
| 82 | 167 | 162 |
| 83 | 169 | 164 |
| 84 | 171 | 166 |
| 85 | 174 | 168 |
| 86 | 175 | 168 |
| 87 | 176 | 170 |
| 88 | 177 | 175 |
| 89 | 180 | 175 |
| 90 | 182 | 176 |
| 91 | 183 | 177 |
| 92 | 184 | 179 |
| 93 | 186 | 179 |
| 94 | 188 | 179 |
| 95 | 189 | 180 |
| 96 | 191 | 183 |
| 97 | 193 | 186 |
| 98 | 194 | 188 |
| 99 | 195 | 189 |
| 100 | 197 | 192 |
| 101 | 200 | 195 |
| 102 | 205 | 197 |
| 103 | 207 | 199 |
| 104 | 209 | 200 |
| 105 | 214 | 206 |
| 106 | 216 | 209 |
| 107 | 220 | 210 |
| 108 | 220 | 213 |
| 109 | 228 | 217 |
| 110 | 228 | 218 |
| 111 | 230 | 219 |
| 112 | 230 | 225 |
| 113 | 231 | 225 |
| 114 | 243 | 234 |
| 115 | 244 | 237 |
| 116 | 251 | 250 |
| 117 | 256 | 252 |

Paired in order of frequency, the learned potential's 117 optical modes differ from DFT's by 5 cm⁻¹ in root mean square, and by 11 at most. Above 100 cm⁻¹ the potential is 2.9% lower at the median. Its lowest is 23 cm⁻¹ and its highest 252. Each method is on its own relaxed cell.

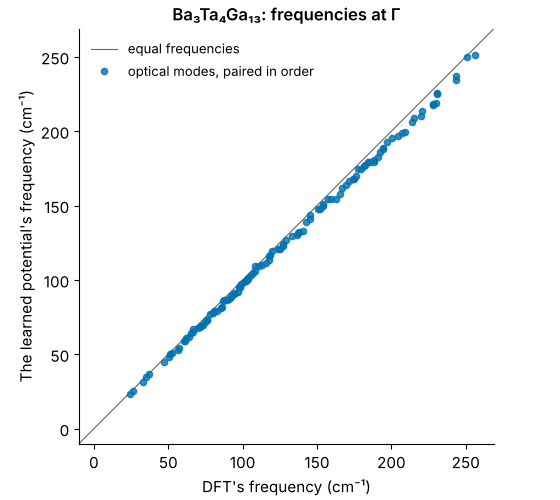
The optical frequencies at Γ of ordering F2-6 (Pm), in the learned potential against DFT, paired in order of frequency and not by symmetry. An imaginary frequency is drawn as negative.

```
Our DFT code, r²SCAN+rVV10, a relaxation of the cell and the atoms: 40 atoms (Pm at rest), 8×5×2 k-points, 500 eV, 57 s on one NVIDIA GB200 GPU
Our DFT code, r²SCAN+rVV10, the forces and stress at rest: 40 atoms (Pm at rest), 8×5×2 k-points, 500 eV, 8 s on one NVIDIA GB200 GPU
Our DFT code, r²SCAN+rVV10, the forces of a displaced cell: 40 atoms (Pm at rest), 8×5×2 k-points, 500 eV, 10 s (median of 160 runs) on one NVIDIA GB200 GPU
Our DFT code, r²SCAN+rVV10, the forces of a frozen mode: 40 atoms (Pm at rest), 8×5×2 k-points, 500 eV, 8 s (median of 4 runs) on one NVIDIA GB200 GPU
Our DFT code, r²SCAN+rVV10, the forces of a frozen mode: 40 atoms (Pm at rest), 12×7×2 k-points, 500 eV, 15 s (median of 4 runs) on one NVIDIA GB200 GPU
Our DFT code, r²SCAN+rVV10, the forces of a frozen mode: 40 atoms (Pm at rest), 8×5×2 k-points, 650 eV, 15 s (median of 4 runs) on one NVIDIA GB200 GPU
```

### Limits

Only Γ was calculated, so these modes say nothing of distortions that enlarge the cell. They are harmonic, at 0 K.

## Isotope shifts of the vibrations: polymorph F2 of Ba3Ta4Ga13

### Ordering F2-6 (Pm)

It stands for 100% of the polymorph at 300 K. Such shares take in the orderings that have had no DFT themselves, which hold 100% of the polymorph, and for which a calculated one is only a stand-in. Its modes are its own, so what follows isn't averaged with other orderings.

The modes are from r²SCAN+rVV10, in our DFT code. The log of the vibrations tells of the occupations.

Changing an isotope changes the masses and leaves the force constants alone, so the shifts show which atoms each line belongs to. The dynamical matrix was built again from the force constants that were calculated for the vibrations at Γ, with each of the elements below in turn given another mass, and modes were paired by the overlap of their eigenvectors. A star marks a pair whose squared overlap is under 0.7, where the new mass mixes neighbouring modes and the shift means little. The masses are physical constants.

| Element | Usual mass (amu) | Substituted mass (amu) |
| --- | --- | --- |
| Ga | 69.723 | 70.925 |
| Ba | 137.327 | 133.905 |

| cm⁻¹ | Symmetry | Ga's share (%), and shift with ⁷¹Ga (cm⁻¹) | Ba's share (%), and shift with ¹³⁴Ba (cm⁻¹) |
| --- | --- | --- | --- |
| 24.1 | A′ | 48, -0.10 | 22, 0.07 |
| 26.2 | A″ | 47, -0.10 | 26, 0.08 |
| 33.3 | A′ | 65, -0.19 | 32, 0.13 |
| 35.1 | A″ | 66, -0.20 | 28, 0.12 |
| 37.0 | A′ | 60, -0.19 | 25, 0.12 |
| 47.3 | A′ | 83, -0.34 | 8, 0.05 |
| 50.3 | A′ | 58, -0.25 | 23, 0.15 |
| 51.1 | A″ | 59, -0.26 | 36, 0.23 |
| 52.8 | A′ | 65, -0.30 | 28, 0.18 |
| 56.5 | A′ | 84, -0.41 | 12, 0.07 |
| 57.0 | A′ | 66, -0.31 | 22, 0.16 |
| 60.6 | A′ | 46, -0.24 | 32, 0.24 |
| 61.3 | A″ | 90, -0.47 | 1, 0.01 |
| 61.9 | A″ | 69, -0.37 | 17, 0.12 |
| 64.0 | A′ | 48, -0.27 | 45, 0.36 |
| 65.1 | A″ | 48, -0.27 | 51, 0.42 |
| 66.5 | A′ | 49, -0.28 | 46, 0.39 |
| 66.8 | A″ | 70, -0.40 | 12, 0.10 |
| 69.9 | A′ | 45, -0.27 | 52, 0.46 |
| 71.5 | A″ | 69, -0.42 | 14, 0.12 |
| 71.9 | A′ | 29, -0.18 | 52, 0.46 |
| 73.4 | A″ | 76, -0.47 | 11, 0.11 |
| 74.9 | A′ | 47, -0.30 | 29, 0.28 |
| 75.9 | A′ | 44, -0.28 | 34, 0.32 |
| 76.2 | A″ | 71, -0.46 | 24, 0.23 |
| 78.2 | A″ | 49, -0.33 | 23, 0.21 |
| 80.4 | A′ | 48, -0.33 | 47, 0.47 |
| 80.6 | A″ | 33, -0.23 | 45, 0.46 |
| 82.5 | A′ | 62, -0.44 | 15, 0.15 |
| 85.4 | A′ | 69, -0.51 | 22, 0.25 |
| 86.0 | A″ | 58, -0.43 | 17, 0.19 |
| 87.1 | A″ | 24, -0.18 | 58, 0.65 |
| 87.3 | A′ | 52, -0.38 | 28, 0.31 |
| 89.6 | A′ | 64, -0.48 | 23, 0.27 |
| 90.6 | A′ | 46, -0.36 | 32, 0.37 |
| 92.4 | A″ | 85, -0.67 | 11, 0.12 |
| 92.7 | A′ | 53, -0.42 | 27, 0.32 |
| 94.3 | A′ | 78, -0.62 | 13, 0.15 |
| 94.7 | A″ | 62, -0.51 | 5, 0.06 |
| 96.7 | A″ | 60, -0.51 | 14, 0.17 |
| 97.7 | A′ | 41, -0.35 | 51, 0.63 |
| 98.0 | A″ | 72, -0.61 | 19, 0.23 |
| 98.4 | A′ | 77, -0.64 | 18, 0.22 |
| 99.0 | A″ | 76, -0.62 | 11, 0.16 |
| 100.9 | A′ | 67, -0.58 | 23, 0.29 |
| 102.0 | A″ | 49, -0.42 | 46, 0.61 |
| 102.6 | A′ | 56, -0.50 | 24, 0.30 |
| 103.7 | A′ | 59, -0.51 | 10, 0.13 |
| 104.0 | A″ | 38, -0.33 | 45, 0.60 |
| 105.9 | A′ | 49, -0.44 | 22, 0.31 |
| 107.3 | A′ | 70, -0.65 | 26, 0.34 |
| 108.1 | A″ | 61, -0.55 | 37, 0.52 |
| 108.6 | A′ | 64, -0.58 | 29, 0.41 |
| 110.9 | A′ | 51, -0.48 | 42, 0.58 |
| 113.2 | A′ | 62, -0.60 | 10, 0.16 |
| 115.9 | A′ | 53, -0.53 | 16, 0.24 |
| 117.8 | A″ | 51, -0.51 | 13, 0.20 |
| 118.0 | A′ | 66, -0.68 | 24, 0.35 |
| 118.7 | A′ | 58, -0.56 | 24, 0.37 |
| 120.0 | A′ | 54, -0.55 | 17, 0.27 |
| 123.8 | A′ | 41, -0.44 | 38, 0.60 |
| 125.3 | A″ | 51, -0.54 | 5, 0.09 |
| 126.9 | A′ | 42, -0.46 | 12, 0.15 |
| 127.5 | A′ | 60, -0.64 | 14, 0.27 |
| 129.4 | A′ | 55, -0.61 | 12, 0.22 |
| 133.0 | A′ | 60, -0.71 | 4, 0.08 |
| 136.9 | A′ | 65, -0.72 | 7, 0.13 |
| 137.2 | A″ | 27, -0.31 | 2, 0.04 |
| 138.2 | A′ | 53, -0.61 | 2, 0.04 |
| 140.5 | A″ | 64, -0.76 | 0, 0.01 |
| 142.6 | A′ | 62, -0.78 | 2, 0.03 |
| 145.0 | A′ | 65, -0.81 | 7, 0.12 |
| 145.6 | A′ | 63, -0.75 | 5, 0.12 |
| 151.0 | A′ | 63, -0.82 | 4, 0.08 |
| 151.8 | A″ | 50, -0.65 | 3, 0.05 |
| 154.0 | A′ | 63, -0.90* | 6, 0.11 |
| 154.3 | A′ | 74, -0.90* | 4, 0.08 |
| 157.4 | A′ | 45, -0.60 | 2, 0.04 |
| 159.3 | A′ | 48, -0.64 | 1, 0.03 |
| 162.7 | A′ | 45, -0.65 | 4, 0.09 |
| 165.8 | A′ | 46, -0.65 | 3, 0.06 |
| 167.0 | A″ | 31, -0.46 | 0, 0.00 |
| 169.3 | A′ | 72, -1.02 | 4, 0.10 |
| 171.3 | A′ | 82, -1.19 | 1, 0.03 |
| 174.1 | A″ | 87, -1.26 | 1, 0.02 |
| 174.8 | A′ | 60, -0.89 | 2, 0.04 |
| 176.0 | A′ | 97, -1.46 | 2, 0.04 |
| 177.5 | A′ | 83, -1.25 | 7, 0.15 |
| 179.8 | A″ | 98, -1.51 | 1, 0.03 |
| 181.9 | A″ | 51, -0.78 | 0, 0.00 |
| 182.6 | A′ | 52, -0.82 | 0, 0.01 |
| 184.1 | A′ | 63, -0.99 | 1, 0.03 |
| 185.6 | A″ | 98, -1.54 | 2, 0.06 |
| 188.3 | A′ | 88, -1.42 | 1, 0.03 |
| 188.5 | A′ | 94, -1.48 | 1, 0.03 |
| 191.0 | A″ | 100, -1.62 | 0, 0.01 |
| 192.6 | A′ | 74, -1.20 | 1, 0.02 |
| 194.2 | A″ | 100, -1.65 | 0, 0.01 |
| 194.6 | A′ | 98, -1.62 | 1, 0.02 |
| 197.2 | A′ | 86, -1.44 | 0, 0.00 |
| 200.4 | A′ | 97, -1.65 | 1, 0.02 |
| 204.7 | A′ | 70, -1.21 | 0, 0.01 |
| 207.4 | A′ | 91, -1.60 | 1, 0.03 |
| 209.4 | A″ | 88, -1.57 | 0, 0.00 |
| 214.0 | A′ | 81, -1.47 | 0, 0.00 |
| 215.6 | A′ | 98, -1.79 | 0, 0.01 |
| 220.0 | A″ | 85, -1.60 | 0, 0.00 |
| 220.4 | A′ | 77, -1.44 | 0, 0.00 |
| 227.7 | A′ | 99, -1.91 | 0, 0.00 |
| 228.0 | A′ | 99, -1.92 | 0, 0.01 |
| 230.0 | A′ | 99, -1.94 | 0, 0.01 |
| 230.4 | A″ | 84, -1.65 | 0, 0.00 |
| 230.6 | A′ | 90, -1.76 | 0, 0.01 |
| 243.4 | A″ | 82, -1.69 | 0, 0.00 |
| 243.6 | A′ | 94, -1.94 | 0, 0.00 |
| 250.8 | A″ | 78, -1.67 | 0, 0.00 |
| 256.2 | A′ | 82, -1.79 | 0, 0.00 |

For a small change of mass, or a mode that the element dominates, and unless the mode mixes with a near one of its own symmetry, a shift is close to ω[√(1 − s(1 − m/m′)) − 1], where m and m′ are the two masses and s is the element's share of the kinetic energy. That is exact for a diatomic molecule, and for any mode to first order in the change of mass. For the mode at 230 cm⁻¹ (A′) with ⁷¹Ga that is 230.0 × [√(1 − 0.993 × 0.0169) − 1] = -1.94 cm⁻¹, against -1.94 from the whole matrix. The shifts are harmonic, and leave out the change of volume and the disorder of a mixture of isotopes.

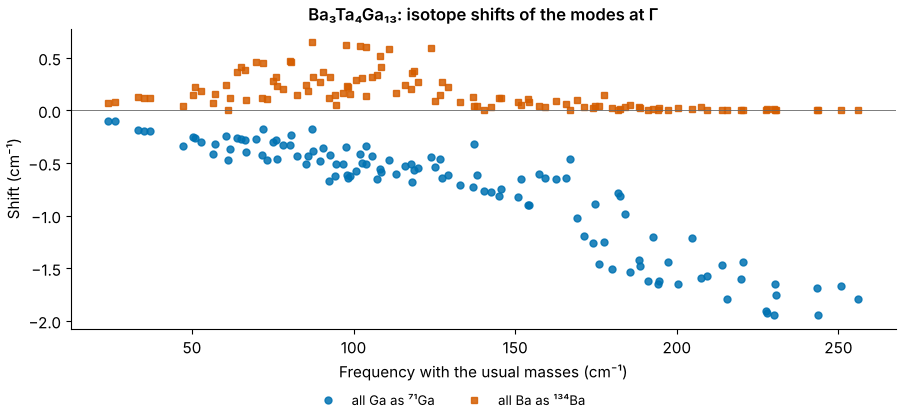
How far each real mode at Γ of ordering F2-6 (Pm) moves when all atoms of one element are given another isotope's mass.

## The vibrations under pressure: polymorph F2 of Ba3Ta4Ga13

### Ordering F2-6 (Pm)

It stands for 100% of the polymorph at 300 K. Such shares take in the orderings that have had no DFT themselves, which hold 100% of the polymorph, and for which a calculated one is only a stand-in. Its modes are its own, so what follows isn't averaged with other orderings.

The modes are from r²SCAN+rVV10, in our DFT code. The log of the vibrations tells of the occupations.

Pressure shortens bonds and usually raises their frequencies, and a mode that falls instead may point to a coming distortion. The elastic constants and the atoms' shifts under strain, from strained cells, gave the cell and the atoms for a small pressure of each sign. Each of those cells then had its force constants calculated as the relaxed one had, by displacements of 0.015 Å in r²SCAN+rVV10, in our DFT code.

The relaxed cell was strained in each of the six ways, in both senses, with the atoms held at their fractional places. The stress in GPa, positive in tension, and the forces in eV/Å are from r²SCAN+rVV10 on a mesh of 9×5×2 k-points. Shears are engineering strains, and tensors are listed as xx, yy, zz, yz, xz and xy. Our DFT code returned:

```
strain xx +1%
stress 1.6314 0.5233 0.4020 0.0000 -0.0503 0.0000
Ga1 0.03341 0.00000 0.00820
Ga2 0.01418 0.00000 -0.00653
Ga3 -0.01823 0.00000 -0.02377
Ga4 -0.00440 0.00000 0.03754
Ga5 0.04625 0.00000 0.01811
Ga6 -0.01402 0.00000 0.00601
Ga7 -0.04102 0.00000 -0.02892
Ga8 -0.04376 0.00000 -0.02605
Ga9 0.02436 0.00000 -0.03214
Ga10 0.00030 0.00000 0.01212
Ga11 -0.03929 0.00000 0.01272
Ga12 -0.01113 0.00000 0.02083
Ga13 0.02417 0.00000 -0.02784
Ga14 0.02914 0.00000 -0.01709
Ga15 -0.01809 0.00000 -0.03228
Ga16 -0.02481 0.00000 0.00809
Ga17 -0.00296 0.00000 0.01299
Ga18 0.01796 0.00000 0.01333
Ga19 0.02705 0.00000 -0.02271
Ga20 -0.01911 0.00000 0.02081
Ga21 -0.03009 0.00000 -0.01194
Ga22 0.02282 0.00000 0.02054
Ga23 0.03193 0.00000 0.01945
Ga24 -0.00118 0.00000 0.01878
Ga25 -0.00425 0.00000 -0.01028
Ga26 0.03555 0.00000 -0.02560
Ba1 0.00560 0.00000 0.02706
Ba2 0.00387 0.00000 -0.00643
Ba3 -0.03518 0.00000 0.02064
Ba4 -0.00740 0.00000 -0.00395
Ba5 0.02726 0.00000 0.02236
Ba6 0.00948 0.00000 -0.01704
Ta1 -0.02640 0.00000 -0.06454
Ta2 0.06539 0.00000 -0.00431
Ta3 -0.03402 0.00000 0.07983
Ta4 0.05546 0.00000 0.02139
Ta5 -0.06031 0.00000 0.04738
Ta6 0.02800 0.00000 -0.00936
Ta7 -0.02090 0.00000 -0.04936
Ta8 -0.04564 0.00000 -0.02805

strain xx -1%
stress -1.8058 -0.4756 -0.4769 0.0000 0.0462 0.0000
Ga1 -0.04141 0.00000 -0.01175
Ga2 -0.00068 0.00000 0.01845
Ga3 0.01343 0.00000 0.02312
Ga4 0.03205 0.00000 -0.03008
Ga5 -0.04885 0.00000 -0.01029
Ga6 0.01781 0.00000 -0.00876
Ga7 0.02863 0.00000 -0.00725
Ga8 0.03829 0.00000 0.02339
Ga9 -0.03676 0.00000 0.03342
Ga10 -0.01315 0.00000 -0.00028
Ga11 0.02942 0.00000 -0.03252
Ga12 0.02874 0.00000 0.00176
Ga13 -0.02151 0.00000 0.02676
Ga14 -0.03431 0.00000 0.02188
Ga15 0.02666 0.00000 0.04401
Ga16 0.03399 0.00000 0.00202
Ga17 -0.00266 0.00000 0.01422
Ga18 -0.02648 0.00000 -0.00521
Ga19 -0.03006 0.00000 0.01470
Ga20 0.04296 0.00000 -0.04593
Ga21 0.05188 0.00000 0.00990
Ga22 -0.02777 0.00000 -0.00999
Ga23 -0.03438 0.00000 -0.02192
Ga24 -0.01766 0.00000 -0.02571
Ga25 0.00715 0.00000 0.00221
Ga26 -0.03090 0.00000 0.02630
Ba1 -0.01797 0.00000 -0.03450
Ba2 0.00655 0.00000 -0.00723
Ba3 0.02991 0.00000 -0.01711
Ba4 -0.00215 0.00000 -0.00551
Ba5 -0.03116 0.00000 -0.00887
Ba6 -0.01123 0.00000 0.01469
Ta1 0.03242 0.00000 0.08097
Ta2 -0.05418 0.00000 0.00223
Ta3 0.04736 0.00000 -0.03328
Ta4 -0.02023 0.00000 -0.04027
Ta5 0.03717 0.00000 -0.09744
Ta6 -0.03932 0.00000 0.00296
Ta7 0.01236 0.00000 0.06054
Ta8 0.02606 0.00000 0.03039

strain yy +1%
stress 0.4738 1.3817 0.5866 0.0000 0.0569 0.0000
Ga1 -0.01728 0.00000 -0.00943
Ga2 0.01639 0.00000 -0.02442
Ga3 -0.00691 0.00000 -0.00373
Ga4 0.00483 0.00000 -0.00993
Ga5 -0.00022 0.00000 0.03051
Ga6 -0.01957 0.00000 0.03692
Ga7 -0.01948 0.00000 -0.10530
Ga8 0.00401 0.00000 0.01152
Ga9 -0.00818 0.00000 0.01421
Ga10 0.00066 0.00000 0.02409
Ga11 -0.00049 0.00000 -0.00407
Ga12 0.00439 0.00000 -0.00268
Ga13 -0.02844 0.00000 -0.01806
Ga14 0.00440 0.00000 0.00699
Ga15 -0.02427 0.00000 -0.04741
Ga16 0.01141 0.00000 0.00680
Ga17 -0.00113 0.00000 0.02722
Ga18 0.00410 0.00000 -0.01169
Ga19 0.01914 0.00000 -0.03637
Ga20 0.03067 0.00000 0.04045
Ga21 0.01545 0.00000 0.00672
Ga22 -0.01519 0.00000 0.00411
Ga23 -0.02418 0.00000 0.01814
Ga24 -0.02591 0.00000 -0.00116
Ga25 0.00205 0.00000 -0.00229
Ga26 -0.01005 0.00000 0.00866
Ba1 -0.00358 0.00000 0.00512
Ba2 0.00582 0.00000 -0.00682
Ba3 -0.01842 0.00000 0.00402
Ba4 -0.00361 0.00000 -0.00321
Ba5 -0.01027 0.00000 0.00041
Ba6 0.01343 0.00000 0.00662
Ta1 0.02013 0.00000 -0.01264
Ta2 0.06244 0.00000 0.05908
Ta3 0.00201 0.00000 0.07370
Ta4 0.05871 0.00000 -0.13300
Ta5 0.00420 0.00000 0.01769
Ta6 -0.04198 0.00000 0.03416
Ta7 -0.07094 0.00000 0.02064
Ta8 0.06585 0.00000 -0.02556

strain yy -1%
stress -0.5206 -1.4101 -0.6889 0.0000 -0.0726 0.0000
Ga1 0.01904 0.00000 0.00626
Ga2 -0.00161 0.00000 0.03965
Ga3 -0.00259 0.00000 0.00232
Ga4 0.01831 0.00000 0.02180
Ga5 0.00518 0.00000 -0.02392
Ga6 0.01882 0.00000 -0.04132
Ga7 0.00660 0.00000 0.07622
Ga8 -0.02010 0.00000 -0.01888
Ga9 -0.00200 0.00000 -0.01936
Ga10 -0.01114 0.00000 -0.01682
Ga11 -0.01924 0.00000 -0.01355
Ga12 0.01924 0.00000 0.02830
Ga13 0.03511 0.00000 0.01566
Ga14 -0.00273 0.00000 -0.00279
Ga15 0.03301 0.00000 0.05741
Ga16 -0.01148 0.00000 0.00187
Ga17 0.00365 0.00000 -0.00148
Ga18 -0.01845 0.00000 0.02385
Ga19 -0.02426 0.00000 0.03435
Ga20 -0.00965 0.00000 -0.06972
Ga21 -0.00173 0.00000 -0.00875
Ga22 0.01953 0.00000 0.00707
Ga23 0.02620 0.00000 -0.01597
Ga24 0.01330 0.00000 -0.00527
Ga25 -0.00651 0.00000 -0.00487
Ga26 0.02533 0.00000 -0.01144
Ba1 -0.00918 0.00000 -0.01007
Ba2 0.00420 0.00000 -0.00708
Ba3 0.01012 0.00000 0.00262
Ba4 -0.00632 0.00000 -0.00602
Ba5 0.01059 0.00000 0.01448
Ba6 -0.01453 0.00000 -0.01326
Ta1 -0.01580 0.00000 0.02780
Ta2 -0.05325 0.00000 -0.07470
Ta3 0.00400 0.00000 -0.03176
Ta4 -0.02400 0.00000 0.13004
Ta5 -0.02766 0.00000 -0.06320
Ta6 0.03484 0.00000 -0.04617
Ta7 0.06661 0.00000 -0.01450
Ta8 -0.09146 0.00000 0.03120

strain zz +1%
stress 0.4171 0.6532 1.3620 0.0000 -0.0569 0.0000
Ga1 -0.00150 0.00000 0.00739
Ga2 0.05246 0.00000 -0.02724
Ga3 -0.01949 0.00000 -0.02697
Ga4 0.01639 0.00000 0.07432
Ga5 0.00267 0.00000 0.04980
Ga6 0.00745 0.00000 0.01674
Ga7 0.00308 0.00000 -0.04008
Ga8 0.00071 0.00000 -0.00982
Ga9 -0.02908 0.00000 0.04993
Ga10 0.00034 0.00000 0.04504
Ga11 -0.00168 0.00000 -0.01872
Ga12 0.00313 0.00000 -0.03063
Ga13 -0.02330 0.00000 -0.01234
Ga14 -0.03678 0.00000 -0.02633
Ga15 -0.00467 0.00000 -0.01139
Ga16 0.03174 0.00000 0.02093
Ga17 -0.03263 0.00000 0.05296
Ga18 -0.00172 0.00000 -0.03816
Ga19 0.03588 0.00000 -0.10417
Ga20 0.01077 0.00000 0.03808
Ga21 0.02759 0.00000 -0.06425
Ga22 0.00249 0.00000 0.03793
Ga23 -0.00293 0.00000 -0.01174
Ga24 -0.04266 0.00000 0.06590
Ga25 0.02407 0.00000 0.04227
Ga26 0.00004 0.00000 0.00081
Ba1 -0.01923 0.00000 -0.02795
Ba2 -0.00292 0.00000 -0.00702
Ba3 0.01077 0.00000 0.01860
Ba4 0.00417 0.00000 0.00810
Ba5 -0.00322 0.00000 -0.03527
Ba6 -0.00124 0.00000 -0.00035
Ta1 -0.04056 0.00000 -0.03503
Ta2 0.02228 0.00000 0.16321
Ta3 0.05972 0.00000 0.11972
Ta4 0.02795 0.00000 -0.11015
Ta5 -0.03501 0.00000 -0.12250
Ta6 0.05887 0.00000 -0.08711
Ta7 -0.04302 0.00000 -0.02238
Ta8 -0.06095 0.00000 0.05787

strain zz -1%
stress -0.4648 -0.6213 -1.5206 0.0000 0.0497 0.0000
Ga1 0.00176 0.00000 -0.01349
Ga2 -0.03811 0.00000 0.04372
Ga3 0.00802 0.00000 0.02955
Ga4 0.00633 0.00000 -0.07537
Ga5 0.00171 0.00000 -0.04838
Ga6 -0.01271 0.00000 -0.01700
Ga7 -0.01806 0.00000 0.00678
Ga8 -0.01551 0.00000 0.00576
Ga9 0.02280 0.00000 -0.05781
Ga10 -0.00978 0.00000 -0.03824
Ga11 -0.01675 0.00000 0.00204
Ga12 0.02108 0.00000 0.05949
Ga13 0.03214 0.00000 0.00603
Ga14 0.04324 0.00000 0.02812
Ga15 0.01350 0.00000 0.01784
Ga16 -0.03535 0.00000 -0.01073
Ga17 0.03648 0.00000 -0.02960
Ga18 -0.01287 0.00000 0.05308
Ga19 -0.04146 0.00000 0.10648
Ga20 0.00594 0.00000 -0.06654
Ga21 -0.01353 0.00000 0.06416
Ga22 0.00323 0.00000 -0.02723
Ga23 0.00403 0.00000 0.01957
Ga24 0.03158 0.00000 -0.07271
Ga25 -0.03027 0.00000 -0.05341
Ga26 0.01270 0.00000 -0.00230
Ba1 0.00865 0.00000 0.02729
Ba2 0.01213 0.00000 -0.00648
Ba3 -0.02078 0.00000 -0.01414
Ba4 -0.01386 0.00000 -0.01710
Ba5 0.00252 0.00000 0.05338
Ba6 -0.00056 0.00000 -0.00897
Ta1 0.04505 0.00000 0.04827
Ta2 -0.00741 0.00000 -0.18637
Ta3 -0.05183 0.00000 -0.08564
Ta4 0.00625 0.00000 0.10994
Ta5 0.01182 0.00000 0.08562
Ta6 -0.07076 0.00000 0.08666
Ta7 0.03840 0.00000 0.03409
Ta8 0.04024 0.00000 -0.05637

strain yz +2%
stress -0.0196 -0.0384 -0.0625 1.0674 -0.0052 0.0567
Ga1 0.00066 -0.01239 -0.00392
Ga2 0.00462 -0.01291 0.00504
Ga3 -0.00326 0.01070 -0.00259
Ga4 0.01046 -0.06243 0.00445
Ga5 0.00180 0.00599 0.00235
Ga6 0.00073 -0.01004 -0.00195
Ga7 -0.00623 -0.15406 -0.01403
Ga8 -0.00788 0.01998 -0.00028
Ga9 -0.00574 0.02767 -0.00012
Ga10 -0.00566 0.01648 0.00536
Ga11 -0.00874 -0.00497 -0.00920
Ga12 0.00685 -0.03676 0.01149
Ga13 0.00009 0.00180 -0.00123
Ga14 0.00014 0.02487 0.00260
Ga15 0.00508 -0.07179 0.00867
Ga16 0.00035 -0.00932 0.00243
Ga17 -0.00225 0.00195 0.01416
Ga18 -0.00196 -0.04572 0.00481
Ga19 0.00100 -0.06719 -0.00291
Ga20 0.01267 0.13067 -0.01358
Ga21 0.00752 0.01419 -0.00082
Ga22 0.00125 -0.00557 0.00435
Ga23 0.00022 0.03020 -0.00251
Ga24 -0.00723 -0.00297 -0.00293
Ga25 0.00135 0.00580 -0.00193
Ga26 0.00694 0.02825 0.00012
Ba1 -0.00583 0.00515 -0.00147
Ba2 0.00522 0.02215 -0.00695
Ba3 -0.00391 0.00680 0.00142
Ba4 -0.00542 0.02726 -0.00541
Ba5 0.00072 -0.02884 0.00935
Ba6 -0.00062 0.00386 -0.00430
Ta1 0.00272 0.00058 0.00824
Ta2 0.00859 0.11384 -0.00863
Ta3 0.00022 0.07178 0.02237
Ta4 0.01870 -0.09514 -0.00488
Ta5 -0.01642 0.02645 -0.01557
Ta6 -0.00517 0.03325 -0.00184
Ta7 0.00036 0.04609 -0.00331
Ta8 -0.01193 -0.05569 0.00315

strain yz -2%
stress -0.0196 -0.0384 -0.0625 -1.0674 -0.0052 -0.0567
Ga1 0.00066 0.01239 -0.00392
Ga2 0.00462 0.01291 0.00504
Ga3 -0.00326 -0.01070 -0.00259
Ga4 0.01046 0.06243 0.00445
Ga5 0.00180 -0.00599 0.00235
Ga6 0.00073 0.01004 -0.00195
Ga7 -0.00623 0.15406 -0.01403
Ga8 -0.00788 -0.01998 -0.00028
Ga9 -0.00574 -0.02767 -0.00012
Ga10 -0.00566 -0.01648 0.00536
Ga11 -0.00874 0.00497 -0.00920
Ga12 0.00685 0.03676 0.01149
Ga13 0.00009 -0.00180 -0.00123
Ga14 0.00014 -0.02487 0.00260
Ga15 0.00508 0.07179 0.00867
Ga16 0.00035 0.00932 0.00243
Ga17 -0.00225 -0.00195 0.01416
Ga18 -0.00196 0.04572 0.00481
Ga19 0.00100 0.06719 -0.00291
Ga20 0.01267 -0.13067 -0.01358
Ga21 0.00752 -0.01419 -0.00082
Ga22 0.00125 0.00557 0.00435
Ga23 0.00022 -0.03020 -0.00251
Ga24 -0.00723 0.00297 -0.00293
Ga25 0.00135 -0.00580 -0.00193
Ga26 0.00694 -0.02825 0.00012
Ba1 -0.00583 -0.00515 -0.00147
Ba2 0.00522 -0.02215 -0.00695
Ba3 -0.00391 -0.00680 0.00142
Ba4 -0.00542 -0.02726 -0.00541
Ba5 0.00072 0.02884 0.00935
Ba6 -0.00062 -0.00386 -0.00430
Ta1 0.00272 -0.00058 0.00824
Ta2 0.00859 -0.11384 -0.00863
Ta3 0.00022 -0.07178 0.02237
Ta4 0.01870 0.09514 -0.00488
Ta5 -0.01642 -0.02645 -0.01557
Ta6 -0.00517 -0.03325 -0.00184
Ta7 0.00036 -0.04609 -0.00331
Ta8 -0.01193 0.05569 0.00315

strain xz +2%
stress -0.1430 0.1448 -0.1739 0.0000 1.0671 0.0000
Ga1 0.00257 0.00000 -0.00652
Ga2 0.04805 0.00000 0.08209
Ga3 -0.04827 0.00000 -0.00099
Ga4 0.00812 0.00000 0.01540
Ga5 0.02670 0.00000 0.03363
Ga6 -0.00095 0.00000 0.01926
Ga7 -0.00227 0.00000 0.00169
Ga8 -0.04065 0.00000 0.01019
Ga9 -0.03986 0.00000 -0.05168
Ga10 -0.02238 0.00000 -0.03775
Ga11 0.00074 0.00000 -0.01971
Ga12 -0.01006 0.00000 0.02314
Ga13 -0.06463 0.00000 -0.04445
Ga14 -0.01236 0.00000 -0.06550
Ga15 -0.04197 0.00000 0.00063
Ga16 -0.00482 0.00000 0.06273
Ga17 0.03160 0.00000 -0.00847
Ga18 -0.03939 0.00000 -0.00558
Ga19 -0.02060 0.00000 0.04855
Ga20 0.01622 0.00000 -0.05246
Ga21 -0.02755 0.00000 0.01250
Ga22 0.02649 0.00000 -0.00674
Ga23 0.08648 0.00000 0.00288
Ga24 0.02576 0.00000 -0.03418
Ga25 0.03108 0.00000 0.02150
Ga26 -0.00848 0.00000 -0.01288
Ba1 0.05828 0.00000 -0.03186
Ba2 0.00245 0.00000 -0.01336
Ba3 0.04637 0.00000 0.02123
Ba4 0.00425 0.00000 0.00618
Ba5 0.01177 0.00000 0.00551
Ba6 -0.04914 0.00000 0.02202
Ta1 -0.16191 0.00000 -0.06487
Ta2 0.03172 0.00000 0.00613
Ta3 0.12785 0.00000 0.11583
Ta4 0.06939 0.00000 0.00038
Ta5 0.12429 0.00000 0.00467
Ta6 -0.03027 0.00000 0.13515
Ta7 -0.13133 0.00000 -0.08816
Ta8 -0.02328 0.00000 -0.10612

strain xz -2%
stress 0.0493 -0.1144 0.0398 0.0000 -1.0782 0.0000
Ga1 -0.00010 0.00000 0.00039
Ga2 -0.02858 0.00000 -0.07117
Ga3 0.03440 0.00000 0.00182
Ga4 0.01362 0.00000 -0.00762
Ga5 -0.02055 0.00000 -0.03453
Ga6 -0.00495 0.00000 -0.01878
Ga7 -0.01153 0.00000 -0.03315
Ga8 0.02065 0.00000 -0.01448
Ga9 0.02945 0.00000 0.04171
Ga10 0.01824 0.00000 0.04238
Ga11 -0.02410 0.00000 0.00264
Ga12 0.03743 0.00000 0.00408
Ga13 0.07331 0.00000 0.04176
Ga14 0.02019 0.00000 0.06688
Ga15 0.04405 0.00000 0.00561
Ga16 -0.00238 0.00000 -0.05024
Ga17 -0.02355 0.00000 0.03090
Ga18 0.02105 0.00000 0.01659
Ga19 0.01384 0.00000 -0.04179
Ga20 -0.00142 0.00000 0.03063
Ga21 0.03805 0.00000 -0.00432
Ga22 -0.01820 0.00000 0.01877
Ga23 -0.08141 0.00000 0.00043
Ga24 -0.03373 0.00000 0.03518
Ga25 -0.03912 0.00000 -0.02955
Ga26 0.02891 0.00000 0.01054
Ba1 -0.07026 0.00000 0.02473
Ba2 0.00787 0.00000 -0.00004
Ba3 -0.05402 0.00000 -0.01956
Ba4 -0.01336 0.00000 -0.01649
Ba5 -0.01213 0.00000 0.01167
Ba6 0.04532 0.00000 -0.02907
Ta1 0.16523 0.00000 0.07775
Ta2 -0.02258 0.00000 -0.01970
Ta3 -0.12796 0.00000 -0.07600
Ta4 -0.02971 0.00000 -0.00684
Ta5 -0.13735 0.00000 -0.04003
Ta6 0.01677 0.00000 -0.13366
Ta7 0.12183 0.00000 0.08541
Ta8 0.00679 0.00000 0.09712

strain xy +2%
stress -0.0430 -0.0281 -0.0351 0.0569 -0.0051 1.0977
Ga1 0.00463 -0.03776 -0.00226
Ga2 0.01113 0.02520 0.00635
Ga3 -0.00622 0.03632 -0.00088
Ga4 0.01231 0.05138 0.00618
Ga5 0.00293 0.01826 0.00304
Ga6 -0.00261 -0.00885 0.00076
Ga7 -0.00741 -0.04520 -0.01919
Ga8 -0.01120 0.04396 -0.00258
Ga9 -0.00286 -0.00126 -0.00581
Ga10 -0.00244 -0.01393 0.00435
Ga11 -0.01366 0.03718 -0.00831
Ga12 0.01314 0.00426 0.01196
Ga13 0.00507 -0.02684 -0.00163
Ga14 0.00263 -0.00093 -0.00063
Ga15 0.00277 -0.05152 0.00142
Ga16 -0.00202 0.00619 0.00517
Ga17 0.00511 -0.01509 0.01388
Ga18 -0.00863 0.00360 0.00555
Ga19 -0.00592 0.04536 0.00013
Ga20 0.00628 -0.04502 -0.01108
Ga21 0.00500 -0.01435 -0.00336
Ga22 0.00399 -0.00093 0.00576
Ga23 -0.00112 -0.02727 0.00601
Ga24 -0.00630 -0.03933 -0.00329
Ga25 -0.00529 -0.00202 -0.00353
Ga26 0.01076 -0.05132 -0.00157
Ba1 -0.00589 -0.00589 -0.00202
Ba2 0.00579 -0.00346 -0.00627
Ba3 -0.00077 -0.04866 0.00269
Ba4 -0.00522 0.00702 -0.00391
Ba5 -0.00145 0.00767 0.00595
Ba6 -0.00254 0.04316 -0.00287
Ta1 -0.00027 -0.06955 0.01124
Ta2 0.00285 0.10489 -0.00407
Ta3 0.00928 -0.02349 0.01597
Ta4 0.01643 0.07690 -0.00651
Ta5 -0.01196 0.05953 -0.02086
Ta6 0.00150 -0.02308 -0.00804
Ta7 -0.00082 -0.10964 0.00560
Ta8 -0.01699 0.09450 0.00664

strain xy -2%
stress -0.0430 -0.0281 -0.0351 -0.0569 -0.0051 -1.0977
Ga1 0.00463 0.03776 -0.00226
Ga2 0.01113 -0.02520 0.00635
Ga3 -0.00622 -0.03632 -0.00088
Ga4 0.01231 -0.05138 0.00618
Ga5 0.00293 -0.01826 0.00304
Ga6 -0.00261 0.00885 0.00076
Ga7 -0.00741 0.04520 -0.01919
Ga8 -0.01120 -0.04396 -0.00258
Ga9 -0.00286 0.00126 -0.00581
Ga10 -0.00244 0.01393 0.00435
Ga11 -0.01366 -0.03718 -0.00831
Ga12 0.01314 -0.00426 0.01196
Ga13 0.00507 0.02684 -0.00163
Ga14 0.00263 0.00093 -0.00063
Ga15 0.00277 0.05152 0.00142
Ga16 -0.00202 -0.00619 0.00517
Ga17 0.00511 0.01509 0.01388
Ga18 -0.00863 -0.00360 0.00555
Ga19 -0.00592 -0.04536 0.00013
Ga20 0.00628 0.04502 -0.01108
Ga21 0.00500 0.01435 -0.00336
Ga22 0.00399 0.00093 0.00576
Ga23 -0.00112 0.02727 0.00601
Ga24 -0.00630 0.03933 -0.00329
Ga25 -0.00529 0.00202 -0.00353
Ga26 0.01076 0.05132 -0.00157
Ba1 -0.00589 0.00589 -0.00202
Ba2 0.00579 0.00346 -0.00627
Ba3 -0.00077 0.04866 0.00269
Ba4 -0.00522 -0.00702 -0.00391
Ba5 -0.00145 -0.00767 0.00595
Ba6 -0.00254 -0.04316 -0.00287
Ta1 -0.00027 0.06955 0.01124
Ta2 0.00285 -0.10489 -0.00407
Ta3 0.00928 0.02349 0.01597
Ta4 0.01643 -0.07690 -0.00651
Ta5 -0.01196 -0.05953 -0.02086
Ta6 0.00150 0.02308 -0.00804
Ta7 -0.00082 0.10964 0.00560
Ta8 -0.01699 -0.09450 0.00664
```

### The squeezed cell

Its vectors, as rows in Å, are:

```
  0.0000   -4.3721    0.0000
 -7.9820    0.0000   -0.0009
  0.3624    0.0000  -24.3546
```

It returned this stress in GPa, positive in tension:

```
-0.7865   0.0000   0.0015
 0.0000  -0.7878   0.0000
 0.0015   0.0000  -0.7964
```

So its pressure is +0.7896 GPa from the relaxed cell's 0.0006, at a volume -1.20% from it. The largest force left on an atom is 3.7 meV/Å. Its displaced cells returned these forces in eV/Å, with the shifts in Å:

```
at rest
Ga1 0.00125 0.00000 0.00090
Ga2 0.00078 0.00000 -0.00228
Ga3 0.00015 0.00000 -0.00096
Ga4 0.00017 0.00000 0.00073
Ga5 -0.00002 0.00000 -0.00113
Ga6 -0.00064 0.00000 0.00059
Ga7 -0.00039 0.00000 -0.00373
Ga8 -0.00124 0.00000 0.00042
Ga9 -0.00038 0.00000 -0.00034
Ga10 -0.00065 0.00000 0.00004
Ga11 -0.00061 0.00000 -0.00032
Ga12 -0.00010 0.00000 0.00105
Ga13 -0.00010 0.00000 0.00005
Ga14 0.00223 0.00000 -0.00043
Ga15 0.00094 0.00000 -0.00021
Ga16 0.00040 0.00000 -0.00124
Ga17 -0.00133 0.00000 0.00094
Ga18 0.00073 0.00000 0.00046
Ga19 0.00034 0.00000 -0.00077
Ga20 -0.00053 0.00000 0.00078
Ga21 0.00027 0.00000 0.00066
Ga22 0.00111 0.00000 -0.00017
Ga23 0.00072 0.00000 0.00010
Ga24 0.00018 0.00000 0.00087
Ga25 0.00077 0.00000 -0.00068
Ga26 -0.00012 0.00000 0.00000
Ba1 0.00061 0.00000 0.00169
Ba2 0.00033 0.00000 0.00011
Ba3 -0.00078 0.00000 0.00273
Ba4 -0.00187 0.00000 -0.00017
Ba5 -0.00037 0.00000 0.00037
Ba6 0.00025 0.00000 -0.00053
Ta1 -0.00065 0.00000 0.00260
Ta2 0.00025 0.00000 -0.00197
Ta3 -0.00001 0.00000 -0.00042
Ta4 -0.00168 0.00000 0.00060
Ta5 0.00110 0.00000 0.00059
Ta6 -0.00017 0.00000 -0.00111
Ta7 -0.00056 0.00000 0.00015
Ta8 -0.00036 0.00000 0.00002

Ga1 moved by -0.01316 -0.00721 0.00000
Ga1 0.08563 0.03982 -0.00997
Ga2 0.00068 -0.00002 -0.00234
Ga3 0.00020 0.00000 -0.00095
Ga4 0.00011 0.00035 0.00065
Ga5 -0.00040 -0.00011 -0.00175
Ga6 -0.00124 0.00012 0.00003
Ga7 -0.00027 0.00000 -0.00383
Ga8 -0.00112 -0.00004 0.00037
Ga9 -0.00053 -0.00006 -0.00046
Ga10 -0.00077 0.00019 0.00032
Ga11 -0.04802 -0.00129 0.00331
Ga12 -0.00022 0.00003 0.00119
Ga13 -0.00010 0.00003 -0.00007
Ga14 0.00505 -0.01223 0.00738
Ga15 0.00093 0.00000 -0.00018
Ga16 0.00023 0.00003 -0.00124
Ga17 -0.00172 0.00051 0.00221
Ga18 0.00061 -0.00001 0.00067
Ga19 0.00028 0.00007 -0.00074
Ga20 -0.00046 0.00000 0.00049
Ga21 0.00030 -0.00023 -0.00304
Ga22 0.00123 0.00002 -0.00017
Ga23 0.00063 0.00005 0.00020
Ga24 0.00006 -0.00002 0.00031
Ga25 -0.02398 -0.02335 -0.00747
Ga26 -0.00023 -0.00003 0.00007
Ba1 0.00060 0.00001 0.00189
Ba2 -0.00124 -0.00074 -0.00140
Ba3 -0.00101 0.00023 0.00312
Ba4 -0.00247 -0.00338 0.00391
Ba5 -0.00042 0.00000 0.00038
Ba6 -0.00954 0.00013 0.00710
Ta1 -0.00064 0.00008 0.00249
Ta2 0.00024 -0.00002 -0.00250
Ta3 -0.00032 -0.00010 0.00010
Ta4 -0.00165 0.00000 0.00072
Ta5 0.00047 -0.00001 0.00060
Ta6 -0.00024 -0.00014 -0.00091
Ta7 -0.00057 0.00002 0.00000
Ta8 -0.00010 0.00008 -0.00050

Ga1 moved by 0.01316 0.00721 0.00000
Ga1 -0.08481 -0.03813 0.01216
Ga2 0.00087 0.00002 -0.00221
Ga3 0.00011 0.00000 -0.00096
Ga4 0.00022 -0.00036 0.00081
Ga5 0.00037 0.00010 -0.00048
Ga6 -0.00002 -0.00013 0.00115
Ga7 -0.00051 0.00000 -0.00363
Ga8 -0.00136 0.00004 0.00047
Ga9 -0.00022 0.00006 -0.00023
Ga10 -0.00051 -0.00019 -0.00028
Ga11 0.04927 0.00103 -0.00421
Ga12 0.00000 -0.00003 0.00091
Ga13 -0.00010 -0.00003 0.00018
Ga14 -0.00054 0.01222 -0.00813
Ga15 0.00095 0.00000 -0.00025
Ga16 0.00057 -0.00003 -0.00124
Ga17 -0.00089 -0.00053 -0.00038
Ga18 0.00085 0.00001 0.00026
Ga19 0.00040 -0.00007 -0.00079
Ga20 -0.00058 0.00000 0.00106
Ga21 0.00018 0.00024 0.00430
Ga22 0.00100 -0.00002 -0.00017
Ga23 0.00080 -0.00005 0.00000
Ga24 0.00030 0.00002 0.00146
Ga25 0.02491 0.02185 0.00586
Ga26 -0.00002 0.00003 -0.00008
Ba1 0.00062 -0.00001 0.00149
Ba2 0.00184 0.00072 0.00156
Ba3 -0.00056 -0.00021 0.00236
Ba4 -0.00124 0.00348 -0.00439
Ba5 -0.00033 0.00000 0.00036
Ba6 0.00979 -0.00015 -0.00791
Ta1 -0.00065 -0.00008 0.00270
Ta2 0.00026 0.00002 -0.00144
Ta3 0.00030 0.00010 -0.00093
Ta4 -0.00170 0.00000 0.00047
Ta5 0.00174 0.00001 0.00057
Ta6 -0.00011 0.00014 -0.00131
Ta7 -0.00057 -0.00002 0.00030
Ta8 -0.00062 -0.00008 0.00057

Ga1 moved by 0.00022 0.00000 -0.01500
Ga1 -0.01271 0.00000 0.03086
Ga2 0.00098 0.00000 -0.00239
Ga3 0.00009 0.00000 -0.00104
Ga4 0.00053 0.00000 0.00019
Ga5 -0.00015 0.00000 -0.00135
Ga6 -0.00065 0.00000 0.00183
Ga7 -0.00032 0.00000 -0.00358
Ga8 -0.00132 0.00000 0.00033
Ga9 -0.00041 0.00000 -0.00008
Ga10 -0.00096 0.00000 -0.00047
Ga11 0.00424 0.00000 0.00279
Ga12 0.00016 0.00000 0.00102
Ga13 -0.00006 0.00000 0.00019
Ga14 0.00251 0.00000 -0.02204
Ga15 0.00085 0.00000 -0.00029
Ga16 0.00014 0.00000 -0.00121
Ga17 -0.00122 0.00000 -0.00224
Ga18 0.00046 0.00000 0.00026
Ga19 0.00042 0.00000 -0.00093
Ga20 -0.00060 0.00000 0.00119
Ga21 -0.00105 0.00000 -0.00074
Ga22 0.00113 0.00000 0.00009
Ga23 0.00080 0.00000 0.00031
Ga24 0.00028 0.00000 0.00110
Ga25 0.00478 0.00000 0.00871
Ga26 -0.00005 0.00000 0.00032
Ba1 0.00066 0.00000 0.00145
Ba2 -0.00157 0.00000 -0.00402
Ba3 0.00028 0.00000 0.00399
Ba4 0.00150 0.00000 -0.00849
Ba5 -0.00039 0.00000 0.00043
Ba6 0.00407 0.00000 -0.00566
Ta1 -0.00076 0.00000 0.00269
Ta2 0.00007 0.00000 -0.00144
Ta3 -0.00016 0.00000 -0.00070
Ta4 -0.00158 0.00000 0.00064
Ta5 0.00148 0.00000 -0.00065
Ta6 -0.00011 0.00000 -0.00127
Ta7 -0.00085 0.00000 -0.00003
Ta8 -0.00051 0.00000 0.00020

Ga1 moved by -0.00022 0.00000 0.01500
Ga1 0.01543 0.00000 -0.02946
Ga2 0.00056 0.00000 -0.00216
Ga3 0.00021 0.00000 -0.00087
Ga4 -0.00021 0.00000 0.00127
Ga5 0.00010 0.00000 -0.00091
Ga6 -0.00066 0.00000 -0.00060
Ga7 -0.00046 0.00000 -0.00387
Ga8 -0.00118 0.00000 0.00050
Ga9 -0.00035 0.00000 -0.00061
Ga10 -0.00034 0.00000 0.00054
Ga11 -0.00571 0.00000 -0.00339
Ga12 -0.00036 0.00000 0.00109
Ga13 -0.00013 0.00000 -0.00008
Ga14 0.00187 0.00000 0.02160
Ga15 0.00102 0.00000 -0.00013
Ga16 0.00067 0.00000 -0.00128
Ga17 -0.00145 0.00000 0.00409
Ga18 0.00099 0.00000 0.00063
Ga19 0.00027 0.00000 -0.00060
Ga20 -0.00044 0.00000 0.00036
Ga21 0.00161 0.00000 0.00207
Ga22 0.00109 0.00000 -0.00043
Ga23 0.00063 0.00000 -0.00011
Ga24 0.00008 0.00000 0.00066
Ga25 -0.00305 0.00000 -0.01002
Ga26 -0.00018 0.00000 -0.00032
Ba1 0.00056 0.00000 0.00194
Ba2 0.00210 0.00000 0.00418
Ba3 -0.00180 0.00000 0.00155
Ba4 -0.00506 0.00000 0.00790
Ba5 -0.00036 0.00000 0.00031
Ba6 -0.00375 0.00000 0.00473
Ta1 -0.00053 0.00000 0.00250
Ta2 0.00045 0.00000 -0.00254
Ta3 0.00014 0.00000 -0.00015
Ta4 -0.00178 0.00000 0.00054
Ta5 0.00073 0.00000 0.00184
Ta6 -0.00024 0.00000 -0.00095
Ta7 -0.00028 0.00000 0.00034
Ta8 -0.00021 0.00000 -0.00016

Ga2 moved by -0.01316 -0.00721 0.00000
Ga1 0.00115 -0.00002 0.00109
Ga2 0.06013 0.03581 -0.04928
Ga3 -0.01462 0.00333 -0.00738
Ga4 0.00010 -0.00005 0.00074
Ga5 0.00018 0.00005 -0.00112
Ga6 -0.00078 -0.00007 0.00055
Ga7 0.00092 -0.02653 0.01131
Ga8 -0.00209 0.00099 0.00150
Ga9 -0.00048 0.00017 -0.00006
Ga10 -0.00055 -0.00022 0.00010
Ga11 -0.00046 0.00001 -0.00014
Ga12 0.00044 -0.00047 0.00022
Ga13 0.00025 -0.00019 0.00020
Ga14 0.00231 0.00005 -0.00037
Ga15 0.00168 0.00055 -0.00130
Ga16 -0.01430 -0.00206 0.01493
Ga17 -0.00140 0.00000 0.00059
Ga18 0.00092 0.00013 -0.00018
Ga19 -0.00116 -0.00003 0.00139
Ga20 -0.00078 0.00001 0.00139
Ga21 0.00021 -0.00009 0.00078
Ga22 0.00012 0.00023 0.00223
Ga23 0.00070 -0.00009 0.00037
Ga24 0.00018 -0.00005 0.00098
Ga25 0.00083 -0.00001 -0.00072
Ga26 -0.00056 -0.00022 0.00051
Ba1 -0.00195 -0.00798 -0.00463
Ba2 -0.00028 -0.00006 0.00043
Ba3 -0.00080 0.00009 0.00276
Ba4 -0.00224 0.00032 0.00026
Ba5 -0.01824 -0.00656 -0.00445
Ba6 0.00017 0.00003 -0.00048
Ta1 -0.01278 0.00374 0.03340
Ta2 -0.00023 -0.00021 -0.00191
Ta3 0.00027 0.00055 -0.00194
Ta4 -0.00182 -0.00018 0.00160
Ta5 0.00199 0.00049 0.00073
Ta6 0.00070 -0.00165 -0.00436
Ta7 0.00281 -0.00009 -0.00080
Ta8 -0.00053 0.00029 0.00102

Ga2 moved by 0.01316 0.00721 0.00000
Ga1 0.00134 0.00002 0.00072
Ga2 -0.05919 -0.03680 0.04494
Ga3 0.01580 -0.00346 0.00524
Ga4 0.00023 0.00005 0.00071
Ga5 -0.00019 -0.00004 -0.00113
Ga6 -0.00050 0.00007 0.00064
Ga7 -0.00160 0.02777 -0.01921
Ga8 -0.00043 -0.00099 -0.00060
Ga9 -0.00026 -0.00017 -0.00064
Ga10 -0.00074 0.00023 -0.00002
Ga11 -0.00076 -0.00001 -0.00051
Ga12 -0.00066 0.00047 0.00191
Ga13 -0.00049 0.00021 -0.00011
Ga14 0.00215 -0.00004 -0.00050
Ga15 0.00021 -0.00055 0.00092
Ga16 0.01501 0.00217 -0.01689
Ga17 -0.00126 0.00000 0.00129
Ga18 0.00053 -0.00013 0.00106
Ga19 0.00185 0.00002 -0.00284
Ga20 -0.00028 -0.00001 0.00018
Ga21 0.00033 0.00009 0.00053
Ga22 0.00210 -0.00025 -0.00253
Ga23 0.00071 0.00010 -0.00016
Ga24 0.00017 0.00005 0.00076
Ga25 0.00073 0.00001 -0.00064
Ga26 0.00038 0.00022 -0.00050
Ba1 0.00318 0.00831 0.00816
Ba2 0.00094 0.00005 -0.00020
Ba3 -0.00077 -0.00009 0.00269
Ba4 -0.00149 -0.00031 -0.00061
Ba5 0.01713 0.00611 0.00508
Ba6 0.00031 -0.00003 -0.00057
Ta1 0.01163 -0.00390 -0.02858
Ta2 0.00074 0.00021 -0.00206
Ta3 -0.00031 -0.00055 0.00108
Ta4 -0.00153 0.00019 -0.00045
Ta5 0.00021 -0.00050 0.00044
Ta6 -0.00112 0.00167 0.00222
Ta7 -0.00396 0.00011 0.00110
Ta8 -0.00014 -0.00030 -0.00095

Ga2 moved by 0.00022 0.00000 -0.01500
Ga1 0.00118 0.00000 0.00079
Ga2 -0.05429 0.00000 0.12886
Ga3 0.01226 0.00000 -0.00678
Ga4 0.00014 0.00000 0.00065
Ga5 -0.00017 0.00000 -0.00126
Ga6 -0.00063 0.00000 0.00071
Ga7 0.01599 0.00000 -0.01749
Ga8 -0.00208 0.00000 0.00098
Ga9 -0.00059 0.00000 0.00043
Ga10 -0.00064 0.00000 -0.00018
Ga11 -0.00056 0.00000 -0.00044
Ga12 -0.00070 0.00000 -0.00149
Ga13 -0.00074 0.00000 0.00192
Ga14 0.00215 0.00000 -0.00041
Ga15 0.00125 0.00000 0.00054
Ga16 0.01845 0.00000 -0.03901
Ga17 -0.00112 0.00000 0.00088
Ga18 0.00203 0.00000 -0.00050
Ga19 -0.00119 0.00000 -0.00190
Ga20 -0.00061 0.00000 0.00126
Ga21 0.00047 0.00000 0.00062
Ga22 -0.00006 0.00000 0.00046
Ga23 0.00033 0.00000 0.00050
Ga24 0.00037 0.00000 0.00097
Ga25 0.00063 0.00000 -0.00058
Ga26 -0.00006 0.00000 0.00035
Ba1 -0.01000 0.00000 -0.01014
Ba2 0.00065 0.00000 0.00072
Ba3 -0.00078 0.00000 0.00287
Ba4 -0.00190 0.00000 -0.00034
Ba5 -0.00278 0.00000 0.00317
Ba6 0.00015 0.00000 -0.00041
Ta1 0.02249 0.00000 -0.05607
Ta2 -0.00009 0.00000 -0.00176
Ta3 0.00002 0.00000 -0.00048
Ta4 -0.00062 0.00000 0.00259
Ta5 0.00133 0.00000 0.00059
Ta6 -0.00098 0.00000 -0.00890
Ta7 0.00114 0.00000 -0.00109
Ta8 -0.00042 0.00000 -0.00062

Ga2 moved by -0.00022 0.00000 0.01500
Ga1 0.00132 0.00000 0.00102
Ga2 0.05523 0.00000 -0.13230
Ga3 -0.01198 0.00000 0.00475
Ga4 0.00021 0.00000 0.00079
Ga5 0.00015 0.00000 -0.00098
Ga6 -0.00065 0.00000 0.00048
Ga7 -0.01642 0.00000 0.01011
Ga8 -0.00042 0.00000 -0.00010
Ga9 -0.00016 0.00000 -0.00115
Ga10 -0.00066 0.00000 0.00026
Ga11 -0.00065 0.00000 -0.00020
Ga12 0.00051 0.00000 0.00366
Ga13 0.00057 0.00000 -0.00181
Ga14 0.00231 0.00000 -0.00045
Ga15 0.00065 0.00000 -0.00097
Ga16 -0.01919 0.00000 0.03835
Ga17 -0.00153 0.00000 0.00097
Ga18 -0.00058 0.00000 0.00141
Ga19 0.00189 0.00000 0.00037
Ga20 -0.00044 0.00000 0.00032
Ga21 0.00006 0.00000 0.00070
Ga22 0.00217 0.00000 -0.00077
Ga23 0.00107 0.00000 -0.00030
Ga24 -0.00002 0.00000 0.00078
Ga25 0.00092 0.00000 -0.00079
Ga26 -0.00016 0.00000 -0.00037
Ba1 0.01147 0.00000 0.01373
Ba2 0.00000 0.00000 -0.00049
Ba3 -0.00078 0.00000 0.00258
Ba4 -0.00183 0.00000 0.00001
Ba5 0.00212 0.00000 -0.00228
Ba6 0.00035 0.00000 -0.00064
Ta1 -0.02224 0.00000 0.05785
Ta2 0.00059 0.00000 -0.00223
Ta3 -0.00003 0.00000 -0.00037
Ta4 -0.00277 0.00000 -0.00145
Ta5 0.00086 0.00000 0.00058
Ta6 0.00056 0.00000 0.00672
Ta7 -0.00217 0.00000 0.00147
Ta8 -0.00030 0.00000 0.00071

Ga3 moved by -0.01316 -0.00721 0.00000
Ga1 0.00129 0.00000 0.00085
Ga2 -0.01496 0.00349 0.00820
Ga3 0.06747 0.00946 0.00886
Ga4 0.00024 0.00006 0.00091
Ga5 -0.00015 0.00001 -0.00111
Ga6 -0.00063 -0.00004 0.00052
Ga7 -0.00751 -0.00492 -0.00768
Ga8 -0.00161 0.00001 0.00007
Ga9 -0.00034 -0.00011 0.00008
Ga10 -0.00083 0.00008 0.00011
Ga11 -0.00067 0.00001 -0.00035
Ga12 -0.00003 -0.00019 0.00143
Ga13 -0.00762 -0.00004 0.00787
Ga14 0.00215 -0.00001 -0.00036
Ga15 0.00090 -0.00025 -0.00177
Ga16 0.00122 -0.00006 -0.00254
Ga17 -0.00124 -0.00004 0.00114
Ga18 0.00145 -0.00065 0.00186
Ga19 -0.00122 0.00040 0.00029
Ga20 -0.00046 -0.00012 0.00052
Ga21 0.00030 0.00004 0.00069
Ga22 -0.00681 -0.00280 -0.00704
Ga23 0.00041 -0.00009 0.00019
Ga24 0.00014 -0.00004 0.00091
Ga25 0.00069 0.00001 -0.00048
Ga26 -0.00090 0.00157 -0.00086
Ba1 -0.00218 -0.00326 0.00510
Ba2 0.00010 -0.00018 -0.00012
Ba3 -0.00072 -0.00002 0.00266
Ba4 -0.00223 0.00034 -0.00088
Ba5 -0.01376 -0.00329 0.00164
Ba6 0.00023 -0.00001 -0.00065
Ta1 -0.01030 0.00128 -0.01902
Ta2 0.00045 0.00008 -0.00230
Ta3 0.00028 -0.00019 -0.00028
Ta4 -0.00173 -0.00008 -0.00020
Ta5 0.00069 0.00010 0.00101
Ta6 -0.00067 -0.00043 -0.00110
Ta7 0.00017 -0.00009 0.00008
Ta8 -0.00164 -0.00004 0.00173

Ga3 moved by 0.01316 0.00721 0.00000
Ga1 0.00120 0.00000 0.00095
Ga2 0.01545 -0.00331 -0.01262
Ga3 -0.06607 -0.00926 -0.01033
Ga4 0.00010 -0.00006 0.00054
Ga5 0.00012 -0.00001 -0.00115
Ga6 -0.00065 0.00004 0.00066
Ga7 0.00658 0.00447 0.00002
Ga8 -0.00091 -0.00002 0.00078
Ga9 -0.00040 0.00011 -0.00078
Ga10 -0.00046 -0.00009 -0.00003
Ga11 -0.00055 -0.00001 -0.00029
Ga12 -0.00017 0.00019 0.00064
Ga13 0.00733 -0.00001 -0.00794
Ga14 0.00230 0.00000 -0.00051
Ga15 0.00100 0.00024 0.00137
Ga16 -0.00044 0.00007 0.00006
Ga17 -0.00141 0.00004 0.00074
Ga18 0.00001 0.00065 -0.00091
Ga19 0.00191 -0.00042 -0.00181
Ga20 -0.00060 0.00012 0.00105
Ga21 0.00024 -0.00004 0.00062
Ga22 0.00908 0.00271 0.00692
Ga23 0.00101 0.00009 0.00002
Ga24 0.00021 0.00004 0.00084
Ga25 0.00085 -0.00001 -0.00088
Ga26 0.00068 -0.00158 0.00090
Ba1 0.00346 0.00308 -0.00167
Ba2 0.00056 0.00018 0.00033
Ba3 -0.00085 0.00002 0.00280
Ba4 -0.00151 -0.00035 0.00051
Ba5 0.01337 0.00361 -0.00088
Ba6 0.00027 0.00001 -0.00040
Ta1 0.00873 -0.00114 0.02368
Ta2 0.00005 -0.00008 -0.00166
Ta3 -0.00030 0.00019 -0.00056
Ta4 -0.00164 0.00008 0.00136
Ta5 0.00150 -0.00009 0.00017
Ta6 0.00030 0.00040 -0.00114
Ta7 -0.00127 0.00008 0.00022
Ta8 0.00092 0.00004 -0.00167

Ga3 moved by 0.00022 0.00000 -0.01500
Ga1 0.00125 0.00000 0.00082
Ga2 -0.00607 0.00000 -0.00832
Ga3 0.00943 0.00000 0.08994
Ga4 0.00024 0.00000 0.00069
Ga5 -0.00014 0.00000 -0.00096
Ga6 -0.00070 0.00000 0.00056
Ga7 -0.00339 0.00000 -0.00597
Ga8 -0.00157 0.00000 0.00053
Ga9 -0.00038 0.00000 -0.00019
Ga10 -0.00062 0.00000 -0.00028
Ga11 -0.00053 0.00000 -0.00020
Ga12 0.00007 0.00000 0.00079
Ga13 0.01575 0.00000 -0.03449
Ga14 0.00231 0.00000 -0.00032
Ga15 -0.00019 0.00000 -0.00433
Ga16 0.00317 0.00000 -0.00030
Ga17 -0.00124 0.00000 0.00070
Ga18 -0.00005 0.00000 -0.00023
Ga19 0.00038 0.00000 -0.00104
Ga20 -0.00060 0.00000 0.00099
Ga21 0.00031 0.00000 0.00063
Ga22 -0.00951 0.00000 -0.02061
Ga23 0.00095 0.00000 -0.00052
Ga24 0.00041 0.00000 0.00119
Ga25 0.00063 0.00000 -0.00070
Ga26 0.00044 0.00000 -0.00042
Ba1 0.00982 0.00000 -0.00961
Ba2 -0.00005 0.00000 0.00058
Ba3 -0.00079 0.00000 0.00299
Ba4 -0.00189 0.00000 -0.00042
Ba5 0.00276 0.00000 0.00256
Ba6 0.00023 0.00000 -0.00052
Ta1 -0.02027 0.00000 -0.01084
Ta2 -0.00035 0.00000 -0.00236
Ta3 0.00008 0.00000 -0.00068
Ta4 -0.00177 0.00000 0.00231
Ta5 0.00158 0.00000 0.00098
Ta6 -0.00149 0.00000 -0.00149
Ta7 0.00210 0.00000 -0.00232
Ta8 -0.00034 0.00000 0.00088

Ga3 moved by -0.00022 0.00000 0.01500
Ga1 0.00124 0.00000 0.00099
Ga2 0.00780 0.00000 0.00377
Ga3 -0.01017 0.00000 -0.09060
Ga4 0.00011 0.00000 0.00078
Ga5 0.00011 0.00000 -0.00129
Ga6 -0.00057 0.00000 0.00063
Ga7 0.00247 0.00000 -0.00155
Ga8 -0.00095 0.00000 0.00030
Ga9 -0.00038 0.00000 -0.00051
Ga10 -0.00068 0.00000 0.00036
Ga11 -0.00070 0.00000 -0.00044
Ga12 -0.00024 0.00000 0.00129
Ga13 -0.01496 0.00000 0.03260
Ga14 0.00214 0.00000 -0.00055
Ga15 0.00210 0.00000 0.00387
Ga16 -0.00235 0.00000 -0.00215
Ga17 -0.00142 0.00000 0.00117
Ga18 0.00149 0.00000 0.00122
Ga19 0.00027 0.00000 -0.00051
Ga20 -0.00045 0.00000 0.00056
Ga21 0.00023 0.00000 0.00069
Ga22 0.01261 0.00000 0.02139
Ga23 0.00046 0.00000 0.00071
Ga24 -0.00006 0.00000 0.00056
Ga25 0.00092 0.00000 -0.00065
Ga26 -0.00067 0.00000 0.00045
Ba1 -0.00880 0.00000 0.01329
Ba2 0.00070 0.00000 -0.00036
Ba3 -0.00077 0.00000 0.00247
Ba4 -0.00184 0.00000 0.00008
Ba5 -0.00366 0.00000 -0.00176
Ba6 0.00026 0.00000 -0.00053
Ta1 0.01848 0.00000 0.01558
Ta2 0.00084 0.00000 -0.00158
Ta3 -0.00009 0.00000 -0.00017
Ta4 -0.00164 0.00000 -0.00116
Ta5 0.00064 0.00000 0.00016
Ta6 0.00108 0.00000 -0.00077
Ta7 -0.00319 0.00000 0.00244
Ta8 -0.00036 0.00000 -0.00081

Ga4 moved by -0.01316 -0.00721 0.00000
Ga1 0.00119 0.00035 0.00122
Ga2 0.00072 -0.00005 -0.00231
Ga3 0.00022 0.00006 -0.00089
Ga4 0.05707 0.03253 -0.01933
Ga5 -0.00396 -0.00081 -0.00216
Ga6 0.00255 -0.02397 0.01091
Ga7 -0.00026 -0.00010 -0.00353
Ga8 -0.00125 0.00000 0.00029
Ga9 -0.00013 -0.00015 0.00131
Ga10 -0.03692 0.00073 0.01376
Ga11 -0.00094 -0.00007 -0.00058
Ga12 -0.00010 0.00000 0.00113
Ga13 -0.00031 -0.00010 0.00028
Ga14 0.00182 -0.00038 -0.00177
Ga15 0.00149 -0.00010 -0.00017
Ga16 0.00029 0.00001 -0.00129
Ga17 -0.00153 0.00006 0.00102
Ga18 0.00075 -0.00002 0.00057
Ga19 0.00053 -0.00008 -0.00067
Ga20 0.00141 0.00104 -0.00090
Ga21 -0.00011 0.00018 -0.00046
Ga22 0.00121 0.00000 -0.00022
Ga23 0.00022 0.00017 0.00027
Ga24 -0.00521 -0.00580 -0.00357
Ga25 0.00101 -0.00027 -0.00083
Ga26 -0.00013 0.00000 -0.00003
Ba1 0.00069 0.00000 0.00180
Ba2 0.00029 -0.00006 0.00028
Ba3 -0.01688 -0.00005 0.01176
Ba4 -0.00178 0.00010 -0.00004
Ba5 -0.00042 0.00005 0.00049
Ba6 -0.00052 -0.00028 -0.00496
Ta1 -0.00074 0.00019 0.00215
Ta2 0.00222 -0.00393 0.00406
Ta3 0.00211 0.00039 -0.00600
Ta4 -0.00274 0.00065 -0.00078
Ta5 -0.00050 0.00065 -0.00086
Ta6 0.00018 0.00023 -0.00158
Ta7 -0.00023 -0.00059 -0.00087
Ta8 -0.00129 -0.00055 0.00246

Ga4 moved by 0.01316 0.00721 0.00000
Ga1 0.00130 -0.00035 0.00058
Ga2 0.00085 0.00005 -0.00224
Ga3 0.00008 -0.00007 -0.00101
Ga4 -0.05549 -0.03305 0.02068
Ga5 0.00381 0.00067 -0.00008
Ga6 -0.00384 0.02455 -0.01004
Ga7 -0.00053 0.00010 -0.00393
Ga8 -0.00124 0.00000 0.00055
Ga9 -0.00064 0.00015 -0.00201
Ga10 0.03391 -0.00052 -0.01310
Ga11 -0.00028 0.00007 -0.00007
Ga12 -0.00011 0.00000 0.00097
Ga13 0.00010 0.00010 -0.00017
Ga14 0.00265 0.00040 0.00090
Ga15 0.00039 0.00010 -0.00026
Ga16 0.00052 -0.00001 -0.00120
Ga17 -0.00114 -0.00006 0.00085
Ga18 0.00070 0.00002 0.00034
Ga19 0.00015 0.00007 -0.00086
Ga20 -0.00237 -0.00108 0.00243
Ga21 0.00066 -0.00016 0.00179
Ga22 0.00102 0.00000 -0.00012
Ga23 0.00120 -0.00018 -0.00005
Ga24 0.00570 0.00615 0.00555
Ga25 0.00055 0.00026 -0.00050
Ga26 -0.00010 0.00000 0.00002
Ba1 0.00053 0.00000 0.00158
Ba2 0.00035 0.00006 -0.00007
Ba3 0.01583 0.00001 -0.00658
Ba4 -0.00195 -0.00010 -0.00030
Ba5 -0.00033 -0.00005 0.00025
Ba6 0.00098 0.00024 0.00387
Ta1 -0.00055 -0.00018 0.00304
Ta2 -0.00179 0.00369 -0.00785
Ta3 -0.00213 -0.00047 0.00512
Ta4 -0.00060 -0.00066 0.00195
Ta5 0.00263 -0.00071 0.00179
Ta6 -0.00055 -0.00023 -0.00062
Ta7 -0.00088 0.00057 0.00119
Ta8 0.00059 0.00057 -0.00239

Ga4 moved by 0.00022 0.00000 -0.01500
Ga1 0.00116 0.00000 0.00035
Ga2 0.00079 0.00000 -0.00235
Ga3 0.00036 0.00000 -0.00100
Ga4 -0.02401 0.00000 0.11908
Ga5 -0.00652 0.00000 -0.00439
Ga6 0.00936 0.00000 -0.02408
Ga7 -0.00024 0.00000 -0.00317
Ga8 -0.00126 0.00000 0.00045
Ga9 0.00113 0.00000 -0.00315
Ga10 0.01995 0.00000 -0.00017
Ga11 -0.00096 0.00000 -0.00029
Ga12 -0.00008 0.00000 0.00103
Ga13 -0.00016 0.00000 0.00002
Ga14 0.00191 0.00000 -0.00057
Ga15 0.00089 0.00000 -0.00046
Ga16 0.00015 0.00000 -0.00136
Ga17 -0.00088 0.00000 0.00072
Ga18 0.00053 0.00000 0.00045
Ga19 0.00036 0.00000 -0.00085
Ga20 -0.00033 0.00000 -0.00028
Ga21 0.00075 0.00000 0.00079
Ga22 0.00124 0.00000 -0.00018
Ga23 0.00171 0.00000 -0.00027
Ga24 -0.00557 0.00000 0.00310
Ga25 0.00071 0.00000 -0.00112
Ga26 -0.00003 0.00000 -0.00006
Ba1 0.00073 0.00000 0.00171
Ba2 0.00035 0.00000 0.00081
Ba3 0.00927 0.00000 -0.00184
Ba4 -0.00205 0.00000 -0.00004
Ba5 -0.00047 0.00000 0.00068
Ba6 -0.00289 0.00000 -0.01338
Ta1 -0.00035 0.00000 0.00199
Ta2 0.01019 0.00000 -0.01174
Ta3 -0.00192 0.00000 -0.00240
Ta4 -0.00220 0.00000 -0.00070
Ta5 -0.01091 0.00000 -0.05461
Ta6 0.00003 0.00000 -0.00165
Ta7 -0.00042 0.00000 -0.00137
Ta8 -0.00028 0.00000 0.00027

Ga4 moved by -0.00022 0.00000 0.01500
Ga1 0.00133 0.00000 0.00144
Ga2 0.00076 0.00000 -0.00221
Ga3 -0.00006 0.00000 -0.00091
Ga4 0.02349 0.00000 -0.12044
Ga5 0.00642 0.00000 0.00217
Ga6 -0.01032 0.00000 0.02512
Ga7 -0.00054 0.00000 -0.00430
Ga8 -0.00123 0.00000 0.00038
Ga9 -0.00191 0.00000 0.00254
Ga10 -0.02129 0.00000 -0.00001
Ga11 -0.00027 0.00000 -0.00036
Ga12 -0.00013 0.00000 0.00106
Ga13 -0.00006 0.00000 0.00009
Ga14 0.00254 0.00000 -0.00034
Ga15 0.00098 0.00000 0.00004
Ga16 0.00066 0.00000 -0.00113
Ga17 -0.00176 0.00000 0.00117
Ga18 0.00093 0.00000 0.00046
Ga19 0.00034 0.00000 -0.00068
Ga20 -0.00069 0.00000 0.00183
Ga21 -0.00018 0.00000 0.00053
Ga22 0.00097 0.00000 -0.00016
Ga23 -0.00030 0.00000 0.00050
Ga24 0.00599 0.00000 -0.00143
Ga25 0.00085 0.00000 -0.00024
Ga26 -0.00021 0.00000 0.00005
Ba1 0.00048 0.00000 0.00167
Ba2 0.00030 0.00000 -0.00059
Ba3 -0.01069 0.00000 0.00733
Ba4 -0.00169 0.00000 -0.00029
Ba5 -0.00027 0.00000 0.00006
Ba6 0.00316 0.00000 0.01176
Ta1 -0.00097 0.00000 0.00323
Ta2 -0.01003 0.00000 0.00811
Ta3 0.00191 0.00000 0.00156
Ta4 -0.00117 0.00000 0.00188
Ta5 0.01412 0.00000 0.05915
Ta6 -0.00034 0.00000 -0.00055
Ta7 -0.00067 0.00000 0.00169
Ta8 -0.00047 0.00000 -0.00020

Ga5 moved by -0.01316 -0.00721 0.00000
Ga1 0.00085 -0.00011 0.00078
Ga2 0.00097 0.00004 -0.00241
Ga3 0.00002 0.00001 -0.00106
Ga4 -0.00368 -0.00069 -0.00495
Ga5 0.06421 0.01657 -0.02022
Ga6 -0.03681 0.00269 0.00916
Ga7 -0.00073 -0.00010 -0.00370
Ga8 -0.00110 -0.00001 0.00035
Ga9 -0.00111 -0.00005 -0.00085
Ga10 -0.00248 -0.01230 0.00272
Ga11 -0.00027 0.00050 -0.00039
Ga12 -0.00026 0.00002 0.00132
Ga13 0.00037 0.00000 -0.00008
Ga14 0.00160 -0.00039 -0.00051
Ga15 0.00070 0.00005 0.00024
Ga16 0.00031 0.00000 -0.00126
Ga17 -0.00127 -0.00025 0.00139
Ga18 0.00080 -0.00001 0.00050
Ga19 0.00035 -0.00005 -0.00094
Ga20 -0.00683 0.00326 0.00418
Ga21 -0.00007 -0.00104 0.00137
Ga22 0.00125 0.00004 -0.00022
Ga23 0.00058 -0.00017 0.00023
Ga24 -0.00064 -0.00172 0.00119
Ga25 0.00091 -0.00007 -0.00067
Ga26 -0.00010 -0.00002 -0.00005
Ba1 0.00050 0.00000 0.00175
Ba2 0.00017 0.00001 -0.00017
Ba3 -0.00971 -0.00233 0.00358
Ba4 -0.00196 0.00014 -0.00073
Ba5 -0.00028 -0.00003 0.00023
Ba6 0.00046 -0.00510 0.00489
Ta1 -0.00093 0.00008 0.00313
Ta2 0.00041 -0.00040 -0.00256
Ta3 -0.00313 0.00195 0.00529
Ta4 -0.00201 -0.00091 0.00019
Ta5 -0.00083 0.00029 0.00131
Ta6 0.00067 0.00008 -0.00030
Ta7 -0.00094 -0.00024 -0.00036
Ta8 0.00001 0.00027 -0.00237

Ga5 moved by 0.01316 0.00721 0.00000
Ga1 0.00162 0.00011 0.00101
Ga2 0.00060 -0.00005 -0.00214
Ga3 0.00028 -0.00001 -0.00084
Ga4 0.00408 0.00080 0.00652
Ga5 -0.06599 -0.01623 0.01796
Ga6 0.03755 -0.00297 -0.00840
Ga7 -0.00006 0.00010 -0.00375
Ga8 -0.00139 0.00001 0.00049
Ga9 0.00034 0.00006 0.00015
Ga10 0.00121 0.01195 -0.00255
Ga11 -0.00094 -0.00049 -0.00024
Ga12 0.00005 -0.00002 0.00078
Ga13 -0.00057 0.00000 0.00019
Ga14 0.00288 0.00039 -0.00036
Ga15 0.00118 -0.00005 -0.00066
Ga16 0.00049 0.00000 -0.00123
Ga17 -0.00140 0.00025 0.00047
Ga18 0.00066 0.00001 0.00041
Ga19 0.00034 0.00005 -0.00059
Ga20 0.00567 -0.00311 -0.00232
Ga21 0.00063 0.00102 -0.00004
Ga22 0.00098 -0.00004 -0.00012
Ga23 0.00084 0.00017 -0.00002
Ga24 0.00099 0.00175 0.00055
Ga25 0.00065 0.00008 -0.00066
Ga26 -0.00013 0.00002 0.00004
Ba1 0.00071 0.00000 0.00163
Ba2 0.00047 -0.00001 0.00038
Ba3 0.00789 0.00213 0.00180
Ba4 -0.00177 -0.00014 0.00039
Ba5 -0.00047 0.00003 0.00051
Ba6 0.00002 0.00526 -0.00603
Ta1 -0.00037 -0.00008 0.00206
Ta2 0.00007 0.00043 -0.00145
Ta3 0.00312 -0.00193 -0.00607
Ta4 -0.00132 0.00092 0.00099
Ta5 0.00307 -0.00027 -0.00017
Ta6 -0.00101 -0.00007 -0.00192
Ta7 -0.00021 0.00023 0.00070
Ta8 -0.00076 -0.00031 0.00249

Ga5 moved by 0.00022 0.00000 -0.01500
Ga1 0.00053 0.00000 0.00067
Ga2 0.00079 0.00000 -0.00241
Ga3 0.00017 0.00000 -0.00079
Ga4 -0.00097 0.00000 -0.00248
Ga5 -0.02273 0.00000 0.06581
Ga6 0.00512 0.00000 -0.00315
Ga7 -0.00034 0.00000 -0.00405
Ga8 -0.00125 0.00000 0.00047
Ga9 -0.00079 0.00000 0.00172
Ga10 0.00517 0.00000 -0.01501
Ga11 0.00046 0.00000 0.00101
Ga12 0.00001 0.00000 0.00111
Ga13 0.00033 0.00000 0.00030
Ga14 0.00396 0.00000 0.00193
Ga15 0.00095 0.00000 0.00005
Ga16 0.00039 0.00000 -0.00120
Ga17 -0.00158 0.00000 0.00137
Ga18 0.00057 0.00000 0.00060
Ga19 0.00019 0.00000 -0.00067
Ga20 0.00880 0.00000 -0.01296
Ga21 0.00224 0.00000 0.00065
Ga22 0.00127 0.00000 -0.00023
Ga23 0.00134 0.00000 0.00126
Ga24 0.00038 0.00000 0.00091
Ga25 0.00106 0.00000 -0.00056
Ga26 -0.00014 0.00000 -0.00007
Ba1 0.00070 0.00000 0.00163
Ba2 -0.00010 0.00000 -0.00024
Ba3 -0.00564 0.00000 0.00242
Ba4 -0.00184 0.00000 -0.00089
Ba5 -0.00037 0.00000 0.00038
Ba6 0.00965 0.00000 -0.01798
Ta1 -0.00123 0.00000 0.00252
Ta2 -0.00050 0.00000 -0.01553
Ta3 -0.00013 0.00000 -0.00350
Ta4 -0.00179 0.00000 0.00147
Ta5 -0.00111 0.00000 -0.00155
Ta6 0.00045 0.00000 -0.00166
Ta7 -0.00331 0.00000 -0.00306
Ta8 -0.00073 0.00000 0.00171

Ga5 moved by -0.00022 0.00000 0.01500
Ga1 0.00196 0.00000 0.00112
Ga2 0.00078 0.00000 -0.00213
Ga3 0.00012 0.00000 -0.00112
Ga4 0.00127 0.00000 0.00391
Ga5 0.02302 0.00000 -0.06960
Ga6 -0.00654 0.00000 0.00440
Ga7 -0.00045 0.00000 -0.00340
Ga8 -0.00124 0.00000 0.00036
Ga9 0.00005 0.00000 -0.00244
Ga10 -0.00659 0.00000 0.01526
Ga11 -0.00169 0.00000 -0.00165
Ga12 -0.00022 0.00000 0.00099
Ga13 -0.00052 0.00000 -0.00020
Ga14 0.00052 0.00000 -0.00284
Ga15 0.00093 0.00000 -0.00048
Ga16 0.00042 0.00000 -0.00129
Ga17 -0.00108 0.00000 0.00048
Ga18 0.00088 0.00000 0.00032
Ga19 0.00049 0.00000 -0.00086
Ga20 -0.01041 0.00000 0.01508
Ga21 -0.00167 0.00000 0.00065
Ga22 0.00095 0.00000 -0.00011
Ga23 0.00005 0.00000 -0.00105
Ga24 -0.00007 0.00000 0.00086
Ga25 0.00049 0.00000 -0.00075
Ga26 -0.00010 0.00000 0.00006
Ba1 0.00051 0.00000 0.00175
Ba2 0.00073 0.00000 0.00044
Ba3 0.00415 0.00000 0.00309
Ba4 -0.00189 0.00000 0.00056
Ba5 -0.00037 0.00000 0.00036
Ba6 -0.00893 0.00000 0.01657
Ta1 -0.00007 0.00000 0.00265
Ta2 0.00129 0.00000 0.01252
Ta3 0.00002 0.00000 0.00275
Ta4 -0.00153 0.00000 -0.00029
Ta5 0.00335 0.00000 0.00277
Ta6 -0.00081 0.00000 -0.00052
Ta7 0.00221 0.00000 0.00345
Ta8 0.00000 0.00000 -0.00168

Ga6 moved by -0.01316 -0.00721 0.00000
Ga1 0.00064 0.00013 0.00090
Ga2 0.00064 -0.00008 -0.00227
Ga3 0.00016 -0.00004 -0.00101
Ga4 0.00335 -0.02460 0.00964
Ga5 -0.03822 0.00295 0.00369
Ga6 0.07740 0.03218 -0.00884
Ga7 -0.00041 0.00005 -0.00393
Ga8 -0.00129 -0.00001 0.00047
Ga9 -0.00083 0.00029 0.00042
Ga10 -0.00367 0.00065 -0.00078
Ga11 -0.00116 -0.00019 -0.00022
Ga12 -0.00006 0.00001 0.00099
Ga13 -0.00039 0.00004 0.00013
Ga14 -0.00657 -0.00202 0.01140
Ga15 0.00118 0.00006 -0.00025
Ga16 0.00040 -0.00004 -0.00123
Ga17 -0.00051 0.00005 0.00010
Ga18 0.00067 0.00001 0.00035
Ga19 0.00033 0.00014 -0.00062
Ga20 -0.00173 -0.00159 -0.00082
Ga21 -0.00025 -0.00027 0.00304
Ga22 0.00111 0.00000 -0.00015
Ga23 0.00089 -0.00024 -0.00071
Ga24 -0.00615 0.00251 -0.00561
Ga25 0.00014 -0.00009 -0.00124
Ga26 -0.00006 0.00000 -0.00010
Ba1 0.00072 0.00000 0.00165
Ba2 -0.00028 -0.00011 0.00018
Ba3 -0.01825 -0.00507 0.00211
Ba4 -0.00177 -0.00001 0.00016
Ba5 -0.00032 -0.00003 0.00058
Ba6 -0.00479 -0.00729 -0.00976
Ta1 -0.00051 0.00007 0.00194
Ta2 0.00402 0.00268 -0.00581
Ta3 -0.00053 -0.00125 0.00050
Ta4 -0.00193 -0.00020 -0.00008
Ta5 0.00115 0.00076 0.00520
Ta6 -0.00028 -0.00009 -0.00085
Ta7 -0.00194 0.00041 0.00133
Ta8 -0.00088 0.00022 -0.00050

Ga6 moved by 0.01316 0.00721 0.00000
Ga1 0.00186 -0.00013 0.00091
Ga2 0.00092 0.00007 -0.00228
Ga3 0.00014 0.00004 -0.00090
Ga4 -0.00305 0.02392 -0.00771
Ga5 0.03614 -0.00270 -0.00544
Ga6 -0.07709 -0.03171 0.00946
Ga7 -0.00038 -0.00005 -0.00353
Ga8 -0.00120 0.00001 0.00037
Ga9 0.00007 -0.00029 -0.00110
Ga10 0.00232 -0.00067 0.00087
Ga11 -0.00006 0.00019 -0.00043
Ga12 -0.00015 -0.00001 0.00111
Ga13 0.00018 -0.00005 -0.00002
Ga14 0.01095 0.00197 -0.01245
Ga15 0.00070 -0.00006 -0.00018
Ga16 0.00041 0.00004 -0.00125
Ga17 -0.00214 -0.00005 0.00177
Ga18 0.00078 -0.00001 0.00057
Ga19 0.00035 -0.00013 -0.00091
Ga20 0.00074 0.00156 0.00230
Ga21 0.00083 0.00027 -0.00171
Ga22 0.00112 0.00000 -0.00019
Ga23 0.00054 0.00025 0.00092
Ga24 0.00654 -0.00255 0.00765
Ga25 0.00141 0.00008 -0.00010
Ga26 -0.00018 0.00000 0.00009
Ba1 0.00050 0.00000 0.00172
Ba2 0.00093 0.00011 0.00004
Ba3 0.01722 0.00552 0.00333
Ba4 -0.00196 0.00001 -0.00052
Ba5 -0.00042 0.00003 0.00016
Ba6 0.00520 0.00693 0.00846
Ta1 -0.00079 -0.00007 0.00324
Ta2 -0.00352 -0.00267 0.00166
Ta3 0.00047 0.00124 -0.00124
Ta4 -0.00144 0.00021 0.00128
Ta5 0.00110 -0.00075 -0.00413
Ta6 -0.00008 0.00009 -0.00135
Ta7 0.00084 -0.00042 -0.00099
Ta8 0.00018 -0.00023 0.00049

Ga6 moved by 0.00022 0.00000 -0.01500
Ga1 0.00063 0.00000 0.00208
Ga2 0.00073 0.00000 -0.00216
Ga3 0.00007 0.00000 -0.00099
Ga4 0.01190 0.00000 -0.02381
Ga5 0.01071 0.00000 -0.00487
Ga6 -0.01317 0.00000 0.10523
Ga7 -0.00037 0.00000 -0.00358
Ga8 -0.00123 0.00000 0.00041
Ga9 -0.00002 0.00000 -0.00048
Ga10 0.00180 0.00000 -0.00334
Ga11 0.00050 0.00000 -0.00028
Ga12 -0.00004 0.00000 0.00126
Ga13 -0.00023 0.00000 0.00021
Ga14 0.01709 0.00000 -0.03286
Ga15 0.00111 0.00000 -0.00024
Ga16 0.00035 0.00000 -0.00133
Ga17 -0.00132 0.00000 0.00039
Ga18 0.00074 0.00000 0.00041
Ga19 0.00059 0.00000 -0.00077
Ga20 -0.00251 0.00000 0.00048
Ga21 -0.00121 0.00000 0.00234
Ga22 0.00126 0.00000 -0.00020
Ga23 0.00060 0.00000 0.00059
Ga24 -0.01521 0.00000 -0.02388
Ga25 0.00016 0.00000 -0.00171
Ga26 -0.00010 0.00000 -0.00006
Ba1 0.00058 0.00000 0.00182
Ba2 0.00025 0.00000 0.00007
Ba3 0.00302 0.00000 0.00534
Ba4 -0.00144 0.00000 -0.00117
Ba5 -0.00034 0.00000 0.00057
Ba6 -0.01344 0.00000 -0.01352
Ta1 -0.00075 0.00000 0.00231
Ta2 -0.00061 0.00000 0.00161
Ta3 0.00124 0.00000 -0.00046
Ta4 -0.00134 0.00000 0.00117
Ta5 0.00246 0.00000 -0.00867
Ta6 -0.00065 0.00000 -0.00107
Ta7 -0.00120 0.00000 -0.00228
Ta8 -0.00063 0.00000 0.00141

Ga6 moved by -0.00022 0.00000 0.01500
Ga1 0.00190 0.00000 -0.00033
Ga2 0.00083 0.00000 -0.00239
Ga3 0.00023 0.00000 -0.00092
Ga4 -0.01189 0.00000 0.02532
Ga5 -0.01056 0.00000 0.00254
Ga6 0.01033 0.00000 -0.10337
Ga7 -0.00041 0.00000 -0.00388
Ga8 -0.00126 0.00000 0.00042
Ga9 -0.00074 0.00000 -0.00018
Ga10 -0.00310 0.00000 0.00337
Ga11 -0.00176 0.00000 -0.00037
Ga12 -0.00017 0.00000 0.00084
Ga13 0.00002 0.00000 -0.00010
Ga14 -0.01155 0.00000 0.03015
Ga15 0.00076 0.00000 -0.00018
Ga16 0.00045 0.00000 -0.00116
Ga17 -0.00131 0.00000 0.00149
Ga18 0.00071 0.00000 0.00051
Ga19 0.00010 0.00000 -0.00076
Ga20 0.00149 0.00000 0.00111
Ga21 0.00181 0.00000 -0.00109
Ga22 0.00097 0.00000 -0.00015
Ga23 0.00082 0.00000 -0.00043
Ga24 0.01650 0.00000 0.02711
Ga25 0.00137 0.00000 0.00031
Ga26 -0.00013 0.00000 0.00005
Ba1 0.00064 0.00000 0.00156
Ba2 0.00039 0.00000 0.00015
Ba3 -0.00468 0.00000 0.00011
Ba4 -0.00228 0.00000 0.00083
Ba5 -0.00040 0.00000 0.00017
Ba6 0.01366 0.00000 0.01230
Ta1 -0.00055 0.00000 0.00288
Ta2 0.00109 0.00000 -0.00560
Ta3 -0.00127 0.00000 -0.00035
Ta4 -0.00203 0.00000 -0.00003
Ta5 -0.00018 0.00000 0.00989
Ta6 0.00031 0.00000 -0.00113
Ta7 0.00005 0.00000 0.00264
Ta8 -0.00012 0.00000 -0.00136

Ga7 moved by -0.01316 -0.00721 0.00000
Ga1 0.00137 0.00000 0.00096
Ga2 0.00196 -0.02775 0.01218
Ga3 -0.00681 -0.00452 -0.00358
Ga4 0.00031 -0.00010 0.00087
Ga5 -0.00035 -0.00010 -0.00109
Ga6 -0.00065 0.00005 0.00061
Ga7 0.01605 0.08994 -0.01347
Ga8 -0.00208 0.00003 -0.00002
Ga9 -0.00044 0.00017 -0.00046
Ga10 -0.00075 -0.00001 -0.00052
Ga11 -0.00068 0.00001 -0.00039
Ga12 0.00059 -0.00012 0.00081
Ga13 -0.00203 -0.00183 0.00211
Ga14 0.00217 -0.00004 -0.00063
Ga15 -0.00135 -0.00033 0.00422
Ga16 -0.00026 0.00023 -0.00077
Ga17 -0.00134 0.00001 0.00083
Ga18 0.00088 -0.00015 0.00045
Ga19 -0.00293 -0.00116 -0.00436
Ga20 -0.00028 -0.00002 -0.00005
Ga21 0.00030 0.00004 0.00064
Ga22 0.00097 0.00052 -0.00129
Ga23 0.00090 0.00006 -0.00029
Ga24 0.00042 0.00009 0.00054
Ga25 0.00077 0.00001 -0.00050
Ga26 0.00015 0.00002 0.00016
Ba1 0.00019 0.00127 -0.00370
Ba2 0.00021 0.00008 0.00016
Ba3 -0.00080 -0.00002 0.00283
Ba4 -0.00171 -0.00006 -0.00021
Ba5 -0.00920 -0.00005 0.00300
Ba6 0.00024 -0.00001 -0.00052
Ta1 0.00761 -0.05572 0.00281
Ta2 -0.00038 0.00029 -0.00079
Ta3 0.00037 0.00027 0.00018
Ta4 -0.00225 -0.00036 0.00005
Ta5 0.00164 0.00026 0.00166
Ta6 -0.00225 -0.00141 -0.00237
Ta7 -0.00073 -0.00009 -0.00154
Ta8 0.00018 0.00048 0.00147

Ga7 moved by 0.01316 0.00721 0.00000
Ga1 0.00113 0.00000 0.00084
Ga2 -0.00056 0.02656 -0.01629
Ga3 0.00728 0.00486 0.00178
Ga4 0.00004 0.00010 0.00059
Ga5 0.00032 0.00010 -0.00117
Ga6 -0.00062 -0.00005 0.00057
Ga7 -0.01635 -0.08911 0.00633
Ga8 -0.00042 -0.00005 0.00087
Ga9 -0.00031 -0.00016 -0.00022
Ga10 -0.00055 0.00001 0.00062
Ga11 -0.00054 -0.00001 -0.00026
Ga12 -0.00080 0.00012 0.00129
Ga13 0.00183 0.00189 -0.00200
Ga14 0.00228 0.00004 -0.00024
Ga15 0.00325 0.00028 -0.00474
Ga16 0.00105 -0.00025 -0.00173
Ga17 -0.00132 -0.00001 0.00105
Ga18 0.00057 0.00015 0.00047
Ga19 0.00359 0.00115 0.00284
Ga20 -0.00077 0.00002 0.00161
Ga21 0.00024 -0.00003 0.00067
Ga22 0.00127 -0.00049 0.00095
Ga23 0.00052 -0.00006 0.00051
Ga24 -0.00007 -0.00009 0.00122
Ga25 0.00078 -0.00001 -0.00085
Ga26 -0.00036 -0.00002 -0.00016
Ba1 0.00097 -0.00127 0.00688
Ba2 0.00044 -0.00009 0.00006
Ba3 -0.00077 0.00002 0.00263
Ba4 -0.00203 0.00006 -0.00014
Ba5 0.00803 0.00009 -0.00215
Ba6 0.00025 0.00001 -0.00054
Ta1 -0.00888 0.05570 0.00201
Ta2 0.00088 -0.00030 -0.00315
Ta3 -0.00041 -0.00028 -0.00103
Ta4 -0.00111 0.00038 0.00106
Ta5 0.00057 -0.00027 -0.00050
Ta6 0.00184 0.00136 -0.00006
Ta7 -0.00035 0.00013 0.00179
Ta8 -0.00090 -0.00047 -0.00142

Ga7 moved by 0.00022 0.00000 -0.01500
Ga1 0.00113 0.00000 0.00104
Ga2 0.01808 0.00000 -0.01622
Ga3 -0.00419 0.00000 -0.00320
Ga4 0.00040 0.00000 0.00129
Ga5 0.00003 0.00000 -0.00145
Ga6 -0.00087 0.00000 0.00074
Ga7 -0.01191 0.00000 0.10863
Ga8 -0.00122 0.00000 -0.00020
Ga9 -0.00101 0.00000 -0.00117
Ga10 -0.00085 0.00000 0.00002
Ga11 -0.00051 0.00000 -0.00046
Ga12 0.00104 0.00000 0.00139
Ga13 0.00342 0.00000 -0.00066
Ga14 0.00247 0.00000 -0.00060
Ga15 0.01126 0.00000 -0.01010
Ga16 0.00142 0.00000 -0.00302
Ga17 -0.00163 0.00000 0.00068
Ga18 -0.00009 0.00000 0.00053
Ga19 -0.00178 0.00000 -0.00319
Ga20 -0.00055 0.00000 0.00089
Ga21 0.00027 0.00000 0.00057
Ga22 0.00082 0.00000 -0.00094
Ga23 0.00070 0.00000 -0.00062
Ga24 0.00016 0.00000 0.00079
Ga25 0.00095 0.00000 -0.00098
Ga26 -0.00027 0.00000 0.00008
Ba1 -0.00442 0.00000 -0.02758
Ba2 -0.00014 0.00000 0.00080
Ba3 -0.00080 0.00000 0.00282
Ba4 -0.00175 0.00000 0.00093
Ba5 0.00050 0.00000 -0.00039
Ba6 0.00021 0.00000 -0.00027
Ta1 -0.00682 0.00000 -0.02532
Ta2 0.00013 0.00000 -0.00196
Ta3 0.00327 0.00000 0.00001
Ta4 -0.00394 0.00000 0.00222
Ta5 0.00134 0.00000 -0.00319
Ta6 -0.00496 0.00000 -0.02075
Ta7 0.00114 0.00000 -0.00138
Ta8 -0.00100 0.00000 0.00023

Ga7 moved by -0.00022 0.00000 0.01500
Ga1 0.00137 0.00000 0.00076
Ga2 -0.01666 0.00000 0.01135
Ga3 0.00435 0.00000 0.00126
Ga4 -0.00006 0.00000 0.00017
Ga5 -0.00004 0.00000 -0.00081
Ga6 -0.00041 0.00000 0.00045
Ga7 0.01123 0.00000 -0.11460
Ga8 -0.00129 0.00000 0.00107
Ga9 0.00025 0.00000 0.00048
Ga10 -0.00046 0.00000 0.00005
Ga11 -0.00072 0.00000 -0.00017
Ga12 -0.00121 0.00000 0.00071
Ga13 -0.00371 0.00000 0.00075
Ga14 0.00198 0.00000 -0.00027
Ga15 -0.00900 0.00000 0.00930
Ga16 -0.00065 0.00000 0.00054
Ga17 -0.00102 0.00000 0.00120
Ga18 0.00153 0.00000 0.00040
Ga19 0.00248 0.00000 0.00162
Ga20 -0.00051 0.00000 0.00069
Ga21 0.00028 0.00000 0.00074
Ga22 0.00141 0.00000 0.00059
Ga23 0.00073 0.00000 0.00081
Ga24 0.00020 0.00000 0.00097
Ga25 0.00060 0.00000 -0.00036
Ga26 0.00003 0.00000 -0.00008
Ba1 0.00591 0.00000 0.03224
Ba2 0.00080 0.00000 -0.00061
Ba3 -0.00077 0.00000 0.00263
Ba4 -0.00199 0.00000 -0.00129
Ba5 -0.00113 0.00000 0.00118
Ba6 0.00028 0.00000 -0.00077
Ta1 0.00565 0.00000 0.03001
Ta2 0.00037 0.00000 -0.00199
Ta3 -0.00322 0.00000 -0.00089
Ta4 0.00050 0.00000 -0.00095
Ta5 0.00089 0.00000 0.00430
Ta6 0.00398 0.00000 0.01716
Ta7 -0.00222 0.00000 0.00155
Ta8 0.00026 0.00000 -0.00016

Ga8 moved by -0.01316 -0.00721 0.00000
Ga1 0.00136 -0.00004 0.00085
Ga2 -0.00008 0.00099 -0.00299
Ga3 -0.00020 0.00002 -0.00123
Ga4 0.00017 0.00000 0.00071
Ga5 0.00013 -0.00001 -0.00114
Ga6 -0.00068 -0.00001 0.00061
Ga7 -0.00121 0.00004 -0.00371
Ga8 0.10555 0.03778 -0.01103
Ga9 -0.00029 0.00000 -0.00021
Ga10 -0.00070 0.00000 -0.00001
Ga11 -0.00085 -0.00008 -0.00049
Ga12 -0.02764 -0.02516 -0.00314
Ga13 -0.00002 0.00001 0.00001
Ga14 0.00209 0.00006 -0.00051
Ga15 0.00093 -0.00002 -0.00029
Ga16 0.00252 -0.00897 0.00455
Ga17 -0.00125 0.00005 0.00113
Ga18 0.00080 0.00052 0.00191
Ga19 0.00037 0.00007 -0.00055
Ga20 -0.00052 -0.00001 0.00081
Ga21 0.00039 0.00002 0.00055
Ga22 0.00055 -0.00044 -0.00321
Ga23 0.00063 -0.00005 0.00018
Ga24 0.00023 -0.00003 0.00091
Ga25 0.00047 -0.00003 -0.00076
Ga26 -0.06011 -0.00118 -0.00199
Ba1 -0.01481 0.00003 0.01252
Ba2 -0.00216 -0.00093 -0.00171
Ba3 -0.00078 -0.00001 0.00272
Ba4 -0.00216 -0.00285 0.00551
Ba5 0.00006 0.00058 0.00060
Ba6 0.00023 0.00002 -0.00035
Ta1 -0.00151 -0.00027 0.00216
Ta2 0.00023 0.00003 -0.00201
Ta3 -0.00006 -0.00013 -0.00059
Ta4 -0.00184 0.00001 0.00043
Ta5 0.00120 0.00001 0.00054
Ta6 0.00026 -0.00014 -0.00101
Ta7 -0.00082 0.00003 0.00018
Ta8 -0.00046 0.00006 0.00005

Ga8 moved by 0.01316 0.00721 0.00000
Ga1 0.00112 0.00004 0.00096
Ga2 0.00159 -0.00099 -0.00151
Ga3 0.00050 -0.00001 -0.00068
Ga4 0.00018 0.00000 0.00074
Ga5 -0.00017 0.00001 -0.00112
Ga6 -0.00060 0.00001 0.00058
Ga7 0.00046 -0.00004 -0.00375
Ga8 -0.10605 -0.03966 0.01180
Ga9 -0.00046 0.00000 -0.00048
Ga10 -0.00060 0.00000 0.00009
Ga11 -0.00035 0.00008 -0.00015
Ga12 0.02804 0.02689 0.00552
Ga13 -0.00018 -0.00001 0.00010
Ga14 0.00237 -0.00006 -0.00035
Ga15 0.00094 0.00002 -0.00014
Ga16 -0.00177 0.00888 -0.00716
Ga17 -0.00142 -0.00005 0.00073
Ga18 0.00069 -0.00049 -0.00099
Ga19 0.00031 -0.00007 -0.00099
Ga20 -0.00053 0.00001 0.00074
Ga21 0.00015 -0.00002 0.00077
Ga22 0.00170 0.00042 0.00289
Ga23 0.00080 0.00005 0.00002
Ga24 0.00013 0.00003 0.00083
Ga25 0.00110 0.00003 -0.00060
Ga26 0.05691 0.00151 0.00200
Ba1 0.01640 -0.00005 -0.00952
Ba2 0.00287 0.00094 0.00201
Ba3 -0.00079 0.00001 0.00274
Ba4 -0.00160 0.00276 -0.00571
Ba5 -0.00081 -0.00059 0.00013
Ba6 0.00026 -0.00002 -0.00070
Ta1 0.00019 0.00027 0.00304
Ta2 0.00028 -0.00004 -0.00192
Ta3 0.00004 0.00013 -0.00025
Ta4 -0.00151 -0.00001 0.00077
Ta5 0.00100 -0.00001 0.00063
Ta6 -0.00061 0.00014 -0.00120
Ta7 -0.00032 -0.00003 0.00012
Ta8 -0.00025 -0.00006 0.00000

Ga8 moved by 0.00022 0.00000 -0.01500
Ga1 0.00119 0.00000 0.00082
Ga2 0.00198 0.00000 -0.00171
Ga3 -0.00026 0.00000 -0.00084
Ga4 0.00003 0.00000 0.00076
Ga5 -0.00010 0.00000 -0.00107
Ga6 -0.00058 0.00000 0.00059
Ga7 -0.00088 0.00000 -0.00437
Ga8 -0.01625 0.00000 0.02742
Ga9 -0.00043 0.00000 -0.00054
Ga10 -0.00062 0.00000 0.00005
Ga11 -0.00067 0.00000 -0.00031
Ga12 0.00454 0.00000 0.00964
Ga13 -0.00022 0.00000 0.00017
Ga14 0.00184 0.00000 -0.00061
Ga15 0.00106 0.00000 0.00006
Ga16 0.00130 0.00000 -0.01939
Ga17 -0.00169 0.00000 0.00072
Ga18 0.00012 0.00000 -0.00245
Ga19 0.00040 0.00000 -0.00082
Ga20 -0.00050 0.00000 0.00080
Ga21 0.00038 0.00000 0.00093
Ga22 -0.00013 0.00000 -0.00055
Ga23 0.00078 0.00000 0.00005
Ga24 0.00014 0.00000 0.00095
Ga25 0.00118 0.00000 -0.00046
Ga26 0.00136 0.00000 0.00279
Ba1 0.00745 0.00000 -0.00596
Ba2 -0.00166 0.00000 -0.00341
Ba3 -0.00067 0.00000 0.00254
Ba4 0.00186 0.00000 -0.00841
Ba5 0.00037 0.00000 0.00315
Ba6 0.00024 0.00000 -0.00077
Ta1 -0.00022 0.00000 0.00286
Ta2 0.00039 0.00000 -0.00223
Ta3 0.00007 0.00000 -0.00054
Ta4 -0.00169 0.00000 0.00005
Ta5 0.00113 0.00000 0.00096
Ta6 -0.00056 0.00000 -0.00153
Ta7 -0.00018 0.00000 0.00017
Ta8 -0.00048 0.00000 0.00049

Ga8 moved by -0.00022 0.00000 0.01500
Ga1 0.00131 0.00000 0.00099
Ga2 -0.00044 0.00000 -0.00285
Ga3 0.00055 0.00000 -0.00107
Ga4 0.00032 0.00000 0.00069
Ga5 0.00006 0.00000 -0.00118
Ga6 -0.00070 0.00000 0.00060
Ga7 0.00011 0.00000 -0.00309
Ga8 0.01338 0.00000 -0.02620
Ga9 -0.00032 0.00000 -0.00016
Ga10 -0.00069 0.00000 0.00003
Ga11 -0.00055 0.00000 -0.00035
Ga12 -0.00497 0.00000 -0.00761
Ga13 0.00002 0.00000 -0.00006
Ga14 0.00261 0.00000 -0.00027
Ga15 0.00081 0.00000 -0.00049
Ga16 -0.00048 0.00000 0.01652
Ga17 -0.00096 0.00000 0.00119
Ga18 0.00137 0.00000 0.00336
Ga19 0.00028 0.00000 -0.00071
Ga20 -0.00055 0.00000 0.00074
Ga21 0.00017 0.00000 0.00038
Ga22 0.00235 0.00000 0.00024
Ga23 0.00065 0.00000 0.00015
Ga24 0.00022 0.00000 0.00079
Ga25 0.00036 0.00000 -0.00088
Ga26 -0.00122 0.00000 -0.00279
Ba1 -0.00602 0.00000 0.00923
Ba2 0.00240 0.00000 0.00364
Ba3 -0.00090 0.00000 0.00293
Ba4 -0.00574 0.00000 0.00823
Ba5 -0.00111 0.00000 -0.00242
Ba6 0.00025 0.00000 -0.00028
Ta1 -0.00103 0.00000 0.00231
Ta2 0.00012 0.00000 -0.00171
Ta3 -0.00009 0.00000 -0.00029
Ta4 -0.00165 0.00000 0.00115
Ta5 0.00107 0.00000 0.00021
Ta6 0.00019 0.00000 -0.00068
Ta7 -0.00095 0.00000 0.00013
Ta8 -0.00023 0.00000 -0.00044

Ga9 moved by -0.01316 -0.00721 0.00000
Ga1 0.00109 -0.00006 0.00087
Ga2 0.00067 0.00017 -0.00247
Ga3 0.00018 -0.00011 -0.00096
Ga4 0.00042 -0.00015 0.00208
Ga5 -0.00074 -0.00006 -0.00153
Ga6 -0.00109 0.00029 0.00090
Ga7 -0.00045 0.00016 -0.00429
Ga8 -0.00116 0.00000 0.00037
Ga9 0.16807 0.07847 -0.04046
Ga10 0.00115 0.00117 -0.00382
Ga11 -0.00057 -0.00003 -0.00025
Ga12 -0.00014 0.00001 0.00102
Ga13 -0.00017 0.00007 -0.00005
Ga14 0.00231 0.00006 -0.00039
Ga15 0.00058 0.00047 -0.00391
Ga16 0.00055 0.00006 -0.00118
Ga17 -0.00134 0.00001 0.00093
Ga18 0.00077 0.00003 0.00047
Ga19 -0.00005 0.00010 0.00001
Ga20 -0.00297 -0.00153 -0.00149
Ga21 0.00050 -0.00002 0.00078
Ga22 0.00092 0.00001 -0.00018
Ga23 -0.00020 0.00055 -0.00005
Ga24 -0.00133 -0.00015 0.00047
Ga25 0.00072 -0.00001 -0.00049
Ga26 -0.00016 -0.00005 -0.00003
Ba1 0.00060 -0.00002 0.00164
Ba2 0.00027 0.00001 0.00006
Ba3 -0.00079 -0.00028 0.00316
Ba4 -0.00181 0.00000 -0.00024
Ba5 -0.00033 -0.00013 -0.00016
Ba6 0.00018 0.00006 -0.00033
Ta1 -0.00057 -0.00001 0.00465
Ta2 -0.00461 -0.02451 0.00763
Ta3 -0.03576 -0.00012 -0.01622
Ta4 -0.00622 -0.00060 0.00181
Ta5 -0.06372 0.00097 0.02707
Ta6 -0.01054 -0.00060 0.03027
Ta7 -0.01753 -0.02367 -0.01856
Ta8 -0.02675 -0.03059 0.01286

Ga9 moved by 0.01316 0.00721 0.00000
Ga1 0.00140 0.00006 0.00093
Ga2 0.00089 -0.00017 -0.00209
Ga3 0.00012 0.00011 -0.00096
Ga4 -0.00008 0.00015 -0.00060
Ga5 0.00071 0.00005 -0.00077
Ga6 -0.00019 -0.00028 0.00029
Ga7 -0.00033 -0.00017 -0.00318
Ga8 -0.00133 0.00000 0.00046
Ga9 -0.16948 -0.07899 0.04058
Ga10 -0.00239 -0.00111 0.00397
Ga11 -0.00065 0.00003 -0.00039
Ga12 -0.00007 -0.00001 0.00108
Ga13 -0.00002 -0.00008 0.00015
Ga14 0.00215 -0.00006 -0.00047
Ga15 0.00131 -0.00049 0.00352
Ga16 0.00025 -0.00006 -0.00130
Ga17 -0.00131 -0.00001 0.00095
Ga18 0.00068 -0.00003 0.00045
Ga19 0.00074 -0.00010 -0.00154
Ga20 0.00191 0.00150 0.00305
Ga21 0.00004 0.00002 0.00055
Ga22 0.00130 -0.00001 -0.00016
Ga23 0.00164 -0.00053 0.00027
Ga24 0.00168 0.00016 0.00125
Ga25 0.00082 0.00001 -0.00086
Ga26 -0.00008 0.00005 0.00003
Ba1 0.00062 0.00002 0.00174
Ba2 0.00038 -0.00001 0.00015
Ba3 -0.00077 0.00028 0.00228
Ba4 -0.00193 0.00000 -0.00011
Ba5 -0.00042 0.00013 0.00091
Ba6 0.00031 -0.00007 -0.00072
Ta1 -0.00078 0.00001 0.00051
Ta2 0.00529 0.02548 -0.01219
Ta3 0.03353 0.00034 0.01466
Ta4 0.00289 0.00059 -0.00051
Ta5 0.06894 -0.00128 -0.02714
Ta6 0.01032 0.00076 -0.03217
Ta7 0.01689 0.02526 0.01960
Ta8 0.02503 0.02846 -0.01224

Ga9 moved by 0.00022 0.00000 -0.01500
Ga1 0.00111 0.00000 0.00117
Ga2 0.00111 0.00000 -0.00148
Ga3 0.00064 0.00000 -0.00078
Ga4 0.00209 0.00000 -0.00214
Ga5 -0.00058 0.00000 0.00097
Ga6 0.00024 0.00000 0.00046
Ga7 -0.00053 0.00000 -0.00455
Ga8 -0.00109 0.00000 0.00023
Ga9 -0.04887 0.00000 0.15114
Ga10 -0.00860 0.00000 -0.02302
Ga11 -0.00036 0.00000 -0.00047
Ga12 -0.00009 0.00000 0.00108
Ga13 -0.00092 0.00000 0.00006
Ga14 0.00173 0.00000 -0.00035
Ga15 -0.00047 0.00000 -0.00358
Ga16 0.00045 0.00000 -0.00140
Ga17 -0.00153 0.00000 0.00097
Ga18 0.00072 0.00000 0.00045
Ga19 0.00202 0.00000 -0.00253
Ga20 -0.00579 0.00000 -0.00413
Ga21 -0.00001 0.00000 0.00032
Ga22 0.00096 0.00000 -0.00030
Ga23 -0.00057 0.00000 0.00107
Ga24 0.00039 0.00000 -0.00001
Ga25 0.00089 0.00000 -0.00083
Ga26 -0.00023 0.00000 -0.00002
Ba1 0.00047 0.00000 0.00154
Ba2 0.00047 0.00000 0.00018
Ba3 -0.00076 0.00000 0.00281
Ba4 -0.00193 0.00000 -0.00027
Ba5 -0.00136 0.00000 0.00103
Ba6 0.00057 0.00000 -0.00079
Ta1 -0.00213 0.00000 -0.00054
Ta2 0.01851 0.00000 -0.02394
Ta3 -0.01070 0.00000 -0.00750
Ta4 -0.00302 0.00000 0.00071
Ta5 0.02980 0.00000 -0.00305
Ta6 0.02936 0.00000 -0.06372
Ta7 -0.01598 0.00000 -0.01674
Ta8 0.01400 0.00000 -0.00207

Ga9 moved by -0.00022 0.00000 0.01500
Ga1 0.00137 0.00000 0.00064
Ga2 0.00044 0.00000 -0.00308
Ga3 -0.00034 0.00000 -0.00112
Ga4 -0.00169 0.00000 0.00354
Ga5 0.00054 0.00000 -0.00319
Ga6 -0.00150 0.00000 0.00073
Ga7 -0.00025 0.00000 -0.00290
Ga8 -0.00140 0.00000 0.00061
Ga9 0.04929 0.00000 -0.15372
Ga10 0.00692 0.00000 0.02174
Ga11 -0.00085 0.00000 -0.00016
Ga12 -0.00012 0.00000 0.00102
Ga13 0.00072 0.00000 0.00005
Ga14 0.00272 0.00000 -0.00052
Ga15 0.00243 0.00000 0.00324
Ga16 0.00036 0.00000 -0.00108
Ga17 -0.00112 0.00000 0.00091
Ga18 0.00074 0.00000 0.00047
Ga19 -0.00134 0.00000 0.00099
Ga20 0.00471 0.00000 0.00567
Ga21 0.00057 0.00000 0.00101
Ga22 0.00126 0.00000 -0.00004
Ga23 0.00202 0.00000 -0.00086
Ga24 -0.00004 0.00000 0.00174
Ga25 0.00065 0.00000 -0.00052
Ga26 -0.00001 0.00000 0.00002
Ba1 0.00075 0.00000 0.00183
Ba2 0.00018 0.00000 0.00003
Ba3 -0.00082 0.00000 0.00262
Ba4 -0.00181 0.00000 -0.00007
Ba5 0.00064 0.00000 -0.00030
Ba6 -0.00008 0.00000 -0.00025
Ta1 0.00085 0.00000 0.00580
Ta2 -0.01744 0.00000 0.01961
Ta3 0.01044 0.00000 0.00667
Ta4 -0.00037 0.00000 0.00045
Ta5 -0.02742 0.00000 0.00454
Ta6 -0.03164 0.00000 0.06496
Ta7 0.01528 0.00000 0.01703
Ta8 -0.01461 0.00000 0.00189

Ga10 moved by -0.01316 -0.00721 0.00000
Ga1 0.00111 0.00019 0.00062
Ga2 0.00088 -0.00022 -0.00227
Ga3 -0.00004 0.00009 -0.00093
Ga4 -0.03438 0.00051 0.01799
Ga5 -0.00191 -0.01194 0.00394
Ga6 -0.00361 0.00065 0.00268
Ga7 -0.00050 -0.00001 -0.00390
Ga8 -0.00129 0.00000 0.00045
Ga9 0.00137 0.00115 -0.00719
Ga10 0.08719 0.04824 -0.01501
Ga11 -0.00050 0.00009 -0.00032
Ga12 -0.00006 0.00001 0.00107
Ga13 -0.00027 -0.00001 0.00022
Ga14 0.00181 -0.00016 -0.00128
Ga15 0.00070 0.00015 -0.00045
Ga16 0.00048 -0.00004 -0.00123
Ga17 -0.00147 -0.00003 0.00017
Ga18 0.00073 0.00000 0.00041
Ga19 0.00029 0.00013 -0.00067
Ga20 -0.01325 -0.02389 0.00581
Ga21 0.00090 -0.00003 0.00238
Ga22 0.00106 0.00004 -0.00019
Ga23 0.00039 -0.00024 0.00081
Ga24 -0.00112 -0.00036 0.00201
Ga25 0.00070 -0.00022 -0.00004
Ga26 -0.00005 -0.00002 -0.00002
Ba1 0.00057 0.00002 0.00175
Ba2 -0.00013 -0.00001 0.00020
Ba3 -0.01108 0.00043 -0.00832
Ba4 -0.00171 0.00001 -0.00031
Ba5 -0.00037 0.00000 0.00057
Ba6 0.00000 0.00023 -0.00095
Ta1 -0.00032 0.00033 0.00236
Ta2 -0.01209 -0.01844 -0.01136
Ta3 -0.01130 0.00359 0.00953
Ta4 -0.00361 -0.00006 0.00135
Ta5 0.00296 0.00091 0.00204
Ta6 0.00006 0.00052 -0.00096
Ta7 -0.00065 0.00067 -0.00255
Ta8 -0.00150 -0.00226 0.00155

Ga10 moved by 0.01316 0.00721 0.00000
Ga1 0.00138 -0.00019 0.00117
Ga2 0.00069 0.00023 -0.00229
Ga3 0.00033 -0.00008 -0.00098
Ga4 0.03646 -0.00074 -0.01714
Ga5 0.00179 0.01231 -0.00632
Ga6 0.00238 -0.00067 -0.00153
Ga7 -0.00029 0.00001 -0.00355
Ga8 -0.00120 0.00000 0.00039
Ga9 -0.00216 -0.00113 0.00637
Ga10 -0.08910 -0.04805 0.01479
Ga11 -0.00072 -0.00009 -0.00031
Ga12 -0.00015 -0.00001 0.00103
Ga13 0.00007 0.00001 -0.00011
Ga14 0.00264 0.00015 0.00040
Ga15 0.00117 -0.00015 0.00001
Ga16 0.00032 0.00004 -0.00126
Ga17 -0.00119 0.00003 0.00170
Ga18 0.00073 0.00000 0.00051
Ga19 0.00040 -0.00013 -0.00086
Ga20 0.01166 0.02223 -0.00389
Ga21 -0.00035 0.00003 -0.00106
Ga22 0.00116 -0.00004 -0.00015
Ga23 0.00103 0.00027 -0.00060
Ga24 0.00139 0.00032 -0.00026
Ga25 0.00085 0.00022 -0.00132
Ga26 -0.00019 0.00002 0.00000
Ba1 0.00064 -0.00002 0.00163
Ba2 0.00077 0.00001 0.00001
Ba3 0.00931 -0.00035 0.01351
Ba4 -0.00203 -0.00001 -0.00004
Ba5 -0.00038 0.00000 0.00017
Ba6 0.00050 -0.00020 -0.00009
Ta1 -0.00097 -0.00031 0.00284
Ta2 0.01300 0.01962 0.00789
Ta3 0.01066 -0.00347 -0.00969
Ta4 0.00032 0.00007 -0.00020
Ta5 -0.00083 -0.00097 -0.00087
Ta6 -0.00042 -0.00050 -0.00125
Ta7 -0.00046 -0.00069 0.00286
Ta8 0.00077 0.00226 -0.00152

Ga10 moved by 0.00022 0.00000 -0.01500
Ga1 0.00161 0.00000 0.00039
Ga2 0.00086 0.00000 -0.00249
Ga3 0.00023 0.00000 -0.00127
Ga4 0.01602 0.00000 0.00065
Ga5 0.00312 0.00000 -0.01635
Ga6 -0.00155 0.00000 -0.00278
Ga7 -0.00105 0.00000 -0.00375
Ga8 -0.00131 0.00000 0.00042
Ga9 -0.00469 0.00000 -0.02203
Ga10 -0.01898 0.00000 0.05666
Ga11 -0.00123 0.00000 -0.00103
Ga12 -0.00037 0.00000 0.00088
Ga13 -0.00045 0.00000 -0.00015
Ga14 0.00300 0.00000 -0.00049
Ga15 -0.00004 0.00000 -0.00179
Ga16 0.00036 0.00000 -0.00108
Ga17 -0.00182 0.00000 0.00110
Ga18 0.00093 0.00000 0.00037
Ga19 0.00004 0.00000 -0.00103
Ga20 0.01083 0.00000 0.00858
Ga21 0.00051 0.00000 0.00088
Ga22 0.00112 0.00000 -0.00007
Ga23 0.00072 0.00000 0.00024
Ga24 -0.00064 0.00000 0.00163
Ga25 0.00157 0.00000 -0.00052
Ga26 0.00000 0.00000 0.00002
Ba1 0.00048 0.00000 0.00192
Ba2 0.00037 0.00000 0.00011
Ba3 -0.01294 0.00000 -0.00728
Ba4 -0.00176 0.00000 0.00038
Ba5 -0.00036 0.00000 0.00020
Ba6 -0.00096 0.00000 0.00368
Ta1 -0.00003 0.00000 0.00304
Ta2 -0.01517 0.00000 -0.00038
Ta3 0.01586 0.00000 -0.01700
Ta4 0.00035 0.00000 -0.00143
Ta5 0.00341 0.00000 0.00300
Ta6 0.00105 0.00000 0.00210
Ta7 -0.00045 0.00000 0.00152
Ta8 0.00138 0.00000 -0.00688

Ga10 moved by -0.00022 0.00000 0.01500
Ga1 0.00092 0.00000 0.00139
Ga2 0.00072 0.00000 -0.00205
Ga3 0.00006 0.00000 -0.00062
Ga4 -0.01581 0.00000 0.00094
Ga5 -0.00295 0.00000 0.01401
Ga6 0.00023 0.00000 0.00404
Ga7 0.00025 0.00000 -0.00371
Ga8 -0.00119 0.00000 0.00041
Ga9 0.00425 0.00000 0.02264
Ga10 0.01798 0.00000 -0.05824
Ga11 -0.00002 0.00000 0.00037
Ga12 0.00017 0.00000 0.00121
Ga13 0.00026 0.00000 0.00025
Ga14 0.00151 0.00000 -0.00041
Ga15 0.00193 0.00000 0.00137
Ga16 0.00045 0.00000 -0.00140
Ga17 -0.00086 0.00000 0.00077
Ga18 0.00052 0.00000 0.00054
Ga19 0.00063 0.00000 -0.00050
Ga20 -0.01148 0.00000 -0.00740
Ga21 0.00003 0.00000 0.00044
Ga22 0.00110 0.00000 -0.00027
Ga23 0.00065 0.00000 -0.00004
Ga24 0.00098 0.00000 0.00010
Ga25 -0.00002 0.00000 -0.00084
Ga26 -0.00023 0.00000 -0.00003
Ba1 0.00074 0.00000 0.00145
Ba2 0.00028 0.00000 0.00010
Ba3 0.01114 0.00000 0.01259
Ba4 -0.00197 0.00000 -0.00069
Ba5 -0.00039 0.00000 0.00054
Ba6 0.00138 0.00000 -0.00469
Ta1 -0.00123 0.00000 0.00212
Ta2 0.01570 0.00000 -0.00366
Ta3 -0.01670 0.00000 0.01681
Ta4 -0.00367 0.00000 0.00255
Ta5 -0.00119 0.00000 -0.00172
Ta6 -0.00143 0.00000 -0.00429
Ta7 -0.00066 0.00000 -0.00110
Ta8 -0.00208 0.00000 0.00703

Ga11 moved by -0.01316 -0.00721 0.00000
Ga1 -0.04865 -0.00102 0.00461
Ga2 0.00093 0.00001 -0.00223
Ga3 0.00009 0.00001 -0.00088
Ga4 -0.00017 -0.00008 0.00042
Ga5 0.00031 0.00050 -0.00018
Ga6 -0.00119 -0.00018 0.00159
Ga7 -0.00046 0.00001 -0.00364
Ga8 -0.00149 -0.00008 0.00036
Ga9 -0.00034 -0.00003 -0.00013
Ga10 -0.00054 0.00009 -0.00050
Ga11 0.09067 0.04248 0.00547
Ga12 -0.00026 -0.00003 0.00079
Ga13 -0.00003 -0.00003 0.00011
Ga14 0.00252 -0.00033 0.00204
Ga15 0.00091 0.00002 -0.00019
Ga16 0.00063 0.00006 -0.00113
Ga17 -0.03053 -0.02423 0.00824
Ga18 0.00060 -0.00002 0.00054
Ga19 0.00041 0.00000 -0.00067
Ga20 -0.00023 -0.00005 0.00106
Ga21 0.00381 -0.01303 -0.00542
Ga22 0.00094 -0.00001 -0.00011
Ga23 0.00078 0.00000 0.00023
Ga24 0.00021 -0.00007 0.00137
Ga25 0.00041 0.00055 -0.00258
Ga26 0.00006 0.00003 0.00003
Ba1 0.00043 0.00002 0.00147
Ba2 -0.00199 -0.00070 0.00135
Ba3 -0.00087 0.00073 0.00169
Ba4 -0.00296 -0.00495 -0.00549
Ba5 -0.00035 0.00001 0.00029
Ba6 -0.01148 0.00037 -0.00827
Ta1 -0.00063 -0.00014 0.00264
Ta2 0.00017 0.00025 -0.00218
Ta3 -0.00012 0.00007 -0.00098
Ta4 -0.00159 -0.00006 0.00062
Ta5 0.00153 -0.00018 0.00010
Ta6 -0.00013 0.00012 -0.00119
Ta7 -0.00059 -0.00001 0.00024
Ta8 -0.00080 -0.00011 0.00046

Ga11 moved by 0.01316 0.00721 0.00000
Ga1 0.04864 0.00130 -0.00266
Ga2 0.00063 -0.00001 -0.00232
Ga3 0.00021 -0.00001 -0.00103
Ga4 0.00050 0.00007 0.00103
Ga5 -0.00036 -0.00050 -0.00208
Ga6 -0.00009 0.00019 -0.00037
Ga7 -0.00032 -0.00001 -0.00382
Ga8 -0.00099 0.00008 0.00047
Ga9 -0.00042 0.00003 -0.00056
Ga10 -0.00076 -0.00009 0.00056
Ga11 -0.09026 -0.04423 -0.00616
Ga12 0.00005 0.00003 0.00131
Ga13 -0.00016 0.00003 0.00000
Ga14 0.00194 0.00033 -0.00296
Ga15 0.00097 -0.00002 -0.00024
Ga16 0.00017 -0.00006 -0.00136
Ga17 0.02857 0.02596 -0.00656
Ga18 0.00086 0.00002 0.00039
Ga19 0.00028 0.00000 -0.00086
Ga20 -0.00082 0.00004 0.00050
Ga21 -0.00329 0.01292 0.00683
Ga22 0.00128 0.00001 -0.00024
Ga23 0.00065 0.00000 -0.00002
Ga24 0.00015 0.00008 0.00039
Ga25 0.00114 -0.00053 0.00121
Ga26 -0.00030 -0.00003 -0.00003
Ba1 0.00079 -0.00002 0.00191
Ba2 0.00271 0.00071 -0.00123
Ba3 -0.00069 -0.00075 0.00378
Ba4 -0.00082 0.00480 0.00496
Ba5 -0.00039 -0.00001 0.00045
Ba6 0.01213 -0.00040 0.00747
Ta1 -0.00067 0.00014 0.00256
Ta2 0.00034 -0.00025 -0.00177
Ta3 0.00009 -0.00007 0.00014
Ta4 -0.00176 0.00006 0.00057
Ta5 0.00067 0.00019 0.00108
Ta6 -0.00022 -0.00012 -0.00104
Ta7 -0.00055 0.00001 0.00007
Ta8 0.00007 0.00011 -0.00040

Ga11 moved by 0.00022 0.00000 -0.01500
Ga1 0.00646 0.00000 0.00396
Ga2 0.00098 0.00000 -0.00239
Ga3 0.00011 0.00000 -0.00084
Ga4 -0.00011 0.00000 0.00077
Ga5 -0.00010 0.00000 0.00019
Ga6 -0.00050 0.00000 0.00063
Ga7 -0.00047 0.00000 -0.00388
Ga8 -0.00143 0.00000 0.00044
Ga9 -0.00030 0.00000 -0.00050
Ga10 -0.00065 0.00000 -0.00066
Ga11 0.00444 0.00000 0.02609
Ga12 -0.00009 0.00000 0.00021
Ga13 -0.00006 0.00000 0.00004
Ga14 0.00262 0.00000 -0.00234
Ga15 0.00075 0.00000 -0.00030
Ga16 0.00063 0.00000 -0.00106
Ga17 -0.00857 0.00000 0.01038
Ga18 0.00060 0.00000 0.00011
Ga19 0.00040 0.00000 -0.00085
Ga20 0.00002 0.00000 0.00036
Ga21 0.00283 0.00000 -0.01918
Ga22 0.00118 0.00000 -0.00021
Ga23 0.00053 0.00000 0.00019
Ga24 0.00019 0.00000 0.00126
Ga25 0.00131 0.00000 -0.00270
Ga26 0.00020 0.00000 -0.00007
Ba1 0.00033 0.00000 0.00151
Ba2 0.00317 0.00000 -0.00374
Ba3 -0.00093 0.00000 0.00456
Ba4 -0.00613 0.00000 -0.00963
Ba5 -0.00044 0.00000 0.00027
Ba6 -0.00636 0.00000 -0.00516
Ta1 -0.00056 0.00000 0.00275
Ta2 0.00039 0.00000 -0.00011
Ta3 0.00070 0.00000 -0.00089
Ta4 -0.00190 0.00000 0.00033
Ta5 0.00200 0.00000 0.00091
Ta6 -0.00015 0.00000 -0.00110
Ta7 -0.00073 0.00000 0.00016
Ta8 -0.00034 0.00000 0.00047

Ga11 moved by -0.00022 0.00000 0.01500
Ga1 -0.00376 0.00000 -0.00223
Ga2 0.00056 0.00000 -0.00216
Ga3 0.00019 0.00000 -0.00107
Ga4 0.00046 0.00000 0.00070
Ga5 0.00008 0.00000 -0.00244
Ga6 -0.00075 0.00000 0.00057
Ga7 -0.00032 0.00000 -0.00358
Ga8 -0.00105 0.00000 0.00040
Ga9 -0.00045 0.00000 -0.00018
Ga10 -0.00063 0.00000 0.00073
Ga11 -0.00576 0.00000 -0.02693
Ga12 -0.00013 0.00000 0.00187
Ga13 -0.00013 0.00000 0.00006
Ga14 0.00178 0.00000 0.00147
Ga15 0.00113 0.00000 -0.00012
Ga16 0.00019 0.00000 -0.00142
Ga17 0.00575 0.00000 -0.00851
Ga18 0.00086 0.00000 0.00078
Ga19 0.00028 0.00000 -0.00068
Ga20 -0.00107 0.00000 0.00123
Ga21 -0.00229 0.00000 0.02077
Ga22 0.00102 0.00000 -0.00013
Ga23 0.00091 0.00000 0.00003
Ga24 0.00017 0.00000 0.00048
Ga25 0.00028 0.00000 0.00142
Ga26 -0.00043 0.00000 0.00004
Ba1 0.00089 0.00000 0.00188
Ba2 -0.00246 0.00000 0.00389
Ba3 -0.00065 0.00000 0.00100
Ba4 0.00223 0.00000 0.00906
Ba5 -0.00030 0.00000 0.00047
Ba6 0.00702 0.00000 0.00423
Ta1 -0.00073 0.00000 0.00244
Ta2 0.00009 0.00000 -0.00386
Ta3 -0.00072 0.00000 0.00000
Ta4 -0.00145 0.00000 0.00089
Ta5 0.00018 0.00000 0.00027
Ta6 -0.00021 0.00000 -0.00113
Ta7 -0.00040 0.00000 0.00015
Ta8 -0.00037 0.00000 -0.00043

Ga12 moved by -0.01316 -0.00721 0.00000
Ga1 0.00113 0.00003 0.00112
Ga2 0.00132 -0.00047 -0.00278
Ga3 0.00021 -0.00020 -0.00082
Ga4 0.00018 0.00000 0.00075
Ga5 -0.00017 0.00002 -0.00103
Ga6 -0.00060 0.00001 0.00065
Ga7 0.00031 -0.00012 -0.00273
Ga8 -0.02941 -0.02693 0.00395
Ga9 -0.00041 0.00001 -0.00033
Ga10 -0.00061 0.00001 -0.00020
Ga11 -0.00076 -0.00003 -0.00031
Ga12 0.07382 0.04128 0.01162
Ga13 -0.00009 0.00000 -0.00001
Ga14 0.00243 -0.00004 -0.00069
Ga15 0.00097 0.00003 -0.00045
Ga16 -0.01145 0.00315 -0.02180
Ga17 -0.00117 -0.00017 0.00098
Ga18 -0.01697 -0.00411 0.00117
Ga19 0.00016 -0.00001 -0.00105
Ga20 -0.00051 0.00003 0.00066
Ga21 0.00013 -0.00003 0.00080
Ga22 -0.00038 -0.00049 -0.00015
Ga23 0.00078 0.00008 0.00021
Ga24 0.00018 0.00001 0.00082
Ga25 0.00047 0.00003 -0.00105
Ga26 -0.00038 0.00065 0.00052
Ba1 -0.00120 -0.00722 0.01023
Ba2 -0.00353 -0.00571 -0.01036
Ba3 -0.00088 0.00001 0.00254
Ba4 -0.01077 0.00052 0.00757
Ba5 -0.00092 -0.00025 -0.00099
Ba6 0.00024 -0.00002 -0.00052
Ta1 -0.00145 -0.00015 0.00331
Ta2 0.00023 -0.00005 -0.00172
Ta3 -0.00008 0.00003 -0.00008
Ta4 -0.00137 0.00004 0.00090
Ta5 0.00111 -0.00001 0.00064
Ta6 -0.00012 0.00002 -0.00124
Ta7 -0.00038 0.00010 0.00005
Ta8 -0.00006 -0.00003 -0.00017

Ga12 moved by 0.01316 0.00721 0.00000
Ga1 0.00136 -0.00003 0.00068
Ga2 0.00022 0.00047 -0.00174
Ga3 0.00007 0.00018 -0.00109
Ga4 0.00017 0.00000 0.00071
Ga5 0.00015 -0.00002 -0.00123
Ga6 -0.00068 -0.00001 0.00054
Ga7 -0.00108 0.00012 -0.00473
Ga8 0.02627 0.02512 -0.00356
Ga9 -0.00035 -0.00001 -0.00036
Ga10 -0.00069 -0.00001 0.00027
Ga11 -0.00046 0.00003 -0.00034
Ga12 -0.07436 -0.03996 -0.00894
Ga13 -0.00011 -0.00001 0.00013
Ga14 0.00200 0.00003 -0.00019
Ga15 0.00090 -0.00002 0.00002
Ga16 0.01210 -0.00303 0.01893
Ga17 -0.00149 0.00017 0.00089
Ga18 0.01964 0.00407 -0.00029
Ga19 0.00053 0.00001 -0.00048
Ga20 -0.00055 -0.00003 0.00089
Ga21 0.00042 0.00003 0.00051
Ga22 0.00268 0.00051 -0.00019
Ga23 0.00065 -0.00008 -0.00001
Ga24 0.00018 -0.00001 0.00093
Ga25 0.00109 -0.00004 -0.00029
Ga26 0.00011 -0.00071 -0.00058
Ba1 0.00246 0.00742 -0.00700
Ba2 0.00428 0.00595 0.01079
Ba3 -0.00069 -0.00001 0.00293
Ba4 0.00683 -0.00049 -0.00766
Ba5 0.00016 0.00024 0.00176
Ba6 0.00026 0.00002 -0.00054
Ta1 0.00014 0.00015 0.00190
Ta2 0.00028 0.00005 -0.00222
Ta3 0.00006 -0.00004 -0.00077
Ta4 -0.00197 -0.00004 0.00029
Ta5 0.00109 0.00001 0.00054
Ta6 -0.00024 -0.00002 -0.00098
Ta7 -0.00076 -0.00010 0.00024
Ta8 -0.00067 0.00003 0.00022

Ga12 moved by 0.00022 0.00000 -0.01500
Ga1 0.00141 0.00000 0.00088
Ga2 -0.00022 0.00000 -0.00489
Ga3 0.00060 0.00000 -0.00121
Ga4 0.00027 0.00000 0.00071
Ga5 0.00030 0.00000 -0.00106
Ga6 -0.00071 0.00000 0.00080
Ga7 -0.00069 0.00000 -0.00343
Ga8 -0.00564 0.00000 0.00899
Ga9 -0.00041 0.00000 -0.00032
Ga10 -0.00063 0.00000 -0.00012
Ga11 -0.00090 0.00000 -0.00116
Ga12 0.01073 0.00000 0.06144
Ga13 0.00061 0.00000 -0.00014
Ga14 0.00265 0.00000 -0.00112
Ga15 0.00077 0.00000 -0.00016
Ga16 -0.00852 0.00000 -0.03306
Ga17 -0.00108 0.00000 0.00078
Ga18 0.00119 0.00000 -0.00080
Ga19 0.00041 0.00000 -0.00041
Ga20 -0.00065 0.00000 0.00085
Ga21 0.00032 0.00000 0.00043
Ga22 0.00129 0.00000 0.00058
Ga23 0.00065 0.00000 0.00035
Ga24 0.00019 0.00000 0.00110
Ga25 0.00045 0.00000 -0.00229
Ga26 -0.00267 0.00000 -0.00440
Ba1 0.00737 0.00000 -0.01091
Ba2 -0.00732 0.00000 -0.01010
Ba3 -0.00109 0.00000 0.00281
Ba4 0.00194 0.00000 -0.00220
Ba5 -0.00023 0.00000 -0.00130
Ba6 0.00021 0.00000 -0.00015
Ta1 0.00101 0.00000 0.00145
Ta2 0.00014 0.00000 -0.00189
Ta3 0.00022 0.00000 -0.00069
Ta4 -0.00172 0.00000 0.00062
Ta5 0.00100 0.00000 0.00054
Ta6 -0.00026 0.00000 -0.00086
Ta7 -0.00050 0.00000 0.00049
Ta8 -0.00050 0.00000 -0.00018

Ga12 moved by -0.00022 0.00000 0.01500
Ga1 0.00108 0.00000 0.00095
Ga2 0.00172 0.00000 0.00027
Ga3 -0.00030 0.00000 -0.00071
Ga4 0.00008 0.00000 0.00075
Ga5 -0.00033 0.00000 -0.00119
Ga6 -0.00057 0.00000 0.00038
Ga7 -0.00012 0.00000 -0.00407
Ga8 0.00329 0.00000 -0.00798
Ga9 -0.00035 0.00000 -0.00037
Ga10 -0.00068 0.00000 0.00020
Ga11 -0.00031 0.00000 0.00051
Ga12 -0.01019 0.00000 -0.05835
Ga13 -0.00082 0.00000 0.00025
Ga14 0.00178 0.00000 0.00025
Ga15 0.00109 0.00000 -0.00026
Ga16 0.00836 0.00000 0.02942
Ga17 -0.00158 0.00000 0.00105
Ga18 0.00014 0.00000 0.00174
Ga19 0.00028 0.00000 -0.00113
Ga20 -0.00041 0.00000 0.00070
Ga21 0.00023 0.00000 0.00089
Ga22 0.00092 0.00000 -0.00089
Ga23 0.00077 0.00000 -0.00014
Ga24 0.00016 0.00000 0.00065
Ga25 0.00111 0.00000 0.00096
Ga26 0.00246 0.00000 0.00445
Ba1 -0.00602 0.00000 0.01414
Ba2 0.00822 0.00000 0.01047
Ba3 -0.00047 0.00000 0.00266
Ba4 -0.00587 0.00000 0.00188
Ba5 -0.00047 0.00000 0.00210
Ba6 0.00028 0.00000 -0.00092
Ta1 -0.00224 0.00000 0.00364
Ta2 0.00036 0.00000 -0.00206
Ta3 -0.00024 0.00000 -0.00015
Ta4 -0.00163 0.00000 0.00057
Ta5 0.00120 0.00000 0.00062
Ta6 -0.00010 0.00000 -0.00133
Ta7 -0.00064 0.00000 -0.00017
Ta8 -0.00022 0.00000 0.00023

Ga13 moved by -0.01316 -0.00721 0.00000
Ga1 0.00125 0.00003 0.00093
Ga2 0.00115 -0.00020 -0.00284
Ga3 -0.00729 0.00003 0.01244
Ga4 -0.00003 -0.00010 0.00068
Ga5 0.00046 0.00000 -0.00074
Ga6 -0.00092 0.00004 0.00048
Ga7 -0.00234 -0.00187 -0.00064
Ga8 -0.00117 0.00001 0.00032
Ga9 -0.00045 0.00008 -0.00105
Ga10 -0.00082 -0.00001 -0.00028
Ga11 -0.00054 -0.00003 -0.00029
Ga12 -0.00010 0.00000 0.00168
Ga13 0.12086 0.02992 0.00190
Ga14 0.00231 -0.00004 -0.00030
Ga15 -0.01217 -0.02292 -0.00995
Ga16 0.00037 -0.00038 -0.00196
Ga17 -0.00131 0.00001 0.00078
Ga18 0.00046 -0.00006 -0.00035
Ga19 -0.04927 0.00049 0.00534
Ga20 -0.00034 0.00006 0.00132
Ga21 0.00019 0.00002 0.00071
Ga22 0.00201 -0.00016 -0.00034
Ga23 0.00227 -0.00015 0.00240
Ga24 0.00009 -0.00003 0.00113
Ga25 0.00058 -0.00001 -0.00080
Ga26 -0.00014 -0.00004 -0.00014
Ba1 0.00065 -0.00040 0.00171
Ba2 0.00005 -0.00002 -0.00002
Ba3 -0.00077 -0.00005 0.00274
Ba4 -0.00169 -0.00002 -0.00002
Ba5 -0.00315 -0.00484 -0.00393
Ba6 0.00024 -0.00002 -0.00047
Ta1 -0.02657 0.00134 0.00223
Ta2 0.00073 -0.00002 -0.00340
Ta3 -0.00114 -0.00031 -0.00017
Ta4 -0.00844 -0.00322 0.00293
Ta5 0.00172 0.00031 0.00105
Ta6 -0.00396 0.00035 -0.00019
Ta7 -0.00977 0.00293 -0.01220
Ta8 -0.00301 -0.00072 -0.00073

Ga13 moved by 0.01316 0.00721 0.00000
Ga1 0.00124 -0.00003 0.00087
Ga2 0.00041 0.00019 -0.00170
Ga3 0.00766 0.00006 -0.01425
Ga4 0.00038 0.00010 0.00078
Ga5 -0.00048 0.00000 -0.00151
Ga6 -0.00035 -0.00005 0.00071
Ga7 0.00153 0.00185 -0.00683
Ga8 -0.00133 -0.00001 0.00053
Ga9 -0.00029 -0.00006 0.00039
Ga10 -0.00048 0.00001 0.00034
Ga11 -0.00067 0.00003 -0.00035
Ga12 -0.00011 -0.00001 0.00042
Ga13 -0.12215 -0.02897 -0.00054
Ga14 0.00214 0.00004 -0.00057
Ga15 0.01361 0.02149 0.00911
Ga16 0.00044 0.00037 -0.00051
Ga17 -0.00135 -0.00001 0.00110
Ga18 0.00099 0.00006 0.00126
Ga19 0.05286 -0.00080 -0.00744
Ga20 -0.00071 -0.00007 0.00023
Ga21 0.00035 -0.00002 0.00061
Ga22 0.00020 0.00016 0.00003
Ga23 -0.00087 0.00014 -0.00223
Ga24 0.00027 0.00003 0.00061
Ga25 0.00097 0.00001 -0.00056
Ga26 -0.00009 0.00005 0.00013
Ba1 0.00057 0.00041 0.00169
Ba2 0.00060 0.00002 0.00023
Ba3 -0.00080 0.00005 0.00271
Ba4 -0.00204 0.00002 -0.00033
Ba5 0.00248 0.00506 0.00478
Ba6 0.00024 0.00002 -0.00059
Ta1 0.02389 -0.00134 0.00292
Ta2 -0.00024 0.00005 -0.00054
Ta3 0.00115 0.00033 -0.00068
Ta4 0.00514 0.00359 -0.00172
Ta5 0.00048 -0.00031 0.00010
Ta6 0.00360 -0.00031 -0.00220
Ta7 0.00844 -0.00288 0.01215
Ta8 0.00231 0.00072 0.00082

Ga13 moved by 0.00022 0.00000 -0.01500
Ga1 0.00111 0.00000 0.00103
Ga2 0.00094 0.00000 -0.00038
Ga3 0.00879 0.00000 -0.03360
Ga4 0.00043 0.00000 0.00070
Ga5 -0.00018 0.00000 -0.00088
Ga6 -0.00055 0.00000 0.00076
Ga7 0.00198 0.00000 -0.00448
Ga8 -0.00131 0.00000 0.00054
Ga9 -0.00049 0.00000 -0.00033
Ga10 -0.00046 0.00000 -0.00016
Ga11 -0.00054 0.00000 -0.00033
Ga12 -0.00019 0.00000 0.00084
Ga13 0.00003 0.00000 0.08266
Ga14 0.00231 0.00000 -0.00041
Ga15 -0.01099 0.00000 -0.00475
Ga16 0.00019 0.00000 -0.00130
Ga17 -0.00143 0.00000 0.00105
Ga18 0.00097 0.00000 0.00063
Ga19 0.01366 0.00000 -0.00156
Ga20 -0.00075 0.00000 0.00090
Ga21 0.00033 0.00000 0.00068
Ga22 0.00164 0.00000 -0.00021
Ga23 0.00183 0.00000 -0.00485
Ga24 -0.00001 0.00000 0.00038
Ga25 0.00086 0.00000 -0.00075
Ga26 -0.00026 0.00000 0.00011
Ba1 0.00039 0.00000 0.00221
Ba2 0.00044 0.00000 0.00014
Ba3 -0.00065 0.00000 0.00275
Ba4 -0.00193 0.00000 -0.00021
Ba5 -0.00949 0.00000 -0.00912
Ba6 0.00015 0.00000 -0.00055
Ta1 0.00412 0.00000 0.00333
Ta2 -0.00020 0.00000 -0.00401
Ta3 -0.00013 0.00000 -0.00227
Ta4 0.00293 0.00000 -0.00513
Ta5 0.00042 0.00000 -0.00178
Ta6 -0.00167 0.00000 -0.00212
Ta7 -0.01275 0.00000 -0.01760
Ta8 0.00046 0.00000 -0.00196

Ga13 moved by -0.00022 0.00000 0.01500
Ga1 0.00139 0.00000 0.00077
Ga2 0.00060 0.00000 -0.00413
Ga3 -0.00953 0.00000 0.03368
Ga4 -0.00009 0.00000 0.00076
Ga5 0.00014 0.00000 -0.00137
Ga6 -0.00073 0.00000 0.00044
Ga7 -0.00277 0.00000 -0.00304
Ga8 -0.00120 0.00000 0.00031
Ga9 -0.00026 0.00000 -0.00036
Ga10 -0.00084 0.00000 0.00023
Ga11 -0.00068 0.00000 -0.00031
Ga12 -0.00002 0.00000 0.00126
Ga13 0.00138 0.00000 -0.08407
Ga14 0.00214 0.00000 -0.00046
Ga15 0.01287 0.00000 0.00463
Ga16 0.00059 0.00000 -0.00120
Ga17 -0.00122 0.00000 0.00084
Ga18 0.00049 0.00000 0.00032
Ga19 -0.01322 0.00000 0.00030
Ga20 -0.00030 0.00000 0.00066
Ga21 0.00021 0.00000 0.00063
Ga22 0.00054 0.00000 -0.00010
Ga23 -0.00039 0.00000 0.00498
Ga24 0.00037 0.00000 0.00135
Ga25 0.00069 0.00000 -0.00060
Ga26 0.00002 0.00000 -0.00011
Ba1 0.00082 0.00000 0.00120
Ba2 0.00021 0.00000 0.00007
Ba3 -0.00091 0.00000 0.00271
Ba4 -0.00181 0.00000 -0.00014
Ba5 0.00897 0.00000 0.01006
Ba6 0.00034 0.00000 -0.00051
Ta1 -0.00531 0.00000 0.00196
Ta2 0.00071 0.00000 0.00002
Ta3 0.00008 0.00000 0.00146
Ta4 -0.00610 0.00000 0.00601
Ta5 0.00179 0.00000 0.00290
Ta6 0.00141 0.00000 -0.00013
Ta7 0.01074 0.00000 0.01694
Ta8 -0.00115 0.00000 0.00202

Ga14 moved by -0.01316 -0.00721 0.00000
Ga1 0.00402 -0.01219 0.00118
Ga2 0.00086 0.00004 -0.00235
Ga3 0.00008 -0.00001 -0.00088
Ga4 -0.00025 -0.00040 0.00045
Ga5 -0.00066 -0.00039 0.00038
Ga6 -0.00935 -0.00197 0.01311
Ga7 -0.00045 -0.00004 -0.00351
Ga8 -0.00138 0.00006 0.00008
Ga9 -0.00030 0.00006 -0.00078
Ga10 -0.00106 -0.00015 0.00068
Ga11 -0.00032 -0.00034 0.00005
Ga12 0.00010 -0.00004 0.00142
Ga13 -0.00001 -0.00004 0.00013
Ga14 0.08533 0.01793 0.00658
Ga15 0.00100 0.00004 -0.00037
Ga16 0.00023 -0.00005 -0.00108
Ga17 -0.00389 -0.00033 -0.00072
Ga18 0.00042 -0.00001 0.00041
Ga19 0.00048 -0.00003 -0.00073
Ga20 -0.00006 -0.00013 0.00067
Ga21 -0.04484 0.00113 0.00431
Ga22 0.00126 -0.00003 -0.00007
Ga23 0.00098 -0.00001 0.00005
Ga24 0.00046 -0.00009 0.00097
Ga25 -0.01141 0.00449 -0.01211
Ga26 0.00014 0.00003 -0.00009
Ba1 0.00055 0.00000 0.00183
Ba2 -0.00010 0.00008 -0.00194
Ba3 -0.00341 -0.00392 -0.00687
Ba4 -0.00216 0.00034 -0.00243
Ba5 -0.00034 -0.00001 0.00055
Ba6 -0.01377 -0.00385 -0.00006
Ta1 -0.00089 0.00006 0.00290
Ta2 0.00002 0.00036 -0.00074
Ta3 -0.00050 -0.00019 -0.00009
Ta4 -0.00182 0.00013 0.00058
Ta5 0.00151 -0.00056 -0.00053
Ta6 0.00007 0.00014 -0.00113
Ta7 -0.00013 0.00013 0.00036
Ta8 -0.00037 -0.00027 -0.00019

Ga14 moved by 0.01316 0.00721 0.00000
Ga1 -0.00157 0.01226 0.00054
Ga2 0.00070 -0.00004 -0.00220
Ga3 0.00023 0.00001 -0.00103
Ga4 0.00058 0.00038 0.00101
Ga5 0.00062 0.00039 -0.00262
Ga6 0.00817 0.00203 -0.01172
Ga7 -0.00034 0.00004 -0.00394
Ga8 -0.00110 -0.00006 0.00075
Ga9 -0.00046 -0.00006 0.00009
Ga10 -0.00022 0.00015 -0.00062
Ga11 -0.00090 0.00033 -0.00070
Ga12 -0.00033 0.00004 0.00066
Ga13 -0.00018 0.00004 -0.00002
Ga14 -0.08309 -0.01782 -0.00732
Ga15 0.00088 -0.00004 -0.00006
Ga16 0.00059 0.00005 -0.00140
Ga17 0.00125 0.00035 0.00261
Ga18 0.00104 0.00001 0.00050
Ga19 0.00021 0.00003 -0.00080
Ga20 -0.00097 0.00013 0.00089
Ga21 0.04788 -0.00138 -0.00315
Ga22 0.00096 0.00003 -0.00027
Ga23 0.00045 0.00001 0.00016
Ga24 -0.00010 0.00008 0.00080
Ga25 0.01293 -0.00435 0.01034
Ga26 -0.00038 -0.00003 0.00008
Ba1 0.00066 0.00000 0.00157
Ba2 0.00076 -0.00008 0.00217
Ba3 0.00189 0.00414 0.01252
Ba4 -0.00158 -0.00033 0.00212
Ba5 -0.00040 0.00001 0.00019
Ba6 0.01387 0.00352 -0.00093
Ta1 -0.00040 -0.00006 0.00230
Ta2 0.00048 -0.00037 -0.00323
Ta3 0.00047 0.00019 -0.00074
Ta4 -0.00153 -0.00013 0.00062
Ta5 0.00071 0.00056 0.00171
Ta6 -0.00042 -0.00014 -0.00109
Ta7 -0.00099 -0.00013 -0.00007
Ta8 -0.00036 0.00027 0.00024

Ga14 moved by 0.00022 0.00000 -0.01500
Ga1 0.01012 0.00000 -0.02105
Ga2 0.00086 0.00000 -0.00225
Ga3 0.00024 0.00000 -0.00084
Ga4 -0.00138 0.00000 0.00062
Ga5 -0.00009 0.00000 0.00125
Ga6 0.01258 0.00000 -0.03000
Ga7 -0.00061 0.00000 -0.00390
Ga8 -0.00133 0.00000 0.00025
Ga9 -0.00034 0.00000 -0.00025
Ga10 -0.00159 0.00000 -0.00004
Ga11 0.00223 0.00000 -0.00221
Ga12 -0.00040 0.00000 0.00035
Ga13 0.00005 0.00000 0.00008
Ga14 0.00994 0.00000 0.10631
Ga15 0.00097 0.00000 -0.00023
Ga16 0.00057 0.00000 -0.00116
Ga17 -0.00224 0.00000 0.00065
Ga18 0.00088 0.00000 0.00002
Ga19 0.00037 0.00000 -0.00063
Ga20 0.00017 0.00000 -0.00031
Ga21 0.00729 0.00000 -0.00140
Ga22 0.00084 0.00000 -0.00016
Ga23 0.00072 0.00000 0.00016
Ga24 0.00028 0.00000 0.00099
Ga25 -0.02814 0.00000 -0.03917
Ga26 -0.00007 0.00000 -0.00006
Ba1 0.00059 0.00000 0.00170
Ba2 0.00030 0.00000 -0.00216
Ba3 -0.01112 0.00000 -0.00862
Ba4 -0.00208 0.00000 0.00118
Ba5 -0.00035 0.00000 0.00016
Ba6 0.00204 0.00000 0.00062
Ta1 -0.00058 0.00000 0.00279
Ta2 0.00138 0.00000 -0.00431
Ta3 -0.00066 0.00000 -0.00027
Ta4 -0.00198 0.00000 0.00016
Ta5 0.00192 0.00000 0.00251
Ta6 -0.00013 0.00000 -0.00097
Ta7 -0.00050 0.00000 0.00064
Ta8 -0.00076 0.00000 -0.00048

Ga14 moved by -0.00022 0.00000 0.01500
Ga1 -0.00748 0.00000 0.02234
Ga2 0.00070 0.00000 -0.00230
Ga3 0.00006 0.00000 -0.00107
Ga4 0.00166 0.00000 0.00090
Ga5 0.00005 0.00000 -0.00346
Ga6 -0.01493 0.00000 0.03303
Ga7 -0.00017 0.00000 -0.00356
Ga8 -0.00116 0.00000 0.00058
Ga9 -0.00043 0.00000 -0.00043
Ga10 0.00031 0.00000 0.00009
Ga11 -0.00346 0.00000 0.00153
Ga12 0.00019 0.00000 0.00174
Ga13 -0.00026 0.00000 0.00003
Ga14 -0.00302 0.00000 -0.10733
Ga15 0.00090 0.00000 -0.00020
Ga16 0.00024 0.00000 -0.00132
Ga17 -0.00039 0.00000 0.00113
Ga18 0.00057 0.00000 0.00089
Ga19 0.00032 0.00000 -0.00090
Ga20 -0.00120 0.00000 0.00186
Ga21 -0.00711 0.00000 0.00279
Ga22 0.00137 0.00000 -0.00017
Ga23 0.00070 0.00000 0.00002
Ga24 0.00008 0.00000 0.00086
Ga25 0.02829 0.00000 0.03626
Ga26 -0.00016 0.00000 0.00005
Ba1 0.00063 0.00000 0.00169
Ba2 0.00030 0.00000 0.00233
Ba3 0.00978 0.00000 0.01434
Ba4 -0.00163 0.00000 -0.00155
Ba5 -0.00039 0.00000 0.00058
Ba6 -0.00154 0.00000 -0.00164
Ta1 -0.00072 0.00000 0.00241
Ta2 -0.00086 0.00000 0.00028
Ta3 0.00062 0.00000 -0.00053
Ta4 -0.00137 0.00000 0.00101
Ta5 0.00033 0.00000 -0.00128
Ta6 -0.00021 0.00000 -0.00124
Ta7 -0.00062 0.00000 -0.00033
Ta8 0.00002 0.00000 0.00053

Ga15 moved by -0.01316 -0.00721 0.00000
Ga1 0.00124 0.00000 0.00083
Ga2 0.00150 0.00056 -0.00200
Ga3 0.00010 -0.00025 -0.00197
Ga4 0.00073 -0.00010 0.00070
Ga5 -0.00026 0.00005 -0.00112
Ga6 -0.00039 0.00006 0.00076
Ga7 -0.00272 -0.00032 0.00522
Ga8 -0.00125 -0.00002 0.00053
Ga9 -0.00074 0.00048 -0.00164
Ga10 -0.00088 0.00015 -0.00083
Ga11 -0.00064 0.00002 -0.00049
Ga12 -0.00007 0.00003 0.00091
Ga13 -0.01277 -0.02149 -0.01043
Ga14 0.00228 0.00004 -0.00040
Ga15 0.13314 0.08044 -0.00836
Ga16 0.00030 0.00012 -0.00149
Ga17 -0.00142 -0.00002 0.00087
Ga18 0.00092 0.00007 0.00047
Ga19 -0.00402 -0.00055 -0.00181
Ga20 -0.00046 -0.00012 0.00055
Ga21 0.00036 0.00002 0.00071
Ga22 0.00071 0.00029 0.00019
Ga23 -0.00117 -0.00066 0.00122
Ga24 0.00003 0.00016 0.00070
Ga25 0.00089 0.00000 -0.00064
Ga26 -0.00032 -0.00008 -0.00004
Ba1 0.00046 -0.00040 0.00178
Ba2 0.00017 -0.00002 0.00032
Ba3 -0.00084 -0.00005 0.00281
Ba4 -0.00181 0.00002 0.00004
Ba5 -0.00102 0.00032 -0.00011
Ba6 0.00014 0.00002 -0.00051
Ta1 -0.01396 -0.02046 0.01048
Ta2 0.00009 0.00113 -0.00102
Ta3 -0.00028 0.00062 0.00325
Ta4 -0.04228 0.00099 0.01427
Ta5 0.00366 -0.00123 -0.00279
Ta6 -0.06014 0.00123 -0.00897
Ta7 0.00351 -0.04016 0.00004
Ta8 -0.00279 -0.00090 -0.00202

Ga15 moved by 0.01316 0.00721 0.00000
Ga1 0.00126 0.00000 0.00098
Ga2 0.00002 -0.00054 -0.00255
Ga3 0.00020 0.00024 0.00004
Ga4 -0.00038 0.00010 0.00076
Ga5 0.00022 -0.00006 -0.00113
Ga6 -0.00088 -0.00006 0.00044
Ga7 0.00188 0.00029 -0.01247
Ga8 -0.00124 0.00002 0.00031
Ga9 -0.00001 -0.00049 0.00092
Ga10 -0.00041 -0.00015 0.00091
Ga11 -0.00058 -0.00002 -0.00016
Ga12 -0.00014 -0.00003 0.00119
Ga13 0.01301 0.02292 0.01089
Ga14 0.00217 -0.00004 -0.00047
Ga15 -0.13042 -0.07992 0.00892
Ga16 0.00051 -0.00012 -0.00099
Ga17 -0.00124 0.00002 0.00101
Ga18 0.00053 -0.00007 0.00045
Ga19 0.00466 0.00062 0.00029
Ga20 -0.00059 0.00013 0.00102
Ga21 0.00019 -0.00003 0.00061
Ga22 0.00151 -0.00030 -0.00051
Ga23 0.00263 0.00068 -0.00103
Ga24 0.00034 -0.00017 0.00105
Ga25 0.00066 0.00000 -0.00071
Ga26 0.00008 0.00008 0.00003
Ba1 0.00076 0.00041 0.00159
Ba2 0.00048 0.00002 -0.00011
Ba3 -0.00072 0.00005 0.00266
Ba4 -0.00192 -0.00002 -0.00039
Ba5 0.00030 -0.00030 0.00084
Ba6 0.00034 -0.00002 -0.00054
Ta1 0.01216 0.01898 -0.00479
Ta2 0.00042 -0.00113 -0.00297
Ta3 0.00032 -0.00064 -0.00414
Ta4 0.04111 -0.00119 -0.01394
Ta5 -0.00152 0.00120 0.00388
Ta6 0.05682 -0.00100 0.00621
Ta7 -0.00454 0.03963 -0.00018
Ta8 0.00201 0.00089 0.00209

Ga15 moved by 0.00022 0.00000 -0.01500
Ga1 0.00129 0.00000 0.00082
Ga2 -0.00049 0.00000 -0.00155
Ga3 -0.00162 0.00000 -0.00504
Ga4 0.00020 0.00000 0.00047
Ga5 0.00050 0.00000 -0.00086
Ga6 -0.00069 0.00000 0.00056
Ga7 0.00457 0.00000 -0.01328
Ga8 -0.00134 0.00000 0.00069
Ga9 -0.00458 0.00000 -0.00381
Ga10 -0.00090 0.00000 -0.00153
Ga11 -0.00058 0.00000 -0.00041
Ga12 -0.00038 0.00000 0.00110
Ga13 -0.01074 0.00000 -0.00478
Ga14 0.00205 0.00000 -0.00045
Ga15 -0.01105 0.00000 0.06390
Ga16 0.00014 0.00000 -0.00125
Ga17 -0.00135 0.00000 0.00112
Ga18 0.00080 0.00000 0.00019
Ga19 -0.00122 0.00000 -0.00074
Ga20 0.00052 0.00000 0.00108
Ga21 0.00023 0.00000 0.00059
Ga22 0.00090 0.00000 -0.00038
Ga23 0.00254 0.00000 -0.00079
Ga24 -0.00007 0.00000 0.00087
Ga25 0.00072 0.00000 -0.00053
Ga26 0.00037 0.00000 0.00015
Ba1 0.00079 0.00000 0.00056
Ba2 0.00043 0.00000 -0.00006
Ba3 -0.00089 0.00000 0.00277
Ba4 -0.00185 0.00000 -0.00045
Ba5 -0.00128 0.00000 0.00133
Ba6 0.00027 0.00000 -0.00055
Ta1 0.01484 0.00000 -0.00577
Ta2 -0.00001 0.00000 -0.00258
Ta3 -0.00404 0.00000 -0.00153
Ta4 0.02287 0.00000 -0.00661
Ta5 0.00286 0.00000 0.00052
Ta6 -0.00841 0.00000 0.00215
Ta7 -0.00818 0.00000 -0.02483
Ta8 0.00277 0.00000 -0.00111

Ga15 moved by -0.00022 0.00000 0.01500
Ga1 0.00120 0.00000 0.00098
Ga2 0.00207 0.00000 -0.00301
Ga3 0.00196 0.00000 0.00317
Ga4 0.00012 0.00000 0.00096
Ga5 -0.00053 0.00000 -0.00141
Ga6 -0.00060 0.00000 0.00063
Ga7 -0.00573 0.00000 0.00628
Ga8 -0.00116 0.00000 0.00015
Ga9 0.00387 0.00000 0.00308
Ga10 -0.00039 0.00000 0.00160
Ga11 -0.00064 0.00000 -0.00024
Ga12 0.00016 0.00000 0.00100
Ga13 0.01054 0.00000 0.00457
Ga14 0.00241 0.00000 -0.00042
Ga15 0.01314 0.00000 -0.06390
Ga16 0.00066 0.00000 -0.00123
Ga17 -0.00130 0.00000 0.00075
Ga18 0.00066 0.00000 0.00073
Ga19 0.00191 0.00000 -0.00076
Ga20 -0.00157 0.00000 0.00049
Ga21 0.00031 0.00000 0.00073
Ga22 0.00135 0.00000 0.00007
Ga23 -0.00107 0.00000 0.00099
Ga24 0.00043 0.00000 0.00089
Ga25 0.00082 0.00000 -0.00081
Ga26 -0.00061 0.00000 -0.00014
Ba1 0.00041 0.00000 0.00285
Ba2 0.00022 0.00000 0.00027
Ba3 -0.00068 0.00000 0.00269
Ba4 -0.00188 0.00000 0.00009
Ba5 0.00059 0.00000 -0.00059
Ba6 0.00022 0.00000 -0.00051
Ta1 -0.01631 0.00000 0.01070
Ta2 0.00051 0.00000 -0.00149
Ta3 0.00395 0.00000 0.00067
Ta4 -0.02566 0.00000 0.00782
Ta5 -0.00077 0.00000 0.00084
Ta6 0.00809 0.00000 -0.00439
Ta7 0.00674 0.00000 0.02467
Ta8 -0.00345 0.00000 0.00120

Ga16 moved by -0.01316 -0.00721 0.00000
Ga1 0.00108 0.00003 0.00067
Ga2 -0.01385 -0.00215 0.01381
Ga3 0.00097 -0.00007 0.00148
Ga4 0.00006 0.00001 0.00050
Ga5 -0.00011 0.00000 -0.00114
Ga6 -0.00065 -0.00004 0.00055
Ga7 -0.00104 0.00024 -0.00284
Ga8 0.00092 -0.00890 0.00127
Ga9 -0.00023 0.00006 -0.00030
Ga10 -0.00057 -0.00004 0.00000
Ga11 -0.00038 0.00006 -0.00013
Ga12 -0.01184 0.00303 -0.00634
Ga13 -0.00013 -0.00038 -0.00012
Ga14 0.00204 -0.00005 -0.00030
Ga15 0.00083 0.00012 -0.00045
Ga16 0.08925 0.01397 0.00185
Ga17 -0.00130 -0.00006 0.00072
Ga18 -0.00074 -0.00056 -0.00050
Ga19 0.00105 -0.00002 -0.00017
Ga20 -0.00048 -0.00002 0.00078
Ga21 0.00046 0.00000 0.00075
Ga22 -0.04940 0.00134 -0.00582
Ga23 0.00075 0.00001 0.00006
Ga24 0.00026 0.00005 0.00082
Ga25 0.00070 -0.00003 0.00003
Ga26 -0.00060 -0.00049 0.00184
Ba1 -0.01262 -0.00359 0.00022
Ba2 -0.00023 0.00025 -0.00150
Ba3 -0.00069 0.00000 0.00279
Ba4 -0.00215 0.00012 -0.00132
Ba5 -0.00101 -0.00235 -0.00569
Ba6 0.00032 0.00000 -0.00052
Ta1 0.00167 -0.00083 -0.00040
Ta2 0.00025 0.00003 -0.00218
Ta3 -0.00055 0.00017 -0.00051
Ta4 -0.00159 0.00004 0.00088
Ta5 0.00106 -0.00007 0.00095
Ta6 0.00010 -0.00008 -0.00111
Ta7 -0.00094 0.00016 0.00109
Ta8 -0.00068 0.00003 0.00027

Ga16 moved by 0.01316 0.00721 0.00000
Ga1 0.00142 -0.00003 0.00114
Ga2 0.01546 0.00207 -0.01875
Ga3 -0.00069 0.00006 -0.00338
Ga4 0.00029 -0.00001 0.00095
Ga5 0.00008 0.00000 -0.00111
Ga6 -0.00063 0.00004 0.00064
Ga7 0.00027 -0.00025 -0.00464
Ga8 -0.00337 0.00895 -0.00035
Ga9 -0.00053 -0.00006 -0.00039
Ga10 -0.00073 0.00004 0.00007
Ga11 -0.00084 -0.00006 -0.00052
Ga12 0.01171 -0.00315 0.00880
Ga13 -0.00006 0.00037 0.00023
Ga14 0.00240 0.00005 -0.00058
Ga15 0.00104 -0.00012 0.00001
Ga16 -0.08630 -0.01429 -0.00393
Ga17 -0.00136 0.00006 0.00116
Ga18 0.00214 0.00056 0.00143
Ga19 -0.00036 0.00003 -0.00137
Ga20 -0.00057 0.00002 0.00078
Ga21 0.00009 -0.00001 0.00057
Ga22 0.04900 -0.00108 0.00523
Ga23 0.00067 -0.00001 0.00014
Ga24 0.00009 -0.00005 0.00093
Ga25 0.00085 0.00003 -0.00136
Ga26 0.00040 0.00048 -0.00183
Ba1 0.01417 0.00391 0.00313
Ba2 0.00087 -0.00024 0.00166
Ba3 -0.00088 0.00000 0.00267
Ba4 -0.00158 -0.00013 0.00095
Ba5 0.00025 0.00225 0.00635
Ba6 0.00017 0.00000 -0.00054
Ta1 -0.00296 0.00084 0.00555
Ta2 0.00026 -0.00003 -0.00176
Ta3 0.00053 -0.00018 -0.00033
Ta4 -0.00176 -0.00003 0.00031
Ta5 0.00114 0.00007 0.00023
Ta6 -0.00046 0.00006 -0.00109
Ta7 -0.00019 -0.00017 -0.00079
Ta8 -0.00004 -0.00003 -0.00022

Ga16 moved by 0.00022 0.00000 -0.01500
Ga1 0.00125 0.00000 0.00094
Ga2 0.01987 0.00000 -0.04187
Ga3 -0.00138 0.00000 -0.00010
Ga4 0.00013 0.00000 0.00062
Ga5 -0.00003 0.00000 -0.00108
Ga6 -0.00063 0.00000 0.00051
Ga7 0.00020 0.00000 -0.00555
Ga8 0.00537 0.00000 -0.01719
Ga9 -0.00031 0.00000 -0.00051
Ga10 -0.00064 0.00000 0.00020
Ga11 -0.00048 0.00000 -0.00015
Ga12 -0.02257 0.00000 -0.02978
Ga13 -0.00093 0.00000 -0.00001
Ga14 0.00241 0.00000 -0.00036
Ga15 0.00064 0.00000 -0.00022
Ga16 0.00084 0.00000 0.09713
Ga17 -0.00149 0.00000 0.00026
Ga18 0.00080 0.00000 0.00133
Ga19 0.00059 0.00000 -0.00044
Ga20 -0.00061 0.00000 0.00072
Ga21 0.00017 0.00000 0.00080
Ga22 0.00263 0.00000 -0.00340
Ga23 0.00046 0.00000 0.00013
Ga24 0.00019 0.00000 0.00091
Ga25 0.00076 0.00000 -0.00100
Ga26 0.00317 0.00000 0.00016
Ba1 0.00215 0.00000 0.00343
Ba2 0.00018 0.00000 -0.00224
Ba3 -0.00075 0.00000 0.00268
Ba4 -0.00209 0.00000 -0.00040
Ba5 -0.00557 0.00000 -0.00802
Ba6 0.00023 0.00000 -0.00053
Ta1 -0.00382 0.00000 0.00482
Ta2 0.00016 0.00000 -0.00182
Ta3 0.00015 0.00000 -0.00039
Ta4 -0.00261 0.00000 0.00062
Ta5 0.00134 0.00000 0.00015
Ta6 0.00045 0.00000 -0.00053
Ta7 -0.00002 0.00000 0.00017
Ta8 -0.00021 0.00000 -0.00004

Ga16 moved by -0.00022 0.00000 0.01500
Ga1 0.00124 0.00000 0.00086
Ga2 -0.01693 0.00000 0.03550
Ga3 0.00162 0.00000 -0.00182
Ga4 0.00022 0.00000 0.00084
Ga5 0.00000 0.00000 -0.00117
Ga6 -0.00065 0.00000 0.00068
Ga7 -0.00092 0.00000 -0.00198
Ga8 -0.00790 0.00000 0.01855
Ga9 -0.00044 0.00000 -0.00019
Ga10 -0.00066 0.00000 -0.00012
Ga11 -0.00074 0.00000 -0.00050
Ga12 0.02347 0.00000 0.03313
Ga13 0.00073 0.00000 0.00011
Ga14 0.00204 0.00000 -0.00052
Ga15 0.00122 0.00000 -0.00020
Ga16 -0.00274 0.00000 -0.09921
Ga17 -0.00116 0.00000 0.00162
Ga18 0.00067 0.00000 -0.00036
Ga19 0.00010 0.00000 -0.00110
Ga20 -0.00044 0.00000 0.00084
Ga21 0.00038 0.00000 0.00051
Ga22 -0.00007 0.00000 0.00313
Ga23 0.00097 0.00000 0.00007
Ga24 0.00017 0.00000 0.00084
Ga25 0.00079 0.00000 -0.00034
Ga26 -0.00343 0.00000 -0.00018
Ba1 -0.00100 0.00000 -0.00011
Ba2 0.00050 0.00000 0.00249
Ba3 -0.00082 0.00000 0.00277
Ba4 -0.00166 0.00000 0.00010
Ba5 0.00471 0.00000 0.00851
Ba6 0.00026 0.00000 -0.00054
Ta1 0.00266 0.00000 0.00018
Ta2 0.00035 0.00000 -0.00213
Ta3 -0.00018 0.00000 -0.00045
Ta4 -0.00075 0.00000 0.00056
Ta5 0.00086 0.00000 0.00103
Ta6 -0.00081 0.00000 -0.00165
Ta7 -0.00113 0.00000 0.00015
Ta8 -0.00052 0.00000 0.00008

Ga17 moved by -0.01316 -0.00721 0.00000
Ga1 0.00082 0.00049 0.00100
Ga2 0.00071 0.00000 -0.00209
Ga3 0.00024 -0.00004 -0.00087
Ga4 -0.00002 0.00006 0.00111
Ga5 0.00005 -0.00025 -0.00134
Ga6 0.00017 0.00004 0.00060
Ga7 -0.00040 0.00001 -0.00400
Ga8 -0.00115 0.00005 0.00010
Ga9 -0.00039 0.00001 -0.00053
Ga10 -0.00079 -0.00003 -0.00039
Ga11 -0.03052 -0.02599 -0.00690
Ga12 0.00005 -0.00017 0.00127
Ga13 -0.00008 0.00001 -0.00004
Ga14 -0.00031 -0.00034 -0.00129
Ga15 0.00085 -0.00002 -0.00024
Ga16 0.00043 -0.00006 -0.00138
Ga17 0.09577 0.03583 -0.02032
Ga18 0.00055 0.00003 0.00049
Ga19 0.00029 0.00003 -0.00088
Ga20 -0.00060 0.00001 0.00038
Ga21 -0.01806 0.00510 0.02816
Ga22 0.00121 0.00000 -0.00022
Ga23 0.00050 -0.00001 0.00018
Ga24 0.00005 0.00007 0.00052
Ga25 -0.03312 -0.00373 -0.00148
Ga26 -0.00048 -0.00007 -0.00015
Ba1 0.00057 -0.00001 0.00169
Ba2 -0.00298 -0.00551 0.01004
Ba3 -0.00099 -0.00075 0.00470
Ba4 -0.01051 0.00058 -0.00584
Ba5 -0.00046 -0.00001 0.00049
Ba6 -0.00056 -0.00548 -0.00487
Ta1 -0.00067 0.00009 0.00262
Ta2 0.00037 -0.00028 -0.00098
Ta3 0.00056 -0.00012 -0.00044
Ta4 -0.00171 0.00006 0.00058
Ta5 0.00115 0.00033 0.00136
Ta6 -0.00025 -0.00009 -0.00094
Ta7 -0.00046 0.00003 0.00003
Ta8 0.00017 0.00011 -0.00013

Ga17 moved by 0.01316 0.00721 0.00000
Ga1 0.00165 -0.00055 0.00082
Ga2 0.00085 0.00000 -0.00245
Ga3 0.00006 0.00004 -0.00103
Ga4 0.00037 -0.00006 0.00035
Ga5 -0.00009 0.00025 -0.00090
Ga6 -0.00146 -0.00005 0.00058
Ga7 -0.00038 -0.00001 -0.00346
Ga8 -0.00133 -0.00005 0.00074
Ga9 -0.00036 -0.00001 -0.00016
Ga10 -0.00051 0.00003 0.00046
Ga11 0.02858 0.02420 0.00654
Ga12 -0.00027 0.00017 0.00083
Ga13 -0.00012 -0.00001 0.00014
Ga14 0.00483 0.00034 0.00041
Ga15 0.00103 0.00002 -0.00019
Ga16 0.00038 0.00006 -0.00109
Ga17 -0.09938 -0.03438 0.02156
Ga18 0.00091 -0.00003 0.00043
Ga19 0.00039 -0.00003 -0.00065
Ga20 -0.00045 -0.00001 0.00117
Ga21 0.01831 -0.00487 -0.02621
Ga22 0.00101 0.00000 -0.00012
Ga23 0.00093 0.00001 0.00003
Ga24 0.00031 -0.00007 0.00123
Ga25 0.03679 0.00357 0.00016
Ga26 0.00023 0.00007 0.00014
Ba1 0.00065 0.00000 0.00170
Ba2 0.00367 0.00573 -0.01003
Ba3 -0.00057 0.00072 0.00076
Ba4 0.00656 -0.00054 0.00525
Ba5 -0.00029 0.00000 0.00025
Ba6 0.00105 0.00557 0.00392
Ta1 -0.00064 -0.00009 0.00258
Ta2 0.00013 0.00028 -0.00295
Ta3 -0.00059 0.00012 -0.00040
Ta4 -0.00164 -0.00006 0.00063
Ta5 0.00105 -0.00033 -0.00020
Ta6 -0.00011 0.00009 -0.00127
Ta7 -0.00067 -0.00004 0.00027
Ta8 -0.00089 -0.00011 0.00017

Ga17 moved by 0.00022 0.00000 -0.01500
Ga1 0.00274 0.00000 -0.00224
Ga2 0.00037 0.00000 -0.00232
Ga3 0.00037 0.00000 -0.00118
Ga4 0.00026 0.00000 0.00050
Ga5 0.00050 0.00000 -0.00066
Ga6 -0.00161 0.00000 0.00005
Ga7 -0.00051 0.00000 -0.00400
Ga8 -0.00101 0.00000 0.00019
Ga9 -0.00039 0.00000 -0.00032
Ga10 -0.00151 0.00000 0.00019
Ga11 0.00839 0.00000 0.00933
Ga12 -0.00005 0.00000 0.00094
Ga13 -0.00028 0.00000 0.00015
Ga14 0.00039 0.00000 -0.00068
Ga15 0.00086 0.00000 -0.00002
Ga16 0.00015 0.00000 -0.00193
Ga17 -0.02627 0.00000 0.05408
Ga18 0.00084 0.00000 -0.00051
Ga19 0.00032 0.00000 -0.00085
Ga20 -0.00105 0.00000 -0.00041
Ga21 0.01823 0.00000 -0.03245
Ga22 0.00095 0.00000 -0.00082
Ga23 0.00076 0.00000 -0.00012
Ga24 0.00014 0.00000 0.00083
Ga25 0.00181 0.00000 0.00245
Ga26 0.00006 0.00000 0.00008
Ba1 0.00041 0.00000 0.00230
Ba2 0.00646 0.00000 -0.01062
Ba3 -0.00057 0.00000 0.00121
Ba4 -0.00492 0.00000 -0.00339
Ba5 -0.00026 0.00000 0.00068
Ba6 -0.00373 0.00000 -0.01069
Ta1 -0.00045 0.00000 0.00240
Ta2 0.00026 0.00000 -0.00236
Ta3 -0.00077 0.00000 0.00042
Ta4 -0.00167 0.00000 0.00036
Ta5 0.00087 0.00000 0.00155
Ta6 -0.00010 0.00000 -0.00113
Ta7 0.00004 0.00000 0.00013
Ta8 -0.00006 0.00000 -0.00114

Ga17 moved by -0.00022 0.00000 0.01500
Ga1 -0.00024 0.00000 0.00405
Ga2 0.00117 0.00000 -0.00222
Ga3 -0.00007 0.00000 -0.00072
Ga4 0.00006 0.00000 0.00095
Ga5 -0.00055 0.00000 -0.00157
Ga6 0.00033 0.00000 0.00117
Ga7 -0.00027 0.00000 -0.00348
Ga8 -0.00146 0.00000 0.00064
Ga9 -0.00037 0.00000 -0.00037
Ga10 0.00022 0.00000 -0.00013
Ga11 -0.00947 0.00000 -0.01004
Ga12 -0.00014 0.00000 0.00120
Ga13 0.00008 0.00000 -0.00005
Ga14 0.00411 0.00000 -0.00018
Ga15 0.00102 0.00000 -0.00040
Ga16 0.00065 0.00000 -0.00056
Ga17 0.02480 0.00000 -0.05341
Ga18 0.00062 0.00000 0.00142
Ga19 0.00035 0.00000 -0.00068
Ga20 0.00001 0.00000 0.00198
Ga21 -0.01912 0.00000 0.03503
Ga22 0.00125 0.00000 0.00048
Ga23 0.00068 0.00000 0.00032
Ga24 0.00022 0.00000 0.00092
Ga25 -0.00044 0.00000 -0.00376
Ga26 -0.00033 0.00000 -0.00011
Ba1 0.00082 0.00000 0.00111
Ba2 -0.00559 0.00000 0.01058
Ba3 -0.00096 0.00000 0.00424
Ba4 0.00106 0.00000 0.00298
Ba5 -0.00049 0.00000 0.00006
Ba6 0.00433 0.00000 0.00982
Ta1 -0.00084 0.00000 0.00280
Ta2 0.00026 0.00000 -0.00161
Ta3 0.00074 0.00000 -0.00129
Ta4 -0.00167 0.00000 0.00083
Ta5 0.00133 0.00000 -0.00034
Ta6 -0.00024 0.00000 -0.00109
Ta7 -0.00117 0.00000 0.00019
Ta8 -0.00069 0.00000 0.00120

Ga18 moved by -0.01316 -0.00721 0.00000
Ga1 0.00112 -0.00001 0.00066
Ga2 0.00099 0.00014 -0.00112
Ga3 0.00088 -0.00064 -0.00161
Ga4 0.00020 -0.00002 0.00055
Ga5 0.00005 -0.00001 -0.00126
Ga6 -0.00069 0.00001 0.00061
Ga7 -0.00023 -0.00015 -0.00443
Ga8 -0.00118 0.00054 -0.00015
Ga9 -0.00033 0.00003 -0.00035
Ga10 -0.00065 0.00000 0.00021
Ga11 -0.00074 -0.00002 -0.00044
Ga12 -0.01902 -0.00408 0.00126
Ga13 -0.00036 -0.00006 0.00026
Ga14 0.00191 -0.00001 -0.00031
Ga15 0.00113 0.00007 -0.00015
Ga16 -0.00107 -0.00057 -0.00120
Ga17 -0.00151 0.00003 0.00103
Ga18 0.07507 0.04246 -0.00830
Ga19 0.00041 -0.00004 -0.00073
Ga20 -0.00052 0.00003 0.00086
Ga21 0.00044 -0.00007 0.00057
Ga22 -0.01006 0.00305 0.02003
Ga23 0.00074 -0.00004 -0.00005
Ga24 0.00025 0.00000 0.00094
Ga25 0.00108 -0.00014 0.00000
Ga26 -0.02925 -0.02663 -0.00485
Ba1 -0.00262 -0.00928 -0.00836
Ba2 -0.00227 -0.00490 0.00961
Ba3 -0.00079 0.00001 0.00303
Ba4 -0.00942 0.00053 -0.00652
Ba5 -0.00111 -0.00041 0.00138
Ba6 0.00034 0.00002 -0.00045
Ta1 -0.00051 0.00010 0.00236
Ta2 0.00025 0.00004 -0.00222
Ta3 -0.00005 -0.00003 -0.00053
Ta4 -0.00188 -0.00003 0.00011
Ta5 0.00115 -0.00003 0.00085
Ta6 -0.00044 0.00016 -0.00102
Ta7 -0.00082 0.00001 -0.00027
Ta8 -0.00048 -0.00004 -0.00001

Ga18 moved by 0.01316 0.00721 0.00000
Ga1 0.00137 0.00001 0.00113
Ga2 0.00060 -0.00013 -0.00342
Ga3 -0.00057 0.00065 -0.00028
Ga4 0.00015 0.00002 0.00091
Ga5 -0.00008 0.00001 -0.00100
Ga6 -0.00059 -0.00001 0.00058
Ga7 -0.00054 0.00015 -0.00301
Ga8 -0.00129 -0.00048 0.00095
Ga9 -0.00042 -0.00003 -0.00034
Ga10 -0.00065 0.00000 -0.00014
Ga11 -0.00047 0.00002 -0.00021
Ga12 0.01759 0.00411 0.00089
Ga13 0.00017 0.00006 -0.00015
Ga14 0.00253 0.00001 -0.00057
Ga15 0.00074 -0.00007 -0.00028
Ga16 0.00181 0.00055 -0.00127
Ga17 -0.00115 -0.00003 0.00084
Ga18 -0.07325 -0.04392 0.00970
Ga19 0.00028 0.00004 -0.00080
Ga20 -0.00053 -0.00003 0.00070
Ga21 0.00012 0.00007 0.00074
Ga22 0.01239 -0.00317 -0.02072
Ga23 0.00069 0.00004 0.00025
Ga24 0.00011 0.00000 0.00081
Ga25 0.00048 0.00015 -0.00134
Ga26 0.02971 0.02855 0.00442
Ba1 0.00378 0.00904 0.01156
Ba2 0.00283 0.00471 -0.00921
Ba3 -0.00078 -0.00001 0.00243
Ba4 0.00585 -0.00056 0.00641
Ba5 0.00036 0.00043 -0.00061
Ba6 0.00015 -0.00002 -0.00061
Ta1 -0.00079 -0.00009 0.00284
Ta2 0.00026 -0.00004 -0.00172
Ta3 0.00002 0.00003 -0.00032
Ta4 -0.00146 0.00003 0.00108
Ta5 0.00105 0.00003 0.00033
Ta6 0.00008 -0.00017 -0.00120
Ta7 -0.00032 0.00000 0.00057
Ta8 -0.00025 0.00004 0.00006

Ga18 moved by 0.00022 0.00000 -0.01500
Ga1 0.00148 0.00000 0.00073
Ga2 0.00007 0.00000 -0.00326
Ga3 0.00172 0.00000 -0.00168
Ga4 0.00031 0.00000 0.00072
Ga5 0.00003 0.00000 -0.00098
Ga6 -0.00077 0.00000 0.00054
Ga7 -0.00040 0.00000 -0.00365
Ga8 0.00042 0.00000 -0.00245
Ga9 -0.00037 0.00000 -0.00035
Ga10 -0.00071 0.00000 -0.00005
Ga11 -0.00052 0.00000 -0.00065
Ga12 0.00110 0.00000 -0.00023
Ga13 -0.00102 0.00000 0.00019
Ga14 0.00217 0.00000 -0.00088
Ga15 0.00095 0.00000 -0.00049
Ga16 -0.00066 0.00000 -0.00042
Ga17 -0.00129 0.00000 -0.00002
Ga18 -0.01118 0.00000 0.06271
Ga19 0.00009 0.00000 -0.00074
Ga20 -0.00063 0.00000 0.00070
Ga21 0.00012 0.00000 0.00035
Ga22 0.00943 0.00000 -0.03398
Ga23 0.00057 0.00000 0.00021
Ga24 0.00017 0.00000 0.00079
Ga25 0.00050 0.00000 -0.00196
Ga26 0.00636 0.00000 0.00784
Ba1 -0.00651 0.00000 -0.01063
Ba2 0.00681 0.00000 -0.01038
Ba3 -0.00077 0.00000 0.00289
Ba4 -0.00507 0.00000 -0.00313
Ba5 -0.00080 0.00000 -0.00105
Ba6 0.00007 0.00000 -0.00010
Ta1 -0.00070 0.00000 0.00231
Ta2 0.00005 0.00000 -0.00176
Ta3 -0.00003 0.00000 -0.00071
Ta4 -0.00157 0.00000 0.00064
Ta5 0.00135 0.00000 0.00007
Ta6 -0.00064 0.00000 -0.00084
Ta7 -0.00013 0.00000 -0.00017
Ta8 -0.00001 0.00000 -0.00013

Ga18 moved by -0.00022 0.00000 0.01500
Ga1 0.00101 0.00000 0.00108
Ga2 0.00150 0.00000 -0.00129
Ga3 -0.00141 0.00000 -0.00029
Ga4 0.00005 0.00000 0.00072
Ga5 -0.00007 0.00000 -0.00128
Ga6 -0.00051 0.00000 0.00065
Ga7 -0.00037 0.00000 -0.00380
Ga8 -0.00289 0.00000 0.00329
Ga9 -0.00038 0.00000 -0.00034
Ga10 -0.00059 0.00000 0.00013
Ga11 -0.00069 0.00000 0.00001
Ga12 -0.00119 0.00000 0.00229
Ga13 0.00081 0.00000 -0.00009
Ga14 0.00227 0.00000 0.00000
Ga15 0.00093 0.00000 0.00006
Ga16 0.00148 0.00000 -0.00207
Ga17 -0.00137 0.00000 0.00191
Ga18 0.01188 0.00000 -0.06039
Ga19 0.00060 0.00000 -0.00079
Ga20 -0.00042 0.00000 0.00085
Ga21 0.00046 0.00000 0.00095
Ga22 -0.00614 0.00000 0.03220
Ga23 0.00086 0.00000 0.00000
Ga24 0.00019 0.00000 0.00096
Ga25 0.00105 0.00000 0.00061
Ga26 -0.00675 0.00000 -0.00773
Ba1 0.00751 0.00000 0.01380
Ba2 -0.00641 0.00000 0.01082
Ba3 -0.00081 0.00000 0.00259
Ba4 0.00149 0.00000 0.00286
Ba5 0.00003 0.00000 0.00184
Ba6 0.00042 0.00000 -0.00098
Ta1 -0.00059 0.00000 0.00285
Ta2 0.00045 0.00000 -0.00218
Ta3 0.00000 0.00000 -0.00013
Ta4 -0.00179 0.00000 0.00056
Ta5 0.00084 0.00000 0.00109
Ta6 0.00030 0.00000 -0.00139
Ta7 -0.00101 0.00000 0.00045
Ta8 -0.00072 0.00000 0.00018

Ga19 moved by -0.01316 -0.00721 0.00000
Ga1 0.00119 0.00007 0.00097
Ga2 -0.00073 -0.00003 -0.00364
Ga3 -0.00142 0.00042 -0.00094
Ga4 0.00036 -0.00008 0.00074
Ga5 0.00000 -0.00005 -0.00126
Ga6 -0.00065 0.00013 0.00081
Ga7 -0.00364 -0.00116 -0.00565
Ga8 -0.00122 0.00007 0.00047
Ga9 -0.00077 0.00010 0.00113
Ga10 -0.00070 0.00013 -0.00023
Ga11 -0.00055 0.00000 -0.00027
Ga12 -0.00029 -0.00001 0.00110
Ga13 -0.05263 0.00080 0.01142
Ga14 0.00236 -0.00003 -0.00041
Ga15 -0.00346 -0.00060 -0.00167
Ga16 0.00111 -0.00003 -0.00101
Ga17 -0.00138 0.00003 0.00093
Ga18 0.00079 -0.00004 0.00024
Ga19 0.15336 0.04615 -0.02696
Ga20 -0.00039 -0.00007 0.00081
Ga21 0.00034 0.00005 0.00066
Ga22 0.00096 -0.00014 -0.00035
Ga23 -0.00012 0.00044 -0.00347
Ga24 0.00000 0.00018 0.00053
Ga25 0.00081 -0.00007 -0.00061
Ga26 -0.00014 0.00003 0.00018
Ba1 0.00063 0.00018 0.00215
Ba2 0.00021 0.00000 0.00017
Ba3 -0.00069 -0.00002 0.00256
Ba4 -0.00174 0.00001 -0.00021
Ba5 -0.00042 -0.00439 0.00377
Ba6 0.00019 0.00001 -0.00058
Ta1 -0.03535 -0.00131 -0.00977
Ta2 0.00057 -0.00073 -0.00291
Ta3 0.00150 -0.00039 -0.00143
Ta4 -0.01915 -0.01591 -0.00997
Ta5 0.00041 0.00060 0.00000
Ta6 -0.02625 -0.02458 0.01199
Ta7 -0.00348 0.00005 -0.00050
Ta8 -0.00963 0.00020 0.03119

Ga19 moved by 0.01316 0.00721 0.00000
Ga1 0.00130 -0.00007 0.00084
Ga2 0.00228 0.00002 -0.00090
Ga3 0.00170 -0.00041 -0.00099
Ga4 -0.00002 0.00007 0.00072
Ga5 -0.00002 0.00005 -0.00100
Ga6 -0.00063 -0.00013 0.00038
Ga7 0.00289 0.00115 -0.00182
Ga8 -0.00127 -0.00007 0.00037
Ga9 0.00002 -0.00010 -0.00181
Ga10 -0.00060 -0.00013 0.00030
Ga11 -0.00067 0.00000 -0.00038
Ga12 0.00008 0.00001 0.00099
Ga13 0.04950 -0.00049 -0.01065
Ga14 0.00209 0.00003 -0.00046
Ga15 0.00522 0.00057 0.00121
Ga16 -0.00030 0.00002 -0.00147
Ga17 -0.00127 -0.00003 0.00095
Ga18 0.00066 0.00004 0.00068
Ga19 -0.15260 -0.04676 0.02532
Ga20 -0.00065 0.00008 0.00076
Ga21 0.00021 -0.00005 0.00066
Ga22 0.00126 0.00014 0.00002
Ga23 0.00156 -0.00042 0.00365
Ga24 0.00036 -0.00017 0.00122
Ga25 0.00074 0.00007 -0.00075
Ga26 -0.00011 -0.00004 -0.00019
Ba1 0.00060 -0.00019 0.00122
Ba2 0.00044 0.00000 0.00005
Ba3 -0.00088 0.00002 0.00289
Ba4 -0.00199 -0.00001 -0.00013
Ba5 -0.00035 0.00429 -0.00297
Ba6 0.00030 -0.00001 -0.00047
Ta1 0.03649 0.00111 0.01568
Ta2 -0.00006 0.00070 -0.00106
Ta3 -0.00146 0.00036 0.00058
Ta4 0.01537 0.01484 0.01081
Ta5 0.00179 -0.00057 0.00121
Ta6 0.02692 0.02644 -0.01485
Ta7 0.00232 -0.00002 0.00067
Ta8 0.00879 -0.00035 -0.03131

Ga19 moved by 0.00022 0.00000 -0.01500
Ga1 0.00128 0.00000 0.00073
Ga2 0.00314 0.00000 -0.00334
Ga3 0.00135 0.00000 -0.00121
Ga4 0.00028 0.00000 0.00065
Ga5 -0.00021 0.00000 -0.00104
Ga6 -0.00047 0.00000 0.00059
Ga7 -0.00446 0.00000 -0.00617
Ga8 -0.00100 0.00000 0.00037
Ga9 0.00052 0.00000 -0.00211
Ga10 -0.00055 0.00000 -0.00021
Ga11 -0.00050 0.00000 -0.00040
Ga12 -0.00042 0.00000 0.00140
Ga13 0.00813 0.00000 -0.00105
Ga14 0.00226 0.00000 -0.00030
Ga15 -0.00017 0.00000 -0.00018
Ga16 0.00107 0.00000 -0.00090
Ga17 -0.00146 0.00000 0.00086
Ga18 0.00076 0.00000 0.00049
Ga19 -0.03270 0.00000 0.10792
Ga20 -0.00084 0.00000 -0.00030
Ga21 0.00015 0.00000 0.00063
Ga22 0.00122 0.00000 -0.00076
Ga23 -0.00145 0.00000 -0.00471
Ga24 0.00027 0.00000 0.00050
Ga25 0.00084 0.00000 -0.00060
Ga26 0.00000 0.00000 -0.00001
Ba1 0.00112 0.00000 0.00268
Ba2 0.00039 0.00000 -0.00016
Ba3 -0.00074 0.00000 0.00272
Ba4 -0.00183 0.00000 -0.00011
Ba5 0.00305 0.00000 -0.01276
Ba6 0.00016 0.00000 -0.00041
Ta1 -0.00600 0.00000 -0.00256
Ta2 -0.00123 0.00000 -0.00056
Ta3 -0.00052 0.00000 -0.00318
Ta4 -0.01555 0.00000 -0.00840
Ta5 0.00238 0.00000 -0.00142
Ta6 0.01490 0.00000 -0.00524
Ta7 -0.00319 0.00000 -0.00017
Ta8 0.03002 0.00000 -0.06129

Ga19 moved by -0.00022 0.00000 0.01500
Ga1 0.00121 0.00000 0.00107
Ga2 -0.00174 0.00000 -0.00120
Ga3 -0.00110 0.00000 -0.00071
Ga4 0.00006 0.00000 0.00081
Ga5 0.00019 0.00000 -0.00123
Ga6 -0.00081 0.00000 0.00060
Ga7 0.00363 0.00000 -0.00131
Ga8 -0.00150 0.00000 0.00048
Ga9 -0.00126 0.00000 0.00144
Ga10 -0.00076 0.00000 0.00030
Ga11 -0.00072 0.00000 -0.00024
Ga12 0.00022 0.00000 0.00069
Ga13 -0.00815 0.00000 0.00096
Ga14 0.00219 0.00000 -0.00056
Ga15 0.00207 0.00000 -0.00021
Ga16 -0.00027 0.00000 -0.00157
Ga17 -0.00119 0.00000 0.00103
Ga18 0.00069 0.00000 0.00043
Ga19 0.03214 0.00000 -0.10621
Ga20 -0.00023 0.00000 0.00186
Ga21 0.00039 0.00000 0.00069
Ga22 0.00100 0.00000 0.00042
Ga23 0.00279 0.00000 0.00484
Ga24 0.00008 0.00000 0.00123
Ga25 0.00071 0.00000 -0.00076
Ga26 -0.00022 0.00000 0.00001
Ba1 0.00010 0.00000 0.00067
Ba2 0.00027 0.00000 0.00038
Ba3 -0.00083 0.00000 0.00274
Ba4 -0.00190 0.00000 -0.00024
Ba5 -0.00386 0.00000 0.01384
Ba6 0.00033 0.00000 -0.00063
Ta1 0.00480 0.00000 0.00753
Ta2 0.00169 0.00000 -0.00336
Ta3 0.00043 0.00000 0.00226
Ta4 0.01183 0.00000 0.00924
Ta5 -0.00014 0.00000 0.00265
Ta6 -0.01516 0.00000 0.00302
Ta7 0.00217 0.00000 0.00050
Ta8 -0.02915 0.00000 0.05851

Ga20 moved by -0.01316 -0.00721 0.00000
Ga1 0.00131 0.00000 0.00083
Ga2 0.00054 0.00002 -0.00235
Ga3 0.00021 -0.00012 -0.00102
Ga4 0.00204 0.00108 0.00093
Ga5 -0.00619 0.00310 0.00709
Ga6 -0.00190 -0.00155 -0.00119
Ga7 -0.00016 -0.00003 -0.00375
Ga8 -0.00124 -0.00001 0.00044
Ga9 -0.00282 -0.00151 -0.00501
Ga10 -0.01280 -0.02227 0.00940
Ga11 -0.00032 -0.00004 0.00016
Ga12 -0.00008 0.00003 0.00094
Ga13 0.00009 0.00006 -0.00014
Ga14 0.00269 -0.00012 0.00018
Ga15 0.00101 -0.00012 0.00071
Ga16 0.00045 -0.00002 -0.00131
Ga17 -0.00140 0.00001 0.00047
Ga18 0.00073 0.00003 0.00037
Ga19 0.00047 -0.00008 -0.00103
Ga20 0.11147 0.05625 -0.00369
Ga21 0.00050 0.00016 0.00117
Ga22 0.00110 -0.00008 -0.00008
Ga23 -0.00180 -0.00068 0.00406
Ga24 -0.06288 0.00387 -0.00992
Ga25 0.00077 0.00000 -0.00117
Ga26 -0.00022 -0.00001 -0.00003
Ba1 0.00077 0.00005 0.00158
Ba2 0.00028 0.00000 0.00036
Ba3 -0.00226 -0.00316 0.00019
Ba4 -0.00188 -0.00001 -0.00009
Ba5 -0.00036 0.00004 0.00048
Ba6 0.00023 -0.00008 -0.00120
Ta1 -0.00123 0.00000 0.00212
Ta2 -0.02437 0.00787 -0.00762
Ta3 0.00580 -0.03823 0.01136
Ta4 -0.00294 0.00043 0.00310
Ta5 -0.00284 -0.00224 -0.00053
Ta6 -0.00057 0.00117 -0.00088
Ta7 -0.00086 -0.00066 -0.00300
Ta8 -0.00136 -0.00315 -0.00192

Ga20 moved by 0.01316 0.00721 0.00000
Ga1 0.00120 0.00000 0.00096
Ga2 0.00104 -0.00001 -0.00219
Ga3 0.00007 0.00012 -0.00089
Ga4 -0.00173 -0.00104 0.00055
Ga5 0.00632 -0.00326 -0.00958
Ga6 0.00057 0.00159 0.00235
Ga7 -0.00064 0.00002 -0.00372
Ga8 -0.00125 0.00001 0.00040
Ga9 0.00207 0.00153 0.00427
Ga10 0.01212 0.02385 -0.00981
Ga11 -0.00092 0.00004 -0.00080
Ga12 -0.00012 -0.00003 0.00116
Ga13 -0.00028 -0.00007 0.00025
Ga14 0.00178 0.00014 -0.00104
Ga15 0.00088 0.00013 -0.00112
Ga16 0.00036 0.00002 -0.00117
Ga17 -0.00125 -0.00001 0.00140
Ga18 0.00072 -0.00003 0.00055
Ga19 0.00021 0.00008 -0.00051
Ga20 -0.11080 -0.05660 0.00564
Ga21 0.00002 -0.00015 0.00012
Ga22 0.00111 0.00009 -0.00027
Ga23 0.00323 0.00067 -0.00380
Ga24 0.06000 -0.00349 0.01128
Ga25 0.00078 -0.00001 -0.00018
Ga26 -0.00001 0.00000 0.00002
Ba1 0.00044 -0.00005 0.00180
Ba2 0.00037 0.00000 -0.00015
Ba3 0.00072 0.00308 0.00519
Ba4 -0.00186 0.00001 -0.00023
Ba5 -0.00039 -0.00004 0.00026
Ba6 0.00025 0.00007 0.00021
Ta1 -0.00005 0.00002 0.00307
Ta2 0.02601 -0.00812 0.00382
Ta3 -0.00607 0.03711 -0.01150
Ta4 -0.00037 -0.00040 -0.00190
Ta5 0.00501 0.00212 0.00162
Ta6 0.00020 -0.00117 -0.00130
Ta7 -0.00030 0.00067 0.00341
Ta8 0.00056 0.00312 0.00181

Ga20 moved by 0.00022 0.00000 -0.01500
Ga1 0.00092 0.00000 0.00130
Ga2 0.00147 0.00000 -0.00179
Ga3 -0.00016 0.00000 -0.00074
Ga4 -0.00175 0.00000 -0.00036
Ga5 0.00413 0.00000 -0.01554
Ga6 -0.00241 0.00000 0.00025
Ga7 -0.00135 0.00000 -0.00365
Ga8 -0.00121 0.00000 0.00045
Ga9 -0.00292 0.00000 -0.00521
Ga10 0.00504 0.00000 0.00807
Ga11 -0.00030 0.00000 -0.00077
Ga12 -0.00024 0.00000 0.00112
Ga13 0.00051 0.00000 0.00018
Ga14 0.00211 0.00000 -0.00152
Ga15 0.00067 0.00000 0.00007
Ga16 0.00040 0.00000 -0.00130
Ga17 -0.00179 0.00000 -0.00026
Ga18 0.00081 0.00000 0.00039
Ga19 0.00036 0.00000 -0.00184
Ga20 -0.00803 0.00000 0.07070
Ga21 0.00062 0.00000 0.00116
Ga22 0.00126 0.00000 -0.00031
Ga23 0.00556 0.00000 -0.00346
Ga24 -0.00227 0.00000 0.00649
Ga25 0.00080 0.00000 -0.00062
Ga26 -0.00006 0.00000 -0.00002
Ba1 0.00039 0.00000 0.00177
Ba2 0.00009 0.00000 0.00031
Ba3 -0.00575 0.00000 -0.00450
Ba4 -0.00171 0.00000 0.00011
Ba5 -0.00016 0.00000 -0.00008
Ba6 0.00035 0.00000 -0.00214
Ta1 -0.00028 0.00000 0.00378
Ta2 -0.00874 0.00000 0.00120
Ta3 0.01204 0.00000 -0.02078
Ta4 0.00005 0.00000 -0.00253
Ta5 0.00786 0.00000 -0.00220
Ta6 -0.00054 0.00000 -0.00042
Ta7 -0.00140 0.00000 -0.00112
Ta8 -0.00440 0.00000 -0.02623

Ga20 moved by -0.00022 0.00000 0.01500
Ga1 0.00158 0.00000 0.00049
Ga2 0.00009 0.00000 -0.00275
Ga3 0.00045 0.00000 -0.00117
Ga4 0.00211 0.00000 0.00182
Ga5 -0.00351 0.00000 0.01268
Ga6 0.00111 0.00000 0.00086
Ga7 0.00057 0.00000 -0.00382
Ga8 -0.00129 0.00000 0.00039
Ga9 0.00217 0.00000 0.00450
Ga10 -0.00643 0.00000 -0.00775
Ga11 -0.00092 0.00000 0.00011
Ga12 0.00003 0.00000 0.00098
Ga13 -0.00073 0.00000 -0.00008
Ga14 0.00237 0.00000 0.00067
Ga15 0.00121 0.00000 -0.00048
Ga16 0.00040 0.00000 -0.00119
Ga17 -0.00089 0.00000 0.00214
Ga18 0.00064 0.00000 0.00053
Ga19 0.00032 0.00000 0.00031
Ga20 0.00639 0.00000 -0.07083
Ga21 -0.00005 0.00000 0.00013
Ga22 0.00097 0.00000 -0.00003
Ga23 -0.00417 0.00000 0.00373
Ga24 0.00297 0.00000 -0.00461
Ga25 0.00076 0.00000 -0.00072
Ga26 -0.00017 0.00000 0.00000
Ba1 0.00082 0.00000 0.00160
Ba2 0.00056 0.00000 -0.00011
Ba3 0.00404 0.00000 0.00963
Ba4 -0.00202 0.00000 -0.00046
Ba5 -0.00058 0.00000 0.00083
Ba6 0.00017 0.00000 0.00106
Ta1 -0.00105 0.00000 0.00136
Ta2 0.00922 0.00000 -0.00517
Ta3 -0.01256 0.00000 0.02019
Ta4 -0.00341 0.00000 0.00379
Ta5 -0.00569 0.00000 0.00329
Ta6 0.00020 0.00000 -0.00173
Ta7 0.00033 0.00000 0.00143
Ta8 0.00401 0.00000 0.02834

Ga21 moved by -0.01316 -0.00721 0.00000
Ga1 0.00131 -0.00022 -0.00027
Ga2 0.00072 -0.00009 -0.00210
Ga3 0.00018 0.00004 -0.00092
Ga4 -0.00022 0.00017 0.00113
Ga5 -0.00036 -0.00102 0.00060
Ga6 -0.00118 -0.00026 -0.00072
Ga7 -0.00037 0.00003 -0.00373
Ga8 -0.00112 0.00002 0.00051
Ga9 -0.00015 -0.00002 -0.00060
Ga10 -0.00002 -0.00003 0.00024
Ga11 0.00298 -0.01289 0.00194
Ga12 -0.00026 -0.00003 0.00108
Ga13 -0.00018 0.00002 0.00011
Ga14 -0.04533 0.00138 0.00526
Ga15 0.00103 0.00003 -0.00025
Ga16 0.00059 0.00000 -0.00133
Ga17 -0.01940 0.00489 0.01669
Ga18 0.00089 -0.00007 0.00031
Ga19 0.00041 0.00005 -0.00087
Ga20 -0.00028 0.00015 0.00106
Ga21 0.08237 0.01714 -0.03357
Ga22 0.00102 -0.00004 -0.00028
Ga23 0.00072 -0.00003 0.00035
Ga24 0.00016 -0.00020 0.00063
Ga25 -0.00216 -0.00060 -0.00145
Ga26 -0.00023 0.00007 0.00024
Ba1 0.00054 -0.00001 0.00150
Ba2 -0.00028 0.00066 0.00238
Ba3 -0.00287 -0.00546 0.01198
Ba4 -0.00271 -0.00048 0.00052
Ba5 -0.00036 0.00000 0.00030
Ba6 -0.01227 -0.00267 -0.00017
Ta1 -0.00046 -0.00012 0.00239
Ta2 -0.00093 -0.00016 -0.00205
Ta3 0.00006 -0.00010 -0.00106
Ta4 -0.00137 -0.00005 0.00155
Ta5 0.00079 -0.00018 -0.00097
Ta6 -0.00061 0.00011 -0.00139
Ta7 -0.00036 0.00007 0.00050
Ta8 -0.00027 -0.00011 0.00044

Ga21 moved by 0.01316 0.00721 0.00000
Ga1 0.00119 0.00025 0.00206
Ga2 0.00084 0.00009 -0.00245
Ga3 0.00012 -0.00004 -0.00099
Ga4 0.00055 -0.00017 0.00033
Ga5 0.00034 0.00104 -0.00282
Ga6 -0.00011 0.00027 0.00194
Ga7 -0.00042 -0.00004 -0.00372
Ga8 -0.00136 -0.00002 0.00032
Ga9 -0.00061 0.00002 -0.00009
Ga10 -0.00127 0.00003 -0.00020
Ga11 -0.00412 0.01305 -0.00265
Ga12 0.00004 0.00003 0.00101
Ga13 -0.00002 -0.00002 0.00000
Ga14 0.04738 -0.00112 -0.00599
Ga15 0.00085 -0.00003 -0.00018
Ga16 0.00022 -0.00001 -0.00115
Ga17 0.01697 -0.00508 -0.01550
Ga18 0.00057 0.00007 0.00060
Ga19 0.00028 -0.00005 -0.00066
Ga20 -0.00077 -0.00015 0.00046
Ga21 -0.08003 -0.01750 0.03516
Ga22 0.00120 0.00004 -0.00006
Ga23 0.00071 0.00004 -0.00015
Ga24 0.00020 0.00021 0.00112
Ga25 0.00366 0.00059 0.00014
Ga26 -0.00001 -0.00007 -0.00026
Ba1 0.00068 0.00001 0.00189
Ba2 0.00089 -0.00064 -0.00216
Ba3 0.00134 0.00526 -0.00635
Ba4 -0.00098 0.00047 -0.00084
Ba5 -0.00038 0.00000 0.00045
Ba6 0.01305 0.00295 -0.00081
Ta1 -0.00084 0.00012 0.00281
Ta2 0.00143 0.00016 -0.00187
Ta3 -0.00009 0.00011 0.00022
Ta4 -0.00197 0.00005 -0.00036
Ta5 0.00143 0.00018 0.00216
Ta6 0.00026 -0.00011 -0.00082
Ta7 -0.00076 -0.00007 -0.00020
Ta8 -0.00045 0.00011 -0.00039

Ga21 moved by 0.00022 0.00000 -0.01500
Ga1 -0.00298 0.00000 -0.00054
Ga2 0.00092 0.00000 -0.00232
Ga3 0.00019 0.00000 -0.00099
Ga4 -0.00110 0.00000 0.00083
Ga5 0.00078 0.00000 -0.00112
Ga6 0.00207 0.00000 0.00238
Ga7 -0.00041 0.00000 -0.00382
Ga8 -0.00137 0.00000 0.00069
Ga9 -0.00025 0.00000 -0.00068
Ga10 0.00130 0.00000 0.00028
Ga11 -0.00766 0.00000 -0.02063
Ga12 0.00007 0.00000 0.00083
Ga13 -0.00004 0.00000 0.00008
Ga14 0.00743 0.00000 -0.00260
Ga15 0.00100 0.00000 -0.00028
Ga16 0.00049 0.00000 -0.00109
Ga17 0.03072 0.00000 -0.03330
Ga18 0.00063 0.00000 0.00016
Ga19 0.00034 0.00000 -0.00079
Ga20 0.00007 0.00000 0.00131
Ga21 -0.04097 0.00000 0.07485
Ga22 0.00087 0.00000 -0.00005
Ga23 0.00069 0.00000 0.00000
Ga24 0.00063 0.00000 0.00080
Ga25 0.00169 0.00000 -0.00219
Ga26 0.00000 0.00000 0.00002
Ba1 0.00070 0.00000 0.00188
Ba2 0.00120 0.00000 -0.00239
Ba3 0.00943 0.00000 -0.01183
Ba4 -0.00227 0.00000 -0.00099
Ba5 -0.00047 0.00000 0.00024
Ba6 -0.00237 0.00000 0.00120
Ta1 -0.00044 0.00000 0.00250
Ta2 -0.00009 0.00000 -0.00219
Ta3 0.00097 0.00000 -0.00132
Ta4 -0.00158 0.00000 0.00081
Ta5 0.00189 0.00000 -0.00086
Ta6 -0.00040 0.00000 -0.00129
Ta7 -0.00082 0.00000 0.00066
Ta8 -0.00083 0.00000 0.00171

Ga21 moved by -0.00022 0.00000 0.01500
Ga1 0.00538 0.00000 0.00236
Ga2 0.00064 0.00000 -0.00224
Ga3 0.00011 0.00000 -0.00092
Ga4 0.00145 0.00000 0.00063
Ga5 -0.00084 0.00000 -0.00109
Ga6 -0.00336 0.00000 -0.00118
Ga7 -0.00038 0.00000 -0.00364
Ga8 -0.00112 0.00000 0.00015
Ga9 -0.00051 0.00000 0.00000
Ga10 -0.00260 0.00000 -0.00021
Ga11 0.00642 0.00000 0.01960
Ga12 -0.00027 0.00000 0.00129
Ga13 -0.00015 0.00000 0.00003
Ga14 -0.00264 0.00000 0.00166
Ga15 0.00088 0.00000 -0.00014
Ga16 0.00030 0.00000 -0.00138
Ga17 -0.03191 0.00000 0.03380
Ga18 0.00082 0.00000 0.00076
Ga19 0.00035 0.00000 -0.00074
Ga20 -0.00112 0.00000 0.00028
Ga21 0.04017 0.00000 -0.07199
Ga22 0.00135 0.00000 -0.00028
Ga23 0.00075 0.00000 0.00021
Ga24 -0.00026 0.00000 0.00095
Ga25 -0.00011 0.00000 0.00080
Ga26 -0.00023 0.00000 -0.00003
Ba1 0.00052 0.00000 0.00151
Ba2 -0.00055 0.00000 0.00253
Ba3 -0.01130 0.00000 0.01771
Ba4 -0.00148 0.00000 0.00053
Ba5 -0.00028 0.00000 0.00051
Ba6 0.00287 0.00000 -0.00228
Ta1 -0.00085 0.00000 0.00269
Ta2 0.00058 0.00000 -0.00181
Ta3 -0.00102 0.00000 0.00047
Ta4 -0.00177 0.00000 0.00039
Ta5 0.00031 0.00000 0.00203
Ta6 0.00005 0.00000 -0.00094
Ta7 -0.00033 0.00000 -0.00035
Ta8 0.00010 0.00000 -0.00165

Ga22 moved by -0.01316 -0.00721 0.00000
Ga1 0.00137 0.00002 0.00092
Ga2 -0.00019 0.00024 -0.00322
Ga3 -0.00781 -0.00275 -0.01088
Ga4 0.00027 0.00000 0.00085
Ga5 0.00012 0.00004 -0.00098
Ga6 -0.00064 0.00000 0.00072
Ga7 -0.00054 0.00051 -0.00400
Ga8 -0.00183 -0.00043 -0.00067
Ga9 -0.00057 0.00001 -0.00048
Ga10 -0.00070 0.00004 0.00005
Ga11 -0.00078 -0.00001 -0.00026
Ga12 -0.00160 -0.00051 0.00118
Ga13 0.00081 -0.00017 0.00056
Ga14 0.00237 -0.00003 -0.00067
Ga15 0.00054 0.00030 -0.00041
Ga16 -0.04748 0.00108 -0.00073
Ga17 -0.00123 0.00000 0.00081
Ga18 -0.01052 0.00317 0.00728
Ga19 0.00020 -0.00014 -0.00067
Ga20 -0.00053 -0.00009 0.00091
Ga21 0.00018 -0.00004 0.00045
Ga22 0.08769 0.01252 -0.01053
Ga23 0.00072 0.00002 0.00018
Ga24 0.00006 -0.00001 0.00083
Ga25 0.00066 -0.00003 -0.00122
Ga26 0.00302 -0.00716 -0.00069
Ba1 -0.01676 -0.00433 0.00507
Ba2 -0.00027 0.00036 0.00155
Ba3 -0.00085 0.00001 0.00265
Ba4 -0.00206 -0.00018 0.00064
Ba5 -0.00231 -0.00197 0.00806
Ba6 0.00015 -0.00002 -0.00053
Ta1 -0.00088 -0.00105 0.00446
Ta2 0.00034 -0.00005 -0.00228
Ta3 0.00041 0.00007 -0.00062
Ta4 -0.00173 -0.00008 0.00123
Ta5 0.00093 0.00013 0.00030
Ta6 0.00018 0.00068 -0.00123
Ta7 -0.00006 -0.00026 0.00148
Ta8 -0.00066 0.00009 -0.00009

Ga22 moved by 0.01316 0.00721 0.00000
Ga1 0.00113 -0.00002 0.00088
Ga2 0.00180 -0.00024 -0.00124
Ga3 0.00808 0.00276 0.00874
Ga4 0.00008 0.00000 0.00061
Ga5 -0.00015 -0.00004 -0.00127
Ga6 -0.00064 0.00000 0.00047
Ga7 -0.00024 -0.00050 -0.00348
Ga8 -0.00068 0.00043 0.00152
Ga9 -0.00019 -0.00001 -0.00022
Ga10 -0.00060 -0.00004 0.00003
Ga11 -0.00044 0.00001 -0.00039
Ga12 0.00146 0.00050 0.00090
Ga13 -0.00100 0.00016 -0.00044
Ga14 0.00207 0.00003 -0.00021
Ga15 0.00134 -0.00029 -0.00001
Ga16 0.05092 -0.00134 -0.00163
Ga17 -0.00143 0.00000 0.00108
Ga18 0.01193 -0.00305 -0.00602
Ga19 0.00049 0.00014 -0.00086
Ga20 -0.00052 0.00008 0.00065
Ga21 0.00037 0.00004 0.00087
Ga22 -0.08766 -0.01214 0.01007
Ga23 0.00071 -0.00002 0.00002
Ga24 0.00029 0.00000 0.00092
Ga25 0.00089 0.00003 -0.00012
Ga26 -0.00328 0.00714 0.00070
Ba1 0.01757 0.00396 -0.00170
Ba2 0.00092 -0.00036 -0.00137
Ba3 -0.00071 -0.00001 0.00280
Ba4 -0.00169 0.00019 -0.00101
Ba5 0.00156 0.00211 -0.00742
Ba6 0.00033 0.00002 -0.00054
Ta1 -0.00044 0.00105 0.00071
Ta2 0.00017 0.00004 -0.00166
Ta3 -0.00044 -0.00007 -0.00021
Ta4 -0.00162 0.00008 -0.00004
Ta5 0.00127 -0.00013 0.00088
Ta6 -0.00054 -0.00069 -0.00099
Ta7 -0.00107 0.00026 -0.00119
Ta8 -0.00006 -0.00009 0.00014

Ga22 moved by 0.00022 0.00000 -0.01500
Ga1 0.00125 0.00000 0.00116
Ga2 0.00352 0.00000 -0.00162
Ga3 -0.00805 0.00000 -0.02247
Ga4 0.00012 0.00000 0.00072
Ga5 -0.00007 0.00000 -0.00119
Ga6 -0.00062 0.00000 0.00057
Ga7 -0.00168 0.00000 -0.00453
Ga8 -0.00471 0.00000 -0.00001
Ga9 -0.00038 0.00000 -0.00047
Ga10 -0.00067 0.00000 0.00014
Ga11 -0.00054 0.00000 -0.00036
Ga12 -0.00006 0.00000 0.00181
Ga13 -0.00036 0.00000 -0.00002
Ga14 0.00233 0.00000 -0.00043
Ga15 0.00135 0.00000 -0.00042
Ga16 -0.00522 0.00000 -0.00461
Ga17 -0.00139 0.00000 0.00030
Ga18 0.02360 0.00000 -0.03165
Ga19 0.00012 0.00000 -0.00136
Ga20 -0.00042 0.00000 0.00064
Ga21 0.00015 0.00000 0.00077
Ga22 -0.01115 0.00000 0.07629
Ga23 0.00047 0.00000 0.00040
Ga24 0.00009 0.00000 0.00076
Ga25 0.00089 0.00000 -0.00087
Ga26 -0.00672 0.00000 -0.01221
Ba1 -0.00030 0.00000 0.00387
Ba2 -0.00001 0.00000 -0.00224
Ba3 -0.00075 0.00000 0.00258
Ba4 -0.00126 0.00000 0.00022
Ba5 0.00700 0.00000 -0.00868
Ba6 0.00037 0.00000 -0.00045
Ta1 0.00566 0.00000 0.00590
Ta2 0.00025 0.00000 -0.00172
Ta3 -0.00030 0.00000 -0.00019
Ta4 -0.00240 0.00000 0.00055
Ta5 0.00149 0.00000 0.00007
Ta6 -0.00024 0.00000 -0.00149
Ta7 -0.00109 0.00000 0.00024
Ta8 -0.00025 0.00000 0.00002

Ga22 moved by -0.00022 0.00000 0.01500
Ga1 0.00126 0.00000 0.00065
Ga2 -0.00194 0.00000 -0.00296
Ga3 0.00761 0.00000 0.01943
Ga4 0.00023 0.00000 0.00074
Ga5 0.00004 0.00000 -0.00106
Ga6 -0.00066 0.00000 0.00062
Ga7 0.00087 0.00000 -0.00297
Ga8 0.00223 0.00000 0.00085
Ga9 -0.00037 0.00000 -0.00022
Ga10 -0.00063 0.00000 -0.00006
Ga11 -0.00069 0.00000 -0.00029
Ga12 -0.00016 0.00000 0.00034
Ga13 0.00009 0.00000 0.00011
Ga14 0.00212 0.00000 -0.00045
Ga15 0.00054 0.00000 0.00001
Ga16 0.00569 0.00000 0.00212
Ga17 -0.00126 0.00000 0.00160
Ga18 -0.02327 0.00000 0.03406
Ga19 0.00055 0.00000 -0.00017
Ga20 -0.00064 0.00000 0.00091
Ga21 0.00039 0.00000 0.00054
Ga22 0.01533 0.00000 -0.07704
Ga23 0.00096 0.00000 -0.00020
Ga24 0.00027 0.00000 0.00099
Ga25 0.00065 0.00000 -0.00047
Ga26 0.00656 0.00000 0.01266
Ba1 0.00164 0.00000 -0.00058
Ba2 0.00064 0.00000 0.00249
Ba3 -0.00082 0.00000 0.00288
Ba4 -0.00247 0.00000 -0.00054
Ba5 -0.00762 0.00000 0.00920
Ba6 0.00012 0.00000 -0.00061
Ta1 -0.00691 0.00000 -0.00072
Ta2 0.00027 0.00000 -0.00223
Ta3 0.00027 0.00000 -0.00064
Ta4 -0.00096 0.00000 0.00062
Ta5 0.00071 0.00000 0.00110
Ta6 -0.00013 0.00000 -0.00078
Ta7 -0.00006 0.00000 0.00001
Ta8 -0.00046 0.00000 0.00005

Ga23 moved by -0.01316 -0.00721 0.00000
Ga1 0.00117 0.00005 0.00097
Ga2 0.00077 -0.00009 -0.00260
Ga3 -0.00015 -0.00009 -0.00075
Ga4 -0.00032 0.00018 0.00159
Ga5 -0.00015 -0.00017 -0.00057
Ga6 -0.00046 -0.00025 0.00050
Ga7 -0.00021 0.00006 -0.00375
Ga8 -0.00133 -0.00005 0.00047
Ga9 -0.00130 0.00052 -0.00149
Ga10 -0.00095 -0.00026 0.00005
Ga11 -0.00055 0.00000 -0.00049
Ga12 -0.00004 0.00008 0.00100
Ga13 0.00147 -0.00015 0.00104
Ga14 0.00249 -0.00001 -0.00042
Ga15 -0.00097 -0.00069 0.00135
Ga16 0.00044 0.00000 -0.00146
Ga17 -0.00154 -0.00001 0.00098
Ga18 0.00075 -0.00004 0.00033
Ga19 -0.00051 0.00043 -0.00264
Ga20 -0.00303 -0.00067 0.00500
Ga21 0.00027 -0.00004 0.00063
Ga22 0.00112 0.00003 -0.00038
Ga23 0.13686 0.09496 0.00595
Ga24 0.00534 0.00141 -0.00158
Ga25 0.00092 -0.00006 -0.00060
Ga26 -0.00011 0.00000 -0.00003
Ba1 0.00055 -0.00008 0.00193
Ba2 0.00023 -0.00001 0.00004
Ba3 -0.00086 -0.00018 0.00259
Ba4 -0.00181 0.00001 0.00005
Ba5 -0.00022 -0.00007 0.00019
Ba6 0.00004 0.00011 -0.00021
Ta1 -0.00038 0.00057 0.00616
Ta2 0.00428 -0.00099 0.00261
Ta3 -0.01103 -0.01668 0.00837
Ta4 0.00100 -0.04234 -0.00891
Ta5 -0.02157 -0.03651 -0.02455
Ta6 -0.00338 -0.00050 -0.00208
Ta7 -0.04959 0.00181 0.02063
Ta8 -0.05726 -0.00030 -0.00991

Ga23 moved by 0.01316 0.00721 0.00000
Ga1 0.00133 -0.00005 0.00082
Ga2 0.00078 0.00009 -0.00195
Ga3 0.00045 0.00009 -0.00117
Ga4 0.00066 -0.00017 -0.00015
Ga5 0.00011 0.00017 -0.00170
Ga6 -0.00080 0.00025 0.00068
Ga7 -0.00058 -0.00006 -0.00372
Ga8 -0.00116 0.00005 0.00036
Ga9 0.00054 -0.00056 0.00081
Ga10 -0.00032 0.00024 -0.00001
Ga11 -0.00068 0.00000 -0.00016
Ga12 -0.00017 -0.00008 0.00110
Ga13 -0.00167 0.00014 -0.00096
Ga14 0.00196 0.00001 -0.00045
Ga15 0.00282 0.00065 -0.00177
Ga16 0.00036 -0.00001 -0.00102
Ga17 -0.00112 0.00001 0.00091
Ga18 0.00070 0.00004 0.00059
Ga19 0.00117 -0.00043 0.00111
Ga20 0.00200 0.00068 -0.00347
Ga21 0.00027 0.00004 0.00068
Ga22 0.00110 -0.00002 0.00005
Ga23 -0.13598 -0.09470 -0.00673
Ga24 -0.00497 -0.00141 0.00358
Ga25 0.00063 0.00006 -0.00075
Ga26 -0.00013 0.00000 0.00002
Ba1 0.00067 0.00008 0.00145
Ba2 0.00042 0.00001 0.00017
Ba3 -0.00071 0.00019 0.00287
Ba4 -0.00192 -0.00001 -0.00039
Ba5 -0.00052 0.00006 0.00055
Ba6 0.00045 -0.00011 -0.00084
Ta1 -0.00094 -0.00057 -0.00096
Ta2 -0.00382 0.00102 -0.00659
Ta3 0.01159 0.01813 -0.00974
Ta4 -0.00436 0.04283 0.01067
Ta5 0.02319 0.03430 0.02492
Ta6 0.00306 0.00054 -0.00008
Ta7 0.04620 -0.00158 -0.01932
Ta8 0.05938 0.00010 0.01056

Ga23 moved by 0.00022 0.00000 -0.01500
Ga1 0.00136 0.00000 0.00111
Ga2 0.00109 0.00000 -0.00187
Ga3 0.00023 0.00000 -0.00156
Ga4 0.00036 0.00000 0.00035
Ga5 0.00013 0.00000 0.00002
Ga6 -0.00157 0.00000 0.00111
Ga7 -0.00086 0.00000 -0.00445
Ga8 -0.00116 0.00000 0.00037
Ga9 -0.00056 0.00000 0.00063
Ga10 0.00016 0.00000 0.00019
Ga11 -0.00046 0.00000 -0.00023
Ga12 0.00002 0.00000 0.00130
Ga13 0.00252 0.00000 -0.00482
Ga14 0.00216 0.00000 -0.00036
Ga15 0.00226 0.00000 -0.00109
Ga16 0.00036 0.00000 -0.00121
Ga17 -0.00124 0.00000 0.00072
Ga18 0.00055 0.00000 0.00056
Ga19 -0.00370 0.00000 -0.00552
Ga20 0.00403 0.00000 -0.00286
Ga21 0.00056 0.00000 0.00056
Ga22 0.00121 0.00000 0.00013
Ga23 0.00584 0.00000 0.11845
Ga24 -0.00049 0.00000 -0.04300
Ga25 0.00047 0.00000 -0.00031
Ga26 -0.00012 0.00000 -0.00016
Ba1 0.00063 0.00000 0.00167
Ba2 0.00034 0.00000 -0.00005
Ba3 -0.00071 0.00000 0.00284
Ba4 -0.00183 0.00000 -0.00060
Ba5 0.00007 0.00000 0.00119
Ba6 0.00076 0.00000 -0.00003
Ta1 -0.00108 0.00000 0.00240
Ta2 0.00009 0.00000 0.00124
Ta3 0.01272 0.00000 -0.00766
Ta4 -0.00847 0.00000 -0.03606
Ta5 -0.02151 0.00000 -0.01514
Ta6 -0.00054 0.00000 -0.00260
Ta7 0.01606 0.00000 -0.00707
Ta8 -0.00969 0.00000 0.00181

Ga23 moved by -0.00022 0.00000 0.01500
Ga1 0.00113 0.00000 0.00069
Ga2 0.00048 0.00000 -0.00269
Ga3 0.00003 0.00000 -0.00032
Ga4 -0.00002 0.00000 0.00114
Ga5 -0.00015 0.00000 -0.00228
Ga6 0.00030 0.00000 0.00012
Ga7 0.00006 0.00000 -0.00301
Ga8 -0.00133 0.00000 0.00047
Ga9 -0.00022 0.00000 -0.00134
Ga10 -0.00146 0.00000 -0.00012
Ga11 -0.00075 0.00000 -0.00040
Ga12 -0.00023 0.00000 0.00080
Ga13 -0.00270 0.00000 0.00496
Ga14 0.00229 0.00000 -0.00050
Ga15 -0.00038 0.00000 0.00071
Ga16 0.00045 0.00000 -0.00127
Ga17 -0.00142 0.00000 0.00116
Ga18 0.00090 0.00000 0.00035
Ga19 0.00438 0.00000 0.00409
Ga20 -0.00501 0.00000 0.00435
Ga21 -0.00001 0.00000 0.00075
Ga22 0.00102 0.00000 -0.00048
Ga23 -0.00396 0.00000 -0.11647
Ga24 0.00059 0.00000 0.04222
Ga25 0.00108 0.00000 -0.00104
Ga26 -0.00011 0.00000 0.00016
Ba1 0.00058 0.00000 0.00174
Ba2 0.00031 0.00000 0.00026
Ba3 -0.00083 0.00000 0.00257
Ba4 -0.00190 0.00000 0.00026
Ba5 -0.00082 0.00000 -0.00048
Ba6 -0.00028 0.00000 -0.00101
Ta1 -0.00020 0.00000 0.00278
Ta2 0.00040 0.00000 -0.00518
Ta3 -0.01254 0.00000 0.00704
Ta4 0.00545 0.00000 0.03773
Ta5 0.02347 0.00000 0.01649
Ta6 0.00014 0.00000 0.00034
Ta7 -0.01757 0.00000 0.00724
Ta8 0.00886 0.00000 -0.00183

Ga24 moved by -0.01316 -0.00721 0.00000
Ga1 0.00112 -0.00002 0.00099
Ga2 0.00078 -0.00005 -0.00211
Ga3 0.00012 -0.00004 -0.00075
Ga4 -0.00535 -0.00620 -0.00451
Ga5 -0.00083 -0.00173 -0.00094
Ga6 -0.00699 0.00259 -0.01349
Ga7 -0.00015 0.00009 -0.00374
Ga8 -0.00119 -0.00003 0.00038
Ga9 -0.00188 -0.00016 -0.00018
Ga10 -0.00188 -0.00033 -0.00068
Ga11 -0.00058 -0.00008 -0.00031
Ga12 -0.00011 0.00001 0.00106
Ga13 -0.00019 -0.00003 -0.00012
Ga14 0.00251 -0.00009 -0.00034
Ga15 0.00079 0.00016 -0.00044
Ga16 0.00049 0.00005 -0.00123
Ga17 -0.00146 0.00007 0.00090
Ga18 0.00080 0.00000 0.00046
Ga19 0.00016 0.00018 -0.00069
Ga20 -0.06038 0.00352 -0.00232
Ga21 0.00025 -0.00021 0.00105
Ga22 0.00100 0.00000 -0.00025
Ga23 0.00586 0.00140 -0.00043
Ga24 0.11184 0.01459 -0.00167
Ga25 0.00085 -0.00008 -0.00029
Ga26 -0.00020 0.00000 0.00003
Ba1 0.00046 0.00000 0.00166
Ba2 0.00031 0.00007 0.00008
Ba3 -0.00286 -0.00406 0.00550
Ba4 -0.00184 -0.00002 -0.00005
Ba5 -0.00047 -0.00007 0.00020
Ba6 0.00011 -0.00010 -0.00011
Ta1 -0.00035 -0.00029 0.00234
Ta2 -0.02890 0.00175 0.01246
Ta3 -0.00115 0.00153 -0.00603
Ta4 -0.00164 -0.00126 0.00117
Ta5 -0.00752 -0.01068 0.01028
Ta6 -0.00055 0.00031 -0.00156
Ta7 -0.00120 0.00037 0.00329
Ta8 0.00023 -0.00116 0.00039

Ga24 moved by 0.01316 0.00721 0.00000
Ga1 0.00137 0.00002 0.00082
Ga2 0.00077 0.00006 -0.00245
Ga3 0.00019 0.00004 -0.00116
Ga4 0.00555 0.00576 0.00579
Ga5 0.00080 0.00173 -0.00131
Ga6 0.00571 -0.00246 0.01449
Ga7 -0.00063 -0.00009 -0.00372
Ga8 -0.00130 0.00003 0.00046
Ga9 0.00113 0.00015 -0.00051
Ga10 0.00062 0.00035 0.00078
Ga11 -0.00064 0.00007 -0.00033
Ga12 -0.00010 -0.00001 0.00104
Ga13 -0.00002 0.00003 0.00022
Ga14 0.00195 0.00008 -0.00052
Ga15 0.00109 -0.00016 0.00001
Ga16 0.00032 -0.00005 -0.00125
Ga17 -0.00120 -0.00007 0.00098
Ga18 0.00066 0.00000 0.00046
Ga19 0.00053 -0.00017 -0.00085
Ga20 0.06251 -0.00384 0.00411
Ga21 0.00029 0.00020 0.00027
Ga22 0.00123 0.00001 -0.00009
Ga23 -0.00445 -0.00142 0.00037
Ga24 -0.11309 -0.01394 0.00288
Ga25 0.00069 0.00008 -0.00105
Ga26 -0.00003 0.00000 -0.00004
Ba1 0.00076 -0.00001 0.00172
Ba2 0.00034 -0.00007 0.00013
Ba3 0.00133 0.00421 -0.00017
Ba4 -0.00189 0.00002 -0.00029
Ba5 -0.00027 0.00007 0.00054
Ba6 0.00037 0.00009 -0.00094
Ta1 -0.00095 0.00029 0.00285
Ta2 0.02787 -0.00152 -0.01577
Ta3 0.00136 -0.00124 0.00530
Ta4 -0.00171 0.00127 0.00005
Ta5 0.00954 0.01002 -0.00885
Ta6 0.00021 -0.00030 -0.00064
Ta7 0.00009 -0.00036 -0.00297
Ta8 -0.00096 0.00113 -0.00035

Ga24 moved by 0.00022 0.00000 -0.01500
Ga1 0.00060 0.00000 0.00111
Ga2 0.00090 0.00000 -0.00218
Ga3 0.00019 0.00000 -0.00064
Ga4 -0.00495 0.00000 0.00303
Ga5 0.00036 0.00000 -0.00110
Ga6 -0.00859 0.00000 -0.02557
Ga7 -0.00078 0.00000 -0.00382
Ga8 -0.00120 0.00000 0.00050
Ga9 -0.00079 0.00000 -0.00123
Ga10 0.00067 0.00000 0.00080
Ga11 -0.00006 0.00000 0.00007
Ga12 -0.00017 0.00000 0.00127
Ga13 0.00020 0.00000 -0.00042
Ga14 0.00230 0.00000 -0.00037
Ga15 0.00073 0.00000 -0.00022
Ga16 0.00033 0.00000 -0.00121
Ga17 -0.00173 0.00000 0.00089
Ga18 0.00080 0.00000 0.00037
Ga19 -0.00004 0.00000 -0.00114
Ga20 -0.01176 0.00000 0.00611
Ga21 -0.00001 0.00000 0.00057
Ga22 0.00106 0.00000 -0.00029
Ga23 -0.00223 0.00000 -0.04129
Ga24 -0.00362 0.00000 0.09991
Ga25 0.00167 0.00000 -0.00074
Ga26 -0.00009 0.00000 0.00022
Ba1 0.00054 0.00000 0.00150
Ba2 0.00035 0.00000 0.00010
Ba3 0.00438 0.00000 -0.00540
Ba4 -0.00211 0.00000 -0.00042
Ba5 -0.00047 0.00000 -0.00001
Ba6 0.00114 0.00000 -0.00044
Ta1 -0.00026 0.00000 0.00288
Ta2 0.00919 0.00000 -0.00307
Ta3 0.00517 0.00000 0.00080
Ta4 -0.00156 0.00000 -0.00321
Ta5 0.01123 0.00000 -0.02110
Ta6 0.00019 0.00000 -0.00001
Ta7 0.00154 0.00000 -0.00294
Ta8 -0.00315 0.00000 -0.00333

Ga24 moved by -0.00022 0.00000 0.01500
Ga1 0.00191 0.00000 0.00069
Ga2 0.00065 0.00000 -0.00237
Ga3 0.00012 0.00000 -0.00127
Ga4 0.00526 0.00000 -0.00151
Ga5 -0.00040 0.00000 -0.00115
Ga6 0.00633 0.00000 0.02517
Ga7 0.00000 0.00000 -0.00363
Ga8 -0.00129 0.00000 0.00034
Ga9 0.00005 0.00000 0.00053
Ga10 -0.00197 0.00000 -0.00079
Ga11 -0.00117 0.00000 -0.00073
Ga12 -0.00004 0.00000 0.00082
Ga13 -0.00040 0.00000 0.00053
Ga14 0.00212 0.00000 -0.00050
Ga15 0.00113 0.00000 -0.00020
Ga16 0.00047 0.00000 -0.00128
Ga17 -0.00092 0.00000 0.00099
Ga18 0.00065 0.00000 0.00055
Ga19 0.00074 0.00000 -0.00040
Ga20 0.01033 0.00000 -0.00475
Ga21 0.00054 0.00000 0.00074
Ga22 0.00116 0.00000 -0.00005
Ga23 0.00382 0.00000 0.04399
Ga24 0.00538 0.00000 -0.09880
Ga25 -0.00013 0.00000 -0.00063
Ga26 -0.00014 0.00000 -0.00023
Ba1 0.00067 0.00000 0.00189
Ba2 0.00030 0.00000 0.00012
Ba3 -0.00572 0.00000 0.01051
Ba4 -0.00162 0.00000 0.00009
Ba5 -0.00028 0.00000 0.00075
Ba6 -0.00066 0.00000 -0.00061
Ta1 -0.00104 0.00000 0.00228
Ta2 -0.00880 0.00000 -0.00097
Ta3 -0.00517 0.00000 -0.00159
Ta4 -0.00182 0.00000 0.00463
Ta5 -0.00923 0.00000 0.02235
Ta6 -0.00054 0.00000 -0.00219
Ta7 -0.00267 0.00000 0.00331
Ta8 0.00239 0.00000 0.00336

Ga25 moved by -0.01316 -0.00721 0.00000
Ga1 -0.02289 -0.02181 0.00418
Ga2 0.00083 -0.00001 -0.00240
Ga3 0.00007 0.00001 -0.00108
Ga4 0.00040 -0.00026 0.00067
Ga5 0.00011 -0.00008 -0.00088
Ga6 -0.00127 -0.00009 0.00004
Ga7 -0.00040 0.00001 -0.00358
Ga8 -0.00155 -0.00003 0.00078
Ga9 -0.00043 -0.00001 -0.00024
Ga10 -0.00072 -0.00022 0.00072
Ga11 -0.00096 0.00056 0.00013
Ga12 -0.00042 0.00004 0.00076
Ga13 -0.00029 -0.00001 0.00013
Ga14 -0.00987 0.00433 -0.02514
Ga15 0.00105 0.00000 -0.00026
Ga16 0.00033 -0.00003 -0.00125
Ga17 -0.03734 -0.00357 0.00141
Ga18 0.00103 -0.00015 0.00023
Ga19 0.00038 -0.00007 -0.00071
Ga20 -0.00053 0.00001 0.00079
Ga21 -0.00268 -0.00060 0.00140
Ga22 0.00099 -0.00003 -0.00007
Ga23 0.00086 -0.00006 -0.00016
Ga24 0.00026 -0.00008 0.00167
Ga25 0.09165 0.03334 0.01984
Ga26 -0.00012 0.00002 -0.00002
Ba1 0.00075 0.00002 0.00174
Ba2 -0.00347 -0.00714 -0.01048
Ba3 -0.00158 -0.00036 0.00106
Ba4 -0.01114 0.00027 0.00666
Ba5 -0.00030 0.00002 0.00023
Ba6 -0.00070 -0.00422 0.00355
Ta1 -0.00074 -0.00007 0.00261
Ta2 0.00062 -0.00010 -0.00261
Ta3 -0.00033 0.00027 -0.00003
Ta4 -0.00192 -0.00004 0.00024
Ta5 0.00163 0.00017 0.00107
Ta6 0.00011 0.00002 -0.00108
Ta7 -0.00063 0.00000 0.00016
Ta8 -0.00080 -0.00004 -0.00011

Ga25 moved by 0.01316 0.00721 0.00000
Ga1 0.02600 0.02340 -0.00197
Ga2 0.00073 0.00001 -0.00215
Ga3 0.00023 -0.00001 -0.00082
Ga4 -0.00006 0.00027 0.00078
Ga5 -0.00015 0.00008 -0.00138
Ga6 0.00000 0.00009 0.00112
Ga7 -0.00039 -0.00001 -0.00389
Ga8 -0.00092 0.00003 0.00006
Ga9 -0.00033 0.00001 -0.00045
Ga10 -0.00057 0.00022 -0.00067
Ga11 -0.00024 -0.00052 -0.00076
Ga12 0.00020 -0.00003 0.00135
Ga13 0.00010 0.00001 -0.00002
Ga14 0.01447 -0.00451 0.02471
Ga15 0.00083 0.00000 -0.00017
Ga16 0.00048 0.00003 -0.00122
Ga17 0.03257 0.00373 0.00049
Ga18 0.00043 0.00014 0.00070
Ga19 0.00030 0.00007 -0.00082
Ga20 -0.00052 -0.00001 0.00076
Ga21 0.00314 0.00058 -0.00010
Ga22 0.00123 0.00002 -0.00027
Ga23 0.00057 0.00006 0.00037
Ga24 0.00010 0.00008 0.00009
Ga25 -0.08885 -0.03459 -0.02169
Ga26 -0.00013 -0.00001 0.00001
Ba1 0.00047 -0.00002 0.00165
Ba2 0.00405 0.00691 0.01047
Ba3 0.00002 0.00039 0.00443
Ba4 0.00766 -0.00031 -0.00727
Ba5 -0.00044 -0.00002 0.00051
Ba6 0.00116 0.00412 -0.00451
Ta1 -0.00057 0.00007 0.00259
Ta2 -0.00013 0.00010 -0.00131
Ta3 0.00031 -0.00027 -0.00081
Ta4 -0.00143 0.00004 0.00096
Ta5 0.00057 -0.00017 0.00007
Ta6 -0.00046 -0.00002 -0.00114
Ta7 -0.00050 0.00000 0.00013
Ta8 0.00007 0.00004 0.00016

Ga25 moved by 0.00022 0.00000 -0.01500
Ga1 -0.00595 0.00000 0.01000
Ga2 0.00073 0.00000 -0.00216
Ga3 0.00038 0.00000 -0.00097
Ga4 -0.00002 0.00000 0.00028
Ga5 -0.00003 0.00000 -0.00103
Ga6 -0.00128 0.00000 -0.00038
Ga7 -0.00019 0.00000 -0.00403
Ga8 -0.00132 0.00000 0.00060
Ga9 -0.00016 0.00000 -0.00049
Ga10 0.00008 0.00000 0.00019
Ga11 -0.00277 0.00000 -0.00241
Ga12 -0.00053 0.00000 -0.00056
Ga13 -0.00023 0.00000 -0.00002
Ga14 -0.00976 0.00000 -0.03717
Ga15 0.00098 0.00000 -0.00007
Ga16 0.00121 0.00000 -0.00155
Ga17 -0.00156 0.00000 0.00397
Ga18 0.00148 0.00000 -0.00079
Ga19 0.00042 0.00000 -0.00069
Ga20 -0.00109 0.00000 0.00083
Ga21 -0.00056 0.00000 -0.00087
Ga22 0.00049 0.00000 -0.00038
Ga23 0.00080 0.00000 0.00047
Ga24 0.00062 0.00000 0.00083
Ga25 0.02229 0.00000 0.05932
Ga26 -0.00057 0.00000 0.00007
Ba1 0.00090 0.00000 0.00250
Ba2 -0.00681 0.00000 -0.01249
Ba3 -0.00065 0.00000 0.00190
Ba4 0.00184 0.00000 -0.00347
Ba5 -0.00052 0.00000 -0.00001
Ba6 0.00443 0.00000 -0.00921
Ta1 -0.00067 0.00000 0.00211
Ta2 -0.00060 0.00000 -0.00144
Ta3 0.00029 0.00000 -0.00116
Ta4 -0.00174 0.00000 0.00153
Ta5 0.00077 0.00000 -0.00248
Ta6 -0.00050 0.00000 -0.00128
Ta7 0.00004 0.00000 0.00021
Ta8 -0.00024 0.00000 0.00032

Ga25 moved by -0.00022 0.00000 0.01500
Ga1 0.00842 0.00000 -0.00841
Ga2 0.00082 0.00000 -0.00238
Ga3 -0.00008 0.00000 -0.00093
Ga4 0.00036 0.00000 0.00116
Ga5 -0.00001 0.00000 -0.00121
Ga6 0.00000 0.00000 0.00164
Ga7 -0.00059 0.00000 -0.00342
Ga8 -0.00116 0.00000 0.00020
Ga9 -0.00059 0.00000 -0.00019
Ga10 -0.00138 0.00000 -0.00013
Ga11 0.00154 0.00000 0.00178
Ga12 0.00034 0.00000 0.00269
Ga13 0.00003 0.00000 0.00013
Ga14 0.01544 0.00000 0.03780
Ga15 0.00090 0.00000 -0.00036
Ga16 -0.00039 0.00000 -0.00092
Ga17 -0.00086 0.00000 -0.00219
Ga18 -0.00005 0.00000 0.00175
Ga19 0.00026 0.00000 -0.00084
Ga20 0.00004 0.00000 0.00075
Ga21 0.00115 0.00000 0.00218
Ga22 0.00174 0.00000 0.00004
Ga23 0.00063 0.00000 -0.00027
Ga24 -0.00025 0.00000 0.00096
Ga25 -0.02199 0.00000 -0.06173
Ga26 0.00032 0.00000 -0.00006
Ba1 0.00031 0.00000 0.00089
Ba2 0.00712 0.00000 0.01236
Ba3 -0.00095 0.00000 0.00356
Ba4 -0.00537 0.00000 0.00302
Ba5 -0.00022 0.00000 0.00076
Ba6 -0.00402 0.00000 0.00829
Ta1 -0.00063 0.00000 0.00309
Ta2 0.00113 0.00000 -0.00253
Ta3 -0.00032 0.00000 0.00030
Ta4 -0.00163 0.00000 -0.00035
Ta5 0.00145 0.00000 0.00367
Ta6 0.00016 0.00000 -0.00094
Ta7 -0.00120 0.00000 0.00009
Ta8 -0.00050 0.00000 -0.00026

Ga26 moved by -0.01316 -0.00721 0.00000
Ga1 0.00113 -0.00003 0.00096
Ga2 0.00031 -0.00022 -0.00225
Ga3 -0.00063 0.00157 -0.00045
Ga4 0.00016 0.00000 0.00080
Ga5 0.00000 -0.00002 -0.00115
Ga6 -0.00058 0.00000 0.00061
Ga7 -0.00014 0.00002 -0.00384
Ga8 -0.05827 -0.00151 0.00074
Ga9 -0.00042 -0.00005 -0.00044
Ga10 -0.00058 -0.00002 0.00014
Ga11 -0.00042 0.00003 -0.00004
Ga12 -0.00036 0.00067 -0.00119
Ga13 -0.00012 -0.00005 -0.00008
Ga14 0.00249 0.00003 -0.00039
Ga15 0.00074 -0.00008 0.00021
Ga16 -0.00012 -0.00047 0.00167
Ga17 -0.00169 -0.00007 0.00109
Ga18 -0.02909 -0.02852 0.00589
Ga19 0.00032 0.00004 -0.00067
Ga20 -0.00063 -0.00001 0.00082
Ga21 0.00016 0.00007 0.00076
Ga22 0.00426 -0.00712 -0.00602
Ga23 0.00073 0.00000 0.00010
Ga24 0.00009 0.00000 0.00089
Ga25 0.00079 0.00001 -0.00107
Ga26 0.10626 0.03856 0.01282
Ba1 -0.01746 0.00043 -0.00970
Ba2 -0.00189 -0.00090 0.00217
Ba3 -0.00084 -0.00001 0.00268
Ba4 -0.00224 -0.00275 -0.00594
Ba5 -0.00032 0.00049 0.00078
Ba6 0.00011 0.00002 -0.00072
Ta1 -0.00073 -0.00007 0.00320
Ta2 0.00033 -0.00008 -0.00205
Ta3 0.00018 0.00012 -0.00052
Ta4 -0.00163 0.00006 0.00084
Ta5 0.00094 0.00001 0.00044
Ta6 -0.00012 -0.00011 -0.00159
Ta7 -0.00031 -0.00006 0.00028
Ta8 -0.00043 0.00000 0.00021

Ga26 moved by 0.01316 0.00721 0.00000
Ga1 0.00134 0.00003 0.00085
Ga2 0.00125 0.00021 -0.00232
Ga3 0.00095 -0.00158 -0.00141
Ga4 0.00019 0.00000 0.00065
Ga5 -0.00003 0.00002 -0.00111
Ga6 -0.00070 0.00000 0.00058
Ga7 -0.00064 -0.00002 -0.00358
Ga8 0.05876 0.00118 0.00022
Ga9 -0.00034 0.00005 -0.00025
Ga10 -0.00072 0.00002 -0.00006
Ga11 -0.00078 -0.00003 -0.00060
Ga12 0.00013 -0.00070 0.00331
Ga13 -0.00007 0.00004 0.00017
Ga14 0.00197 -0.00003 -0.00048
Ga15 0.00114 0.00008 -0.00064
Ga16 0.00089 0.00050 -0.00411
Ga17 -0.00099 0.00007 0.00076
Ga18 0.02988 0.02666 -0.00474
Ga19 0.00035 -0.00004 -0.00087
Ga20 -0.00042 0.00001 0.00073
Ga21 0.00039 -0.00007 0.00056
Ga22 -0.00203 0.00718 0.00554
Ga23 0.00070 0.00000 0.00011
Ga24 0.00027 0.00000 0.00085
Ga25 0.00078 -0.00001 -0.00029
Ga26 -0.10838 -0.03653 -0.01296
Ba1 0.01832 -0.00041 0.01267
Ba2 0.00247 0.00089 -0.00186
Ba3 -0.00073 0.00001 0.00279
Ba4 -0.00146 0.00284 0.00574
Ba5 -0.00044 -0.00047 -0.00006
Ba6 0.00039 -0.00002 -0.00032
Ta1 -0.00057 0.00007 0.00199
Ta2 0.00017 0.00009 -0.00188
Ta3 -0.00021 -0.00012 -0.00033
Ta4 -0.00171 -0.00006 0.00037
Ta5 0.00126 -0.00001 0.00073
Ta6 -0.00024 0.00010 -0.00062
Ta7 -0.00083 0.00006 0.00001
Ta8 -0.00028 0.00000 -0.00015

Ga26 moved by 0.00022 0.00000 -0.01500
Ga1 0.00133 0.00000 0.00122
Ga2 0.00136 0.00000 -0.00191
Ga3 -0.00083 0.00000 -0.00142
Ga4 0.00015 0.00000 0.00067
Ga5 -0.00008 0.00000 -0.00119
Ga6 -0.00074 0.00000 0.00054
Ga7 -0.00021 0.00000 -0.00365
Ga8 -0.00270 0.00000 0.00318
Ga9 -0.00041 0.00000 -0.00037
Ga10 -0.00066 0.00000 0.00006
Ga11 -0.00057 0.00000 -0.00038
Ga12 0.00051 0.00000 -0.00336
Ga13 -0.00026 0.00000 0.00016
Ga14 0.00212 0.00000 -0.00050
Ga15 0.00090 0.00000 -0.00007
Ga16 0.00252 0.00000 -0.00106
Ga17 -0.00148 0.00000 0.00104
Ga18 -0.00395 0.00000 0.00808
Ga19 0.00055 0.00000 -0.00078
Ga20 -0.00055 0.00000 0.00076
Ga21 0.00057 0.00000 0.00069
Ga22 0.00024 0.00000 -0.01269
Ga23 0.00068 0.00000 -0.00006
Ga24 0.00022 0.00000 0.00110
Ga25 0.00075 0.00000 -0.00059
Ga26 0.01296 0.00000 0.02413
Ba1 -0.00646 0.00000 -0.00533
Ba2 0.00296 0.00000 -0.00387
Ba3 -0.00070 0.00000 0.00274
Ba4 -0.00567 0.00000 -0.00897
Ba5 -0.00110 0.00000 0.00283
Ba6 0.00012 0.00000 -0.00072
Ta1 -0.00061 0.00000 0.00261
Ta2 0.00030 0.00000 -0.00182
Ta3 0.00018 0.00000 -0.00038
Ta4 -0.00196 0.00000 0.00015
Ta5 0.00127 0.00000 0.00046
Ta6 -0.00004 0.00000 -0.00125
Ta7 -0.00012 0.00000 -0.00014
Ta8 -0.00057 0.00000 0.00006

Ga26 moved by -0.00022 0.00000 0.01500
Ga1 0.00116 0.00000 0.00058
Ga2 0.00018 0.00000 -0.00265
Ga3 0.00114 0.00000 -0.00050
Ga4 0.00020 0.00000 0.00079
Ga5 0.00003 0.00000 -0.00106
Ga6 -0.00053 0.00000 0.00065
Ga7 -0.00056 0.00000 -0.00383
Ga8 -0.00014 0.00000 -0.00233
Ga9 -0.00034 0.00000 -0.00033
Ga10 -0.00064 0.00000 0.00002
Ga11 -0.00064 0.00000 -0.00026
Ga12 -0.00076 0.00000 0.00540
Ga13 0.00005 0.00000 -0.00005
Ga14 0.00232 0.00000 -0.00038
Ga15 0.00098 0.00000 -0.00035
Ga16 -0.00169 0.00000 -0.00136
Ga17 -0.00117 0.00000 0.00085
Ga18 0.00563 0.00000 -0.00715
Ga19 0.00013 0.00000 -0.00076
Ga20 -0.00050 0.00000 0.00079
Ga21 -0.00001 0.00000 0.00063
Ga22 0.00193 0.00000 0.01201
Ga23 0.00075 0.00000 0.00026
Ga24 0.00014 0.00000 0.00065
Ga25 0.00079 0.00000 -0.00073
Ga26 -0.01279 0.00000 -0.02391
Ba1 0.00747 0.00000 0.00861
Ba2 -0.00241 0.00000 0.00411
Ba3 -0.00086 0.00000 0.00272
Ba4 0.00205 0.00000 0.00878
Ba5 0.00034 0.00000 -0.00208
Ba6 0.00037 0.00000 -0.00033
Ta1 -0.00069 0.00000 0.00259
Ta2 0.00021 0.00000 -0.00212
Ta3 -0.00021 0.00000 -0.00045
Ta4 -0.00138 0.00000 0.00105
Ta5 0.00092 0.00000 0.00071
Ta6 -0.00032 0.00000 -0.00097
Ta7 -0.00101 0.00000 0.00042
Ta8 -0.00015 0.00000 -0.00001

Ba1 moved by -0.01316 -0.00721 0.00000
Ga1 0.00124 0.00001 0.00095
Ga2 -0.00184 -0.00829 -0.01187
Ga3 -0.00263 -0.00312 0.00707
Ga4 0.00025 0.00000 0.00084
Ga5 -0.00012 0.00000 -0.00105
Ga6 -0.00053 0.00000 0.00057
Ga7 -0.00076 0.00128 -0.00822
Ga8 -0.01706 0.00005 0.00627
Ga9 -0.00038 -0.00002 -0.00047
Ga10 -0.00069 0.00002 -0.00008
Ga11 -0.00079 0.00002 -0.00058
Ga12 -0.00196 -0.00744 0.00693
Ga13 -0.00006 -0.00040 -0.00014
Ga14 0.00217 0.00000 -0.00046
Ga15 0.00080 -0.00041 -0.00005
Ga16 -0.01324 -0.00387 -0.00004
Ga17 -0.00136 -0.00001 0.00077
Ga18 -0.00243 -0.00902 -0.00566
Ga19 0.00036 0.00018 -0.00032
Ga20 -0.00036 0.00005 0.00059
Ga21 0.00021 -0.00001 0.00073
Ga22 -0.01577 -0.00400 -0.00125
Ga23 0.00066 -0.00008 0.00012
Ga24 0.00003 0.00000 0.00082
Ga25 0.00091 0.00002 -0.00041
Ga26 -0.01779 0.00041 -0.00620
Ba1 0.08495 0.03801 0.00885
Ba2 0.00016 -0.00021 -0.00003
Ba3 -0.00080 -0.00004 0.00270
Ba4 -0.00346 -0.00034 0.00007
Ba5 -0.00673 -0.00133 -0.00045
Ba6 0.00028 0.00000 -0.00050
Ta1 -0.00146 -0.00107 0.00283
Ta2 0.00030 -0.00008 -0.00179
Ta3 -0.00018 -0.00018 -0.00033
Ta4 -0.00138 0.00008 0.00057
Ta5 0.00117 0.00005 0.00030
Ta6 -0.00046 -0.00042 -0.00196
Ta7 -0.00085 0.00008 -0.00003
Ta8 -0.00040 0.00005 0.00088

Ba1 moved by 0.01316 0.00721 0.00000
Ga1 0.00126 -0.00001 0.00086
Ga2 0.00328 0.00801 0.00704
Ga3 0.00301 0.00322 -0.00918
Ga4 0.00010 0.00000 0.00062
Ga5 0.00009 0.00001 -0.00121
Ga6 -0.00075 0.00000 0.00062
Ga7 0.00003 -0.00126 0.00085
Ga8 0.01415 -0.00003 -0.00509
Ga9 -0.00037 0.00002 -0.00023
Ga10 -0.00062 -0.00002 0.00015
Ga11 -0.00043 -0.00002 -0.00008
Ga12 0.00170 0.00720 -0.00476
Ga13 -0.00014 0.00042 0.00024
Ga14 0.00228 0.00000 -0.00042
Ga15 0.00109 0.00040 -0.00038
Ga16 0.01355 0.00363 -0.00240
Ga17 -0.00129 0.00001 0.00112
Ga18 0.00397 0.00931 0.00673
Ga19 0.00034 -0.00018 -0.00122
Ga20 -0.00069 -0.00005 0.00096
Ga21 0.00035 0.00001 0.00058
Ga22 0.01856 0.00429 0.00097
Ga23 0.00078 0.00008 0.00008
Ga24 0.00033 -0.00001 0.00093
Ga25 0.00063 -0.00002 -0.00093
Ga26 0.01799 -0.00043 0.00655
Ba1 -0.08382 -0.03796 -0.00604
Ba2 0.00050 0.00021 0.00020
Ba3 -0.00077 0.00004 0.00276
Ba4 -0.00029 0.00034 -0.00041
Ba5 0.00596 0.00135 0.00114
Ba6 0.00021 0.00000 -0.00055
Ta1 0.00013 0.00105 0.00238
Ta2 0.00020 0.00007 -0.00215
Ta3 0.00015 0.00018 -0.00051
Ta4 -0.00197 -0.00008 0.00064
Ta5 0.00103 -0.00005 0.00087
Ta6 0.00011 0.00040 -0.00027
Ta7 -0.00029 -0.00007 0.00035
Ta8 -0.00032 -0.00005 -0.00082

Ba1 moved by 0.00022 0.00000 -0.01500
Ga1 0.00148 0.00000 0.00067
Ga2 -0.00660 0.00000 -0.01428
Ga3 0.00415 0.00000 -0.01267
Ga4 0.00030 0.00000 0.00075
Ga5 0.00006 0.00000 -0.00119
Ga6 -0.00069 0.00000 0.00072
Ga7 -0.00653 0.00000 -0.03428
Ga8 0.01145 0.00000 -0.00704
Ga9 -0.00044 0.00000 -0.00049
Ga10 -0.00057 0.00000 0.00028
Ga11 -0.00086 0.00000 -0.00051
Ga12 0.00960 0.00000 -0.01132
Ga13 -0.00008 0.00000 0.00055
Ga14 0.00236 0.00000 -0.00044
Ga15 0.00106 0.00000 -0.00138
Ga16 -0.00099 0.00000 0.00049
Ga17 -0.00133 0.00000 0.00154
Ga18 -0.01041 0.00000 -0.01172
Ga19 0.00088 0.00000 0.00024
Ga20 -0.00066 0.00000 0.00087
Ga21 0.00006 0.00000 0.00083
Ga22 0.00519 0.00000 0.00216
Ga23 0.00099 0.00000 0.00007
Ga24 0.00015 0.00000 0.00068
Ga25 0.00082 0.00000 0.00013
Ga26 -0.01245 0.00000 -0.00700
Ba1 0.00780 0.00000 0.10477
Ba2 0.00022 0.00000 -0.00823
Ba3 -0.00075 0.00000 0.00273
Ba4 -0.00185 0.00000 -0.00271
Ba5 0.00011 0.00000 -0.00224
Ba6 0.00027 0.00000 -0.00078
Ta1 -0.00120 0.00000 0.00332
Ta2 0.00041 0.00000 -0.00218
Ta3 -0.00054 0.00000 -0.00154
Ta4 -0.00203 0.00000 0.00072
Ta5 0.00112 0.00000 0.00120
Ta6 0.00076 0.00000 -0.00303
Ta7 0.00004 0.00000 -0.00046
Ta8 -0.00130 0.00000 0.00072

Ba1 moved by -0.00022 0.00000 0.01500
Ga1 0.00102 0.00000 0.00115
Ga2 0.00788 0.00000 0.00949
Ga3 -0.00366 0.00000 0.01039
Ga4 0.00004 0.00000 0.00070
Ga5 -0.00008 0.00000 -0.00107
Ga6 -0.00060 0.00000 0.00046
Ga7 0.00552 0.00000 0.02557
Ga8 -0.01420 0.00000 0.00797
Ga9 -0.00032 0.00000 -0.00021
Ga10 -0.00072 0.00000 -0.00020
Ga11 -0.00036 0.00000 -0.00014
Ga12 -0.01011 0.00000 0.01363
Ga13 -0.00010 0.00000 -0.00046
Ga14 0.00206 0.00000 -0.00045
Ga15 0.00083 0.00000 0.00092
Ga16 0.00189 0.00000 -0.00296
Ga17 -0.00132 0.00000 0.00035
Ga18 0.01219 0.00000 0.01284
Ga19 -0.00018 0.00000 -0.00176
Ga20 -0.00040 0.00000 0.00069
Ga21 0.00050 0.00000 0.00046
Ga22 -0.00311 0.00000 -0.00244
Ga23 0.00044 0.00000 0.00013
Ga24 0.00021 0.00000 0.00107
Ga25 0.00072 0.00000 -0.00147
Ga26 0.01245 0.00000 0.00710
Ba1 -0.00629 0.00000 -0.10034
Ba2 0.00044 0.00000 0.00856
Ba3 -0.00082 0.00000 0.00274
Ba4 -0.00188 0.00000 0.00232
Ba5 -0.00085 0.00000 0.00294
Ba6 0.00022 0.00000 -0.00027
Ta1 -0.00005 0.00000 0.00204
Ta2 0.00010 0.00000 -0.00178
Ta3 0.00052 0.00000 0.00068
Ta4 -0.00136 0.00000 0.00046
Ta5 0.00108 0.00000 -0.00001
Ta6 -0.00111 0.00000 0.00075
Ta7 -0.00115 0.00000 0.00077
Ta8 0.00056 0.00000 -0.00064

Ba2 moved by -0.01316 -0.00721 0.00000
Ga1 -0.00027 -0.00072 -0.00069
Ga2 0.00017 -0.00006 -0.00201
Ga3 -0.00008 -0.00018 -0.00129
Ga4 0.00014 -0.00006 0.00075
Ga5 -0.00017 0.00001 -0.00149
Ga6 -0.00124 -0.00011 0.00053
Ga7 -0.00051 0.00009 -0.00415
Ga8 -0.00379 -0.00095 -0.00145
Ga9 -0.00043 0.00001 -0.00022
Ga10 -0.00110 -0.00001 0.00007
Ga11 -0.00300 -0.00071 0.00216
Ga12 -0.00405 -0.00596 -0.00591
Ga13 -0.00037 -0.00002 0.00015
Ga14 0.00180 0.00008 -0.00043
Ga15 0.00078 -0.00002 -0.00012
Ga16 -0.00015 0.00024 -0.00140
Ga17 -0.00468 -0.00574 0.00625
Ga18 -0.00180 -0.00469 0.00614
Ga19 0.00023 0.00000 -0.00072
Ga20 -0.00057 0.00000 0.00057
Ga21 -0.00031 0.00065 0.00143
Ga22 0.00052 0.00036 -0.00048
Ga23 0.00062 -0.00001 0.00011
Ga24 0.00016 0.00007 0.00090
Ga25 -0.00295 -0.00689 -0.00675
Ga26 -0.00227 -0.00089 0.00226
Ba1 0.00044 -0.00021 0.00162
Ba2 0.03831 0.02916 0.00096
Ba3 -0.00066 -0.00059 0.00284
Ba4 -0.01204 -0.00194 -0.00011
Ba5 -0.00012 -0.00007 0.00062
Ba6 -0.00015 -0.00078 -0.00031
Ta1 -0.00112 -0.00006 0.00241
Ta2 0.00029 0.00009 -0.00219
Ta3 -0.00051 0.00000 0.00009
Ta4 -0.00145 0.00004 0.00024
Ta5 0.00125 -0.00006 0.00097
Ta6 -0.00035 0.00003 -0.00101
Ta7 -0.00035 -0.00005 0.00002
Ta8 -0.00022 -0.00004 -0.00039

Ba2 moved by 0.01316 0.00721 0.00000
Ga1 0.00281 0.00075 0.00258
Ga2 0.00139 0.00005 -0.00256
Ga3 0.00038 0.00019 -0.00062
Ga4 0.00020 0.00006 0.00071
Ga5 0.00013 -0.00001 -0.00076
Ga6 -0.00003 0.00011 0.00067
Ga7 -0.00028 -0.00009 -0.00332
Ga8 0.00125 0.00092 0.00219
Ga9 -0.00032 -0.00001 -0.00047
Ga10 -0.00020 0.00001 0.00000
Ga11 0.00170 0.00070 -0.00271
Ga12 0.00377 0.00570 0.00783
Ga13 0.00017 0.00002 -0.00004
Ga14 0.00266 -0.00008 -0.00042
Ga15 0.00109 0.00002 -0.00030
Ga16 0.00094 -0.00025 -0.00110
Ga17 0.00197 0.00550 -0.00422
Ga18 0.00330 0.00492 -0.00538
Ga19 0.00045 0.00000 -0.00082
Ga20 -0.00048 0.00000 0.00098
Ga21 0.00085 -0.00065 -0.00008
Ga22 0.00171 -0.00035 0.00011
Ga23 0.00081 0.00001 0.00009
Ga24 0.00019 -0.00007 0.00085
Ga25 0.00457 0.00716 0.00559
Ga26 0.00209 0.00090 -0.00238
Ba1 0.00078 0.00021 0.00182
Ba2 -0.03763 -0.02915 -0.00078
Ba3 -0.00091 0.00059 0.00263
Ba4 0.00833 0.00194 -0.00023
Ba5 -0.00062 0.00007 0.00012
Ba6 0.00064 0.00077 -0.00079
Ta1 -0.00018 0.00006 0.00278
Ta2 0.00021 -0.00009 -0.00176
Ta3 0.00049 0.00000 -0.00093
Ta4 -0.00189 -0.00004 0.00095
Ta5 0.00095 0.00006 0.00021
Ta6 -0.00001 -0.00003 -0.00121
Ta7 -0.00078 0.00005 0.00028
Ta8 -0.00051 0.00004 0.00043

Ba2 moved by 0.00022 0.00000 -0.01500
Ga1 -0.00036 0.00000 -0.00315
Ga2 0.00114 0.00000 -0.00167
Ga3 -0.00010 0.00000 -0.00048
Ga4 0.00037 0.00000 0.00143
Ga5 -0.00033 0.00000 -0.00146
Ga6 -0.00055 0.00000 0.00056
Ga7 -0.00033 0.00000 -0.00301
Ga8 -0.00337 0.00000 -0.00315
Ga9 -0.00043 0.00000 -0.00027
Ga10 -0.00054 0.00000 0.00005
Ga11 0.00085 0.00000 -0.00411
Ga12 -0.01225 0.00000 -0.00942
Ga13 -0.00024 0.00000 0.00009
Ga14 -0.00009 0.00000 -0.00268
Ga15 0.00119 0.00000 -0.00037
Ga16 -0.00142 0.00000 -0.00367
Ga17 0.01002 0.00000 -0.00942
Ga18 0.01166 0.00000 -0.01023
Ga19 0.00041 0.00000 -0.00104
Ga20 -0.00024 0.00000 0.00099
Ga21 0.00284 0.00000 -0.00175
Ga22 0.00281 0.00000 -0.00254
Ga23 0.00064 0.00000 -0.00006
Ga24 0.00015 0.00000 0.00086
Ga25 -0.01094 0.00000 -0.01300
Ga26 0.00226 0.00000 -0.00404
Ba1 0.00048 0.00000 -0.00678
Ba2 0.00067 0.00000 0.07600
Ba3 -0.00047 0.00000 0.00362
Ba4 -0.00145 0.00000 0.00096
Ba5 -0.00049 0.00000 0.00168
Ba6 0.00035 0.00000 -0.00571
Ta1 -0.00081 0.00000 0.00301
Ta2 0.00059 0.00000 -0.00193
Ta3 0.00020 0.00000 -0.00001
Ta4 -0.00200 0.00000 0.00021
Ta5 0.00110 0.00000 0.00059
Ta6 0.00011 0.00000 -0.00064
Ta7 -0.00086 0.00000 0.00021
Ta8 -0.00059 0.00000 0.00033

Ba2 moved by -0.00022 0.00000 0.01500
Ga1 0.00296 0.00000 0.00503
Ga2 0.00041 0.00000 -0.00287
Ga3 0.00041 0.00000 -0.00143
Ga4 -0.00003 0.00000 0.00002
Ga5 0.00030 0.00000 -0.00079
Ga6 -0.00073 0.00000 0.00063
Ga7 -0.00045 0.00000 -0.00444
Ga8 0.00079 0.00000 0.00390
Ga9 -0.00032 0.00000 -0.00042
Ga10 -0.00076 0.00000 0.00003
Ga11 -0.00217 0.00000 0.00355
Ga12 0.01173 0.00000 0.01127
Ga13 0.00004 0.00000 0.00002
Ga14 0.00458 0.00000 0.00188
Ga15 0.00069 0.00000 -0.00005
Ga16 0.00217 0.00000 0.00112
Ga17 -0.01298 0.00000 0.01161
Ga18 -0.00989 0.00000 0.01085
Ga19 0.00027 0.00000 -0.00050
Ga20 -0.00081 0.00000 0.00056
Ga21 -0.00235 0.00000 0.00313
Ga22 -0.00054 0.00000 0.00213
Ga23 0.00079 0.00000 0.00026
Ga24 0.00021 0.00000 0.00089
Ga25 0.01282 0.00000 0.01200
Ga26 -0.00240 0.00000 0.00395
Ba1 0.00074 0.00000 0.01002
Ba2 0.00000 0.00000 -0.07587
Ba3 -0.00110 0.00000 0.00185
Ba4 -0.00228 0.00000 -0.00132
Ba5 -0.00026 0.00000 -0.00092
Ba6 0.00014 0.00000 0.00478
Ta1 -0.00049 0.00000 0.00217
Ta2 -0.00009 0.00000 -0.00202
Ta3 -0.00023 0.00000 -0.00083
Ta4 -0.00135 0.00000 0.00099
Ta5 0.00110 0.00000 0.00057
Ta6 -0.00047 0.00000 -0.00157
Ta7 -0.00028 0.00000 0.00009
Ta8 -0.00013 0.00000 -0.00027

Ba3 moved by -0.01316 -0.00721 0.00000
Ga1 0.00101 0.00023 0.00181
Ga2 0.00077 0.00009 -0.00228
Ga3 0.00022 -0.00002 -0.00096
Ga4 -0.01646 -0.00002 0.00933
Ga5 -0.00867 -0.00215 -0.00550
Ga6 -0.01865 -0.00553 0.00378
Ga7 -0.00040 -0.00002 -0.00374
Ga8 -0.00124 -0.00001 0.00052
Ga9 -0.00038 -0.00027 -0.00032
Ga10 -0.01072 0.00036 -0.01049
Ga11 -0.00069 0.00075 -0.00045
Ga12 -0.00019 0.00001 0.00078
Ga13 -0.00008 -0.00005 0.00017
Ga14 -0.00042 -0.00412 -0.00972
Ga15 0.00088 -0.00005 -0.00031
Ga16 0.00050 0.00000 -0.00121
Ga17 -0.00154 -0.00074 0.00110
Ga18 0.00072 0.00001 0.00048
Ga19 0.00044 -0.00002 -0.00072
Ga20 -0.00202 -0.00308 -0.00352
Ga21 -0.00186 -0.00526 0.00965
Ga22 0.00104 0.00001 -0.00014
Ga23 0.00064 -0.00019 0.00015
Ga24 -0.00192 -0.00420 0.00532
Ga25 -0.00003 -0.00038 -0.00057
Ga26 -0.00017 -0.00001 0.00007
Ba1 0.00060 -0.00004 0.00172
Ba2 0.00045 -0.00059 0.00038
Ba3 0.07509 0.02699 0.00654
Ba4 -0.00216 0.00002 -0.00037
Ba5 -0.00044 0.00000 0.00025
Ba6 -0.00932 -0.00038 -0.00029
Ta1 -0.00063 0.00006 0.00267
Ta2 -0.00369 -0.00099 -0.00224
Ta3 -0.00068 -0.00050 0.00109
Ta4 -0.00126 -0.00011 0.00039
Ta5 0.00268 0.00049 -0.00333
Ta6 -0.00029 -0.00002 -0.00096
Ta7 -0.00040 -0.00018 0.00047
Ta8 -0.00070 -0.00009 0.00047

Ba3 moved by 0.01316 0.00721 0.00000
Ga1 0.00146 -0.00022 -0.00002
Ga2 0.00079 -0.00009 -0.00228
Ga3 0.00009 0.00002 -0.00095
Ga4 0.01625 0.00004 -0.00769
Ga5 0.00894 0.00232 0.00335
Ga6 0.01682 0.00507 -0.00245
Ga7 -0.00038 0.00002 -0.00372
Ga8 -0.00125 0.00001 0.00032
Ga9 -0.00036 0.00029 -0.00037
Ga10 0.00967 -0.00042 0.01093
Ga11 -0.00051 -0.00074 -0.00021
Ga12 -0.00001 -0.00001 0.00133
Ga13 -0.00011 0.00005 -0.00005
Ga14 0.00488 0.00394 0.00870
Ga15 0.00100 0.00005 -0.00012
Ga16 0.00031 0.00000 -0.00127
Ga17 -0.00111 0.00073 0.00076
Ga18 0.00073 -0.00001 0.00044
Ga19 0.00025 0.00002 -0.00081
Ga20 0.00095 0.00317 0.00511
Ga21 0.00235 0.00546 -0.00847
Ga22 0.00118 -0.00001 -0.00020
Ga23 0.00079 0.00018 0.00005
Ga24 0.00226 0.00407 -0.00347
Ga25 0.00158 0.00037 -0.00081
Ga26 -0.00007 0.00001 -0.00007
Ba1 0.00062 0.00004 0.00166
Ba2 0.00020 0.00060 -0.00018
Ba3 -0.07593 -0.02662 -0.00156
Ba4 -0.00158 -0.00002 0.00003
Ba5 -0.00031 0.00000 0.00049
Ba6 0.00977 0.00035 -0.00080
Ta1 -0.00067 -0.00006 0.00254
Ta2 0.00419 0.00100 -0.00166
Ta3 0.00066 0.00050 -0.00200
Ta4 -0.00209 0.00012 0.00082
Ta5 -0.00053 -0.00049 0.00447
Ta6 -0.00006 0.00002 -0.00125
Ta7 -0.00072 0.00018 -0.00020
Ta8 -0.00003 0.00009 -0.00041

Ba3 moved by 0.00022 0.00000 -0.01500
Ga1 0.00167 0.00000 0.00209
Ga2 0.00082 0.00000 -0.00213
Ga3 0.00007 0.00000 -0.00070
Ga4 0.01086 0.00000 -0.00386
Ga5 0.00112 0.00000 -0.00141
Ga6 -0.00096 0.00000 0.00315
Ga7 -0.00028 0.00000 -0.00363
Ga8 -0.00125 0.00000 0.00022
Ga9 0.00012 0.00000 -0.00024
Ga10 -0.01276 0.00000 -0.00980
Ga11 -0.00180 0.00000 0.00143
Ga12 -0.00032 0.00000 0.00113
Ga13 -0.00008 0.00000 0.00007
Ga14 -0.00888 0.00000 -0.01207
Ga15 0.00103 0.00000 -0.00017
Ga16 0.00046 0.00000 -0.00128
Ga17 0.00094 0.00000 -0.00055
Ga18 0.00107 0.00000 0.00062
Ga19 0.00015 0.00000 -0.00078
Ga20 -0.00332 0.00000 -0.00607
Ga21 0.01086 0.00000 -0.01431
Ga22 0.00103 0.00000 -0.00032
Ga23 0.00056 0.00000 0.00025
Ga24 0.00336 0.00000 -0.00696
Ga25 -0.00115 0.00000 -0.00155
Ga26 -0.00018 0.00000 0.00000
Ba1 0.00057 0.00000 0.00168
Ba2 0.00044 0.00000 0.00098
Ba3 0.00243 0.00000 0.06026
Ba4 -0.00196 0.00000 -0.00087
Ba5 -0.00029 0.00000 0.00012
Ba6 -0.00023 0.00000 -0.00194
Ta1 -0.00093 0.00000 0.00302
Ta2 0.00265 0.00000 -0.00582
Ta3 -0.00054 0.00000 -0.00673
Ta4 -0.00151 0.00000 -0.00034
Ta5 -0.00249 0.00000 0.00756
Ta6 -0.00020 0.00000 -0.00155
Ta7 -0.00051 0.00000 -0.00088
Ta8 -0.00059 0.00000 0.00135

Ba3 moved by -0.00022 0.00000 0.01500
Ga1 0.00080 0.00000 -0.00033
Ga2 0.00074 0.00000 -0.00242
Ga3 0.00022 0.00000 -0.00121
Ga4 -0.01060 0.00000 0.00528
Ga5 -0.00121 0.00000 -0.00092
Ga6 -0.00017 0.00000 -0.00195
Ga7 -0.00050 0.00000 -0.00382
Ga8 -0.00124 0.00000 0.00061
Ga9 -0.00087 0.00000 -0.00044
Ga10 0.01177 0.00000 0.01008
Ga11 0.00058 0.00000 -0.00209
Ga12 0.00012 0.00000 0.00098
Ga13 -0.00012 0.00000 0.00003
Ga14 0.01313 0.00000 0.01091
Ga15 0.00085 0.00000 -0.00026
Ga16 0.00034 0.00000 -0.00120
Ga17 -0.00355 0.00000 0.00242
Ga18 0.00038 0.00000 0.00031
Ga19 0.00053 0.00000 -0.00076
Ga20 0.00232 0.00000 0.00800
Ga21 -0.01011 0.00000 0.01523
Ga22 0.00120 0.00000 -0.00002
Ga23 0.00087 0.00000 -0.00002
Ga24 -0.00318 0.00000 0.00901
Ga25 0.00266 0.00000 0.00018
Ga26 -0.00006 0.00000 -0.00001
Ba1 0.00064 0.00000 0.00169
Ba2 0.00020 0.00000 -0.00079
Ba3 -0.00423 0.00000 -0.05503
Ba4 -0.00177 0.00000 0.00048
Ba5 -0.00046 0.00000 0.00063
Ba6 0.00069 0.00000 0.00092
Ta1 -0.00036 0.00000 0.00217
Ta2 -0.00215 0.00000 0.00193
Ta3 0.00054 0.00000 0.00600
Ta4 -0.00185 0.00000 0.00159
Ta5 0.00470 0.00000 -0.00642
Ta6 -0.00015 0.00000 -0.00068
Ta7 -0.00061 0.00000 0.00117
Ta8 -0.00011 0.00000 -0.00125

Ba4 moved by -0.01316 -0.00721 0.00000
Ga1 0.00063 -0.00349 0.00382
Ga2 0.00040 0.00031 -0.00232
Ga3 -0.00021 0.00034 -0.00099
Ga4 0.00026 0.00010 0.00057
Ga5 -0.00011 0.00014 -0.00111
Ga6 -0.00054 -0.00001 0.00096
Ga7 -0.00024 -0.00006 -0.00363
Ga8 -0.00154 -0.00275 0.00370
Ga9 -0.00032 0.00000 -0.00039
Ga10 -0.00049 0.00001 0.00014
Ga11 -0.00168 -0.00480 -0.00392
Ga12 -0.00878 0.00049 0.00424
Ga13 0.00007 -0.00002 0.00001
Ga14 0.00193 0.00034 -0.00063
Ga15 0.00100 0.00002 -0.00020
Ga16 0.00012 0.00012 -0.00144
Ga17 -0.00975 0.00055 -0.00170
Ga18 -0.00701 0.00056 -0.00263
Ga19 0.00047 0.00001 -0.00074
Ga20 -0.00054 -0.00001 0.00091
Ga21 -0.00059 -0.00047 0.00029
Ga22 0.00093 -0.00018 0.00035
Ga23 0.00077 0.00001 0.00013
Ga24 0.00021 -0.00002 0.00066
Ga25 -0.00875 0.00030 0.00247
Ga26 -0.00050 -0.00284 -0.00344
Ba1 -0.00098 -0.00034 0.00170
Ba2 -0.00986 -0.00194 0.00031
Ba3 -0.00108 0.00002 0.00264
Ba4 0.05014 0.01401 0.00048
Ba5 -0.00046 0.00003 0.00027
Ba6 -0.00109 -0.00039 -0.00080
Ta1 -0.00073 0.00001 0.00275
Ta2 0.00020 0.00001 -0.00201
Ta3 0.00012 -0.00004 -0.00072
Ta4 -0.00173 0.00001 0.00080
Ta5 0.00088 -0.00001 0.00018
Ta6 -0.00004 -0.00007 -0.00118
Ta7 -0.00067 0.00002 0.00026
Ta8 -0.00046 0.00003 0.00018

Ba4 moved by 0.01316 0.00721 0.00000
Ga1 0.00186 0.00337 -0.00191
Ga2 0.00115 -0.00032 -0.00224
Ga3 0.00051 -0.00034 -0.00093
Ga4 0.00009 -0.00010 0.00088
Ga5 0.00008 -0.00014 -0.00115
Ga6 -0.00074 0.00001 0.00022
Ga7 -0.00055 0.00006 -0.00384
Ga8 -0.00097 0.00286 -0.00296
Ga9 -0.00044 0.00000 -0.00029
Ga10 -0.00081 -0.00001 -0.00005
Ga11 0.00047 0.00495 0.00345
Ga12 0.00881 -0.00052 -0.00235
Ga13 -0.00027 0.00002 0.00010
Ga14 0.00252 -0.00034 -0.00022
Ga15 0.00088 -0.00002 -0.00022
Ga16 0.00069 -0.00013 -0.00105
Ga17 0.00732 -0.00057 0.00379
Ga18 0.00826 -0.00054 0.00334
Ga19 0.00021 -0.00001 -0.00080
Ga20 -0.00052 0.00001 0.00064
Ga21 0.00114 0.00048 0.00102
Ga22 0.00130 0.00019 -0.00070
Ga23 0.00066 -0.00001 0.00007
Ga24 0.00015 0.00002 0.00108
Ga25 0.01005 -0.00028 -0.00358
Ga26 0.00028 0.00274 0.00335
Ba1 0.00219 0.00034 0.00172
Ba2 0.01050 0.00194 -0.00011
Ba3 -0.00050 -0.00002 0.00281
Ba4 -0.05387 -0.01406 -0.00093
Ba5 -0.00029 -0.00003 0.00049
Ba6 0.00159 0.00039 -0.00027
Ta1 -0.00057 -0.00001 0.00245
Ta2 0.00030 -0.00001 -0.00195
Ta3 -0.00015 0.00004 -0.00012
Ta4 -0.00162 -0.00001 0.00040
Ta5 0.00131 0.00001 0.00099
Ta6 -0.00031 0.00007 -0.00104
Ta7 -0.00046 -0.00002 0.00003
Ta8 -0.00026 -0.00003 -0.00014

Ba4 moved by 0.00022 0.00000 -0.01500
Ga1 0.00593 0.00000 -0.00714
Ga2 0.00129 0.00000 -0.00244
Ga3 -0.00064 0.00000 -0.00122
Ga4 0.00032 0.00000 0.00086
Ga5 -0.00065 0.00000 -0.00186
Ga6 -0.00026 0.00000 -0.00041
Ga7 -0.00044 0.00000 -0.00262
Ga8 0.00522 0.00000 -0.00798
Ga9 -0.00045 0.00000 -0.00044
Ga10 -0.00080 0.00000 0.00057
Ga11 -0.00647 0.00000 -0.00955
Ga12 0.00884 0.00000 -0.00096
Ga13 0.00007 0.00000 0.00002
Ga14 -0.00033 0.00000 0.00090
Ga15 0.00118 0.00000 -0.00048
Ga16 -0.00091 0.00000 -0.00152
Ga17 -0.00743 0.00000 -0.00225
Ga18 -0.00661 0.00000 -0.00264
Ga19 0.00030 0.00000 -0.00070
Ga20 -0.00045 0.00000 0.00106
Ga21 0.00105 0.00000 -0.00006
Ga22 0.00207 0.00000 0.00021
Ga23 0.00096 0.00000 -0.00032
Ga24 0.00032 0.00000 0.00062
Ga25 0.00877 0.00000 -0.00380
Ga26 -0.00683 0.00000 -0.00903
Ba1 0.00092 0.00000 -0.00084
Ba2 0.00056 0.00000 0.00124
Ba3 -0.00100 0.00000 0.00207
Ba4 -0.00197 0.00000 0.04926
Ba5 -0.00034 0.00000 0.00075
Ba6 0.00104 0.00000 -0.00295
Ta1 -0.00130 0.00000 0.00256
Ta2 0.00073 0.00000 -0.00283
Ta3 -0.00029 0.00000 0.00046
Ta4 -0.00138 0.00000 0.00034
Ta5 0.00022 0.00000 0.00173
Ta6 0.00005 0.00000 -0.00076
Ta7 -0.00091 0.00000 0.00034
Ta8 -0.00038 0.00000 -0.00018

Ba4 moved by -0.00022 0.00000 0.01500
Ga1 -0.00355 0.00000 0.00920
Ga2 0.00028 0.00000 -0.00210
Ga3 0.00093 0.00000 -0.00069
Ga4 0.00003 0.00000 0.00060
Ga5 0.00062 0.00000 -0.00039
Ga6 -0.00103 0.00000 0.00160
Ga7 -0.00035 0.00000 -0.00484
Ga8 -0.00759 0.00000 0.00859
Ga9 -0.00031 0.00000 -0.00024
Ga10 -0.00050 0.00000 -0.00050
Ga11 0.00541 0.00000 0.00920
Ga12 -0.00883 0.00000 0.00298
Ga13 -0.00027 0.00000 0.00008
Ga14 0.00485 0.00000 -0.00176
Ga15 0.00070 0.00000 0.00005
Ga16 0.00166 0.00000 -0.00099
Ga17 0.00493 0.00000 0.00422
Ga18 0.00787 0.00000 0.00347
Ga19 0.00039 0.00000 -0.00083
Ga20 -0.00061 0.00000 0.00049
Ga21 -0.00053 0.00000 0.00143
Ga22 0.00019 0.00000 -0.00056
Ga23 0.00047 0.00000 0.00053
Ga24 0.00004 0.00000 0.00112
Ga25 -0.00743 0.00000 0.00256
Ga26 0.00647 0.00000 0.00879
Ba1 0.00031 0.00000 0.00418
Ba2 0.00009 0.00000 -0.00105
Ba3 -0.00056 0.00000 0.00342
Ba4 -0.00179 0.00000 -0.04976
Ba5 -0.00040 0.00000 -0.00001
Ba6 -0.00056 0.00000 0.00194
Ta1 -0.00002 0.00000 0.00263
Ta2 -0.00022 0.00000 -0.00110
Ta3 0.00027 0.00000 -0.00130
Ta4 -0.00197 0.00000 0.00086
Ta5 0.00198 0.00000 -0.00056
Ta6 -0.00040 0.00000 -0.00145
Ta7 -0.00022 0.00000 -0.00004
Ta8 -0.00035 0.00000 0.00023

Ba5 moved by -0.01316 -0.00721 0.00000
Ga1 0.00120 0.00000 0.00088
Ga2 -0.01668 -0.00613 -0.00468
Ga3 -0.01360 -0.00363 0.00165
Ga4 0.00013 0.00005 0.00064
Ga5 0.00008 -0.00003 -0.00112
Ga6 -0.00059 -0.00003 0.00062
Ga7 -0.00880 -0.00006 -0.00315
Ga8 -0.00081 0.00058 0.00108
Ga9 -0.00033 -0.00013 -0.00121
Ga10 -0.00064 0.00000 0.00005
Ga11 -0.00059 0.00001 -0.00038
Ga12 -0.00064 -0.00024 0.00115
Ga13 -0.00294 -0.00506 -0.00817
Ga14 0.00225 -0.00001 -0.00041
Ga15 0.00027 0.00032 -0.00104
Ga16 -0.00024 -0.00227 -0.00571
Ga17 -0.00141 -0.00001 0.00104
Ga18 -0.00001 -0.00043 0.00009
Ga19 0.00032 -0.00430 0.00227
Ga20 -0.00051 0.00004 0.00097
Ga21 0.00029 0.00000 0.00057
Ga22 -0.00081 -0.00210 0.00626
Ga23 0.00086 -0.00006 0.00050
Ga24 0.00008 -0.00007 0.00079
Ga25 0.00085 0.00002 -0.00081
Ga26 -0.00007 0.00048 -0.00063
Ba1 -0.00573 -0.00134 0.00205
Ba2 0.00057 -0.00007 0.00001
Ba3 -0.00085 0.00000 0.00280
Ba4 -0.00195 0.00003 -0.00015
Ba5 0.05625 0.02628 0.00244
Ba6 0.00029 0.00002 -0.00052
Ta1 -0.00108 -0.00037 -0.00051
Ta2 0.00064 0.00021 -0.00213
Ta3 -0.00005 0.00030 -0.00040
Ta4 -0.00148 -0.00139 0.00123
Ta5 0.00042 0.00006 0.00004
Ta6 -0.00147 -0.00011 0.00070
Ta7 -0.00210 -0.00029 0.00167
Ta8 -0.00113 -0.00028 0.00152

Ba5 moved by 0.01316 0.00721 0.00000
Ga1 0.00129 0.00000 0.00091
Ga2 0.01869 0.00654 0.00014
Ga3 0.01353 0.00327 -0.00358
Ga4 0.00022 -0.00005 0.00082
Ga5 -0.00011 0.00003 -0.00113
Ga6 -0.00069 0.00003 0.00057
Ga7 0.00843 0.00008 -0.00432
Ga8 -0.00167 -0.00059 -0.00023
Ga9 -0.00042 0.00013 0.00054
Ga10 -0.00066 0.00000 0.00002
Ga11 -0.00063 -0.00001 -0.00026
Ga12 0.00044 0.00025 0.00096
Ga13 0.00268 0.00484 0.00811
Ga14 0.00220 0.00001 -0.00045
Ga15 0.00159 -0.00030 0.00062
Ga16 0.00102 0.00234 0.00332
Ga17 -0.00124 0.00001 0.00084
Ga18 0.00146 0.00041 0.00083
Ga19 0.00038 0.00439 -0.00379
Ga20 -0.00054 -0.00004 0.00059
Ga21 0.00026 0.00000 0.00074
Ga22 0.00306 0.00198 -0.00651
Ga23 0.00056 0.00007 -0.00028
Ga24 0.00028 0.00007 0.00096
Ga25 0.00070 -0.00002 -0.00055
Ga26 -0.00019 -0.00047 0.00063
Ba1 0.00696 0.00134 0.00140
Ba2 0.00008 0.00007 0.00021
Ba3 -0.00072 0.00000 0.00265
Ba4 -0.00178 -0.00003 -0.00020
Ba5 -0.05761 -0.02626 -0.00178
Ba6 0.00020 -0.00002 -0.00053
Ta1 -0.00009 0.00042 0.00571
Ta2 -0.00014 -0.00021 -0.00181
Ta3 0.00002 -0.00029 -0.00043
Ta4 -0.00185 0.00138 -0.00005
Ta5 0.00177 -0.00006 0.00115
Ta6 0.00113 0.00013 -0.00294
Ta7 0.00097 0.00030 -0.00143
Ta8 0.00041 0.00028 -0.00148

Ba5 moved by 0.00022 0.00000 -0.01500
Ga1 0.00126 0.00000 0.00096
Ga2 -0.00438 0.00000 0.00036
Ga3 0.00186 0.00000 0.00116
Ga4 0.00031 0.00000 0.00104
Ga5 -0.00018 0.00000 -0.00112
Ga6 -0.00040 0.00000 0.00079
Ga7 0.00265 0.00000 -0.00448
Ga8 -0.00100 0.00000 0.00319
Ga9 -0.00099 0.00000 0.00034
Ga10 -0.00042 0.00000 -0.00013
Ga11 -0.00070 0.00000 -0.00042
Ga12 -0.00164 0.00000 -0.00066
Ga13 -0.00510 0.00000 -0.00956
Ga14 0.00243 0.00000 -0.00064
Ga15 0.00041 0.00000 0.00074
Ga16 -0.00638 0.00000 -0.00939
Ga17 -0.00119 0.00000 0.00124
Ga18 0.00186 0.00000 -0.00095
Ga19 0.00426 0.00000 -0.01427
Ga20 -0.00040 0.00000 0.00033
Ga21 0.00019 0.00000 0.00052
Ga22 0.00989 0.00000 -0.00896
Ga23 0.00051 0.00000 0.00094
Ga24 -0.00001 0.00000 0.00049
Ga25 0.00062 0.00000 -0.00106
Ga26 0.00037 0.00000 0.00246
Ba1 -0.00018 0.00000 -0.00092
Ba2 0.00060 0.00000 0.00141
Ba3 -0.00092 0.00000 0.00247
Ba4 -0.00199 0.00000 0.00021
Ba5 0.00108 0.00000 0.04702
Ba6 0.00012 0.00000 -0.00038
Ta1 -0.00313 0.00000 0.00248
Ta2 0.00014 0.00000 -0.00153
Ta3 -0.00046 0.00000 -0.00010
Ta4 -0.00023 0.00000 -0.00517
Ta5 0.00097 0.00000 -0.00009
Ta6 0.00015 0.00000 -0.00690
Ta7 -0.00078 0.00000 -0.00098
Ta8 0.00080 0.00000 -0.00045

Ba5 moved by -0.00022 0.00000 0.01500
Ga1 0.00123 0.00000 0.00084
Ga2 0.00588 0.00000 -0.00501
Ga3 -0.00147 0.00000 -0.00311
Ga4 0.00004 0.00000 0.00041
Ga5 0.00014 0.00000 -0.00114
Ga6 -0.00088 0.00000 0.00039
Ga7 -0.00351 0.00000 -0.00298
Ga8 -0.00152 0.00000 -0.00237
Ga9 0.00023 0.00000 -0.00101
Ga10 -0.00088 0.00000 0.00021
Ga11 -0.00052 0.00000 -0.00022
Ga12 0.00148 0.00000 0.00279
Ga13 0.00474 0.00000 0.00949
Ga14 0.00202 0.00000 -0.00023
Ga15 0.00146 0.00000 -0.00118
Ga16 0.00733 0.00000 0.00719
Ga17 -0.00147 0.00000 0.00063
Ga18 -0.00044 0.00000 0.00190
Ga19 -0.00343 0.00000 0.01232
Ga20 -0.00066 0.00000 0.00123
Ga21 0.00036 0.00000 0.00079
Ga22 -0.00782 0.00000 0.00887
Ga23 0.00093 0.00000 -0.00071
Ga24 0.00037 0.00000 0.00126
Ga25 0.00093 0.00000 -0.00029
Ga26 -0.00059 0.00000 -0.00249
Ba1 0.00140 0.00000 0.00430
Ba2 0.00004 0.00000 -0.00121
Ba3 -0.00065 0.00000 0.00299
Ba4 -0.00174 0.00000 -0.00055
Ba5 -0.00179 0.00000 -0.04554
Ba6 0.00038 0.00000 -0.00068
Ta1 0.00186 0.00000 0.00267
Ta2 0.00036 0.00000 -0.00242
Ta3 0.00043 0.00000 -0.00074
Ta4 -0.00311 0.00000 0.00611
Ta5 0.00121 0.00000 0.00127
Ta6 -0.00046 0.00000 0.00452
Ta7 -0.00038 0.00000 0.00125
Ta8 -0.00151 0.00000 0.00042

Ba6 moved by -0.01316 -0.00721 0.00000
Ga1 -0.00828 0.00014 0.00408
Ga2 0.00071 0.00003 -0.00236
Ga3 0.00013 -0.00001 -0.00097
Ga4 -0.00055 -0.00027 -0.00194
Ga5 0.00021 -0.00526 0.00708
Ga6 -0.00560 -0.00695 -0.01123
Ga7 -0.00040 -0.00001 -0.00376
Ga8 -0.00126 0.00002 0.00041
Ga9 -0.00044 0.00007 -0.00007
Ga10 -0.00091 0.00021 -0.00099
Ga11 -0.01252 0.00041 -0.00652
Ga12 -0.00011 -0.00002 0.00102
Ga13 -0.00010 -0.00002 -0.00003
Ga14 -0.01137 -0.00354 0.00085
Ga15 0.00084 0.00002 -0.00019
Ga16 0.00047 0.00000 -0.00126
Ga17 -0.00216 -0.00560 -0.00262
Ga18 0.00082 0.00002 0.00031
Ga19 0.00028 0.00001 -0.00084
Ga20 -0.00053 -0.00007 0.00087
Ga21 -0.01256 -0.00294 -0.00190
Ga22 0.00102 -0.00002 -0.00006
Ga23 0.00051 0.00011 0.00055
Ga24 0.00005 -0.00009 0.00168
Ga25 -0.00013 -0.00410 0.00301
Ga26 -0.00026 0.00002 -0.00012
Ba1 0.00064 0.00000 0.00171
Ba2 -0.00007 -0.00077 0.00020
Ba3 -0.01030 -0.00035 0.00221
Ba4 -0.00320 -0.00039 0.00051
Ba5 -0.00033 0.00002 0.00026
Ba6 0.06791 0.03040 0.00848
Ta1 -0.00061 0.00007 0.00283
Ta2 -0.00089 -0.00086 -0.00152
Ta3 -0.00006 0.00012 0.00017
Ta4 -0.00175 0.00004 0.00012
Ta5 0.00126 -0.00030 0.00111
Ta6 -0.00021 -0.00021 -0.00073
Ta7 0.00001 0.00006 -0.00004
Ta8 -0.00026 0.00001 -0.00034

Ba6 moved by 0.01316 0.00721 0.00000
Ga1 0.01105 -0.00014 -0.00249
Ga2 0.00085 -0.00003 -0.00219
Ga3 0.00017 0.00001 -0.00094
Ga4 0.00094 0.00026 0.00339
Ga5 -0.00023 0.00510 -0.00922
Ga6 0.00439 0.00727 0.01270
Ga7 -0.00039 0.00001 -0.00370
Ga8 -0.00123 -0.00002 0.00042
Ga9 -0.00031 -0.00006 -0.00063
Ga10 -0.00042 -0.00022 0.00107
Ga11 0.01110 -0.00036 0.00557
Ga12 -0.00009 0.00002 0.00108
Ga13 -0.00010 0.00002 0.00014
Ga14 0.01627 0.00383 -0.00188
Ga15 0.00104 -0.00002 -0.00024
Ga16 0.00033 0.00000 -0.00123
Ga17 -0.00055 0.00545 0.00447
Ga18 0.00063 -0.00002 0.00061
Ga19 0.00040 -0.00001 -0.00069
Ga20 -0.00051 0.00007 0.00071
Ga21 0.01276 0.00268 0.00307
Ga22 0.00120 0.00002 -0.00028
Ga23 0.00093 -0.00011 -0.00035
Ga24 0.00031 0.00010 0.00011
Ga25 0.00173 0.00424 -0.00436
Ga26 0.00002 -0.00002 0.00010
Ba1 0.00057 0.00000 0.00167
Ba2 0.00072 0.00078 0.00002
Ba3 0.00879 0.00038 0.00329
Ba4 -0.00052 0.00039 -0.00086
Ba5 -0.00042 -0.00002 0.00048
Ba6 -0.06776 -0.03068 -0.00926
Ta1 -0.00069 -0.00007 0.00238
Ta2 0.00139 0.00085 -0.00243
Ta3 0.00004 -0.00013 -0.00101
Ta4 -0.00160 -0.00004 0.00107
Ta5 0.00093 0.00031 0.00010
Ta6 -0.00013 0.00021 -0.00149
Ta7 -0.00114 -0.00006 0.00035
Ta8 -0.00047 -0.00001 0.00041

Ba6 moved by 0.00022 0.00000 -0.01500
Ga1 0.01007 0.00000 -0.00427
Ga2 0.00083 0.00000 -0.00216
Ga3 0.00001 0.00000 -0.00095
Ga4 -0.00471 0.00000 -0.01158
Ga5 0.00611 0.00000 -0.01826
Ga6 -0.01080 0.00000 -0.01217
Ga7 -0.00038 0.00000 -0.00348
Ga8 -0.00105 0.00000 0.00017
Ga9 -0.00016 0.00000 -0.00062
Ga10 -0.00114 0.00000 0.00422
Ga11 -0.00949 0.00000 -0.00509
Ga12 -0.00009 0.00000 0.00144
Ga13 -0.00003 0.00000 0.00004
Ga14 0.00290 0.00000 0.00070
Ga15 0.00096 0.00000 -0.00023
Ga16 0.00041 0.00000 -0.00123
Ga17 -0.00645 0.00000 -0.00942
Ga18 0.00081 0.00000 0.00091
Ga19 0.00028 0.00000 -0.00066
Ga20 -0.00133 0.00000 -0.00080
Ga21 0.00089 0.00000 0.00244
Ga22 0.00111 0.00000 -0.00009
Ga23 0.00108 0.00000 0.00059
Ga24 0.00066 0.00000 0.00096
Ga25 0.00550 0.00000 -0.00952
Ga26 -0.00035 0.00000 -0.00020
Ba1 0.00064 0.00000 0.00144
Ba2 0.00061 0.00000 -0.00522
Ba3 -0.00034 0.00000 0.00131
Ba4 -0.00215 0.00000 -0.00264
Ba5 -0.00037 0.00000 0.00052
Ba6 0.00905 0.00000 0.07628
Ta1 -0.00060 0.00000 0.00244
Ta2 -0.00012 0.00000 -0.00624
Ta3 -0.00107 0.00000 0.00060
Ta4 -0.00129 0.00000 0.00042
Ta5 0.00031 0.00000 0.00103
Ta6 -0.00031 0.00000 -0.00130
Ta7 0.00011 0.00000 0.00088
Ta8 -0.00015 0.00000 -0.00027

Ba6 moved by -0.00022 0.00000 0.01500
Ga1 -0.00737 0.00000 0.00598
Ga2 0.00073 0.00000 -0.00239
Ga3 0.00029 0.00000 -0.00096
Ga4 0.00532 0.00000 0.01361
Ga5 -0.00634 0.00000 0.01638
Ga6 0.00979 0.00000 0.01355
Ga7 -0.00041 0.00000 -0.00398
Ga8 -0.00144 0.00000 0.00066
Ga9 -0.00060 0.00000 -0.00007
Ga10 -0.00016 0.00000 -0.00418
Ga11 0.00805 0.00000 0.00437
Ga12 -0.00011 0.00000 0.00067
Ga13 -0.00016 0.00000 0.00007
Ga14 0.00145 0.00000 -0.00152
Ga15 0.00092 0.00000 -0.00019
Ga16 0.00040 0.00000 -0.00124
Ga17 0.00355 0.00000 0.01112
Ga18 0.00064 0.00000 0.00002
Ga19 0.00040 0.00000 -0.00087
Ga20 0.00028 0.00000 0.00243
Ga21 -0.00026 0.00000 -0.00113
Ga22 0.00110 0.00000 -0.00025
Ga23 0.00036 0.00000 -0.00039
Ga24 -0.00029 0.00000 0.00081
Ga25 -0.00372 0.00000 0.00796
Ga26 0.00011 0.00000 0.00019
Ba1 0.00058 0.00000 0.00194
Ba2 0.00005 0.00000 0.00527
Ba3 -0.00124 0.00000 0.00414
Ba4 -0.00159 0.00000 0.00227
Ba5 -0.00037 0.00000 0.00022
Ba6 -0.00885 0.00000 -0.07793
Ta1 -0.00069 0.00000 0.00276
Ta2 0.00062 0.00000 0.00231
Ta3 0.00105 0.00000 -0.00144
Ta4 -0.00206 0.00000 0.00078
Ta5 0.00189 0.00000 0.00020
Ta6 -0.00005 0.00000 -0.00092
Ta7 -0.00127 0.00000 -0.00060
Ta8 -0.00056 0.00000 0.00033

Ta1 moved by -0.01316 -0.00721 0.00000
Ga1 0.00125 0.00008 0.00080
Ga2 -0.01141 0.00385 0.01729
Ga3 -0.00932 0.00123 -0.01787
Ga4 0.00008 0.00019 0.00100
Ga5 -0.00029 0.00007 -0.00164
Ga6 -0.00049 0.00007 0.00051
Ga7 0.00772 -0.05580 -0.00872
Ga8 -0.00211 -0.00028 0.00078
Ga9 -0.00027 0.00001 -0.00166
Ga10 -0.00032 0.00033 0.00058
Ga11 -0.00059 -0.00014 -0.00025
Ga12 -0.00091 -0.00015 0.00247
Ga13 -0.02460 0.00131 0.00371
Ga14 0.00197 0.00006 -0.00037
Ga15 -0.01188 -0.01907 0.01309
Ga16 0.00273 -0.00084 -0.00399
Ga17 -0.00134 0.00009 0.00111
Ga18 0.00086 0.00008 0.00042
Ga19 -0.03686 -0.00115 -0.00624
Ga20 -0.00111 -0.00001 0.00108
Ga21 0.00047 -0.00012 0.00084
Ga22 0.00091 -0.00106 0.00535
Ga23 0.00099 0.00057 -0.00025
Ga24 0.00046 -0.00030 0.00121
Ga25 0.00070 -0.00008 -0.00069
Ga26 -0.00017 -0.00005 0.00003
Ba1 -0.00018 -0.00105 0.00117
Ba2 -0.00013 -0.00006 -0.00005
Ba3 -0.00077 0.00006 0.00248
Ba4 -0.00195 0.00001 -0.00076
Ba5 -0.00087 -0.00044 -0.00185
Ba6 0.00029 0.00007 -0.00049
Ta1 0.15994 0.12134 0.02130
Ta2 0.00187 0.00206 0.00193
Ta3 -0.00144 0.00089 0.00012
Ta4 -0.01597 -0.00024 -0.00687
Ta5 0.00187 -0.00108 -0.00147
Ta6 -0.04197 -0.04100 -0.02166
Ta7 -0.01497 -0.00345 0.00956
Ta8 -0.00216 -0.00602 -0.01200

Ta1 moved by 0.01316 0.00721 0.00000
Ga1 0.00124 -0.00008 0.00100
Ga2 0.01300 -0.00378 -0.02154
Ga3 0.00970 -0.00118 0.01640
Ga4 0.00026 -0.00018 0.00046
Ga5 0.00026 -0.00008 -0.00061
Ga6 -0.00077 -0.00008 0.00068
Ga7 -0.00877 0.05562 0.00198
Ga8 -0.00041 0.00026 0.00009
Ga9 -0.00048 0.00003 0.00095
Ga10 -0.00097 -0.00032 -0.00048
Ga11 -0.00063 0.00014 -0.00039
Ga12 0.00068 0.00016 -0.00035
Ga13 0.02586 -0.00137 -0.00381
Ga14 0.00246 -0.00006 -0.00049
Ga15 0.01424 0.02037 -0.01385
Ga16 -0.00190 0.00084 0.00163
Ga17 -0.00131 -0.00009 0.00077
Ga18 0.00058 -0.00010 0.00051
Ga19 0.03498 0.00127 0.00431
Ga20 0.00007 0.00001 0.00042
Ga21 0.00008 0.00012 0.00047
Ga22 0.00135 0.00104 -0.00567
Ga23 0.00042 -0.00056 0.00051
Ga24 -0.00014 0.00028 0.00052
Ga25 0.00087 0.00007 -0.00066
Ga26 -0.00001 0.00009 -0.00003
Ba1 0.00141 0.00108 0.00220
Ba2 0.00081 0.00006 0.00024
Ba3 -0.00081 -0.00006 0.00297
Ba4 -0.00179 -0.00001 0.00037
Ba5 0.00011 0.00035 0.00254
Ba6 0.00020 -0.00007 -0.00057
Ta1 -0.16007 -0.12073 -0.01443
Ta2 -0.00132 -0.00201 -0.00580
Ta3 0.00127 -0.00090 -0.00108
Ta4 0.01263 0.00016 0.00790
Ta5 0.00035 0.00109 0.00271
Ta6 0.04083 0.03922 0.01802
Ta7 0.01415 0.00336 -0.01011
Ta8 0.00156 0.00605 0.01222

Ta1 moved by 0.00022 0.00000 -0.01500
Ga1 0.00113 0.00000 0.00099
Ga2 0.03554 0.00000 -0.05749
Ga3 -0.02381 0.00000 -0.01410
Ga4 -0.00033 0.00000 0.00011
Ga5 0.00060 0.00000 -0.00118
Ga6 -0.00138 0.00000 0.00030
Ga7 -0.00006 0.00000 -0.03102
Ga8 -0.00173 0.00000 0.00069
Ga9 0.00198 0.00000 -0.00354
Ga10 -0.00091 0.00000 0.00051
Ga11 -0.00057 0.00000 -0.00016
Ga12 0.00070 0.00000 -0.00008
Ga13 -0.00005 0.00000 0.00058
Ga14 0.00258 0.00000 -0.00024
Ga15 0.00995 0.00000 -0.00850
Ga16 -0.00303 0.00000 0.00109
Ga17 -0.00131 0.00000 0.00073
Ga18 0.00046 0.00000 0.00019
Ga19 -0.01358 0.00000 -0.00578
Ga20 -0.00106 0.00000 0.00200
Ga21 0.00002 0.00000 0.00055
Ga22 0.00327 0.00000 0.00307
Ga23 0.00477 0.00000 -0.00004
Ga24 -0.00015 0.00000 0.00118
Ga25 0.00079 0.00000 -0.00117
Ga26 0.00057 0.00000 0.00002
Ba1 0.00086 0.00000 0.00226
Ba2 0.00012 0.00000 0.00053
Ba3 -0.00071 0.00000 0.00317
Ba4 -0.00169 0.00000 -0.00020
Ba5 -0.00395 0.00000 0.00028
Ba6 0.00051 0.00000 -0.00068
Ta1 0.01753 0.00000 0.22942
Ta2 0.00024 0.00000 -0.00915
Ta3 -0.00147 0.00000 0.00023
Ta4 -0.00159 0.00000 -0.00519
Ta5 -0.00121 0.00000 0.00259
Ta6 -0.02844 0.00000 -0.06043
Ta7 0.00852 0.00000 -0.04168
Ta8 -0.00313 0.00000 -0.00988

Ta1 moved by -0.00022 0.00000 0.01500
Ga1 0.00137 0.00000 0.00080
Ga2 -0.03558 0.00000 0.05604
Ga3 0.02455 0.00000 0.01246
Ga4 0.00069 0.00000 0.00138
Ga5 -0.00063 0.00000 -0.00108
Ga6 0.00010 0.00000 0.00089
Ga7 -0.00070 0.00000 0.02411
Ga8 -0.00076 0.00000 0.00017
Ga9 -0.00274 0.00000 0.00268
Ga10 -0.00036 0.00000 -0.00038
Ga11 -0.00066 0.00000 -0.00047
Ga12 -0.00093 0.00000 0.00214
Ga13 -0.00012 0.00000 -0.00065
Ga14 0.00188 0.00000 -0.00063
Ga15 -0.00788 0.00000 0.00816
Ga16 0.00382 0.00000 -0.00354
Ga17 -0.00135 0.00000 0.00113
Ga18 0.00102 0.00000 0.00073
Ga19 0.01420 0.00000 0.00456
Ga20 0.00001 0.00000 -0.00039
Ga21 0.00051 0.00000 0.00076
Ga22 -0.00101 0.00000 -0.00343
Ga23 -0.00333 0.00000 0.00020
Ga24 0.00044 0.00000 0.00060
Ga25 0.00076 0.00000 -0.00018
Ga26 -0.00081 0.00000 -0.00002
Ba1 0.00032 0.00000 0.00096
Ba2 0.00053 0.00000 -0.00031
Ba3 -0.00086 0.00000 0.00230
Ba4 -0.00204 0.00000 -0.00016
Ba5 0.00312 0.00000 0.00050
Ba6 -0.00001 0.00000 -0.00037
Ta1 -0.01764 0.00000 -0.22349
Ta2 0.00029 0.00000 0.00502
Ta3 0.00132 0.00000 -0.00136
Ta4 -0.00154 0.00000 0.00672
Ta5 0.00339 0.00000 -0.00175
Ta6 0.02664 0.00000 0.05643
Ta7 -0.00825 0.00000 0.03916
Ta8 0.00223 0.00000 0.01027

Ta2 moved by -0.01316 -0.00721 0.00000
Ga1 0.00123 -0.00002 0.00074
Ga2 0.00031 -0.00021 -0.00257
Ga3 0.00034 0.00007 -0.00147
Ga4 0.00212 -0.00373 0.00960
Ga5 0.00003 -0.00045 -0.00201
Ga6 0.00312 0.00268 -0.00007
Ga7 -0.00104 0.00030 -0.00386
Ga8 -0.00127 0.00004 0.00054
Ga9 -0.00543 -0.02542 0.01563
Ga10 -0.01344 -0.01947 -0.01401
Ga11 -0.00068 0.00026 -0.00018
Ga12 -0.00013 -0.00005 0.00096
Ga13 0.00038 -0.00004 -0.00036
Ga14 0.00200 0.00037 0.00055
Ga15 0.00078 0.00114 -0.00042
Ga16 0.00040 0.00003 -0.00132
Ga17 -0.00121 -0.00029 0.00094
Ga18 0.00072 0.00004 0.00029
Ga19 0.00066 -0.00070 -0.00204
Ga20 -0.02639 0.00817 -0.00768
Ga21 -0.00088 -0.00015 0.00036
Ga22 0.00120 -0.00004 -0.00018
Ga23 0.00479 -0.00095 0.00004
Ga24 -0.02741 0.00153 0.00809
Ga25 0.00115 -0.00010 -0.00141
Ga26 -0.00003 -0.00009 0.00004
Ba1 0.00066 -0.00007 0.00183
Ba2 0.00036 0.00009 0.00039
Ba3 -0.00473 -0.00099 0.00476
Ba4 -0.00192 0.00001 0.00022
Ba5 0.00003 0.00021 0.00027
Ba6 -0.00091 -0.00087 -0.00088
Ta1 0.00095 0.00204 0.00255
Ta2 0.14274 0.06937 0.00887
Ta3 -0.00596 0.00683 -0.00165
Ta4 -0.00684 0.00103 -0.00486
Ta5 -0.05280 -0.03361 -0.01104
Ta6 -0.00215 -0.00353 0.00429
Ta7 -0.00968 -0.00310 -0.01476
Ta8 -0.00103 -0.00030 0.00981

Ta2 moved by 0.01316 0.00721 0.00000
Ga1 0.00125 0.00002 0.00107
Ga2 0.00127 0.00021 -0.00196
Ga3 -0.00006 -0.00008 -0.00043
Ga4 -0.00189 0.00390 -0.00819
Ga5 -0.00031 0.00039 -0.00045
Ga6 -0.00442 -0.00267 0.00132
Ga7 0.00022 -0.00029 -0.00363
Ga8 -0.00122 -0.00003 0.00030
Ga9 0.00446 0.02456 -0.01575
Ga10 0.01164 0.01858 0.01345
Ga11 -0.00052 -0.00025 -0.00045
Ga12 -0.00008 0.00005 0.00115
Ga13 -0.00059 0.00003 0.00043
Ga14 0.00245 -0.00037 -0.00142
Ga15 0.00110 -0.00112 0.00004
Ga16 0.00041 -0.00004 -0.00116
Ga17 -0.00146 0.00027 0.00093
Ga18 0.00073 -0.00004 0.00064
Ga19 0.00004 0.00072 0.00051
Ga20 0.02399 -0.00782 0.00882
Ga21 0.00148 0.00017 0.00098
Ga22 0.00102 0.00005 -0.00017
Ga23 -0.00331 0.00105 0.00018
Ga24 0.02935 -0.00174 -0.00686
Ga25 0.00040 0.00009 0.00010
Ga26 -0.00020 0.00008 -0.00005
Ba1 0.00056 0.00008 0.00155
Ba2 0.00028 -0.00009 -0.00021
Ba3 0.00316 0.00100 0.00066
Ba4 -0.00181 -0.00001 -0.00060
Ba5 -0.00075 -0.00021 0.00045
Ba6 0.00137 0.00084 -0.00019
Ta1 -0.00224 -0.00203 0.00255
Ta2 -0.14377 -0.07063 -0.01313
Ta3 0.00652 -0.00658 0.00082
Ta4 0.00356 -0.00107 0.00600
Ta5 0.05701 0.03601 0.01367
Ta6 0.00171 0.00348 -0.00637
Ta7 0.00857 0.00321 0.01492
Ta8 0.00008 0.00026 -0.00958

Ta2 moved by 0.00022 0.00000 -0.01500
Ga1 0.00058 0.00000 0.00147
Ga2 0.00087 0.00000 -0.00205
Ga3 -0.00022 0.00000 -0.00133
Ga4 0.00712 0.00000 -0.00932
Ga5 -0.00103 0.00000 -0.01584
Ga6 -0.00494 0.00000 0.00414
Ga7 0.00097 0.00000 -0.00370
Ga8 -0.00130 0.00000 0.00016
Ga9 0.01086 0.00000 -0.02205
Ga10 -0.01154 0.00000 0.00155
Ga11 -0.00082 0.00000 0.00158
Ga12 0.00018 0.00000 0.00115
Ga13 -0.00173 0.00000 -0.00199
Ga14 0.00367 0.00000 -0.00271
Ga15 0.00213 0.00000 -0.00066
Ga16 0.00016 0.00000 -0.00109
Ga17 -0.00019 0.00000 0.00054
Ga18 0.00044 0.00000 0.00066
Ga19 -0.00072 0.00000 0.00065
Ga20 -0.00650 0.00000 0.00395
Ga21 0.00025 0.00000 0.00055
Ga22 0.00076 0.00000 0.00008
Ga23 0.00583 0.00000 0.00336
Ga24 0.01681 0.00000 -0.00006
Ga25 0.00004 0.00000 -0.00015
Ga26 -0.00022 0.00000 0.00014
Ba1 0.00082 0.00000 0.00149
Ba2 0.00006 0.00000 0.00014
Ba3 -0.00105 0.00000 -0.00120
Ba4 -0.00190 0.00000 -0.00105
Ba5 -0.00057 0.00000 0.00082
Ba6 0.00078 0.00000 -0.00473
Ta1 0.00364 0.00000 -0.00436
Ta2 0.00973 0.00000 0.16257
Ta3 -0.00168 0.00000 -0.00481
Ta4 -0.00363 0.00000 0.00014
Ta5 -0.01647 0.00000 -0.02278
Ta6 -0.00044 0.00000 -0.01177
Ta7 -0.01507 0.00000 -0.06289
Ta8 0.00432 0.00000 -0.01061

Ta2 moved by -0.00022 0.00000 0.01500
Ga1 0.00179 0.00000 0.00038
Ga2 0.00068 0.00000 -0.00253
Ga3 0.00052 0.00000 -0.00055
Ga4 -0.00640 0.00000 0.01063
Ga5 0.00026 0.00000 0.01221
Ga6 0.00371 0.00000 -0.00297
Ga7 -0.00174 0.00000 -0.00376
Ga8 -0.00120 0.00000 0.00068
Ga9 -0.01190 0.00000 0.02171
Ga10 0.00998 0.00000 -0.00185
Ga11 -0.00037 0.00000 -0.00215
Ga12 -0.00038 0.00000 0.00096
Ga13 0.00154 0.00000 0.00207
Ga14 0.00083 0.00000 0.00187
Ga15 -0.00009 0.00000 0.00039
Ga16 0.00064 0.00000 -0.00140
Ga17 -0.00244 0.00000 0.00126
Ga18 0.00102 0.00000 0.00025
Ga19 0.00140 0.00000 -0.00215
Ga20 0.00568 0.00000 -0.00250
Ga21 0.00041 0.00000 0.00092
Ga22 0.00146 0.00000 -0.00043
Ga23 -0.00452 0.00000 -0.00321
Ga24 -0.01631 0.00000 0.00182
Ga25 0.00153 0.00000 -0.00124
Ga26 -0.00001 0.00000 -0.00016
Ba1 0.00041 0.00000 0.00189
Ba2 0.00056 0.00000 0.00007
Ba3 -0.00053 0.00000 0.00663
Ba4 -0.00183 0.00000 0.00069
Ba5 -0.00019 0.00000 -0.00006
Ba6 -0.00029 0.00000 0.00378
Ta1 -0.00511 0.00000 0.00969
Ta2 -0.01047 0.00000 -0.17058
Ta3 0.00155 0.00000 0.00375
Ta4 0.00021 0.00000 0.00104
Ta5 0.01919 0.00000 0.02420
Ta6 -0.00010 0.00000 0.00964
Ta7 0.01574 0.00000 0.06809
Ta8 -0.00520 0.00000 0.01093

Ta3 moved by -0.01316 -0.00721 0.00000
Ga1 0.00094 -0.00010 0.00077
Ga2 0.00108 0.00056 -0.00223
Ga3 0.00042 -0.00020 -0.00088
Ga4 0.00231 0.00044 -0.00090
Ga5 -0.00311 0.00192 -0.00130
Ga6 -0.00114 -0.00125 0.00165
Ga7 -0.00005 0.00025 -0.00091
Ga8 -0.00129 -0.00013 0.00048
Ga9 -0.03396 -0.00030 -0.00981
Ga10 -0.01134 0.00356 0.01384
Ga11 -0.00071 0.00007 0.00030
Ga12 -0.00018 0.00004 0.00125
Ga13 -0.00123 -0.00032 -0.00008
Ga14 0.00176 -0.00019 -0.00100
Ga15 0.00064 0.00063 -0.00374
Ga16 -0.00014 0.00017 -0.00111
Ga17 -0.00076 -0.00012 0.00028
Ga18 0.00069 -0.00003 0.00045
Ga19 0.00181 -0.00037 -0.00113
Ga20 0.00560 -0.03713 0.01142
Ga21 0.00035 -0.00010 0.00153
Ga22 0.00153 0.00007 -0.00041
Ga23 -0.01086 -0.01800 0.01133
Ga24 -0.00133 0.00131 0.00525
Ga25 0.00046 0.00027 -0.00041
Ga26 0.00007 0.00012 0.00017
Ba1 0.00045 -0.00018 0.00122
Ba2 -0.00018 0.00000 0.00028
Ba3 -0.00148 -0.00051 0.00227
Ba4 -0.00174 -0.00004 -0.00042
Ba5 -0.00040 0.00029 -0.00002
Ba6 0.00020 0.00013 -0.00143
Ta1 -0.00203 0.00093 0.00133
Ta2 -0.00634 0.00669 -0.00345
Ta3 0.15580 0.08757 -0.00200
Ta4 -0.00976 0.00030 0.01405
Ta5 -0.04202 -0.01325 -0.00457
Ta6 -0.00036 -0.00679 -0.00812
Ta7 -0.00986 -0.00040 -0.00446
Ta8 -0.03387 -0.02593 -0.01951

Ta3 moved by 0.01316 0.00721 0.00000
Ga1 0.00155 0.00010 0.00104
Ga2 0.00050 -0.00054 -0.00228
Ga3 -0.00016 0.00019 -0.00104
Ga4 -0.00193 -0.00041 0.00240
Ga5 0.00313 -0.00196 -0.00107
Ga6 -0.00014 0.00124 -0.00054
Ga7 -0.00082 -0.00030 -0.00661
Ga8 -0.00119 0.00013 0.00035
Ga9 0.03534 0.00017 0.00978
Ga10 0.01062 -0.00349 -0.01439
Ga11 -0.00050 -0.00007 -0.00094
Ga12 -0.00004 -0.00003 0.00085
Ga13 0.00107 0.00032 0.00014
Ga14 0.00273 0.00019 0.00013
Ga15 0.00124 -0.00062 0.00328
Ga16 0.00094 -0.00017 -0.00138
Ga17 -0.00191 0.00012 0.00159
Ga18 0.00076 0.00003 0.00048
Ga19 -0.00115 0.00038 -0.00034
Ga20 -0.00627 0.03821 -0.01033
Ga21 0.00020 0.00010 -0.00022
Ga22 0.00069 -0.00007 0.00008
Ga23 0.01176 0.01680 -0.01050
Ga24 0.00119 -0.00145 -0.00377
Ga25 0.00110 -0.00027 -0.00094
Ga26 -0.00032 -0.00012 -0.00019
Ba1 0.00078 0.00019 0.00215
Ba2 0.00083 0.00000 -0.00008
Ba3 -0.00014 0.00049 0.00324
Ba4 -0.00200 0.00004 0.00008
Ba5 -0.00033 -0.00029 0.00076
Ba6 0.00030 -0.00012 0.00042
Ta1 0.00067 -0.00086 0.00382
Ta2 0.00613 -0.00671 -0.00044
Ta3 -0.15598 -0.08874 -0.00041
Ta4 0.00615 -0.00017 -0.01220
Ta5 0.04229 0.01309 0.00557
Ta6 0.00015 0.00674 0.00605
Ta7 0.00889 0.00038 0.00493
Ta8 0.03386 0.02750 0.02054

Ta3 moved by 0.00022 0.00000 -0.01500
Ga1 0.00184 0.00000 0.00063
Ga2 -0.00093 0.00000 -0.00233
Ga3 0.00028 0.00000 -0.00119
Ga4 -0.00624 0.00000 -0.00134
Ga5 0.00660 0.00000 -0.00417
Ga6 0.00041 0.00000 0.00052
Ga7 0.00027 0.00000 -0.00333
Ga8 -0.00144 0.00000 0.00028
Ga9 -0.01715 0.00000 -0.00760
Ga10 0.01083 0.00000 -0.01722
Ga11 -0.00125 0.00000 -0.00077
Ga12 0.00029 0.00000 0.00077
Ga13 0.00024 0.00000 -0.00186
Ga14 0.00262 0.00000 -0.00028
Ga15 0.00513 0.00000 -0.00121
Ga16 0.00032 0.00000 -0.00121
Ga17 -0.00135 0.00000 0.00182
Ga18 0.00061 0.00000 0.00016
Ga19 -0.00081 0.00000 -0.00341
Ga20 0.01261 0.00000 -0.01988
Ga21 -0.00047 0.00000 -0.00030
Ga22 0.00086 0.00000 0.00007
Ga23 0.01117 0.00000 -0.00731
Ga24 -0.00642 0.00000 0.00183
Ga25 0.00123 0.00000 -0.00143
Ga26 -0.00023 0.00000 0.00001
Ba1 0.00072 0.00000 0.00061
Ba2 0.00092 0.00000 0.00053
Ba3 0.00100 0.00000 -0.00370
Ba4 -0.00221 0.00000 0.00070
Ba5 -0.00034 0.00000 0.00071
Ba6 0.00094 0.00000 0.00053
Ta1 0.00010 0.00000 0.00343
Ta2 -0.00107 0.00000 -0.00626
Ta3 -0.00423 0.00000 0.17720
Ta4 0.00854 0.00000 -0.03907
Ta5 0.00401 0.00000 -0.00409
Ta6 -0.00379 0.00000 -0.01165
Ta7 -0.00294 0.00000 -0.00560
Ta8 -0.02068 0.00000 -0.04463

Ta3 moved by -0.00022 0.00000 0.01500
Ga1 0.00066 0.00000 0.00117
Ga2 0.00253 0.00000 -0.00217
Ga3 -0.00003 0.00000 -0.00068
Ga4 0.00651 0.00000 0.00276
Ga5 -0.00645 0.00000 0.00189
Ga6 -0.00159 0.00000 0.00064
Ga7 -0.00110 0.00000 -0.00416
Ga8 -0.00104 0.00000 0.00055
Ga9 0.01687 0.00000 0.00675
Ga10 -0.01146 0.00000 0.01675
Ga11 0.00001 0.00000 0.00016
Ga12 -0.00050 0.00000 0.00131
Ga13 -0.00038 0.00000 0.00186
Ga14 0.00187 0.00000 -0.00057
Ga15 -0.00331 0.00000 0.00074
Ga16 0.00051 0.00000 -0.00127
Ga17 -0.00129 0.00000 0.00009
Ga18 0.00084 0.00000 0.00075
Ga19 0.00153 0.00000 0.00205
Ga20 -0.01325 0.00000 0.02109
Ga21 0.00099 0.00000 0.00153
Ga22 0.00134 0.00000 -0.00039
Ga23 -0.00985 0.00000 0.00745
Ga24 0.00646 0.00000 -0.00022
Ga25 0.00033 0.00000 0.00004
Ga26 -0.00001 0.00000 -0.00005
Ba1 0.00050 0.00000 0.00281
Ba2 -0.00026 0.00000 -0.00031
Ba3 -0.00254 0.00000 0.00896
Ba4 -0.00153 0.00000 -0.00105
Ba5 -0.00037 0.00000 0.00006
Ba6 -0.00041 0.00000 -0.00156
Ta1 -0.00131 0.00000 0.00178
Ta2 0.00153 0.00000 0.00229
Ta3 0.00295 0.00000 -0.18165
Ta4 -0.01318 0.00000 0.04387
Ta5 -0.00154 0.00000 0.00502
Ta6 0.00372 0.00000 0.00971
Ta7 0.00151 0.00000 0.00603
Ta8 0.02074 0.00000 0.04596

Ta4 moved by -0.01316 -0.00721 0.00000
Ga1 0.00127 0.00000 0.00099
Ga2 0.00066 -0.00019 -0.00131
Ga3 0.00009 -0.00008 -0.00102
Ga4 -0.00092 0.00064 0.00028
Ga5 -0.00037 -0.00092 -0.00125
Ga6 -0.00087 -0.00021 0.00091
Ga7 -0.00098 -0.00037 -0.00570
Ga8 -0.00141 0.00001 0.00041
Ga9 -0.00492 -0.00061 -0.00164
Ga10 -0.00263 -0.00007 0.00179
Ga11 -0.00052 -0.00006 -0.00051
Ga12 0.00019 0.00004 0.00101
Ga13 -0.00699 -0.00360 0.00410
Ga14 0.00208 0.00012 -0.00070
Ga15 -0.04184 0.00121 0.02106
Ga16 0.00049 0.00004 -0.00206
Ga17 -0.00136 0.00006 0.00093
Ga18 0.00051 -0.00003 0.00055
Ga19 -0.01675 -0.01483 -0.01271
Ga20 -0.00181 0.00042 0.00228
Ga21 0.00058 -0.00005 0.00075
Ga22 0.00106 -0.00008 -0.00080
Ga23 0.00338 -0.04283 -0.00634
Ga24 0.00019 -0.00126 0.00100
Ga25 0.00054 -0.00004 -0.00073
Ga26 -0.00007 0.00006 -0.00026
Ba1 0.00090 0.00007 0.00141
Ba2 0.00055 0.00003 -0.00018
Ba3 -0.00037 -0.00012 0.00289
Ba4 -0.00192 0.00001 0.00009
Ba5 -0.00018 -0.00139 0.00157
Ba6 0.00016 0.00004 -0.00020
Ta1 -0.01495 -0.00016 0.00252
Ta2 -0.00497 0.00103 -0.00373
Ta3 -0.00775 0.00019 0.00846
Ta4 0.14545 0.06544 -0.00633
Ta5 -0.00371 0.00251 -0.00457
Ta6 -0.02799 -0.00133 -0.00527
Ta7 0.00126 0.00205 0.00061
Ta8 -0.01604 -0.00575 0.00170

Ta4 moved by 0.01316 0.00721 0.00000
Ga1 0.00121 0.00000 0.00082
Ga2 0.00095 0.00018 -0.00320
Ga3 0.00018 0.00008 -0.00091
Ga4 0.00123 -0.00066 0.00122
Ga5 0.00032 0.00091 -0.00101
Ga6 -0.00039 0.00020 0.00031
Ga7 0.00016 0.00036 -0.00178
Ga8 -0.00109 -0.00001 0.00045
Ga9 0.00419 0.00058 0.00082
Ga10 0.00130 0.00006 -0.00168
Ga11 -0.00069 0.00006 -0.00012
Ga12 -0.00040 -0.00004 0.00107
Ga13 0.00659 0.00322 -0.00362
Ga14 0.00237 -0.00013 -0.00016
Ga15 0.04155 -0.00097 -0.02029
Ga16 0.00032 -0.00003 -0.00043
Ga17 -0.00129 -0.00006 0.00093
Ga18 0.00094 0.00003 0.00037
Ga19 0.01777 0.01593 0.01183
Ga20 0.00076 -0.00041 -0.00072
Ga21 -0.00002 0.00005 0.00058
Ga22 0.00116 0.00008 0.00047
Ga23 -0.00199 0.04234 0.00581
Ga24 0.00012 0.00127 0.00077
Ga25 0.00102 0.00004 -0.00063
Ga26 -0.00015 -0.00006 0.00025
Ba1 0.00031 -0.00009 0.00199
Ba2 0.00011 -0.00004 0.00039
Ba3 -0.00120 0.00012 0.00258
Ba4 -0.00181 -0.00001 -0.00043
Ba5 -0.00054 0.00138 -0.00096
Ba6 0.00031 -0.00004 -0.00088
Ta1 0.01366 0.00024 0.00299
Ta2 0.00543 -0.00107 -0.00021
Ta3 0.00816 -0.00029 -0.01032
Ta4 -0.14920 -0.06590 0.00676
Ta5 0.00588 -0.00251 0.00529
Ta6 0.02958 0.00117 0.00334
Ta7 -0.00209 -0.00199 -0.00022
Ta8 0.01529 0.00602 -0.00146

Ta4 moved by 0.00022 0.00000 -0.01500
Ga1 0.00137 0.00000 0.00097
Ga2 0.00201 0.00000 -0.00020
Ga3 -0.00086 0.00000 0.00081
Ga4 -0.00141 0.00000 -0.00059
Ga5 -0.00048 0.00000 -0.00027
Ga6 -0.00142 0.00000 0.00119
Ga7 -0.00099 0.00000 -0.00211
Ga8 -0.00144 0.00000 -0.00012
Ga9 0.00109 0.00000 -0.00013
Ga10 0.00027 0.00000 -0.00198
Ga11 -0.00058 0.00000 -0.00059
Ga12 0.00023 0.00000 0.00109
Ga13 0.00267 0.00000 -0.00531
Ga14 0.00223 0.00000 -0.00085
Ga15 0.01766 0.00000 -0.00756
Ga16 0.00071 0.00000 -0.00120
Ga17 -0.00136 0.00000 0.00070
Ga18 0.00019 0.00000 0.00050
Ga19 -0.01110 0.00000 -0.00938
Ga20 0.00237 0.00000 -0.00238
Ga21 0.00135 0.00000 0.00089
Ga22 0.00183 0.00000 -0.00018
Ga23 -0.01066 0.00000 -0.03715
Ga24 0.00077 0.00000 -0.00312
Ga25 0.00037 0.00000 0.00025
Ga26 0.00015 0.00000 -0.00045
Ba1 0.00056 0.00000 0.00184
Ba2 -0.00008 0.00000 -0.00029
Ba3 -0.00104 0.00000 0.00175
Ba4 -0.00164 0.00000 -0.00044
Ba5 0.00033 0.00000 -0.00520
Ba6 -0.00030 0.00000 -0.00072
Ta1 -0.00869 0.00000 -0.00350
Ta2 -0.00590 0.00000 -0.00248
Ta3 0.01580 0.00000 -0.04356
Ta4 -0.01179 0.00000 0.14749
Ta5 -0.00039 0.00000 -0.00762
Ta6 0.00654 0.00000 -0.01555
Ta7 0.00358 0.00000 -0.00166
Ta8 -0.00198 0.00000 -0.00288

Ta4 moved by -0.00022 0.00000 0.01500
Ga1 0.00110 0.00000 0.00086
Ga2 -0.00033 0.00000 -0.00424
Ga3 0.00092 0.00000 -0.00263
Ga4 0.00167 0.00000 0.00202
Ga5 0.00042 0.00000 -0.00202
Ga6 0.00012 0.00000 0.00002
Ga7 0.00014 0.00000 -0.00534
Ga8 -0.00107 0.00000 0.00098
Ga9 -0.00171 0.00000 -0.00047
Ga10 -0.00158 0.00000 0.00204
Ga11 -0.00064 0.00000 -0.00004
Ga12 -0.00046 0.00000 0.00103
Ga13 -0.00286 0.00000 0.00589
Ga14 0.00227 0.00000 -0.00001
Ga15 -0.01590 0.00000 0.00710
Ga16 0.00006 0.00000 -0.00130
Ga17 -0.00130 0.00000 0.00117
Ga18 0.00128 0.00000 0.00043
Ga19 0.01200 0.00000 0.00819
Ga20 -0.00337 0.00000 0.00391
Ga21 -0.00081 0.00000 0.00044
Ga22 0.00039 0.00000 -0.00015
Ga23 0.01175 0.00000 0.03676
Ga24 -0.00050 0.00000 0.00470
Ga25 0.00118 0.00000 -0.00162
Ga26 -0.00038 0.00000 0.00044
Ba1 0.00066 0.00000 0.00158
Ba2 0.00074 0.00000 0.00049
Ba3 -0.00053 0.00000 0.00369
Ba4 -0.00209 0.00000 0.00008
Ba5 -0.00113 0.00000 0.00610
Ba6 0.00077 0.00000 -0.00033
Ta1 0.00765 0.00000 0.00865
Ta2 0.00631 0.00000 -0.00147
Ta3 -0.01443 0.00000 0.03925
Ta4 0.00817 0.00000 -0.14212
Ta5 0.00231 0.00000 0.00756
Ta6 -0.00723 0.00000 0.01301
Ta7 -0.00469 0.00000 0.00182
Ta8 0.00108 0.00000 0.00351

Ta5 moved by -0.01316 -0.00721 0.00000
Ga1 0.00060 0.00000 0.00122
Ga2 0.00167 0.00050 -0.00206
Ga3 -0.00026 0.00009 -0.00055
Ga4 -0.00135 0.00066 -0.01018
Ga5 -0.00204 0.00028 -0.00317
Ga6 -0.00063 0.00074 0.00178
Ga7 0.00015 0.00029 -0.00354
Ga8 -0.00115 0.00000 0.00045
Ga9 -0.06818 0.00124 0.02432
Ga10 0.00135 0.00101 0.00199
Ga11 -0.00018 -0.00018 0.00049
Ga12 -0.00009 -0.00001 0.00096
Ga13 0.00052 0.00031 -0.00054
Ga14 0.00264 -0.00056 0.00026
Ga15 0.00356 -0.00121 0.00145
Ga16 0.00036 -0.00007 -0.00103
Ga17 -0.00128 0.00032 0.00072
Ga18 0.00077 -0.00003 0.00069
Ga19 -0.00038 0.00060 0.00031
Ga20 -0.00435 -0.00216 0.00661
Ga21 -0.00004 -0.00017 0.00136
Ga22 0.00094 0.00013 0.00017
Ga23 -0.02127 -0.03448 -0.01949
Ga24 -0.00822 -0.01001 0.00945
Ga25 0.00131 0.00017 -0.00096
Ga26 -0.00028 0.00001 0.00014
Ba1 0.00068 0.00005 0.00171
Ba2 0.00047 -0.00006 0.00011
Ba3 0.00088 0.00049 -0.00042
Ba4 -0.00208 -0.00001 -0.00095
Ba5 -0.00105 0.00005 0.00025
Ba6 0.00040 -0.00031 -0.00119
Ta1 0.00009 -0.00111 0.00060
Ta2 -0.05581 -0.03581 -0.01903
Ta3 -0.04107 -0.01316 0.00152
Ta4 -0.00641 0.00253 -0.00047
Ta5 0.23448 0.09917 0.00680
Ta6 -0.00491 -0.00030 -0.00422
Ta7 -0.00792 -0.00805 0.01115
Ta8 -0.02192 -0.00094 -0.00672

Ta5 moved by 0.01316 0.00721 0.00000
Ga1 0.00188 0.00002 0.00058
Ga2 -0.00011 -0.00049 -0.00250
Ga3 0.00056 -0.00009 -0.00136
Ga4 0.00178 -0.00070 0.01182
Ga5 0.00186 -0.00028 0.00080
Ga6 -0.00067 -0.00077 -0.00053
Ga7 -0.00092 -0.00025 -0.00395
Ga8 -0.00135 -0.00001 0.00040
Ga9 0.06448 -0.00102 -0.02392
Ga10 -0.00244 -0.00088 -0.00210
Ga11 -0.00104 0.00019 -0.00112
Ga12 -0.00011 0.00001 0.00113
Ga13 -0.00072 -0.00031 0.00064
Ga14 0.00185 0.00056 -0.00114
Ga15 -0.00161 0.00122 -0.00181
Ga16 0.00044 0.00007 -0.00146
Ga17 -0.00138 -0.00033 0.00113
Ga18 0.00068 0.00003 0.00024
Ga19 0.00100 -0.00057 -0.00188
Ga20 0.00350 0.00219 -0.00516
Ga21 0.00060 0.00019 -0.00001
Ga22 0.00128 -0.00012 -0.00051
Ga23 0.02349 0.03634 0.02064
Ga24 0.00882 0.01070 -0.00825
Ga25 0.00024 -0.00018 -0.00037
Ga26 0.00004 -0.00001 -0.00016
Ba1 0.00053 -0.00006 0.00167
Ba2 0.00017 0.00006 0.00010
Ba3 -0.00233 -0.00048 0.00584
Ba4 -0.00165 0.00001 0.00060
Ba5 0.00030 -0.00007 0.00048
Ba6 0.00006 0.00030 0.00018
Ta1 -0.00142 0.00106 0.00461
Ta2 0.05401 0.03382 0.01392
Ta3 0.04323 0.01318 -0.00208
Ta4 0.00318 -0.00249 0.00204
Ta5 -0.23081 -0.10012 -0.00674
Ta6 0.00435 0.00039 0.00190
Ta7 0.00682 0.00809 -0.01079
Ta8 0.02141 0.00080 0.00711

Ta5 moved by 0.00022 0.00000 -0.01500
Ga1 0.00131 0.00000 -0.00036
Ga2 0.00094 0.00000 -0.00223
Ga3 0.00062 0.00000 -0.00049
Ga4 -0.00165 0.00000 -0.05753
Ga5 0.00078 0.00000 -0.00321
Ga6 0.00471 0.00000 -0.00871
Ga7 0.00082 0.00000 -0.00742
Ga8 -0.00131 0.00000 0.00081
Ga9 0.03154 0.00000 -0.00417
Ga10 0.00102 0.00000 0.00229
Ga11 -0.00121 0.00000 -0.00005
Ga12 -0.00005 0.00000 0.00101
Ga13 0.00044 0.00000 -0.00221
Ga14 0.00096 0.00000 0.00136
Ga15 -0.00282 0.00000 -0.00058
Ga16 0.00081 0.00000 -0.00168
Ga17 -0.00045 0.00000 0.00191
Ga18 0.00103 0.00000 -0.00006
Ga19 -0.00038 0.00000 -0.00281
Ga20 -0.00160 0.00000 -0.00217
Ga21 -0.00149 0.00000 -0.00082
Ga22 0.00079 0.00000 -0.00069
Ga23 -0.02681 0.00000 -0.01588
Ga24 0.01136 0.00000 -0.02093
Ga25 0.00133 0.00000 -0.00372
Ga26 -0.00026 0.00000 -0.00012
Ba1 0.00028 0.00000 0.00229
Ba2 0.00074 0.00000 0.00012
Ba3 -0.00524 0.00000 0.00971
Ba4 -0.00233 0.00000 0.00100
Ba5 -0.00103 0.00000 -0.00037
Ba6 0.00075 0.00000 -0.00015
Ta1 -0.00309 0.00000 0.00486
Ta2 -0.01339 0.00000 -0.02543
Ta3 -0.00529 0.00000 -0.00506
Ta4 -0.00678 0.00000 -0.00641
Ta5 0.00502 0.00000 0.14653
Ta6 -0.00093 0.00000 -0.00242
Ta7 0.01353 0.00000 0.00282
Ta8 -0.00267 0.00000 0.00092

Ta5 moved by -0.00022 0.00000 0.01500
Ga1 0.00126 0.00000 0.00214
Ga2 0.00065 0.00000 -0.00223
Ga3 -0.00034 0.00000 -0.00132
Ga4 0.00132 0.00000 0.05590
Ga5 -0.00096 0.00000 0.00103
Ga6 -0.00591 0.00000 0.00974
Ga7 -0.00162 0.00000 0.00005
Ga8 -0.00121 0.00000 0.00006
Ga9 -0.03249 0.00000 0.00331
Ga10 -0.00224 0.00000 -0.00241
Ga11 -0.00008 0.00000 -0.00064
Ga12 -0.00016 0.00000 0.00109
Ga13 -0.00062 0.00000 0.00244
Ga14 0.00353 0.00000 -0.00237
Ga15 0.00487 0.00000 -0.00009
Ga16 -0.00001 0.00000 -0.00081
Ga17 -0.00222 0.00000 -0.00001
Ga18 0.00043 0.00000 0.00097
Ga19 0.00098 0.00000 0.00131
Ga20 0.00073 0.00000 0.00357
Ga21 0.00206 0.00000 0.00214
Ga22 0.00144 0.00000 0.00035
Ga23 0.02880 0.00000 0.01591
Ga24 -0.01076 0.00000 0.02247
Ga25 0.00021 0.00000 0.00241
Ga26 0.00006 0.00000 0.00013
Ba1 0.00094 0.00000 0.00109
Ba2 -0.00011 0.00000 0.00009
Ba3 0.00371 0.00000 -0.00425
Ba4 -0.00140 0.00000 -0.00130
Ba5 0.00022 0.00000 0.00100
Ba6 -0.00040 0.00000 -0.00101
Ta1 0.00169 0.00000 0.00053
Ta2 0.01290 0.00000 0.02139
Ta3 0.00484 0.00000 0.00426
Ta4 0.00428 0.00000 0.00887
Ta5 -0.00248 0.00000 -0.14213
Ta6 0.00041 0.00000 -0.00004
Ta7 -0.01417 0.00000 -0.00293
Ta8 0.00186 0.00000 -0.00071

Ta6 moved by -0.01316 -0.00721 0.00000
Ga1 0.00118 -0.00014 0.00096
Ga2 0.00170 -0.00166 -0.00293
Ga3 -0.00035 -0.00039 -0.00210
Ga4 0.00056 0.00023 0.00092
Ga5 0.00081 0.00007 -0.00057
Ga6 -0.00074 -0.00009 0.00018
Ga7 -0.00241 -0.00141 -0.00773
Ga8 -0.00082 -0.00015 0.00010
Ga9 -0.01087 -0.00075 0.02601
Ga10 -0.00042 0.00051 0.00112
Ga11 -0.00057 0.00012 -0.00029
Ga12 -0.00004 0.00002 0.00098
Ga13 -0.00385 0.00034 -0.00134
Ga14 0.00248 0.00014 -0.00040
Ga15 -0.05609 0.00106 -0.00802
Ga16 0.00069 -0.00007 -0.00068
Ga17 -0.00140 -0.00010 0.00099
Ga18 0.00046 0.00017 0.00005
Ga19 -0.02680 -0.02643 0.01229
Ga20 -0.00089 0.00120 0.00040
Ga21 -0.00015 0.00011 0.00046
Ga22 0.00146 0.00068 -0.00021
Ga23 -0.00250 -0.00051 -0.00030
Ga24 -0.00021 0.00030 0.00118
Ga25 0.00107 0.00002 -0.00096
Ga26 -0.00005 -0.00010 0.00012
Ba1 0.00032 -0.00040 0.00251
Ba2 0.00016 0.00003 0.00036
Ba3 -0.00091 -0.00002 0.00270
Ba4 -0.00173 -0.00007 0.00003
Ba5 -0.00165 -0.00011 0.00063
Ba6 0.00020 -0.00021 -0.00064
Ta1 -0.04145 -0.03913 -0.02159
Ta2 -0.00163 -0.00352 -0.00214
Ta3 -0.00011 -0.00686 -0.00379
Ta4 -0.03126 -0.00119 0.00611
Ta5 -0.00349 -0.00035 -0.00012
Ta6 0.21258 0.10228 0.00082
Ta7 -0.01448 -0.00309 0.00630
Ta8 -0.01877 -0.02054 -0.01138

Ta6 moved by 0.01316 0.00721 0.00000
Ga1 0.00131 0.00014 0.00084
Ga2 -0.00012 0.00166 -0.00160
Ga3 0.00062 0.00044 0.00017
Ga4 -0.00018 -0.00023 0.00058
Ga5 -0.00087 -0.00008 -0.00170
Ga6 -0.00054 0.00010 0.00102
Ga7 0.00168 0.00136 0.00017
Ga8 -0.00169 0.00013 0.00074
Ga9 0.00999 0.00062 -0.02715
Ga10 -0.00089 -0.00051 -0.00106
Ga11 -0.00065 -0.00012 -0.00035
Ga12 -0.00016 -0.00002 0.00112
Ga13 0.00372 -0.00032 0.00147
Ga14 0.00198 -0.00015 -0.00048
Ga15 0.06087 -0.00116 0.00819
Ga16 0.00012 0.00007 -0.00180
Ga17 -0.00126 0.00009 0.00088
Ga18 0.00098 -0.00017 0.00088
Ga19 0.02636 0.02458 -0.01329
Ga20 -0.00012 -0.00114 0.00107
Ga21 0.00071 -0.00010 0.00086
Ga22 0.00074 -0.00068 -0.00013
Ga23 0.00393 0.00052 0.00038
Ga24 0.00054 -0.00032 0.00054
Ga25 0.00049 -0.00002 -0.00039
Ga26 -0.00017 0.00011 -0.00013
Ba1 0.00089 0.00041 0.00087
Ba2 0.00049 -0.00003 -0.00015
Ba3 -0.00067 0.00002 0.00274
Ba4 -0.00200 0.00007 -0.00037
Ba5 0.00094 0.00013 0.00013
Ba6 0.00029 0.00021 -0.00042
Ta1 0.04133 0.04109 0.02799
Ta2 0.00223 0.00349 -0.00178
Ta3 0.00039 0.00667 0.00281
Ta4 0.02630 0.00130 -0.00510
Ta5 0.00578 0.00035 0.00119
Ta6 -0.21502 -0.10236 -0.00363
Ta7 0.01392 0.00317 -0.00610
Ta8 0.01777 0.02067 0.01094

Ta6 moved by 0.00022 0.00000 -0.01500
Ga1 0.00147 0.00000 0.00074
Ga2 -0.00292 0.00000 -0.01010
Ga3 0.00014 0.00000 -0.00131
Ga4 -0.00040 0.00000 0.00017
Ga5 0.00089 0.00000 -0.00170
Ga6 -0.00033 0.00000 0.00063
Ga7 -0.00138 0.00000 -0.02208
Ga8 -0.00115 0.00000 0.00000
Ga9 0.03638 0.00000 -0.06637
Ga10 -0.00046 0.00000 0.00324
Ga11 -0.00070 0.00000 -0.00031
Ga12 -0.00024 0.00000 0.00127
Ga13 0.00118 0.00000 -0.00091
Ga14 0.00219 0.00000 -0.00030
Ga15 -0.00675 0.00000 0.00306
Ga16 0.00038 0.00000 -0.00069
Ga17 -0.00114 0.00000 0.00092
Ga18 0.00083 0.00000 0.00074
Ga19 0.01615 0.00000 -0.00490
Ga20 -0.00026 0.00000 0.00147
Ga21 -0.00004 0.00000 0.00048
Ga22 0.00096 0.00000 -0.00054
Ga23 -0.00043 0.00000 -0.00140
Ga24 -0.00035 0.00000 0.00197
Ga25 0.00081 0.00000 -0.00084
Ga26 -0.00067 0.00000 -0.00016
Ba1 -0.00032 0.00000 -0.00015
Ba2 0.00045 0.00000 0.00057
Ba3 -0.00061 0.00000 0.00228
Ba4 -0.00195 0.00000 0.00017
Ba5 0.00165 0.00000 -0.00523
Ba6 0.00068 0.00000 -0.00072
Ta1 -0.02197 0.00000 -0.05512
Ta2 0.00648 0.00000 -0.01271
Ta3 -0.00809 0.00000 -0.01138
Ta4 -0.00616 0.00000 -0.01378
Ta5 -0.00247 0.00000 -0.00072
Ta6 -0.00280 0.00000 0.24655
Ta7 0.00186 0.00000 -0.00887
Ta8 -0.01090 0.00000 -0.04399

Ta6 moved by -0.00022 0.00000 0.01500
Ga1 0.00101 0.00000 0.00106
Ga2 0.00461 0.00000 0.00561
Ga3 0.00008 0.00000 -0.00063
Ga4 0.00071 0.00000 0.00129
Ga5 -0.00092 0.00000 -0.00057
Ga6 -0.00091 0.00000 0.00054
Ga7 0.00119 0.00000 0.01574
Ga8 -0.00135 0.00000 0.00083
Ga9 -0.03521 0.00000 0.06215
Ga10 -0.00078 0.00000 -0.00313
Ga11 -0.00052 0.00000 -0.00033
Ga12 0.00005 0.00000 0.00080
Ga13 -0.00125 0.00000 0.00099
Ga14 0.00225 0.00000 -0.00056
Ga15 0.00856 0.00000 -0.00350
Ga16 0.00042 0.00000 -0.00179
Ga17 -0.00152 0.00000 0.00095
Ga18 0.00062 0.00000 0.00018
Ga19 -0.01534 0.00000 0.00334
Ga20 -0.00076 0.00000 0.00013
Ga21 0.00059 0.00000 0.00083
Ga22 0.00124 0.00000 0.00017
Ga23 0.00173 0.00000 0.00156
Ga24 0.00068 0.00000 -0.00018
Ga25 0.00075 0.00000 -0.00052
Ga26 0.00043 0.00000 0.00014
Ba1 0.00159 0.00000 0.00369
Ba2 0.00021 0.00000 -0.00036
Ba3 -0.00094 0.00000 0.00315
Ba4 -0.00179 0.00000 -0.00052
Ba5 -0.00255 0.00000 0.00613
Ba6 -0.00019 0.00000 -0.00035
Ta1 0.02184 0.00000 0.06157
Ta2 -0.00574 0.00000 0.00853
Ta3 0.00805 0.00000 0.01011
Ta4 0.00266 0.00000 0.01512
Ta5 0.00436 0.00000 0.00175
Ta6 -0.00052 0.00000 -0.24515
Ta7 -0.00304 0.00000 0.00912
Ta8 0.00968 0.00000 0.04209

Ta7 moved by -0.01316 -0.00721 0.00000
Ga1 0.00125 0.00002 0.00065
Ga2 0.00419 -0.00009 -0.00073
Ga3 0.00085 -0.00008 0.00140
Ga4 0.00047 -0.00058 0.00085
Ga5 -0.00041 -0.00023 -0.00354
Ga6 -0.00202 0.00041 0.00003
Ga7 -0.00062 -0.00012 -0.00228
Ga8 -0.00150 0.00003 0.00075
Ga9 -0.01779 -0.02521 -0.01467
Ga10 -0.00075 0.00065 0.00008
Ga11 -0.00063 -0.00001 -0.00047
Ga12 0.00009 0.00010 0.00111
Ga13 -0.00921 0.00291 -0.01021
Ga14 0.00265 0.00013 -0.00038
Ga15 0.00498 -0.03974 -0.00643
Ga16 0.00004 0.00016 -0.00076
Ga17 -0.00122 0.00003 0.00147
Ga18 0.00047 0.00000 0.00084
Ga19 -0.00256 0.00005 -0.00306
Ga20 -0.00082 -0.00065 -0.00002
Ga21 0.00048 0.00008 0.00044
Ga22 0.00161 -0.00025 -0.00061
Ga23 -0.04608 0.00160 0.01364
Ga24 -0.00047 0.00035 0.00269
Ga25 0.00071 0.00000 -0.00013
Ga26 0.00014 -0.00006 0.00039
Ba1 0.00033 0.00008 0.00220
Ba2 0.00054 -0.00005 -0.00015
Ba3 -0.00062 -0.00018 0.00276
Ba4 -0.00197 0.00002 -0.00047
Ba5 -0.00188 -0.00030 0.00018
Ba6 0.00081 0.00006 0.00007
Ta1 -0.01533 -0.00347 0.01000
Ta2 -0.00899 -0.00319 -0.01558
Ta3 -0.00934 -0.00036 -0.00267
Ta4 0.00012 0.00206 0.00422
Ta5 -0.00616 -0.00807 0.01256
Ta6 -0.01453 -0.00328 0.00094
Ta7 0.16156 0.08064 0.01885
Ta8 -0.03838 -0.00346 -0.01396

Ta7 moved by 0.01316 0.00721 0.00000
Ga1 0.00125 -0.00002 0.00115
Ga2 -0.00258 0.00011 -0.00373
Ga3 -0.00058 0.00009 -0.00326
Ga4 -0.00017 0.00059 0.00062
Ga5 0.00032 0.00024 0.00132
Ga6 0.00076 -0.00042 0.00117
Ga7 -0.00024 0.00010 -0.00523
Ga8 -0.00100 -0.00003 0.00009
Ga9 0.01664 0.02372 0.01327
Ga10 -0.00056 -0.00071 -0.00009
Ga11 -0.00059 0.00002 -0.00018
Ga12 -0.00029 -0.00010 0.00098
Ga13 0.00900 -0.00291 0.01066
Ga14 0.00179 -0.00013 -0.00050
Ga15 -0.00308 0.04004 0.00654
Ga16 0.00079 -0.00017 -0.00172
Ga17 -0.00144 -0.00004 0.00040
Ga18 0.00097 0.00000 0.00008
Ga19 0.00323 -0.00002 0.00173
Ga20 -0.00026 0.00068 0.00150
Ga21 0.00007 -0.00007 0.00087
Ga22 0.00060 0.00027 0.00029
Ga23 0.04971 -0.00179 -0.01446
Ga24 0.00082 -0.00037 -0.00099
Ga25 0.00084 0.00000 -0.00122
Ga26 -0.00037 0.00006 -0.00040
Ba1 0.00088 -0.00008 0.00117
Ba2 0.00011 0.00005 0.00036
Ba3 -0.00094 0.00017 0.00267
Ba4 -0.00176 -0.00002 0.00013
Ba5 0.00119 0.00030 0.00058
Ba6 -0.00034 -0.00006 -0.00115
Ta1 0.01380 0.00335 -0.00426
Ta2 0.00926 0.00312 0.01171
Ta3 0.00941 0.00042 0.00151
Ta4 -0.00322 -0.00197 -0.00308
Ta5 0.00858 0.00808 -0.01151
Ta6 0.01387 0.00298 -0.00293
Ta7 -0.16187 -0.07900 -0.01746
Ta8 0.03538 0.00349 0.01339

Ta7 moved by 0.00022 0.00000 -0.01500
Ga1 0.00107 0.00000 0.00071
Ga2 -0.00034 0.00000 -0.00357
Ga3 0.00006 0.00000 -0.00331
Ga4 -0.00108 0.00000 -0.00087
Ga5 -0.00064 0.00000 -0.00438
Ga6 0.00071 0.00000 -0.00185
Ga7 -0.00236 0.00000 -0.00510
Ga8 -0.00122 0.00000 0.00044
Ga9 -0.02198 0.00000 -0.01744
Ga10 -0.00377 0.00000 0.00117
Ga11 -0.00051 0.00000 -0.00031
Ga12 -0.00022 0.00000 0.00137
Ga13 -0.01349 0.00000 -0.01687
Ga14 0.00246 0.00000 0.00005
Ga15 0.00112 0.00000 -0.02456
Ga16 0.00146 0.00000 -0.00120
Ga17 -0.00146 0.00000 0.00089
Ga18 0.00026 0.00000 0.00016
Ga19 -0.00028 0.00000 -0.00102
Ga20 -0.00421 0.00000 -0.00057
Ga21 0.00069 0.00000 0.00119
Ga22 0.00261 0.00000 -0.00001
Ga23 0.02442 0.00000 -0.00692
Ga24 0.00377 0.00000 -0.00228
Ga25 0.00079 0.00000 -0.00060
Ga26 0.00004 0.00000 -0.00028
Ba1 0.00040 0.00000 0.00105
Ba2 0.00017 0.00000 0.00015
Ba3 -0.00037 0.00000 0.00170
Ba4 -0.00173 0.00000 0.00001
Ba5 0.00141 0.00000 -0.00071
Ba6 0.00000 0.00000 0.00023
Ta1 0.01029 0.00000 -0.03668
Ta2 -0.01719 0.00000 -0.06994
Ta3 -0.00523 0.00000 -0.00628
Ta4 -0.00091 0.00000 -0.00117
Ta5 0.01386 0.00000 0.00378
Ta6 0.00693 0.00000 -0.01004
Ta7 0.01803 0.00000 0.21549
Ta8 -0.01358 0.00000 -0.01246

Ta7 moved by -0.00022 0.00000 0.01500
Ga1 0.00141 0.00000 0.00108
Ga2 0.00195 0.00000 -0.00093
Ga3 0.00025 0.00000 0.00154
Ga4 0.00128 0.00000 0.00223
Ga5 0.00056 0.00000 0.00207
Ga6 -0.00198 0.00000 0.00302
Ga7 0.00143 0.00000 -0.00206
Ga8 -0.00129 0.00000 0.00041
Ga9 0.02093 0.00000 0.01651
Ga10 0.00239 0.00000 -0.00136
Ga11 -0.00070 0.00000 -0.00032
Ga12 0.00000 0.00000 0.00072
Ga13 0.01397 0.00000 0.01773
Ga14 0.00199 0.00000 -0.00092
Ga15 0.00099 0.00000 0.02472
Ga16 -0.00070 0.00000 -0.00124
Ga17 -0.00118 0.00000 0.00097
Ga18 0.00121 0.00000 0.00081
Ga19 0.00097 0.00000 -0.00041
Ga20 0.00308 0.00000 0.00206
Ga21 -0.00009 0.00000 0.00015
Ga22 -0.00040 0.00000 -0.00030
Ga23 -0.02273 0.00000 0.00720
Ga24 -0.00338 0.00000 0.00393
Ga25 0.00075 0.00000 -0.00071
Ga26 -0.00026 0.00000 0.00028
Ba1 0.00082 0.00000 0.00231
Ba2 0.00047 0.00000 0.00003
Ba3 -0.00113 0.00000 0.00374
Ba4 -0.00200 0.00000 -0.00038
Ba5 -0.00218 0.00000 0.00147
Ba6 0.00047 0.00000 -0.00123
Ta1 -0.01267 0.00000 0.04407
Ta2 0.01635 0.00000 0.06107
Ta3 0.00514 0.00000 0.00544
Ta4 -0.00180 0.00000 0.00242
Ta5 -0.01141 0.00000 -0.00194
Ta6 -0.00768 0.00000 0.00780
Ta7 -0.01784 0.00000 -0.21457
Ta8 0.01304 0.00000 0.01258

Ta8 moved by -0.01316 -0.00721 0.00000
Ga1 0.00151 0.00008 0.00077
Ga2 0.00058 0.00030 -0.00230
Ga3 -0.00115 -0.00005 -0.00097
Ga4 -0.00077 -0.00056 0.00081
Ga5 0.00036 0.00029 -0.00144
Ga6 -0.00116 0.00024 0.00036
Ga7 0.00015 0.00044 -0.00430
Ga8 -0.00135 0.00006 0.00030
Ga9 -0.02582 -0.02848 0.01152
Ga10 -0.00179 -0.00224 0.00151
Ga11 -0.00105 -0.00011 -0.00032
Ga12 0.00020 -0.00003 0.00094
Ga13 -0.00282 -0.00074 0.00075
Ga14 0.00222 -0.00027 -0.00077
Ga15 -0.00149 -0.00091 0.00256
Ga16 0.00008 0.00003 -0.00112
Ga17 -0.00080 0.00011 0.00123
Ga18 0.00061 -0.00004 0.00077
Ga19 -0.00884 0.00036 0.02526
Ga20 -0.00144 -0.00311 -0.00295
Ga21 0.00035 -0.00011 0.00024
Ga22 0.00081 0.00009 -0.00008
Ga23 -0.05918 -0.00010 -0.00915
Ga24 0.00074 -0.00116 -0.00155
Ga25 0.00035 -0.00005 -0.00057
Ga26 -0.00019 -0.00001 -0.00020
Ba1 0.00057 0.00005 0.00089
Ba2 0.00048 -0.00004 -0.00010
Ba3 -0.00113 -0.00008 0.00251
Ba4 -0.00197 0.00003 -0.00018
Ba5 -0.00114 -0.00029 0.00139
Ba6 0.00035 0.00002 -0.00035
Ta1 -0.00266 -0.00594 0.00014
Ta2 -0.00018 -0.00021 0.00215
Ta3 -0.03448 -0.02742 -0.01986
Ta4 -0.01764 -0.00577 -0.00089
Ta5 -0.02037 -0.00105 -0.00179
Ta6 -0.01832 -0.02062 -0.01010
Ta7 -0.03646 -0.00347 -0.01176
Ta8 0.23285 0.10076 0.01664

Ta8 moved by 0.01316 0.00721 0.00000
Ga1 0.00099 -0.00008 0.00103
Ga2 0.00098 -0.00029 -0.00219
Ga3 0.00140 0.00004 -0.00095
Ga4 0.00111 0.00056 0.00067
Ga5 -0.00041 -0.00029 -0.00082
Ga6 -0.00010 -0.00022 0.00082
Ga7 -0.00093 -0.00051 -0.00321
Ga8 -0.00114 -0.00006 0.00053
Ga9 0.02596 0.03058 -0.01281
Ga10 0.00048 0.00228 -0.00149
Ga11 -0.00018 0.00011 -0.00034
Ga12 -0.00041 0.00003 0.00117
Ga13 0.00250 0.00070 -0.00058
Ga14 0.00223 0.00027 -0.00009
Ga15 0.00332 0.00088 -0.00281
Ga16 0.00072 -0.00003 -0.00138
Ga17 -0.00186 -0.00011 0.00066
Ga18 0.00084 0.00004 0.00015
Ga19 0.00959 -0.00019 -0.02634
Ga20 0.00047 0.00316 0.00445
Ga21 0.00018 0.00011 0.00105
Ga22 0.00142 -0.00009 -0.00025
Ga23 0.05746 0.00031 0.00887
Ga24 -0.00046 0.00113 0.00329
Ga25 0.00122 0.00004 -0.00079
Ga26 -0.00004 0.00000 0.00017
Ba1 0.00065 -0.00005 0.00252
Ba2 0.00019 0.00004 0.00030
Ba3 -0.00045 0.00010 0.00295
Ba4 -0.00177 -0.00003 -0.00015
Ba5 0.00040 0.00026 -0.00061
Ba6 0.00014 0.00000 -0.00071
Ta1 0.00107 0.00613 0.00489
Ta2 0.00093 0.00035 -0.00618
Ta3 0.03322 0.02600 0.01749
Ta4 0.01369 0.00599 0.00226
Ta5 0.02296 0.00068 0.00283
Ta6 0.01822 0.02059 0.00849
Ta7 0.03728 0.00347 0.01269
Ta8 -0.23185 -0.10190 -0.01561

Ta8 moved by 0.00022 0.00000 -0.01500
Ga1 0.00065 0.00000 0.00107
Ga2 0.00182 0.00000 -0.00291
Ga3 0.00206 0.00000 -0.00013
Ga4 0.00293 0.00000 0.00103
Ga5 -0.00283 0.00000 0.00056
Ga6 -0.00121 0.00000 0.00196
Ga7 0.00121 0.00000 -0.00347
Ga8 -0.00121 0.00000 0.00088
Ga9 0.01435 0.00000 -0.00225
Ga10 0.00111 0.00000 -0.00694
Ga11 -0.00012 0.00000 0.00014
Ga12 -0.00033 0.00000 0.00083
Ga13 -0.00095 0.00000 -0.00195
Ga14 0.00201 0.00000 -0.00094
Ga15 -0.00127 0.00000 -0.00140
Ga16 0.00069 0.00000 -0.00131
Ga17 -0.00151 0.00000 -0.00026
Ga18 0.00068 0.00000 0.00030
Ga19 0.03521 0.00000 -0.05904
Ga20 -0.00263 0.00000 -0.02748
Ga21 0.00073 0.00000 0.00234
Ga22 0.00098 0.00000 -0.00017
Ga23 -0.00992 0.00000 0.00191
Ga24 0.00059 0.00000 -0.00244
Ga25 0.00062 0.00000 -0.00039
Ga26 0.00009 0.00000 0.00003
Ba1 0.00158 0.00000 0.00238
Ba2 -0.00015 0.00000 0.00041
Ba3 -0.00026 0.00000 0.00403
Ba4 -0.00168 0.00000 -0.00035
Ba5 0.00133 0.00000 0.00001
Ba6 -0.00019 0.00000 -0.00086
Ta1 -0.01422 0.00000 -0.00767
Ta2 0.01142 0.00000 -0.01282
Ta3 -0.02322 0.00000 -0.04623
Ta4 0.00046 0.00000 -0.00259
Ta5 -0.00629 0.00000 0.00134
Ta6 -0.01226 0.00000 -0.04319
Ta7 -0.01548 0.00000 -0.01245
Ta8 0.01520 0.00000 0.21803

Ta8 moved by -0.00022 0.00000 0.01500
Ga1 0.00188 0.00000 0.00073
Ga2 -0.00044 0.00000 -0.00161
Ga3 -0.00186 0.00000 -0.00187
Ga4 -0.00262 0.00000 0.00049
Ga5 0.00273 0.00000 -0.00276
Ga6 -0.00010 0.00000 -0.00080
Ga7 -0.00208 0.00000 -0.00393
Ga8 -0.00128 0.00000 -0.00005
Ga9 -0.01513 0.00000 0.00170
Ga10 -0.00243 0.00000 0.00696
Ga11 -0.00111 0.00000 -0.00077
Ga12 0.00012 0.00000 0.00125
Ga13 0.00073 0.00000 0.00208
Ga14 0.00251 0.00000 0.00007
Ga15 0.00333 0.00000 0.00106
Ga16 0.00012 0.00000 -0.00118
Ga17 -0.00115 0.00000 0.00210
Ga18 0.00076 0.00000 0.00062
Ga19 -0.03640 0.00000 0.06057
Ga20 0.00159 0.00000 0.02702
Ga21 -0.00021 0.00000 -0.00105
Ga22 0.00123 0.00000 -0.00013
Ga23 0.01141 0.00000 -0.00169
Ga24 -0.00024 0.00000 0.00415
Ga25 0.00092 0.00000 -0.00096
Ga26 -0.00033 0.00000 -0.00006
Ba1 -0.00037 0.00000 0.00097
Ba2 0.00079 0.00000 -0.00018
Ba3 -0.00127 0.00000 0.00140
Ba4 -0.00205 0.00000 0.00005
Ba5 -0.00212 0.00000 0.00086
Ba6 0.00067 0.00000 -0.00023
Ta1 0.01333 0.00000 0.01280
Ta2 -0.01070 0.00000 0.00854
Ta3 0.02128 0.00000 0.04439
Ta4 -0.00367 0.00000 0.00370
Ta5 0.00874 0.00000 -0.00014
Ta6 0.01257 0.00000 0.04294
Ta7 0.01443 0.00000 0.01264
Ta8 -0.01359 0.00000 -0.21966
```

### The stretched cell

Its vectors, as rows in Å, are:

```
  0.0000   -4.4009    0.0000
 -8.0274    0.0000   -0.0108
  0.3342    0.0000  -24.6419
```

It returned this stress in GPa, positive in tension:

```
0.7404  0.0000  0.0017
0.0000  0.7481  0.0000
0.0017  0.0000  0.7473
```

So its pressure is -0.7459 GPa from the relaxed cell's 0.0006, at a volume +1.20% from it. The largest force left on an atom is 3.6 meV/Å. Its displaced cells returned these forces in eV/Å, with the shifts in Å:

```
at rest
Ga1 0.00110 0.00000 0.00061
Ga2 0.00109 0.00000 -0.00142
Ga3 -0.00111 0.00000 -0.00053
Ga4 0.00021 0.00000 0.00010
Ga5 -0.00037 0.00000 -0.00047
Ga6 -0.00096 0.00000 0.00086
Ga7 -0.00216 0.00000 -0.00288
Ga8 -0.00096 0.00000 0.00077
Ga9 -0.00080 0.00000 0.00048
Ga10 -0.00054 0.00000 -0.00091
Ga11 -0.00022 0.00000 -0.00019
Ga12 0.00112 0.00000 0.00091
Ga13 0.00061 0.00000 -0.00062
Ga14 0.00139 0.00000 -0.00178
Ga15 0.00156 0.00000 -0.00036
Ga16 0.00039 0.00000 0.00007
Ga17 -0.00097 0.00000 0.00131
Ga18 -0.00111 0.00000 -0.00056
Ga19 0.00011 0.00000 -0.00060
Ga20 0.00018 0.00000 -0.00046
Ga21 0.00149 0.00000 -0.00054
Ga22 0.00062 0.00000 0.00227
Ga23 0.00065 0.00000 0.00009
Ga24 0.00032 0.00000 0.00108
Ga25 0.00049 0.00000 0.00075
Ga26 0.00008 0.00000 -0.00177
Ba1 0.00088 0.00000 0.00198
Ba2 0.00040 0.00000 -0.00056
Ba3 -0.00053 0.00000 0.00196
Ba4 -0.00186 0.00000 0.00000
Ba5 -0.00015 0.00000 0.00096
Ba6 -0.00003 0.00000 -0.00106
Ta1 0.00142 0.00000 0.00227
Ta2 0.00051 0.00000 -0.00168
Ta3 -0.00037 0.00000 -0.00006
Ta4 0.00059 0.00000 -0.00034
Ta5 -0.00042 0.00000 -0.00064
Ta6 -0.00075 0.00000 -0.00153
Ta7 -0.00193 0.00000 0.00056
Ta8 0.00006 0.00000 0.00192

Ga1 moved by -0.01315 -0.00721 -0.00002
Ga1 0.07821 0.03634 -0.01046
Ga2 0.00100 -0.00002 -0.00144
Ga3 -0.00109 -0.00001 -0.00049
Ga4 0.00014 0.00036 0.00003
Ga5 -0.00069 -0.00008 -0.00096
Ga6 -0.00157 0.00020 0.00033
Ga7 -0.00201 0.00001 -0.00299
Ga8 -0.00083 -0.00003 0.00065
Ga9 -0.00093 -0.00004 0.00033
Ga10 -0.00066 0.00017 -0.00069
Ga11 -0.04397 -0.00137 0.00423
Ga12 0.00101 0.00002 0.00108
Ga13 0.00062 0.00003 -0.00074
Ga14 0.00419 -0.01130 0.00603
Ga15 0.00156 0.00000 -0.00031
Ga16 0.00024 0.00003 0.00005
Ga17 -0.00148 0.00056 0.00262
Ga18 -0.00124 0.00000 -0.00031
Ga19 0.00007 0.00006 -0.00060
Ga20 0.00023 -0.00001 -0.00088
Ga21 0.00152 -0.00010 -0.00407
Ga22 0.00077 0.00002 0.00222
Ga23 0.00051 0.00006 0.00024
Ga24 0.00015 -0.00001 0.00048
Ga25 -0.02273 -0.02178 -0.00575
Ga26 -0.00003 -0.00004 -0.00167
Ba1 0.00084 0.00001 0.00214
Ba2 -0.00069 -0.00065 -0.00171
Ba3 -0.00071 0.00023 0.00226
Ba4 -0.00229 -0.00279 0.00357
Ba5 -0.00021 0.00000 0.00097
Ba6 -0.00857 0.00021 0.00558
Ta1 0.00134 0.00007 0.00216
Ta2 0.00049 0.00001 -0.00180
Ta3 -0.00054 -0.00011 0.00042
Ta4 0.00063 -0.00002 -0.00027
Ta5 -0.00097 0.00000 -0.00074
Ta6 -0.00084 -0.00014 -0.00130
Ta7 -0.00185 0.00003 0.00038
Ta8 0.00039 0.00009 0.00140

Ga1 moved by 0.01315 0.00721 0.00002
Ga1 -0.07755 -0.03474 0.01210
Ga2 0.00118 0.00002 -0.00138
Ga3 -0.00113 0.00001 -0.00057
Ga4 0.00026 -0.00036 0.00015
Ga5 -0.00005 0.00007 0.00003
Ga6 -0.00034 -0.00021 0.00138
Ga7 -0.00230 -0.00001 -0.00278
Ga8 -0.00109 0.00003 0.00090
Ga9 -0.00067 0.00004 0.00064
Ga10 -0.00040 -0.00017 -0.00115
Ga11 0.04583 0.00113 -0.00492
Ga12 0.00120 -0.00002 0.00076
Ga13 0.00060 -0.00003 -0.00050
Ga14 -0.00133 0.01128 -0.00950
Ga15 0.00156 0.00000 -0.00040
Ga16 0.00055 -0.00003 0.00009
Ga17 -0.00041 -0.00058 -0.00005
Ga18 -0.00097 -0.00001 -0.00080
Ga19 0.00016 -0.00006 -0.00059
Ga20 0.00014 0.00001 -0.00003
Ga21 0.00137 0.00012 0.00292
Ga22 0.00047 -0.00002 0.00232
Ga23 0.00079 -0.00006 -0.00006
Ga24 0.00049 0.00002 0.00169
Ga25 0.02313 0.02037 0.00701
Ga26 0.00018 0.00004 -0.00187
Ba1 0.00091 -0.00001 0.00182
Ba2 0.00145 0.00063 0.00055
Ba3 -0.00036 -0.00021 0.00168
Ba4 -0.00141 0.00288 -0.00368
Ba5 -0.00010 0.00000 0.00095
Ba6 0.00828 -0.00022 -0.00748
Ta1 0.00151 -0.00007 0.00239
Ta2 0.00053 0.00000 -0.00156
Ta3 -0.00019 0.00011 -0.00054
Ta4 0.00054 0.00002 -0.00042
Ta5 0.00015 -0.00001 -0.00054
Ta6 -0.00067 0.00014 -0.00176
Ta7 -0.00203 -0.00003 0.00074
Ta8 -0.00029 -0.00009 0.00247

Ga1 moved by 0.00020 0.00000 -0.01500
Ga1 -0.01290 0.00000 0.02748
Ga2 0.00127 0.00000 -0.00152
Ga3 -0.00118 0.00000 -0.00059
Ga4 0.00044 0.00000 -0.00038
Ga5 -0.00050 0.00000 -0.00069
Ga6 -0.00097 0.00000 0.00206
Ga7 -0.00209 0.00000 -0.00272
Ga8 -0.00100 0.00000 0.00063
Ga9 -0.00082 0.00000 0.00073
Ga10 -0.00088 0.00000 -0.00136
Ga11 0.00559 0.00000 0.00234
Ga12 0.00134 0.00000 0.00091
Ga13 0.00065 0.00000 -0.00051
Ga14 0.00173 0.00000 -0.02147
Ga15 0.00148 0.00000 -0.00045
Ga16 0.00014 0.00000 0.00010
Ga17 -0.00098 0.00000 -0.00196
Ga18 -0.00137 0.00000 -0.00073
Ga19 0.00017 0.00000 -0.00076
Ga20 0.00016 0.00000 -0.00007
Ga21 0.00009 0.00000 -0.00171
Ga22 0.00069 0.00000 0.00247
Ga23 0.00078 0.00000 0.00027
Ga24 0.00045 0.00000 0.00133
Ga25 0.00448 0.00000 0.00952
Ga26 0.00013 0.00000 -0.00148
Ba1 0.00090 0.00000 0.00177
Ba2 -0.00093 0.00000 -0.00420
Ba3 0.00058 0.00000 0.00318
Ba4 0.00080 0.00000 -0.00719
Ba5 -0.00018 0.00000 0.00099
Ba6 0.00317 0.00000 -0.00555
Ta1 0.00135 0.00000 0.00237
Ta2 0.00039 0.00000 -0.00142
Ta3 -0.00055 0.00000 -0.00024
Ta4 0.00069 0.00000 -0.00028
Ta5 -0.00005 0.00000 -0.00168
Ta6 -0.00069 0.00000 -0.00169
Ta7 -0.00224 0.00000 0.00044
Ta8 -0.00010 0.00000 0.00205

Ga1 moved by -0.00020 0.00000 0.01500
Ga1 0.01531 0.00000 -0.02664
Ga2 0.00090 0.00000 -0.00131
Ga3 -0.00104 0.00000 -0.00047
Ga4 -0.00005 0.00000 0.00057
Ga5 -0.00025 0.00000 -0.00026
Ga6 -0.00098 0.00000 -0.00030
Ga7 -0.00222 0.00000 -0.00305
Ga8 -0.00092 0.00000 0.00090
Ga9 -0.00078 0.00000 0.00024
Ga10 -0.00020 0.00000 -0.00046
Ga11 -0.00623 0.00000 -0.00266
Ga12 0.00090 0.00000 0.00092
Ga13 0.00057 0.00000 -0.00074
Ga14 0.00099 0.00000 0.01833
Ga15 0.00163 0.00000 -0.00025
Ga16 0.00064 0.00000 0.00004
Ga17 -0.00098 0.00000 0.00452
Ga18 -0.00085 0.00000 -0.00040
Ga19 0.00005 0.00000 -0.00044
Ga20 0.00022 0.00000 -0.00085
Ga21 0.00290 0.00000 0.00066
Ga22 0.00054 0.00000 0.00207
Ga23 0.00052 0.00000 -0.00009
Ga24 0.00019 0.00000 0.00085
Ga25 -0.00333 0.00000 -0.00801
Ga26 0.00003 0.00000 -0.00205
Ba1 0.00085 0.00000 0.00220
Ba2 0.00163 0.00000 0.00301
Ba3 -0.00161 0.00000 0.00081
Ba4 -0.00438 0.00000 0.00696
Ba5 -0.00012 0.00000 0.00093
Ba6 -0.00340 0.00000 0.00356
Ta1 0.00150 0.00000 0.00217
Ta2 0.00066 0.00000 -0.00196
Ta3 -0.00017 0.00000 0.00010
Ta4 0.00048 0.00000 -0.00042
Ta5 -0.00078 0.00000 0.00041
Ta6 -0.00081 0.00000 -0.00138
Ta7 -0.00162 0.00000 0.00068
Ta8 0.00021 0.00000 0.00178

Ga2 moved by -0.01315 -0.00721 -0.00002
Ga1 0.00101 -0.00002 0.00077
Ga2 0.05649 0.03457 -0.04429
Ga3 -0.01673 0.00306 -0.00666
Ga4 0.00014 -0.00006 0.00010
Ga5 -0.00016 0.00003 -0.00052
Ga6 -0.00115 -0.00006 0.00078
Ga7 0.00017 -0.02598 0.01159
Ga8 -0.00176 0.00099 0.00170
Ga9 -0.00089 0.00017 0.00085
Ga10 -0.00043 -0.00022 -0.00089
Ga11 -0.00008 0.00000 -0.00003
Ga12 0.00160 -0.00048 0.00020
Ga13 0.00092 -0.00018 -0.00044
Ga14 0.00145 0.00004 -0.00170
Ga15 0.00230 0.00051 -0.00143
Ga16 -0.01346 -0.00216 0.01415
Ga17 -0.00100 0.00000 0.00101
Ga18 -0.00090 0.00013 -0.00102
Ga19 -0.00132 -0.00006 0.00122
Ga20 -0.00011 0.00002 0.00009
Ga21 0.00142 -0.00008 -0.00040
Ga22 -0.00019 0.00026 0.00454
Ga23 0.00066 -0.00010 0.00028
Ga24 0.00032 -0.00006 0.00123
Ga25 0.00051 -0.00002 0.00080
Ga26 -0.00040 -0.00021 -0.00124
Ba1 -0.00139 -0.00778 -0.00384
Ba2 -0.00010 -0.00006 -0.00040
Ba3 -0.00054 0.00010 0.00196
Ba4 -0.00226 0.00031 0.00033
Ba5 -0.01624 -0.00582 -0.00349
Ba6 -0.00006 0.00003 -0.00101
Ta1 -0.01007 0.00397 0.03091
Ta2 -0.00004 -0.00021 -0.00146
Ta3 -0.00003 0.00054 -0.00161
Ta4 0.00051 -0.00019 0.00078
Ta5 0.00046 0.00046 -0.00038
Ta6 0.00013 -0.00162 -0.00470
Ta7 0.00137 -0.00015 -0.00049
Ta8 -0.00014 0.00029 0.00269

Ga2 moved by 0.01315 0.00721 0.00002
Ga1 0.00119 0.00002 0.00045
Ga2 -0.05505 -0.03550 0.04163
Ga3 0.01546 -0.00318 0.00534
Ga4 0.00026 0.00006 0.00009
Ga5 -0.00056 -0.00003 -0.00043
Ga6 -0.00078 0.00006 0.00095
Ga7 -0.00438 0.02712 -0.01775
Ga8 -0.00018 -0.00099 -0.00011
Ga9 -0.00070 -0.00017 0.00011
Ga10 -0.00065 0.00022 -0.00092
Ga11 -0.00035 0.00000 -0.00035
Ga12 0.00061 0.00048 0.00168
Ga13 0.00026 0.00020 -0.00082
Ga14 0.00133 -0.00004 -0.00186
Ga15 0.00084 -0.00051 0.00076
Ga16 0.01415 0.00225 -0.01354
Ga17 -0.00095 0.00000 0.00161
Ga18 -0.00131 -0.00013 -0.00013
Ga19 0.00156 0.00005 -0.00233
Ga20 0.00046 -0.00002 -0.00099
Ga21 0.00156 0.00008 -0.00069
Ga22 0.00143 -0.00027 0.00003
Ga23 0.00062 0.00011 -0.00009
Ga24 0.00031 0.00006 0.00093
Ga25 0.00048 0.00002 0.00069
Ga26 0.00061 0.00022 -0.00228
Ba1 0.00317 0.00810 0.00796
Ba2 0.00091 0.00005 -0.00071
Ba3 -0.00053 -0.00010 0.00196
Ba4 -0.00146 -0.00031 -0.00034
Ba5 0.01560 0.00541 0.00530
Ba6 -0.00002 -0.00003 -0.00110
Ta1 0.01304 -0.00412 -0.02666
Ta2 0.00107 0.00021 -0.00192
Ta3 -0.00072 -0.00053 0.00146
Ta4 0.00066 0.00020 -0.00150
Ta5 -0.00128 -0.00047 -0.00090
Ta6 -0.00170 0.00163 0.00170
Ta7 -0.00524 0.00017 0.00160
Ta8 0.00031 -0.00030 0.00116

Ga2 moved by 0.00020 0.00000 -0.01500
Ga1 0.00107 0.00000 0.00050
Ga2 -0.04925 0.00000 0.12235
Ga3 0.01093 0.00000 -0.00638
Ga4 0.00022 0.00000 0.00007
Ga5 -0.00055 0.00000 -0.00060
Ga6 -0.00094 0.00000 0.00094
Ga7 0.01304 0.00000 -0.01680
Ga8 -0.00171 0.00000 0.00132
Ga9 -0.00105 0.00000 0.00125
Ga10 -0.00060 0.00000 -0.00109
Ga11 -0.00017 0.00000 -0.00025
Ga12 0.00055 0.00000 -0.00140
Ga13 -0.00003 0.00000 0.00132
Ga14 0.00130 0.00000 -0.00173
Ga15 0.00185 0.00000 0.00028
Ga16 0.01654 0.00000 -0.03424
Ga17 -0.00079 0.00000 0.00120
Ga18 0.00010 0.00000 -0.00153
Ga19 -0.00131 0.00000 -0.00170
Ga20 0.00009 0.00000 -0.00005
Ga21 0.00164 0.00000 -0.00059
Ga22 -0.00059 0.00000 0.00314
Ga23 0.00032 0.00000 0.00044
Ga24 0.00051 0.00000 0.00121
Ga25 0.00035 0.00000 0.00085
Ga26 0.00014 0.00000 -0.00149
Ba1 -0.00919 0.00000 -0.00951
Ba2 0.00067 0.00000 -0.00006
Ba3 -0.00054 0.00000 0.00210
Ba4 -0.00184 0.00000 -0.00029
Ba5 -0.00221 0.00000 0.00323
Ba6 -0.00011 0.00000 -0.00100
Ta1 0.02191 0.00000 -0.05171
Ta2 0.00017 0.00000 -0.00130
Ta3 -0.00033 0.00000 -0.00025
Ta4 0.00156 0.00000 0.00177
Ta5 -0.00013 0.00000 -0.00080
Ta6 -0.00137 0.00000 -0.00930
Ta7 -0.00016 0.00000 -0.00106
Ta8 -0.00008 0.00000 0.00117

Ga2 moved by -0.00020 0.00000 0.01500
Ga1 0.00113 0.00000 0.00072
Ga2 0.05083 0.00000 -0.12412
Ga3 -0.01316 0.00000 0.00518
Ga4 0.00019 0.00000 0.00011
Ga5 -0.00017 0.00000 -0.00033
Ga6 -0.00100 0.00000 0.00078
Ga7 -0.01700 0.00000 0.01113
Ga8 -0.00023 0.00000 0.00025
Ga9 -0.00054 0.00000 -0.00031
Ga10 -0.00049 0.00000 -0.00072
Ga11 -0.00025 0.00000 -0.00013
Ga12 0.00169 0.00000 0.00331
Ga13 0.00127 0.00000 -0.00257
Ga14 0.00148 0.00000 -0.00183
Ga15 0.00129 0.00000 -0.00099
Ga16 -0.01720 0.00000 0.03604
Ga17 -0.00115 0.00000 0.00140
Ga18 -0.00232 0.00000 0.00041
Ga19 0.00156 0.00000 0.00051
Ga20 0.00028 0.00000 -0.00084
Ga21 0.00133 0.00000 -0.00049
Ga22 0.00172 0.00000 0.00142
Ga23 0.00094 0.00000 -0.00026
Ga24 0.00011 0.00000 0.00096
Ga25 0.00062 0.00000 0.00064
Ga26 0.00003 0.00000 -0.00206
Ba1 0.01120 0.00000 0.01369
Ba2 0.00015 0.00000 -0.00104
Ba3 -0.00053 0.00000 0.00182
Ba4 -0.00189 0.00000 0.00030
Ba5 0.00200 0.00000 -0.00117
Ba6 0.00005 0.00000 -0.00111
Ta1 -0.01768 0.00000 0.05302
Ta2 0.00086 0.00000 -0.00211
Ta3 -0.00039 0.00000 0.00012
Ta4 -0.00042 0.00000 -0.00249
Ta5 -0.00070 0.00000 -0.00048
Ta6 -0.00020 0.00000 0.00627
Ta7 -0.00361 0.00000 0.00225
Ta8 0.00020 0.00000 0.00269

Ga3 moved by -0.01315 -0.00721 -0.00002
Ga1 0.00112 -0.00001 0.00055
Ga2 -0.01559 0.00321 0.00899
Ga3 0.06246 0.00890 0.00612
Ga4 0.00028 0.00006 0.00029
Ga5 -0.00050 0.00001 -0.00042
Ga6 -0.00092 -0.00004 0.00079
Ga7 -0.00848 -0.00421 -0.00659
Ga8 -0.00141 0.00002 0.00052
Ga9 -0.00072 -0.00010 0.00088
Ga10 -0.00070 0.00008 -0.00080
Ga11 -0.00026 0.00001 -0.00020
Ga12 0.00114 -0.00021 0.00110
Ga13 -0.00669 -0.00023 0.00652
Ga14 0.00131 0.00000 -0.00169
Ga15 0.00150 -0.00021 -0.00188
Ga16 0.00115 -0.00004 -0.00106
Ga17 -0.00087 -0.00003 0.00149
Ga18 -0.00034 -0.00073 0.00072
Ga19 -0.00127 0.00036 0.00053
Ga20 0.00027 -0.00011 -0.00070
Ga21 0.00154 0.00003 -0.00051
Ga22 -0.00610 -0.00267 -0.00249
Ga23 0.00031 -0.00009 0.00023
Ga24 0.00027 -0.00003 0.00106
Ga25 0.00041 0.00002 0.00088
Ga26 -0.00068 0.00155 -0.00253
Ba1 -0.00161 -0.00304 0.00512
Ba2 0.00030 -0.00014 -0.00069
Ba3 -0.00050 -0.00002 0.00193
Ba4 -0.00227 0.00032 -0.00070
Ba5 -0.01260 -0.00296 0.00228
Ba6 -0.00007 -0.00001 -0.00117
Ta1 -0.00697 0.00090 -0.01786
Ta2 0.00074 0.00007 -0.00215
Ta3 -0.00019 -0.00018 0.00019
Ta4 0.00050 -0.00009 -0.00127
Ta5 -0.00090 0.00011 -0.00024
Ta6 -0.00145 -0.00042 -0.00148
Ta7 -0.00112 -0.00004 0.00059
Ta8 -0.00110 -0.00004 0.00361

Ga3 moved by 0.01315 0.00721 0.00002
Ga1 0.00108 0.00001 0.00067
Ga2 0.01663 -0.00303 -0.01169
Ga3 -0.06355 -0.00874 -0.00680
Ga4 0.00014 -0.00006 -0.00011
Ga5 -0.00024 -0.00001 -0.00053
Ga6 -0.00100 0.00003 0.00093
Ga7 0.00406 0.00383 0.00065
Ga8 -0.00055 -0.00003 0.00103
Ga9 -0.00087 0.00010 0.00007
Ga10 -0.00038 -0.00009 -0.00100
Ga11 -0.00017 -0.00001 -0.00018
Ga12 0.00109 0.00021 0.00070
Ga13 0.00782 0.00019 -0.00793
Ga14 0.00147 0.00000 -0.00187
Ga15 0.00163 0.00020 0.00119
Ga16 -0.00040 0.00005 0.00120
Ga17 -0.00106 0.00004 0.00113
Ga18 -0.00187 0.00073 -0.00180
Ga19 0.00151 -0.00038 -0.00171
Ga20 0.00009 0.00011 -0.00020
Ga21 0.00144 -0.00003 -0.00058
Ga22 0.00739 0.00259 0.00721
Ga23 0.00097 0.00009 -0.00004
Ga24 0.00037 0.00003 0.00110
Ga25 0.00057 -0.00002 0.00063
Ga26 0.00085 -0.00157 -0.00097
Ba1 0.00343 0.00287 -0.00110
Ba2 0.00051 0.00014 -0.00044
Ba3 -0.00057 0.00002 0.00199
Ba4 -0.00147 -0.00032 0.00067
Ba5 0.01264 0.00325 -0.00035
Ba6 0.00000 0.00001 -0.00095
Ta1 0.00957 -0.00078 0.02194
Ta2 0.00029 -0.00007 -0.00123
Ta3 -0.00054 0.00018 -0.00030
Ta4 0.00064 0.00009 0.00056
Ta5 0.00006 -0.00010 -0.00104
Ta6 -0.00007 0.00039 -0.00161
Ta7 -0.00271 0.00003 0.00051
Ta8 0.00121 0.00005 0.00024

Ga3 moved by 0.00020 0.00000 -0.01500
Ga1 0.00115 0.00000 0.00055
Ga2 -0.00541 0.00000 -0.00745
Ga3 0.00472 0.00000 0.08031
Ga4 0.00031 0.00000 0.00008
Ga5 -0.00046 0.00000 -0.00031
Ga6 -0.00104 0.00000 0.00079
Ga7 -0.00462 0.00000 -0.00483
Ga8 -0.00130 0.00000 0.00088
Ga9 -0.00078 0.00000 0.00068
Ga10 -0.00052 0.00000 -0.00120
Ga11 -0.00015 0.00000 -0.00006
Ga12 0.00144 0.00000 0.00068
Ga13 0.01497 0.00000 -0.03275
Ga14 0.00147 0.00000 -0.00169
Ga15 0.00044 0.00000 -0.00415
Ga16 0.00324 0.00000 0.00109
Ga17 -0.00086 0.00000 0.00106
Ga18 -0.00189 0.00000 -0.00103
Ga19 0.00023 0.00000 -0.00086
Ga20 0.00010 0.00000 -0.00029
Ga21 0.00150 0.00000 -0.00058
Ga22 -0.00756 0.00000 -0.01382
Ga23 0.00093 0.00000 -0.00057
Ga24 0.00052 0.00000 0.00141
Ga25 0.00034 0.00000 0.00076
Ga26 0.00051 0.00000 -0.00220
Ba1 0.00953 0.00000 -0.00857
Ba2 0.00003 0.00000 -0.00015
Ba3 -0.00054 0.00000 0.00219
Ba4 -0.00189 0.00000 -0.00026
Ba5 0.00282 0.00000 0.00296
Ba6 -0.00006 0.00000 -0.00107
Ta1 -0.01610 0.00000 -0.00935
Ta2 -0.00006 0.00000 -0.00208
Ta3 -0.00026 0.00000 -0.00030
Ta4 0.00057 0.00000 0.00138
Ta5 0.00001 0.00000 -0.00029
Ta6 -0.00199 0.00000 -0.00195
Ta7 0.00067 0.00000 -0.00179
Ta8 0.00002 0.00000 0.00280

Ga3 moved by -0.00020 0.00000 0.01500
Ga1 0.00106 0.00000 0.00067
Ga2 0.00776 0.00000 0.00461
Ga3 -0.00785 0.00000 -0.08011
Ga4 0.00011 0.00000 0.00012
Ga5 -0.00028 0.00000 -0.00063
Ga6 -0.00088 0.00000 0.00093
Ga7 0.00020 0.00000 -0.00100
Ga8 -0.00065 0.00000 0.00066
Ga9 -0.00083 0.00000 0.00027
Ga10 -0.00056 0.00000 -0.00061
Ga11 -0.00028 0.00000 -0.00032
Ga12 0.00082 0.00000 0.00113
Ga13 -0.01282 0.00000 0.02962
Ga14 0.00131 0.00000 -0.00187
Ga15 0.00271 0.00000 0.00341
Ga16 -0.00244 0.00000 -0.00091
Ga17 -0.00108 0.00000 0.00156
Ga18 -0.00034 0.00000 -0.00001
Ga19 -0.00003 0.00000 -0.00036
Ga20 0.00026 0.00000 -0.00063
Ga21 0.00148 0.00000 -0.00050
Ga22 0.00952 0.00000 0.01929
Ga23 0.00033 0.00000 0.00074
Ga24 0.00011 0.00000 0.00075
Ga25 0.00065 0.00000 0.00074
Ga26 -0.00035 0.00000 -0.00130
Ba1 -0.00796 0.00000 0.01283
Ba2 0.00077 0.00000 -0.00098
Ba3 -0.00052 0.00000 0.00173
Ba4 -0.00184 0.00000 0.00026
Ba5 -0.00327 0.00000 -0.00098
Ba6 -0.00001 0.00000 -0.00105
Ta1 0.01851 0.00000 0.01350
Ta2 0.00108 0.00000 -0.00127
Ta3 -0.00045 0.00000 0.00017
Ta4 0.00054 0.00000 -0.00210
Ta5 -0.00082 0.00000 -0.00104
Ta6 0.00043 0.00000 -0.00115
Ta7 -0.00450 0.00000 0.00274
Ta8 0.00012 0.00000 0.00106

Ga4 moved by -0.01315 -0.00721 -0.00002
Ga1 0.00104 0.00036 0.00082
Ga2 0.00103 -0.00006 -0.00140
Ga3 -0.00104 0.00006 -0.00044
Ga4 0.05381 0.02945 -0.01854
Ga5 -0.00432 -0.00069 -0.00159
Ga6 0.00191 -0.02156 0.01040
Ga7 -0.00201 -0.00009 -0.00271
Ga8 -0.00096 0.00000 0.00066
Ga9 -0.00059 -0.00012 0.00221
Ga10 -0.03494 0.00072 0.01200
Ga11 -0.00061 -0.00008 -0.00037
Ga12 0.00112 0.00000 0.00101
Ga13 0.00038 -0.00008 -0.00039
Ga14 0.00092 -0.00028 -0.00313
Ga15 0.00207 -0.00011 -0.00037
Ga16 0.00028 0.00001 0.00002
Ga17 -0.00114 0.00006 0.00143
Ga18 -0.00109 -0.00002 -0.00047
Ga19 0.00034 -0.00007 -0.00051
Ga20 0.00216 0.00101 -0.00208
Ga21 0.00119 0.00013 -0.00146
Ga22 0.00069 0.00000 0.00222
Ga23 0.00013 0.00017 0.00027
Ga24 -0.00480 -0.00539 -0.00307
Ga25 0.00071 -0.00028 0.00060
Ga26 0.00007 0.00000 -0.00182
Ba1 0.00096 0.00000 0.00206
Ba2 0.00031 -0.00006 -0.00047
Ba3 -0.01519 -0.00009 0.01037
Ba4 -0.00179 0.00011 0.00013
Ba5 -0.00021 0.00005 0.00110
Ba6 -0.00064 -0.00019 -0.00472
Ta1 0.00128 0.00020 0.00187
Ta2 0.00259 -0.00370 0.00392
Ta3 0.00169 0.00033 -0.00559
Ta4 -0.00048 0.00069 -0.00180
Ta5 -0.00209 0.00046 -0.00222
Ta6 -0.00032 0.00020 -0.00198
Ta7 -0.00163 -0.00062 -0.00036
Ta8 -0.00085 -0.00051 0.00438

Ga4 moved by 0.01315 0.00721 0.00002
Ga1 0.00116 -0.00036 0.00039
Ga2 0.00115 0.00006 -0.00143
Ga3 -0.00118 -0.00006 -0.00061
Ga4 -0.05219 -0.02990 0.01863
Ga5 0.00345 0.00054 0.00064
Ga6 -0.00385 0.02209 -0.00898
Ga7 -0.00231 0.00009 -0.00305
Ga8 -0.00097 0.00000 0.00088
Ga9 -0.00102 0.00012 -0.00125
Ga10 0.03223 -0.00052 -0.01324
Ga11 0.00018 0.00008 -0.00001
Ga12 0.00111 0.00000 0.00083
Ga13 0.00084 0.00009 -0.00086
Ga14 0.00188 0.00029 -0.00042
Ga15 0.00104 0.00011 -0.00035
Ga16 0.00051 -0.00001 0.00012
Ga17 -0.00081 -0.00006 0.00117
Ga18 -0.00113 0.00002 -0.00065
Ga19 -0.00011 0.00007 -0.00068
Ga20 -0.00172 -0.00105 0.00114
Ga21 0.00180 -0.00012 0.00039
Ga22 0.00055 0.00000 0.00232
Ga23 0.00117 -0.00018 -0.00006
Ga24 0.00556 0.00571 0.00543
Ga25 0.00028 0.00028 0.00091
Ga26 0.00009 0.00000 -0.00172
Ba1 0.00079 0.00000 0.00190
Ba2 0.00048 0.00006 -0.00066
Ba3 0.01461 0.00005 -0.00670
Ba4 -0.00194 -0.00011 -0.00015
Ba5 -0.00009 -0.00005 0.00082
Ba6 0.00054 0.00016 0.00256
Ta1 0.00156 -0.00019 0.00267
Ta2 -0.00162 0.00347 -0.00713
Ta3 -0.00242 -0.00041 0.00543
Ta4 0.00165 -0.00070 0.00110
Ta5 0.00119 -0.00052 0.00072
Ta6 -0.00120 -0.00020 -0.00107
Ta7 -0.00222 0.00060 0.00148
Ta8 0.00099 0.00053 -0.00053

Ga4 moved by 0.00020 0.00000 -0.01500
Ga1 0.00103 0.00000 0.00012
Ga2 0.00109 0.00000 -0.00144
Ga3 -0.00089 0.00000 -0.00055
Ga4 -0.02236 0.00000 0.11038
Ga5 -0.00706 0.00000 -0.00392
Ga6 0.00830 0.00000 -0.02238
Ga7 -0.00197 0.00000 -0.00239
Ga8 -0.00099 0.00000 0.00083
Ga9 0.00069 0.00000 -0.00230
Ga10 0.01924 0.00000 -0.00132
Ga11 -0.00053 0.00000 -0.00015
Ga12 0.00115 0.00000 0.00091
Ga13 0.00057 0.00000 -0.00063
Ga14 0.00112 0.00000 -0.00194
Ga15 0.00155 0.00000 -0.00065
Ga16 0.00017 0.00000 -0.00004
Ga17 -0.00057 0.00000 0.00114
Ga18 -0.00131 0.00000 -0.00059
Ga19 0.00013 0.00000 -0.00074
Ga20 0.00042 0.00000 -0.00139
Ga21 0.00164 0.00000 -0.00045
Ga22 0.00074 0.00000 0.00226
Ga23 0.00170 0.00000 -0.00032
Ga24 -0.00521 0.00000 0.00334
Ga25 0.00045 0.00000 0.00036
Ga26 0.00020 0.00000 -0.00178
Ba1 0.00096 0.00000 0.00197
Ba2 0.00043 0.00000 0.00010
Ba3 0.00889 0.00000 -0.00242
Ba4 -0.00199 0.00000 0.00013
Ba5 -0.00029 0.00000 0.00125
Ba6 -0.00261 0.00000 -0.01187
Ta1 0.00170 0.00000 0.00174
Ta2 0.01013 0.00000 -0.01120
Ta3 -0.00228 0.00000 -0.00206
Ta4 -0.00014 0.00000 -0.00165
Ta5 -0.01178 0.00000 -0.05192
Ta6 -0.00051 0.00000 -0.00210
Ta7 -0.00189 0.00000 -0.00067
Ta8 0.00010 0.00000 0.00233

Ga4 moved by -0.00020 0.00000 0.01500
Ga1 0.00117 0.00000 0.00108
Ga2 0.00109 0.00000 -0.00140
Ga3 -0.00134 0.00000 -0.00051
Ga4 0.02192 0.00000 -0.11286
Ga5 0.00626 0.00000 0.00302
Ga6 -0.00992 0.00000 0.02393
Ga7 -0.00234 0.00000 -0.00339
Ga8 -0.00094 0.00000 0.00071
Ga9 -0.00231 0.00000 0.00333
Ga10 -0.02037 0.00000 -0.00073
Ga11 0.00009 0.00000 -0.00023
Ga12 0.00108 0.00000 0.00092
Ga13 0.00064 0.00000 -0.00061
Ga14 0.00166 0.00000 -0.00166
Ga15 0.00155 0.00000 -0.00005
Ga16 0.00062 0.00000 0.00018
Ga17 -0.00135 0.00000 0.00148
Ga18 -0.00091 0.00000 -0.00053
Ga19 0.00011 0.00000 -0.00046
Ga20 -0.00003 0.00000 0.00046
Ga21 0.00136 0.00000 -0.00063
Ga22 0.00050 0.00000 0.00228
Ga23 -0.00042 0.00000 0.00053
Ga24 0.00591 0.00000 -0.00126
Ga25 0.00053 0.00000 0.00112
Ga26 -0.00004 0.00000 -0.00176
Ba1 0.00079 0.00000 0.00200
Ba2 0.00038 0.00000 -0.00122
Ba3 -0.00982 0.00000 0.00637
Ba4 -0.00174 0.00000 -0.00013
Ba5 -0.00001 0.00000 0.00068
Ba6 0.00235 0.00000 0.00925
Ta1 0.00112 0.00000 0.00283
Ta2 -0.00943 0.00000 0.00815
Ta3 0.00157 0.00000 0.00194
Ta4 0.00130 0.00000 0.00096
Ta5 0.01192 0.00000 0.05381
Ta6 -0.00096 0.00000 -0.00094
Ta7 -0.00195 0.00000 0.00180
Ta8 -0.00002 0.00000 0.00152

Ga5 moved by -0.01315 -0.00721 -0.00002
Ga1 0.00077 -0.00008 0.00049
Ga2 0.00129 0.00003 -0.00158
Ga3 -0.00124 0.00001 -0.00061
Ga4 -0.00363 -0.00056 -0.00574
Ga5 0.06193 0.01535 -0.01855
Ga6 -0.03621 0.00259 0.00969
Ga7 -0.00248 -0.00009 -0.00283
Ga8 -0.00083 0.00000 0.00071
Ga9 -0.00155 -0.00006 -0.00017
Ga10 -0.00237 -0.01184 0.00201
Ga11 0.00008 0.00041 -0.00024
Ga12 0.00099 0.00001 0.00121
Ga13 0.00104 0.00001 -0.00078
Ga14 0.00068 -0.00039 -0.00178
Ga15 0.00136 0.00005 0.00007
Ga16 0.00026 0.00000 0.00008
Ga17 -0.00091 -0.00021 0.00177
Ga18 -0.00105 0.00000 -0.00052
Ga19 0.00014 -0.00006 -0.00078
Ga20 -0.00562 0.00308 0.00337
Ga21 0.00136 -0.00072 -0.00014
Ga22 0.00076 0.00004 0.00222
Ga23 0.00052 -0.00018 0.00023
Ga24 -0.00061 -0.00168 0.00135
Ga25 0.00065 -0.00009 0.00070
Ga26 0.00009 -0.00002 -0.00184
Ba1 0.00079 -0.00001 0.00203
Ba2 0.00032 0.00001 -0.00085
Ba3 -0.00818 -0.00201 0.00264
Ba4 -0.00196 0.00012 -0.00053
Ba5 -0.00009 -0.00002 0.00084
Ba6 0.00019 -0.00441 0.00360
Ta1 0.00125 0.00008 0.00281
Ta2 0.00027 -0.00072 -0.00255
Ta3 -0.00384 0.00185 0.00544
Ta4 0.00044 -0.00095 -0.00058
Ta5 -0.00251 0.00024 -0.00004
Ta6 -0.00006 0.00008 -0.00085
Ta7 -0.00245 -0.00014 0.00000
Ta8 0.00038 0.00026 -0.00029

Ga5 moved by 0.01315 0.00721 0.00002
Ga1 0.00141 0.00008 0.00072
Ga2 0.00090 -0.00004 -0.00125
Ga3 -0.00098 -0.00001 -0.00045
Ga4 0.00412 0.00067 0.00606
Ga5 -0.06436 -0.01501 0.01761
Ga6 0.03623 -0.00286 -0.00842
Ga7 -0.00184 0.00009 -0.00293
Ga8 -0.00110 0.00000 0.00083
Ga9 -0.00006 0.00006 0.00112
Ga10 0.00130 0.01149 -0.00373
Ga11 -0.00051 -0.00040 -0.00013
Ga12 0.00124 -0.00001 0.00062
Ga13 0.00017 0.00000 -0.00047
Ga14 0.00213 0.00039 -0.00178
Ga15 0.00176 -0.00005 -0.00077
Ga16 0.00052 0.00000 0.00006
Ga17 -0.00103 0.00021 0.00083
Ga18 -0.00117 0.00000 -0.00059
Ga19 0.00009 0.00006 -0.00042
Ga20 0.00586 -0.00294 -0.00398
Ga21 0.00163 0.00070 -0.00092
Ga22 0.00048 -0.00004 0.00232
Ga23 0.00077 0.00017 -0.00004
Ga24 0.00123 0.00170 0.00079
Ga25 0.00033 0.00009 0.00082
Ga26 0.00007 0.00002 -0.00170
Ba1 0.00096 0.00000 0.00193
Ba2 0.00048 -0.00002 -0.00027
Ba3 0.00688 0.00184 0.00120
Ba4 -0.00177 -0.00012 0.00053
Ba5 -0.00022 0.00002 0.00108
Ba6 -0.00026 0.00454 -0.00580
Ta1 0.00159 -0.00008 0.00174
Ta2 0.00073 0.00076 -0.00085
Ta3 0.00311 -0.00182 -0.00549
Ta4 0.00075 0.00096 -0.00011
Ta5 0.00172 -0.00022 -0.00129
Ta6 -0.00144 -0.00008 -0.00220
Ta7 -0.00144 0.00013 0.00114
Ta8 -0.00029 -0.00030 0.00419

Ga5 moved by 0.00020 0.00000 -0.01500
Ga1 0.00054 0.00000 0.00038
Ga2 0.00104 0.00000 -0.00155
Ga3 -0.00106 0.00000 -0.00037
Ga4 -0.00100 0.00000 -0.00332
Ga5 -0.02190 0.00000 0.06410
Ga6 0.00552 0.00000 -0.00284
Ga7 -0.00212 0.00000 -0.00320
Ga8 -0.00097 0.00000 0.00082
Ga9 -0.00120 0.00000 0.00251
Ga10 0.00538 0.00000 -0.01475
Ga11 0.00077 0.00000 0.00104
Ga12 0.00122 0.00000 0.00097
Ga13 0.00109 0.00000 -0.00036
Ga14 0.00309 0.00000 0.00061
Ga15 0.00152 0.00000 -0.00012
Ga16 0.00037 0.00000 0.00012
Ga17 -0.00121 0.00000 0.00181
Ga18 -0.00126 0.00000 -0.00038
Ga19 -0.00014 0.00000 -0.00052
Ga20 0.00862 0.00000 -0.01305
Ga21 0.00301 0.00000 -0.00080
Ga22 0.00078 0.00000 0.00221
Ga23 0.00135 0.00000 0.00123
Ga24 0.00075 0.00000 0.00109
Ga25 0.00083 0.00000 0.00068
Ga26 0.00006 0.00000 -0.00178
Ba1 0.00095 0.00000 0.00192
Ba2 0.00017 0.00000 -0.00083
Ba3 -0.00510 0.00000 0.00122
Ba4 -0.00191 0.00000 -0.00074
Ba5 -0.00015 0.00000 0.00091
Ba6 0.00802 0.00000 -0.01702
Ta1 0.00092 0.00000 0.00234
Ta2 -0.00020 0.00000 -0.01523
Ta3 -0.00034 0.00000 -0.00321
Ta4 0.00049 0.00000 0.00048
Ta5 -0.00278 0.00000 -0.00289
Ta6 -0.00016 0.00000 -0.00219
Ta7 -0.00477 0.00000 -0.00305
Ta8 -0.00021 0.00000 0.00373

Ga5 moved by -0.00020 0.00000 0.01500
Ga1 0.00166 0.00000 0.00082
Ga2 0.00115 0.00000 -0.00128
Ga3 -0.00118 0.00000 -0.00069
Ga4 0.00141 0.00000 0.00348
Ga5 0.02146 0.00000 -0.06658
Ga6 -0.00756 0.00000 0.00459
Ga7 -0.00220 0.00000 -0.00256
Ga8 -0.00095 0.00000 0.00071
Ga9 -0.00039 0.00000 -0.00157
Ga10 -0.00658 0.00000 0.01313
Ga11 -0.00121 0.00000 -0.00142
Ga12 0.00102 0.00000 0.00086
Ga13 0.00014 0.00000 -0.00089
Ga14 -0.00029 0.00000 -0.00421
Ga15 0.00159 0.00000 -0.00059
Ga16 0.00042 0.00000 0.00002
Ga17 -0.00073 0.00000 0.00078
Ga18 -0.00097 0.00000 -0.00073
Ga19 0.00037 0.00000 -0.00067
Ga20 -0.00886 0.00000 0.01266
Ga21 0.00001 0.00000 -0.00027
Ga22 0.00047 0.00000 0.00233
Ga23 -0.00009 0.00000 -0.00103
Ga24 -0.00016 0.00000 0.00109
Ga25 0.00014 0.00000 0.00086
Ga26 0.00010 0.00000 -0.00177
Ba1 0.00081 0.00000 0.00205
Ba2 0.00062 0.00000 -0.00032
Ba3 0.00408 0.00000 0.00275
Ba4 -0.00181 0.00000 0.00075
Ba5 -0.00016 0.00000 0.00101
Ba6 -0.00786 0.00000 0.01454
Ta1 0.00191 0.00000 0.00219
Ta2 0.00153 0.00000 0.01284
Ta3 -0.00048 0.00000 0.00318
Ta4 0.00072 0.00000 -0.00118
Ta5 0.00198 0.00000 0.00164
Ta6 -0.00135 0.00000 -0.00083
Ta7 0.00094 0.00000 0.00423
Ta8 0.00032 0.00000 0.00007

Ga6 moved by -0.01315 -0.00721 -0.00002
Ga1 0.00048 0.00020 0.00061
Ga2 0.00090 -0.00006 -0.00139
Ga3 -0.00108 -0.00004 -0.00060
Ga4 0.00307 -0.02214 0.00832
Ga5 -0.03757 0.00284 0.00504
Ga6 0.07366 0.02872 -0.00830
Ga7 -0.00215 0.00003 -0.00311
Ga8 -0.00100 0.00000 0.00082
Ga9 -0.00121 0.00029 0.00128
Ga10 -0.00347 0.00074 -0.00191
Ga11 -0.00072 -0.00019 0.00003
Ga12 0.00114 0.00001 0.00083
Ga13 0.00036 0.00002 -0.00052
Ga14 -0.00663 -0.00220 0.00823
Ga15 0.00176 0.00008 -0.00038
Ga16 0.00040 -0.00004 0.00006
Ga17 -0.00009 0.00006 0.00053
Ga18 -0.00113 0.00000 -0.00070
Ga19 0.00005 0.00013 -0.00046
Ga20 -0.00103 -0.00159 -0.00200
Ga21 0.00110 -0.00030 0.00177
Ga22 0.00059 0.00000 0.00228
Ga23 0.00084 -0.00025 -0.00077
Ga24 -0.00566 0.00227 -0.00499
Ga25 -0.00018 -0.00010 0.00010
Ga26 0.00013 0.00001 -0.00184
Ba1 0.00097 0.00000 0.00196
Ba2 -0.00011 -0.00011 -0.00044
Ba3 -0.01708 -0.00476 0.00157
Ba4 -0.00182 0.00002 0.00036
Ba5 -0.00010 -0.00004 0.00115
Ba6 -0.00464 -0.00624 -0.00939
Ta1 0.00156 0.00006 0.00169
Ta2 0.00429 0.00267 -0.00528
Ta3 -0.00067 -0.00127 0.00078
Ta4 0.00034 -0.00021 -0.00106
Ta5 -0.00063 0.00086 0.00389
Ta6 -0.00082 -0.00007 -0.00130
Ta7 -0.00340 0.00041 0.00163
Ta8 -0.00047 0.00017 0.00152

Ga6 moved by 0.01315 0.00721 0.00002
Ga1 0.00172 -0.00020 0.00061
Ga2 0.00128 0.00006 -0.00144
Ga3 -0.00115 0.00004 -0.00046
Ga4 -0.00270 0.02151 -0.00769
Ga5 0.03486 -0.00260 -0.00546
Ga6 -0.07404 -0.02831 0.00939
Ga7 -0.00217 -0.00003 -0.00265
Ga8 -0.00092 0.00000 0.00072
Ga9 -0.00039 -0.00029 -0.00031
Ga10 0.00234 -0.00076 0.00011
Ga11 0.00029 0.00019 -0.00042
Ga12 0.00109 -0.00001 0.00101
Ga13 0.00086 -0.00003 -0.00074
Ga14 0.00933 0.00217 -0.01193
Ga15 0.00136 -0.00007 -0.00033
Ga16 0.00039 0.00004 0.00008
Ga17 -0.00185 -0.00007 0.00208
Ga18 -0.00109 0.00000 -0.00040
Ga19 0.00018 -0.00012 -0.00073
Ga20 0.00146 0.00157 0.00101
Ga21 0.00191 0.00030 -0.00284
Ga22 0.00065 0.00000 0.00226
Ga23 0.00046 0.00026 0.00096
Ga24 0.00632 -0.00231 0.00743
Ga25 0.00116 0.00009 0.00142
Ga26 0.00003 -0.00001 -0.00170
Ba1 0.00078 0.00000 0.00201
Ba2 0.00091 0.00011 -0.00068
Ba3 0.01653 0.00519 0.00233
Ba4 -0.00189 -0.00002 -0.00037
Ba5 -0.00020 0.00003 0.00077
Ba6 0.00449 0.00591 0.00704
Ta1 0.00129 -0.00006 0.00284
Ta2 -0.00326 -0.00267 0.00173
Ta3 -0.00011 0.00125 -0.00081
Ta4 0.00081 0.00021 0.00039
Ta5 -0.00016 -0.00084 -0.00527
Ta6 -0.00070 0.00008 -0.00174
Ta7 -0.00045 -0.00042 -0.00047
Ta8 0.00061 -0.00018 0.00225

Ga6 moved by 0.00020 0.00000 -0.01500
Ga1 0.00053 0.00000 0.00175
Ga2 0.00100 0.00000 -0.00134
Ga3 -0.00119 0.00000 -0.00060
Ga4 0.01109 0.00000 -0.02300
Ga5 0.01060 0.00000 -0.00417
Ga6 -0.01301 0.00000 0.09694
Ga7 -0.00216 0.00000 -0.00271
Ga8 -0.00094 0.00000 0.00075
Ga9 -0.00040 0.00000 0.00036
Ga10 0.00184 0.00000 -0.00422
Ga11 0.00078 0.00000 -0.00011
Ga12 0.00119 0.00000 0.00114
Ga13 0.00047 0.00000 -0.00049
Ga14 0.01398 0.00000 -0.03133
Ga15 0.00173 0.00000 -0.00036
Ga16 0.00034 0.00000 -0.00001
Ga17 -0.00096 0.00000 0.00069
Ga18 -0.00109 0.00000 -0.00055
Ga19 0.00036 0.00000 -0.00060
Ga20 -0.00189 0.00000 -0.00081
Ga21 0.00015 0.00000 0.00118
Ga22 0.00079 0.00000 0.00225
Ga23 0.00050 0.00000 0.00063
Ga24 -0.01379 0.00000 -0.02149
Ga25 -0.00010 0.00000 -0.00016
Ga26 0.00008 0.00000 -0.00180
Ba1 0.00084 0.00000 0.00210
Ba2 0.00031 0.00000 -0.00065
Ba3 0.00298 0.00000 0.00431
Ba4 -0.00144 0.00000 -0.00115
Ba5 -0.00009 0.00000 0.00113
Ba6 -0.01224 0.00000 -0.01215
Ta1 0.00132 0.00000 0.00202
Ta2 -0.00041 0.00000 0.00203
Ta3 0.00088 0.00000 -0.00003
Ta4 0.00099 0.00000 0.00018
Ta5 0.00094 0.00000 -0.00970
Ta6 -0.00124 0.00000 -0.00142
Ta7 -0.00244 0.00000 -0.00182
Ta8 -0.00028 0.00000 0.00318

Ga6 moved by -0.00020 0.00000 0.01500
Ga1 0.00170 0.00000 -0.00059
Ga2 0.00119 0.00000 -0.00150
Ga3 -0.00103 0.00000 -0.00046
Ga4 -0.01098 0.00000 0.02326
Ga5 -0.01118 0.00000 0.00314
Ga6 0.00970 0.00000 -0.09455
Ga7 -0.00215 0.00000 -0.00306
Ga8 -0.00099 0.00000 0.00079
Ga9 -0.00120 0.00000 0.00063
Ga10 -0.00293 0.00000 0.00237
Ga11 -0.00124 0.00000 -0.00027
Ga12 0.00104 0.00000 0.00069
Ga13 0.00074 0.00000 -0.00076
Ga14 -0.01025 0.00000 0.02602
Ga15 0.00137 0.00000 -0.00035
Ga16 0.00044 0.00000 0.00015
Ga17 -0.00096 0.00000 0.00193
Ga18 -0.00112 0.00000 -0.00056
Ga19 -0.00013 0.00000 -0.00059
Ga20 0.00229 0.00000 -0.00007
Ga21 0.00287 0.00000 -0.00233
Ga22 0.00045 0.00000 0.00229
Ga23 0.00078 0.00000 -0.00050
Ga24 0.01528 0.00000 0.02503
Ga25 0.00107 0.00000 0.00160
Ga26 0.00008 0.00000 -0.00175
Ba1 0.00092 0.00000 0.00187
Ba2 0.00049 0.00000 -0.00047
Ba3 -0.00414 0.00000 -0.00039
Ba4 -0.00227 0.00000 0.00115
Ba5 -0.00022 0.00000 0.00079
Ba6 0.01193 0.00000 0.00988
Ta1 0.00152 0.00000 0.00252
Ta2 0.00141 0.00000 -0.00543
Ta3 -0.00162 0.00000 -0.00007
Ta4 0.00017 0.00000 -0.00091
Ta5 -0.00169 0.00000 0.00846
Ta6 -0.00025 0.00000 -0.00163
Ta7 -0.00145 0.00000 0.00299
Ta8 0.00037 0.00000 0.00065

Ga7 moved by -0.01315 -0.00721 -0.00002
Ga1 0.00125 0.00001 0.00067
Ga2 0.00330 -0.02709 0.01198
Ga3 -0.00731 -0.00388 -0.00269
Ga4 0.00036 -0.00009 0.00026
Ga5 -0.00068 -0.00009 -0.00044
Ga6 -0.00095 0.00003 0.00086
Ga7 0.01419 0.08594 -0.01250
Ga8 -0.00180 0.00002 0.00041
Ga9 -0.00083 0.00016 0.00040
Ga10 -0.00058 -0.00002 -0.00133
Ga11 -0.00031 0.00001 -0.00023
Ga12 0.00183 -0.00011 0.00065
Ga13 -0.00131 -0.00165 0.00138
Ga14 0.00136 -0.00004 -0.00197
Ga15 -0.00057 -0.00040 0.00350
Ga16 -0.00029 0.00020 0.00055
Ga17 -0.00099 0.00001 0.00122
Ga18 -0.00099 -0.00010 -0.00056
Ga19 -0.00303 -0.00111 -0.00401
Ga20 0.00040 -0.00004 -0.00123
Ga21 0.00152 0.00003 -0.00057
Ga22 0.00049 0.00056 0.00103
Ga23 0.00086 0.00006 -0.00022
Ga24 0.00055 0.00008 0.00073
Ga25 0.00049 0.00000 0.00088
Ga26 0.00037 0.00001 -0.00158
Ba1 0.00015 0.00119 -0.00327
Ba2 0.00031 0.00007 -0.00049
Ba3 -0.00057 -0.00001 0.00206
Ba4 -0.00171 -0.00006 -0.00003
Ba5 -0.00973 0.00002 0.00383
Ba6 -0.00006 -0.00001 -0.00109
Ta1 0.00873 -0.05315 0.00315
Ta2 -0.00007 0.00029 -0.00073
Ta3 -0.00003 0.00036 0.00069
Ta4 -0.00010 -0.00038 -0.00117
Ta5 0.00006 0.00027 0.00039
Ta6 -0.00259 -0.00138 -0.00296
Ta7 -0.00218 -0.00010 -0.00084
Ta8 0.00049 0.00039 0.00326

Ga7 moved by 0.01315 0.00721 0.00002
Ga1 0.00096 -0.00001 0.00054
Ga2 -0.00126 0.02600 -0.01441
Ga3 0.00523 0.00416 0.00172
Ga4 0.00006 0.00009 -0.00007
Ga5 -0.00005 0.00009 -0.00051
Ga6 -0.00097 -0.00003 0.00086
Ga7 -0.01799 -0.08521 0.00705
Ga8 -0.00014 -0.00004 0.00115
Ga9 -0.00077 -0.00016 0.00057
Ga10 -0.00050 0.00001 -0.00046
Ga11 -0.00012 -0.00001 -0.00014
Ga12 0.00040 0.00012 0.00117
Ga13 0.00253 0.00171 -0.00263
Ga14 0.00142 0.00004 -0.00159
Ga15 0.00371 0.00036 -0.00429
Ga16 0.00106 -0.00022 -0.00043
Ga17 -0.00095 -0.00001 0.00140
Ga18 -0.00123 0.00010 -0.00055
Ga19 0.00324 0.00110 0.00282
Ga20 -0.00004 0.00004 0.00032
Ga21 0.00146 -0.00003 -0.00051
Ga22 0.00076 -0.00053 0.00350
Ga23 0.00043 -0.00006 0.00043
Ga24 0.00007 -0.00008 0.00143
Ga25 0.00049 0.00000 0.00062
Ga26 -0.00019 0.00000 -0.00195
Ba1 0.00156 -0.00119 0.00707
Ba2 0.00050 -0.00007 -0.00063
Ba3 -0.00050 0.00001 0.00186
Ba4 -0.00202 0.00006 0.00001
Ba5 0.00898 0.00003 -0.00180
Ba6 -0.00001 0.00000 -0.00103
Ta1 -0.00588 0.05317 0.00101
Ta2 0.00110 -0.00029 -0.00262
Ta3 -0.00072 -0.00036 -0.00082
Ta4 0.00126 0.00040 0.00040
Ta5 -0.00089 -0.00028 -0.00168
Ta6 0.00104 0.00133 -0.00029
Ta7 -0.00164 0.00014 0.00191
Ta8 -0.00039 -0.00039 0.00057

Ga7 moved by 0.00020 0.00000 -0.01500
Ga1 0.00098 0.00000 0.00077
Ga2 0.01772 0.00000 -0.01552
Ga3 -0.00521 0.00000 -0.00248
Ga4 0.00040 0.00000 0.00060
Ga5 -0.00029 0.00000 -0.00080
Ga6 -0.00123 0.00000 0.00103
Ga7 -0.01361 0.00000 0.10271
Ga8 -0.00092 0.00000 0.00008
Ga9 -0.00148 0.00000 -0.00047
Ga10 -0.00071 0.00000 -0.00100
Ga11 -0.00016 0.00000 -0.00035
Ga12 0.00234 0.00000 0.00111
Ga13 0.00403 0.00000 -0.00113
Ga14 0.00166 0.00000 -0.00199
Ga15 0.01117 0.00000 -0.00897
Ga16 0.00150 0.00000 -0.00165
Ga17 -0.00125 0.00000 0.00111
Ga18 -0.00199 0.00000 -0.00037
Ga19 -0.00206 0.00000 -0.00322
Ga20 0.00016 0.00000 -0.00032
Ga21 0.00150 0.00000 -0.00069
Ga22 0.00033 0.00000 0.00147
Ga23 0.00068 0.00000 -0.00060
Ga24 0.00029 0.00000 0.00101
Ga25 0.00068 0.00000 0.00050
Ga26 -0.00009 0.00000 -0.00166
Ba1 -0.00370 0.00000 -0.02343
Ba2 -0.00005 0.00000 0.00007
Ba3 -0.00053 0.00000 0.00208
Ba4 -0.00177 0.00000 0.00107
Ba5 0.00079 0.00000 0.00040
Ba6 -0.00003 0.00000 -0.00081
Ta1 -0.00369 0.00000 -0.02343
Ta2 0.00039 0.00000 -0.00174
Ta3 0.00298 0.00000 0.00044
Ta4 -0.00179 0.00000 0.00116
Ta5 -0.00006 0.00000 -0.00446
Ta6 -0.00586 0.00000 -0.02180
Ta7 -0.00035 0.00000 -0.00108
Ta8 -0.00077 0.00000 0.00235

Ga7 moved by -0.00020 0.00000 0.01500
Ga1 0.00122 0.00000 0.00044
Ga2 -0.01569 0.00000 0.01236
Ga3 0.00285 0.00000 0.00139
Ga4 0.00002 0.00000 -0.00041
Ga5 -0.00042 0.00000 -0.00015
Ga6 -0.00071 0.00000 0.00068
Ga7 0.00945 0.00000 -0.10689
Ga8 -0.00103 0.00000 0.00150
Ga9 -0.00012 0.00000 0.00143
Ga10 -0.00039 0.00000 -0.00082
Ga11 -0.00028 0.00000 -0.00003
Ga12 -0.00008 0.00000 0.00072
Ga13 -0.00290 0.00000 -0.00014
Ga14 0.00112 0.00000 -0.00157
Ga15 -0.00770 0.00000 0.00793
Ga16 -0.00075 0.00000 0.00180
Ga17 -0.00069 0.00000 0.00151
Ga18 -0.00024 0.00000 -0.00073
Ga19 0.00230 0.00000 0.00198
Ga20 0.00019 0.00000 -0.00057
Ga21 0.00148 0.00000 -0.00040
Ga22 0.00091 0.00000 0.00305
Ga23 0.00061 0.00000 0.00077
Ga24 0.00034 0.00000 0.00116
Ga25 0.00030 0.00000 0.00101
Ga26 0.00024 0.00000 -0.00187
Ba1 0.00573 0.00000 0.02853
Ba2 0.00087 0.00000 -0.00122
Ba3 -0.00054 0.00000 0.00184
Ba4 -0.00197 0.00000 -0.00109
Ba5 -0.00098 0.00000 0.00155
Ba6 -0.00004 0.00000 -0.00129
Ta1 0.00666 0.00000 0.02751
Ta2 0.00062 0.00000 -0.00161
Ta3 -0.00364 0.00000 -0.00060
Ta4 0.00288 0.00000 -0.00177
Ta5 -0.00075 0.00000 0.00312
Ta6 0.00372 0.00000 0.01734
Ta7 -0.00346 0.00000 0.00206
Ta8 0.00087 0.00000 0.00149

Ga8 moved by -0.01315 -0.00721 -0.00002
Ga1 0.00122 -0.00003 0.00058
Ga2 0.00028 0.00100 -0.00205
Ga3 -0.00154 0.00003 -0.00082
Ga4 0.00022 0.00000 0.00007
Ga5 -0.00024 0.00000 -0.00048
Ga6 -0.00100 0.00000 0.00088
Ga7 -0.00297 0.00003 -0.00285
Ga8 0.10013 0.03504 -0.01044
Ga9 -0.00071 0.00000 0.00061
Ga10 -0.00062 -0.00001 -0.00090
Ga11 -0.00048 -0.00009 -0.00031
Ga12 -0.02536 -0.02380 -0.00294
Ga13 0.00067 -0.00001 -0.00067
Ga14 0.00126 0.00006 -0.00188
Ga15 0.00156 -0.00001 -0.00041
Ga16 0.00233 -0.00814 0.00601
Ga17 -0.00085 0.00006 0.00145
Ga18 -0.00102 0.00050 0.00096
Ga19 0.00017 0.00006 -0.00036
Ga20 0.00018 -0.00001 -0.00042
Ga21 0.00161 0.00002 -0.00069
Ga22 0.00031 -0.00040 -0.00068
Ga23 0.00058 -0.00005 0.00015
Ga24 0.00038 -0.00003 0.00111
Ga25 0.00023 -0.00004 0.00072
Ga26 -0.05683 -0.00125 -0.00357
Ba1 -0.01350 0.00005 0.01177
Ba2 -0.00183 -0.00082 -0.00197
Ba3 -0.00053 -0.00001 0.00198
Ba4 -0.00203 -0.00237 0.00526
Ba5 0.00028 0.00055 0.00115
Ba6 -0.00004 0.00002 -0.00091
Ta1 0.00061 -0.00021 0.00178
Ta2 0.00055 0.00004 -0.00177
Ta3 -0.00045 -0.00013 -0.00020
Ta4 0.00045 0.00000 -0.00051
Ta5 -0.00035 0.00001 -0.00068
Ta6 -0.00033 -0.00013 -0.00145
Ta7 -0.00225 0.00002 0.00054
Ta8 -0.00007 0.00006 0.00193

Ga8 moved by 0.01315 0.00721 0.00002
Ga1 0.00096 0.00003 0.00064
Ga2 0.00185 -0.00099 -0.00073
Ga3 -0.00068 -0.00002 -0.00024
Ga4 0.00020 0.00000 0.00012
Ga5 -0.00050 0.00000 -0.00047
Ga6 -0.00093 0.00000 0.00084
Ga7 -0.00131 -0.00003 -0.00292
Ga8 -0.10015 -0.03682 0.01190
Ga9 -0.00089 0.00000 0.00035
Ga10 -0.00046 0.00001 -0.00091
Ga11 0.00007 0.00009 -0.00006
Ga12 0.02818 0.02543 0.00504
Ga13 0.00055 0.00000 -0.00058
Ga14 0.00152 -0.00006 -0.00168
Ga15 0.00156 0.00001 -0.00030
Ga16 -0.00160 0.00806 -0.00599
Ga17 -0.00111 -0.00006 0.00114
Ga18 -0.00117 -0.00048 -0.00207
Ga19 0.00006 -0.00007 -0.00084
Ga20 0.00018 0.00001 -0.00050
Ga21 0.00137 -0.00002 -0.00039
Ga22 0.00097 0.00038 0.00523
Ga23 0.00071 0.00005 0.00003
Ga24 0.00026 0.00003 0.00105
Ga25 0.00077 0.00004 0.00077
Ga26 0.05415 0.00157 0.00007
Ba1 0.01560 -0.00007 -0.00817
Ba2 0.00268 0.00083 0.00092
Ba3 -0.00053 0.00001 0.00195
Ba4 -0.00172 0.00229 -0.00514
Ba5 -0.00060 -0.00056 0.00076
Ba6 -0.00003 -0.00002 -0.00120
Ta1 0.00221 0.00022 0.00276
Ta2 0.00048 -0.00004 -0.00158
Ta3 -0.00028 0.00013 0.00008
Ta4 0.00073 0.00000 -0.00016
Ta5 -0.00048 -0.00001 -0.00060
Ta6 -0.00118 0.00013 -0.00160
Ta7 -0.00163 -0.00002 0.00057
Ta8 0.00018 -0.00006 0.00190

Ga8 moved by 0.00020 0.00000 -0.01500
Ga1 0.00096 0.00000 0.00047
Ga2 0.00212 0.00000 -0.00086
Ga3 -0.00140 0.00000 -0.00042
Ga4 0.00008 0.00000 0.00015
Ga5 -0.00045 0.00000 -0.00042
Ga6 -0.00091 0.00000 0.00084
Ga7 -0.00256 0.00000 -0.00360
Ga8 -0.01546 0.00000 0.02506
Ga9 -0.00085 0.00000 0.00030
Ga10 -0.00049 0.00000 -0.00091
Ga11 -0.00028 0.00000 -0.00016
Ga12 0.00587 0.00000 0.00910
Ga13 0.00048 0.00000 -0.00051
Ga14 0.00103 0.00000 -0.00189
Ga15 0.00167 0.00000 -0.00009
Ga16 0.00138 0.00000 -0.01644
Ga17 -0.00129 0.00000 0.00102
Ga18 -0.00172 0.00000 -0.00352
Ga19 0.00015 0.00000 -0.00066
Ga20 0.00019 0.00000 -0.00041
Ga21 0.00166 0.00000 -0.00024
Ga22 -0.00049 0.00000 0.00201
Ga23 0.00070 0.00000 0.00007
Ga24 0.00026 0.00000 0.00115
Ga25 0.00087 0.00000 0.00095
Ga26 0.00175 0.00000 0.00053
Ba1 0.00705 0.00000 -0.00500
Ba2 -0.00121 0.00000 -0.00382
Ba3 -0.00044 0.00000 0.00177
Ba4 0.00131 0.00000 -0.00707
Ba5 0.00049 0.00000 0.00362
Ba6 -0.00007 0.00000 -0.00123
Ta1 0.00173 0.00000 0.00247
Ta2 0.00062 0.00000 -0.00191
Ta3 -0.00026 0.00000 -0.00025
Ta4 0.00053 0.00000 -0.00081
Ta5 -0.00039 0.00000 -0.00032
Ta6 -0.00108 0.00000 -0.00193
Ta7 -0.00154 0.00000 0.00059
Ta8 -0.00003 0.00000 0.00236

Ga8 moved by -0.00020 0.00000 0.01500
Ga1 0.00124 0.00000 0.00075
Ga2 0.00004 0.00000 -0.00198
Ga3 -0.00084 0.00000 -0.00064
Ga4 0.00033 0.00000 0.00004
Ga5 -0.00030 0.00000 -0.00053
Ga6 -0.00102 0.00000 0.00088
Ga7 -0.00174 0.00000 -0.00217
Ga8 0.01320 0.00000 -0.02321
Ga9 -0.00074 0.00000 0.00066
Ga10 -0.00060 0.00000 -0.00090
Ga11 -0.00015 0.00000 -0.00025
Ga12 -0.00384 0.00000 -0.00727
Ga13 0.00075 0.00000 -0.00075
Ga14 0.00175 0.00000 -0.00168
Ga15 0.00144 0.00000 -0.00062
Ga16 -0.00058 0.00000 0.01619
Ga17 -0.00065 0.00000 0.00161
Ga18 -0.00048 0.00000 0.00243
Ga19 0.00007 0.00000 -0.00053
Ga20 0.00017 0.00000 -0.00051
Ga21 0.00132 0.00000 -0.00084
Ga22 0.00175 0.00000 0.00251
Ga23 0.00060 0.00000 0.00011
Ga24 0.00037 0.00000 0.00100
Ga25 0.00012 0.00000 0.00057
Ga26 -0.00126 0.00000 -0.00404
Ba1 -0.00511 0.00000 0.00883
Ba2 0.00209 0.00000 0.00274
Ba3 -0.00063 0.00000 0.00216
Ba4 -0.00516 0.00000 0.00723
Ba5 -0.00080 0.00000 -0.00171
Ba6 0.00000 0.00000 -0.00088
Ta1 0.00115 0.00000 0.00204
Ta2 0.00040 0.00000 -0.00144
Ta3 -0.00046 0.00000 0.00013
Ta4 0.00065 0.00000 0.00014
Ta5 -0.00045 0.00000 -0.00096
Ta6 -0.00044 0.00000 -0.00112
Ta7 -0.00233 0.00000 0.00052
Ta8 0.00015 0.00000 0.00148

Ga9 moved by -0.01315 -0.00721 -0.00002
Ga1 0.00096 -0.00004 0.00059
Ga2 0.00100 0.00017 -0.00164
Ga3 -0.00103 -0.00010 -0.00051
Ga4 0.00042 -0.00012 0.00142
Ga5 -0.00112 -0.00006 -0.00086
Ga6 -0.00138 0.00029 0.00121
Ga7 -0.00218 0.00015 -0.00348
Ga8 -0.00087 0.00000 0.00072
Ga9 0.15995 0.07478 -0.03793
Ga10 0.00119 0.00117 -0.00474
Ga11 -0.00019 -0.00003 -0.00011
Ga12 0.00108 0.00002 0.00085
Ga13 0.00054 0.00008 -0.00072
Ga14 0.00149 0.00007 -0.00175
Ga15 0.00118 0.00048 -0.00393
Ga16 0.00056 0.00006 0.00015
Ga17 -0.00099 0.00001 0.00127
Ga18 -0.00106 0.00003 -0.00054
Ga19 -0.00025 0.00008 0.00016
Ga20 -0.00221 -0.00150 -0.00271
Ga21 0.00166 -0.00003 -0.00045
Ga22 0.00039 0.00001 0.00224
Ga23 -0.00025 0.00053 0.00004
Ga24 -0.00115 -0.00017 0.00071
Ga25 0.00044 -0.00002 0.00089
Ga26 0.00002 -0.00004 -0.00179
Ba1 0.00088 -0.00002 0.00198
Ba2 0.00037 0.00001 -0.00058
Ba3 -0.00054 -0.00026 0.00236
Ba4 -0.00182 0.00000 -0.00004
Ba5 -0.00013 -0.00012 0.00041
Ba6 -0.00011 0.00006 -0.00086
Ta1 0.00145 -0.00008 0.00430
Ta2 -0.00429 -0.02334 0.00732
Ta3 -0.03353 -0.00023 -0.01504
Ta4 -0.00391 -0.00051 0.00102
Ta5 -0.06263 0.00076 0.02442
Ta6 -0.01117 -0.00067 0.02907
Ta7 -0.01793 -0.02260 -0.01726
Ta8 -0.02487 -0.02881 0.01381

Ga9 moved by 0.01315 0.00721 0.00002
Ga1 0.00123 0.00004 0.00063
Ga2 0.00118 -0.00017 -0.00120
Ga3 -0.00119 0.00010 -0.00056
Ga4 -0.00001 0.00012 -0.00121
Ga5 0.00037 0.00006 -0.00013
Ga6 -0.00056 -0.00028 0.00052
Ga7 -0.00212 -0.00016 -0.00230
Ga8 -0.00106 0.00001 0.00082
Ga9 -0.16223 -0.07532 0.03965
Ga10 -0.00221 -0.00111 0.00300
Ga11 -0.00024 0.00003 -0.00027
Ga12 0.00115 -0.00002 0.00098
Ga13 0.00069 -0.00008 -0.00053
Ga14 0.00129 -0.00006 -0.00181
Ga15 0.00194 -0.00049 0.00326
Ga16 0.00023 -0.00006 -0.00001
Ga17 -0.00095 -0.00001 0.00134
Ga18 -0.00116 -0.00003 -0.00057
Ga19 0.00048 -0.00008 -0.00136
Ga20 0.00257 0.00147 0.00180
Ga21 0.00132 0.00003 -0.00062
Ga22 0.00085 -0.00001 0.00230
Ga23 0.00155 -0.00050 0.00016
Ga24 0.00177 0.00018 0.00142
Ga25 0.00053 0.00002 0.00061
Ga26 0.00013 0.00004 -0.00174
Ba1 0.00088 0.00001 0.00198
Ba2 0.00043 -0.00001 -0.00054
Ba3 -0.00052 0.00025 0.00154
Ba4 -0.00191 0.00000 0.00003
Ba5 -0.00018 0.00012 0.00152
Ba6 0.00004 -0.00006 -0.00126
Ta1 0.00134 0.00008 0.00020
Ta2 0.00549 0.02428 -0.01127
Ta3 0.03071 0.00044 0.01424
Ta4 0.00510 0.00050 -0.00160
Ta5 0.06470 -0.00106 -0.02688
Ta6 0.00980 0.00084 -0.03180
Ta7 0.01453 0.02413 0.01908
Ta8 0.02402 0.02678 -0.00943

Ga9 moved by 0.00020 0.00000 -0.01500
Ga1 0.00092 0.00000 0.00085
Ga2 0.00151 0.00000 -0.00063
Ga3 -0.00065 0.00000 -0.00032
Ga4 0.00220 0.00000 -0.00274
Ga5 -0.00110 0.00000 0.00158
Ga6 -0.00004 0.00000 0.00074
Ga7 -0.00225 0.00000 -0.00382
Ga8 -0.00081 0.00000 0.00060
Ga9 -0.04713 0.00000 0.14743
Ga10 -0.00852 0.00000 -0.02399
Ga11 0.00003 0.00000 -0.00031
Ga12 0.00115 0.00000 0.00098
Ga13 -0.00021 0.00000 -0.00065
Ga14 0.00088 0.00000 -0.00169
Ga15 0.00009 0.00000 -0.00372
Ga16 0.00045 0.00000 -0.00005
Ga17 -0.00115 0.00000 0.00132
Ga18 -0.00113 0.00000 -0.00057
Ga19 0.00182 0.00000 -0.00232
Ga20 -0.00495 0.00000 -0.00526
Ga21 0.00133 0.00000 -0.00076
Ga22 0.00048 0.00000 0.00213
Ga23 -0.00064 0.00000 0.00101
Ga24 0.00054 0.00000 0.00016
Ga25 0.00061 0.00000 0.00065
Ga26 -0.00001 0.00000 -0.00180
Ba1 0.00073 0.00000 0.00184
Ba2 0.00049 0.00000 -0.00055
Ba3 -0.00046 0.00000 0.00210
Ba4 -0.00190 0.00000 -0.00014
Ba5 -0.00116 0.00000 0.00161
Ba6 0.00026 0.00000 -0.00128
Ta1 -0.00012 0.00000 -0.00090
Ta2 0.01768 0.00000 -0.02259
Ta3 -0.00988 0.00000 -0.00688
Ta4 -0.00071 0.00000 0.00001
Ta5 0.02679 0.00000 -0.00406
Ta6 0.02797 0.00000 -0.06229
Ta7 -0.01631 0.00000 -0.01557
Ta8 0.01322 0.00000 -0.00012

Ga9 moved by -0.00020 0.00000 0.01500
Ga1 0.00127 0.00000 0.00036
Ga2 0.00067 0.00000 -0.00221
Ga3 -0.00157 0.00000 -0.00073
Ga4 -0.00174 0.00000 0.00288
Ga5 0.00036 0.00000 -0.00250
Ga6 -0.00187 0.00000 0.00099
Ga7 -0.00206 0.00000 -0.00194
Ga8 -0.00111 0.00000 0.00095
Ga9 0.04673 0.00000 -0.14829
Ga10 0.00705 0.00000 0.02082
Ga11 -0.00046 0.00000 -0.00006
Ga12 0.00108 0.00000 0.00085
Ga13 0.00143 0.00000 -0.00060
Ga14 0.00189 0.00000 -0.00187
Ga15 0.00311 0.00000 0.00311
Ga16 0.00034 0.00000 0.00019
Ga17 -0.00078 0.00000 0.00130
Ga18 -0.00109 0.00000 -0.00054
Ga19 -0.00159 0.00000 0.00112
Ga20 0.00528 0.00000 0.00433
Ga21 0.00166 0.00000 -0.00031
Ga22 0.00076 0.00000 0.00240
Ga23 0.00195 0.00000 -0.00083
Ga24 0.00008 0.00000 0.00198
Ga25 0.00037 0.00000 0.00085
Ga26 0.00018 0.00000 -0.00174
Ba1 0.00103 0.00000 0.00213
Ba2 0.00032 0.00000 -0.00058
Ba3 -0.00062 0.00000 0.00179
Ba4 -0.00183 0.00000 0.00013
Ba5 0.00087 0.00000 0.00029
Ba6 -0.00033 0.00000 -0.00083
Ta1 0.00298 0.00000 0.00551
Ta2 -0.01612 0.00000 0.01887
Ta3 0.00891 0.00000 0.00676
Ta4 0.00182 0.00000 -0.00073
Ta5 -0.02745 0.00000 0.00310
Ta6 -0.03137 0.00000 0.06259
Ta7 0.01286 0.00000 0.01669
Ta8 -0.01300 0.00000 0.00374

Ga10 moved by -0.01315 -0.00721 -0.00002
Ga1 0.00097 0.00017 0.00030
Ga2 0.00121 -0.00022 -0.00146
Ga3 -0.00127 0.00009 -0.00051
Ga4 -0.03255 0.00051 0.01672
Ga5 -0.00225 -0.01148 0.00467
Ga6 -0.00384 0.00074 0.00289
Ga7 -0.00220 -0.00002 -0.00302
Ga8 -0.00104 -0.00001 0.00081
Ga9 0.00089 0.00115 -0.00641
Ga10 0.08198 0.04489 -0.01651
Ga11 -0.00012 0.00008 -0.00013
Ga12 0.00117 0.00002 0.00092
Ga13 0.00045 -0.00002 -0.00045
Ga14 0.00100 -0.00012 -0.00263
Ga15 0.00131 0.00017 -0.00063
Ga16 0.00047 -0.00003 0.00009
Ga17 -0.00111 -0.00004 0.00055
Ga18 -0.00110 0.00000 -0.00060
Ga19 0.00009 0.00013 -0.00052
Ga20 -0.01134 -0.02239 0.00418
Ga21 0.00206 -0.00002 0.00106
Ga22 0.00057 0.00004 0.00226
Ga23 0.00026 -0.00021 0.00078
Ga24 -0.00107 -0.00042 0.00220
Ga25 0.00042 -0.00020 0.00128
Ga26 0.00014 -0.00002 -0.00178
Ba1 0.00086 0.00002 0.00205
Ba2 0.00001 -0.00001 -0.00043
Ba3 -0.00958 0.00040 -0.00797
Ba4 -0.00175 0.00002 -0.00007
Ba5 -0.00019 0.00000 0.00114
Ba6 -0.00037 0.00019 -0.00141
Ta1 0.00166 0.00031 0.00209
Ta2 -0.01074 -0.01692 -0.00993
Ta3 -0.01122 0.00364 0.00947
Ta4 -0.00132 -0.00006 0.00051
Ta5 0.00113 0.00071 0.00075
Ta6 -0.00052 0.00054 -0.00136
Ta7 -0.00201 0.00064 -0.00216
Ta8 -0.00105 -0.00226 0.00328

Ga10 moved by 0.01315 0.00721 0.00002
Ga1 0.00123 -0.00017 0.00090
Ga2 0.00098 0.00022 -0.00137
Ga3 -0.00096 -0.00008 -0.00054
Ga4 0.03463 -0.00073 -0.01711
Ga5 0.00143 0.01185 -0.00574
Ga6 0.00197 -0.00077 -0.00121
Ga7 -0.00212 0.00001 -0.00274
Ga8 -0.00088 0.00001 0.00072
Ga9 -0.00252 -0.00113 0.00724
Ga10 -0.08362 -0.04472 0.01445
Ga11 -0.00032 -0.00008 -0.00024
Ga12 0.00107 -0.00001 0.00092
Ga13 0.00078 0.00001 -0.00080
Ga14 0.00177 0.00012 -0.00094
Ga15 0.00179 -0.00017 -0.00009
Ga16 0.00031 0.00003 0.00005
Ga17 -0.00082 0.00004 0.00206
Ga18 -0.00112 0.00000 -0.00051
Ga19 0.00014 -0.00014 -0.00068
Ga20 0.01118 0.02082 -0.00474
Ga21 0.00093 0.00002 -0.00214
Ga22 0.00067 -0.00004 0.00228
Ga23 0.00103 0.00024 -0.00059
Ga24 0.00161 0.00039 -0.00004
Ga25 0.00057 0.00020 0.00022
Ga26 0.00001 0.00002 -0.00177
Ba1 0.00089 -0.00002 0.00191
Ba2 0.00079 0.00001 -0.00069
Ba3 0.00832 -0.00034 0.01165
Ba4 -0.00198 -0.00002 0.00006
Ba5 -0.00012 0.00000 0.00078
Ba6 0.00031 -0.00017 -0.00070
Ta1 0.00119 -0.00030 0.00245
Ta2 0.01215 0.01803 0.00702
Ta3 0.00988 -0.00353 -0.00893
Ta4 0.00255 0.00007 -0.00123
Ta5 -0.00204 -0.00078 -0.00205
Ta6 -0.00099 -0.00052 -0.00169
Ta7 -0.00184 -0.00066 0.00328
Ta8 0.00115 0.00227 0.00053

Ga10 moved by 0.00020 0.00000 -0.01500
Ga1 0.00138 0.00000 0.00015
Ga2 0.00111 0.00000 -0.00160
Ga3 -0.00100 0.00000 -0.00082
Ga4 0.01508 0.00000 -0.00019
Ga5 0.00305 0.00000 -0.01451
Ga6 -0.00208 0.00000 -0.00246
Ga7 -0.00266 0.00000 -0.00298
Ga8 -0.00096 0.00000 0.00076
Ga9 -0.00506 0.00000 -0.02122
Ga10 -0.01940 0.00000 0.05301
Ga11 -0.00071 0.00000 -0.00084
Ga12 0.00089 0.00000 0.00078
Ga13 0.00025 0.00000 -0.00080
Ga14 0.00220 0.00000 -0.00176
Ga15 0.00055 0.00000 -0.00187
Ga16 0.00032 0.00000 0.00021
Ga17 -0.00142 0.00000 0.00149
Ga18 -0.00094 0.00000 -0.00064
Ga19 -0.00015 0.00000 -0.00084
Ga20 0.01125 0.00000 0.00696
Ga21 0.00170 0.00000 -0.00038
Ga22 0.00060 0.00000 0.00230
Ga23 0.00064 0.00000 0.00014
Ga24 -0.00043 0.00000 0.00183
Ga25 0.00117 0.00000 0.00092
Ga26 0.00016 0.00000 -0.00175
Ba1 0.00076 0.00000 0.00216
Ba2 0.00041 0.00000 -0.00056
Ba3 -0.01126 0.00000 -0.00700
Ba4 -0.00173 0.00000 0.00053
Ba5 -0.00021 0.00000 0.00083
Ba6 -0.00112 0.00000 0.00293
Ta1 0.00198 0.00000 0.00277
Ta2 -0.01350 0.00000 -0.00011
Ta3 0.01478 0.00000 -0.01599
Ta4 0.00268 0.00000 -0.00242
Ta5 0.00143 0.00000 0.00178
Ta6 0.00049 0.00000 0.00162
Ta7 -0.00188 0.00000 0.00217
Ta8 0.00163 0.00000 -0.00463

Ga10 moved by -0.00020 0.00000 0.01500
Ga1 0.00085 0.00000 0.00104
Ga2 0.00109 0.00000 -0.00122
Ga3 -0.00124 0.00000 -0.00023
Ga4 -0.01474 0.00000 0.00053
Ga5 -0.00359 0.00000 0.01345
Ga6 0.00012 0.00000 0.00423
Ga7 -0.00167 0.00000 -0.00279
Ga8 -0.00097 0.00000 0.00077
Ga9 0.00377 0.00000 0.02350
Ga10 0.01859 0.00000 -0.05642
Ga11 0.00026 0.00000 0.00046
Ga12 0.00135 0.00000 0.00105
Ga13 0.00099 0.00000 -0.00046
Ga14 0.00062 0.00000 -0.00183
Ga15 0.00256 0.00000 0.00117
Ga16 0.00048 0.00000 -0.00007
Ga17 -0.00054 0.00000 0.00111
Ga18 -0.00129 0.00000 -0.00047
Ga19 0.00037 0.00000 -0.00035
Ga20 -0.01058 0.00000 -0.00822
Ga21 0.00128 0.00000 -0.00068
Ga22 0.00063 0.00000 0.00224
Ga23 0.00060 0.00000 0.00004
Ga24 0.00105 0.00000 0.00030
Ga25 -0.00020 0.00000 0.00058
Ga26 0.00000 0.00000 -0.00179
Ba1 0.00099 0.00000 0.00179
Ba2 0.00039 0.00000 -0.00057
Ba3 0.00996 0.00000 0.01078
Ba4 -0.00199 0.00000 -0.00052
Ba5 -0.00010 0.00000 0.00109
Ba6 0.00100 0.00000 -0.00501
Ta1 0.00089 0.00000 0.00174
Ta2 0.01455 0.00000 -0.00333
Ta3 -0.01629 0.00000 0.01648
Ta4 -0.00148 0.00000 0.00168
Ta5 -0.00225 0.00000 -0.00300
Ta6 -0.00203 0.00000 -0.00465
Ta7 -0.00197 0.00000 -0.00096
Ta8 -0.00148 0.00000 0.00853

Ga11 moved by -0.01315 -0.00721 -0.00002
Ga1 -0.04496 -0.00112 0.00529
Ga2 0.00123 0.00000 -0.00138
Ga3 -0.00115 0.00001 -0.00048
Ga4 -0.00020 -0.00008 -0.00019
Ga5 -0.00008 0.00040 0.00040
Ga6 -0.00147 -0.00018 0.00175
Ga7 -0.00225 0.00001 -0.00284
Ga8 -0.00123 -0.00009 0.00071
Ga9 -0.00077 -0.00003 0.00069
Ga10 -0.00044 0.00008 -0.00134
Ga11 0.08483 0.04032 0.00455
Ga12 0.00099 -0.00002 0.00064
Ga13 0.00068 -0.00002 -0.00058
Ga14 0.00170 -0.00021 0.00050
Ga15 0.00153 0.00001 -0.00033
Ga16 0.00068 0.00007 0.00021
Ga17 -0.02957 -0.02329 0.00756
Ga18 -0.00123 -0.00002 -0.00055
Ga19 0.00016 0.00000 -0.00048
Ga20 0.00047 -0.00005 -0.00010
Ga21 0.00494 -0.01183 -0.00685
Ga22 0.00040 -0.00002 0.00235
Ga23 0.00075 0.00000 0.00018
Ga24 0.00044 -0.00008 0.00159
Ga25 0.00013 0.00051 -0.00093
Ga26 0.00029 0.00004 -0.00177
Ba1 0.00072 0.00002 0.00181
Ba2 -0.00221 -0.00059 0.00069
Ba3 -0.00058 0.00081 0.00083
Ba4 -0.00300 -0.00502 -0.00512
Ba5 -0.00013 0.00001 0.00089
Ba6 -0.00960 0.00042 -0.00746
Ta1 0.00151 -0.00012 0.00231
Ta2 0.00050 0.00025 -0.00216
Ta3 -0.00047 0.00005 -0.00058
Ta4 0.00063 -0.00004 -0.00032
Ta5 -0.00006 -0.00018 -0.00095
Ta6 -0.00068 0.00012 -0.00163
Ta7 -0.00203 -0.00004 0.00069
Ta8 -0.00043 -0.00009 0.00237

Ga11 moved by 0.01315 0.00721 0.00002
Ga1 0.04484 0.00138 -0.00387
Ga2 0.00096 0.00000 -0.00145
Ga3 -0.00106 -0.00001 -0.00059
Ga4 0.00060 0.00008 0.00037
Ga5 -0.00067 -0.00041 -0.00135
Ga6 -0.00046 0.00019 0.00000
Ga7 -0.00206 -0.00001 -0.00293
Ga8 -0.00068 0.00009 0.00083
Ga9 -0.00083 0.00003 0.00027
Ga10 -0.00064 -0.00008 -0.00048
Ga11 -0.08374 -0.04198 -0.00504
Ga12 0.00123 0.00002 0.00120
Ga13 0.00054 0.00002 -0.00067
Ga14 0.00109 0.00021 -0.00410
Ga15 0.00159 -0.00001 -0.00038
Ga16 0.00010 -0.00007 -0.00007
Ga17 0.02831 0.02496 -0.00510
Ga18 -0.00099 0.00002 -0.00055
Ga19 0.00007 0.00000 -0.00072
Ga20 -0.00010 0.00005 -0.00081
Ga21 -0.00200 0.01171 0.00583
Ga22 0.00085 0.00002 0.00219
Ga23 0.00055 0.00000 0.00000
Ga24 0.00021 0.00008 0.00057
Ga25 0.00086 -0.00049 0.00242
Ga26 -0.00014 -0.00004 -0.00176
Ba1 0.00104 -0.00002 0.00215
Ba2 0.00308 0.00061 -0.00190
Ba3 -0.00047 -0.00083 0.00310
Ba4 -0.00078 0.00487 0.00495
Ba5 -0.00018 -0.00001 0.00103
Ba6 0.00965 -0.00044 0.00556
Ta1 0.00133 0.00012 0.00224
Ta2 0.00053 -0.00025 -0.00121
Ta3 -0.00026 -0.00005 0.00046
Ta4 0.00054 0.00004 -0.00037
Ta5 -0.00077 0.00018 -0.00031
Ta6 -0.00082 -0.00012 -0.00144
Ta7 -0.00185 0.00004 0.00043
Ta8 0.00053 0.00009 0.00148

Ga11 moved by 0.00020 0.00000 -0.01500
Ga1 0.00709 0.00000 0.00307
Ga2 0.00127 0.00000 -0.00147
Ga3 -0.00112 0.00000 -0.00040
Ga4 0.00001 0.00000 0.00014
Ga5 -0.00044 0.00000 0.00075
Ga6 -0.00069 0.00000 0.00094
Ga7 -0.00221 0.00000 -0.00304
Ga8 -0.00110 0.00000 0.00082
Ga9 -0.00071 0.00000 0.00035
Ga10 -0.00048 0.00000 -0.00155
Ga11 0.00392 0.00000 0.02395
Ga12 0.00115 0.00000 0.00005
Ga13 0.00064 0.00000 -0.00063
Ga14 0.00132 0.00000 -0.00359
Ga15 0.00143 0.00000 -0.00044
Ga16 0.00067 0.00000 0.00022
Ga17 -0.00890 0.00000 0.01058
Ga18 -0.00120 0.00000 -0.00112
Ga19 0.00017 0.00000 -0.00066
Ga20 0.00069 0.00000 -0.00068
Ga21 0.00455 0.00000 -0.01931
Ga22 0.00054 0.00000 0.00231
Ga23 0.00053 0.00000 0.00021
Ga24 0.00031 0.00000 0.00139
Ga25 0.00114 0.00000 -0.00072
Ga26 0.00031 0.00000 -0.00212
Ba1 0.00073 0.00000 0.00195
Ba2 0.00264 0.00000 -0.00418
Ba3 -0.00072 0.00000 0.00415
Ba4 -0.00574 0.00000 -0.00877
Ba5 -0.00022 0.00000 0.00090
Ba6 -0.00567 0.00000 -0.00491
Ta1 0.00151 0.00000 0.00239
Ta2 0.00054 0.00000 -0.00039
Ta3 0.00024 0.00000 -0.00077
Ta4 0.00034 0.00000 -0.00036
Ta5 0.00029 0.00000 -0.00030
Ta6 -0.00080 0.00000 -0.00161
Ta7 -0.00215 0.00000 0.00059
Ta8 0.00013 0.00000 0.00226

Ga11 moved by -0.00020 0.00000 0.01500
Ga1 -0.00472 0.00000 -0.00193
Ga2 0.00090 0.00000 -0.00135
Ga3 -0.00110 0.00000 -0.00066
Ga4 0.00041 0.00000 0.00006
Ga5 -0.00030 0.00000 -0.00169
Ga6 -0.00122 0.00000 0.00080
Ga7 -0.00211 0.00000 -0.00272
Ga8 -0.00082 0.00000 0.00073
Ga9 -0.00089 0.00000 0.00061
Ga10 -0.00059 0.00000 -0.00026
Ga11 -0.00436 0.00000 -0.02443
Ga12 0.00108 0.00000 0.00178
Ga13 0.00059 0.00000 -0.00062
Ga14 0.00143 0.00000 0.00002
Ga15 0.00169 0.00000 -0.00027
Ga16 0.00012 0.00000 -0.00009
Ga17 0.00682 0.00000 -0.00799
Ga18 -0.00102 0.00000 -0.00001
Ga19 0.00005 0.00000 -0.00053
Ga20 -0.00033 0.00000 -0.00021
Ga21 -0.00159 0.00000 0.01846
Ga22 0.00069 0.00000 0.00222
Ga23 0.00078 0.00000 -0.00003
Ga24 0.00032 0.00000 0.00075
Ga25 -0.00014 0.00000 0.00231
Ga26 -0.00015 0.00000 -0.00144
Ba1 0.00103 0.00000 0.00201
Ba2 -0.00181 0.00000 0.00301
Ba3 -0.00036 0.00000 -0.00014
Ba4 0.00187 0.00000 0.00857
Ba5 -0.00009 0.00000 0.00102
Ba6 0.00574 0.00000 0.00289
Ta1 0.00134 0.00000 0.00215
Ta2 0.00047 0.00000 -0.00301
Ta3 -0.00097 0.00000 0.00061
Ta4 0.00083 0.00000 -0.00029
Ta5 -0.00114 0.00000 -0.00098
Ta6 -0.00071 0.00000 -0.00146
Ta7 -0.00173 0.00000 0.00054
Ta8 -0.00001 0.00000 0.00157

Ga12 moved by -0.01315 -0.00721 -0.00002
Ga1 0.00100 0.00002 0.00079
Ga2 0.00158 -0.00048 -0.00190
Ga3 -0.00109 -0.00022 -0.00027
Ga4 0.00022 0.00000 0.00012
Ga5 -0.00050 0.00001 -0.00039
Ga6 -0.00094 0.00001 0.00092
Ga7 -0.00144 -0.00012 -0.00182
Ga8 -0.02806 -0.02547 0.00445
Ga9 -0.00084 0.00002 0.00051
Ga10 -0.00049 0.00002 -0.00111
Ga11 -0.00034 -0.00002 -0.00017
Ga12 0.06958 0.03860 0.01081
Ga13 0.00063 0.00001 -0.00073
Ga14 0.00159 -0.00003 -0.00206
Ga15 0.00162 0.00001 -0.00059
Ga16 -0.01082 0.00311 -0.01956
Ga17 -0.00079 -0.00015 0.00126
Ga18 -0.01717 -0.00406 0.00009
Ga19 -0.00007 -0.00001 -0.00086
Ga20 0.00017 0.00002 -0.00055
Ga21 0.00137 -0.00003 -0.00045
Ga22 -0.00098 -0.00052 0.00234
Ga23 0.00072 0.00007 0.00021
Ga24 0.00031 0.00001 0.00106
Ga25 0.00013 0.00004 0.00035
Ga26 -0.00020 0.00062 -0.00127
Ba1 -0.00065 -0.00667 0.00965
Ba2 -0.00277 -0.00488 -0.00960
Ba3 -0.00061 0.00001 0.00177
Ba4 -0.00945 0.00040 0.00664
Ba5 -0.00066 -0.00021 -0.00034
Ba6 -0.00007 -0.00002 -0.00110
Ta1 0.00056 -0.00015 0.00311
Ta2 0.00047 -0.00005 -0.00145
Ta3 -0.00041 0.00002 0.00018
Ta4 0.00085 0.00005 0.00002
Ta5 -0.00039 -0.00001 -0.00068
Ta6 -0.00070 -0.00001 -0.00170
Ta7 -0.00171 0.00010 0.00047
Ta8 0.00032 -0.00003 0.00181

Ga12 moved by 0.01315 0.00721 0.00002
Ga1 0.00119 -0.00002 0.00041
Ga2 0.00058 0.00048 -0.00090
Ga3 -0.00115 0.00021 -0.00080
Ga4 0.00020 0.00000 0.00007
Ga5 -0.00024 -0.00001 -0.00056
Ga6 -0.00099 -0.00001 0.00080
Ga7 -0.00286 0.00012 -0.00395
Ga8 0.02551 0.02377 -0.00334
Ga9 -0.00076 -0.00002 0.00045
Ga10 -0.00059 -0.00001 -0.00071
Ga11 -0.00010 0.00002 -0.00022
Ga12 -0.06766 -0.03734 -0.00840
Ga13 0.00059 -0.00001 -0.00052
Ga14 0.00118 0.00003 -0.00151
Ga15 0.00149 -0.00001 -0.00013
Ga16 0.01146 -0.00299 0.01933
Ga17 -0.00116 0.00015 0.00136
Ga18 0.01609 0.00403 -0.00123
Ga19 0.00030 0.00001 -0.00034
Ga20 0.00019 -0.00002 -0.00037
Ga21 0.00162 0.00004 -0.00064
Ga22 0.00230 0.00054 0.00220
Ga23 0.00057 -0.00007 -0.00003
Ga24 0.00033 -0.00001 0.00110
Ga25 0.00087 -0.00004 0.00117
Ga26 0.00031 -0.00069 -0.00232
Ba1 0.00245 0.00686 -0.00584
Ba2 0.00367 0.00509 0.00866
Ba3 -0.00046 -0.00001 0.00216
Ba4 0.00553 -0.00037 -0.00642
Ba5 0.00033 0.00021 0.00228
Ba6 0.00000 0.00002 -0.00102
Ta1 0.00227 0.00014 0.00145
Ta2 0.00057 0.00005 -0.00190
Ta3 -0.00033 -0.00002 -0.00031
Ta4 0.00033 -0.00005 -0.00070
Ta5 -0.00044 0.00001 -0.00060
Ta6 -0.00082 0.00001 -0.00137
Ta7 -0.00217 -0.00010 0.00063
Ta8 -0.00021 0.00003 0.00203

Ga12 moved by 0.00020 0.00000 -0.01500
Ga1 0.00128 0.00000 0.00061
Ga2 0.00022 0.00000 -0.00380
Ga3 -0.00089 0.00000 -0.00076
Ga4 0.00032 0.00000 0.00009
Ga5 -0.00003 0.00000 -0.00042
Ga6 -0.00107 0.00000 0.00108
Ga7 -0.00247 0.00000 -0.00272
Ga8 -0.00503 0.00000 0.00890
Ga9 -0.00087 0.00000 0.00054
Ga10 -0.00055 0.00000 -0.00103
Ga11 -0.00053 0.00000 -0.00105
Ga12 0.01129 0.00000 0.05804
Ga13 0.00131 0.00000 -0.00085
Ga14 0.00171 0.00000 -0.00253
Ga15 0.00137 0.00000 -0.00027
Ga16 -0.00780 0.00000 -0.03059
Ga17 -0.00072 0.00000 0.00091
Ga18 -0.00072 0.00000 -0.00215
Ga19 0.00018 0.00000 -0.00035
Ga20 0.00007 0.00000 -0.00032
Ga21 0.00166 0.00000 -0.00098
Ga22 0.00072 0.00000 0.00299
Ga23 0.00060 0.00000 0.00032
Ga24 0.00036 0.00000 0.00134
Ga25 0.00024 0.00000 -0.00074
Ga26 -0.00241 0.00000 -0.00588
Ba1 0.00697 0.00000 -0.00964
Ba2 -0.00599 0.00000 -0.00935
Ba3 -0.00083 0.00000 0.00210
Ba4 0.00111 0.00000 -0.00155
Ba5 0.00016 0.00000 -0.00056
Ba6 -0.00014 0.00000 -0.00081
Ta1 0.00307 0.00000 0.00114
Ta2 0.00037 0.00000 -0.00169
Ta3 -0.00019 0.00000 -0.00031
Ta4 0.00055 0.00000 -0.00021
Ta5 -0.00047 0.00000 -0.00081
Ta6 -0.00079 0.00000 -0.00127
Ta7 -0.00194 0.00000 0.00087
Ta8 -0.00011 0.00000 0.00168

Ga12 moved by -0.00020 0.00000 0.01500
Ga1 0.00091 0.00000 0.00061
Ga2 0.00192 0.00000 0.00091
Ga3 -0.00135 0.00000 -0.00031
Ga4 0.00011 0.00000 0.00010
Ga5 -0.00070 0.00000 -0.00053
Ga6 -0.00086 0.00000 0.00063
Ga7 -0.00186 0.00000 -0.00307
Ga8 0.00325 0.00000 -0.00723
Ga9 -0.00073 0.00000 0.00042
Ga10 -0.00054 0.00000 -0.00077
Ga11 0.00011 0.00000 0.00069
Ga12 -0.00834 0.00000 -0.05513
Ga13 -0.00010 0.00000 -0.00040
Ga14 0.00105 0.00000 -0.00103
Ga15 0.00173 0.00000 -0.00044
Ga16 0.00761 0.00000 0.02954
Ga17 -0.00122 0.00000 0.00166
Ga18 -0.00161 0.00000 0.00109
Ga19 0.00005 0.00000 -0.00086
Ga20 0.00029 0.00000 -0.00060
Ga21 0.00133 0.00000 -0.00011
Ga22 0.00056 0.00000 0.00151
Ga23 0.00070 0.00000 -0.00014
Ga24 0.00027 0.00000 0.00081
Ga25 0.00076 0.00000 0.00226
Ga26 0.00257 0.00000 0.00239
Ba1 -0.00508 0.00000 0.01340
Ba2 0.00701 0.00000 0.00841
Ba3 -0.00023 0.00000 0.00183
Ba4 -0.00500 0.00000 0.00161
Ba5 -0.00042 0.00000 0.00254
Ba6 0.00007 0.00000 -0.00132
Ta1 -0.00016 0.00000 0.00332
Ta2 0.00065 0.00000 -0.00166
Ta3 -0.00054 0.00000 0.00020
Ta4 0.00063 0.00000 -0.00048
Ta5 -0.00036 0.00000 -0.00048
Ta6 -0.00074 0.00000 -0.00177
Ta7 -0.00195 0.00000 0.00026
Ta8 0.00023 0.00000 0.00215

Ga13 moved by -0.01315 -0.00721 -0.00002
Ga1 0.00111 0.00003 0.00064
Ga2 0.00142 -0.00020 -0.00197
Ga3 -0.00834 -0.00017 0.01156
Ga4 -0.00002 -0.00008 0.00007
Ga5 0.00007 0.00001 -0.00005
Ga6 -0.00121 0.00002 0.00074
Ga7 -0.00409 -0.00169 0.00013
Ga8 -0.00090 0.00000 0.00065
Ga9 -0.00086 0.00009 -0.00022
Ga10 -0.00071 -0.00001 -0.00124
Ga11 -0.00014 -0.00002 -0.00016
Ga12 0.00113 0.00001 0.00153
Ga13 0.11324 0.02757 0.00214
Ga14 0.00147 -0.00004 -0.00164
Ga15 -0.01056 -0.02120 -0.00950
Ga16 0.00038 -0.00036 -0.00066
Ga17 -0.00095 0.00000 0.00111
Ga18 -0.00141 -0.00004 -0.00139
Ga19 -0.04566 0.00034 0.00485
Ga20 0.00038 0.00004 0.00007
Ga21 0.00144 0.00003 -0.00050
Ga22 0.00163 -0.00019 0.00237
Ga23 0.00218 -0.00017 0.00227
Ga24 0.00028 -0.00004 0.00133
Ga25 0.00029 -0.00001 0.00066
Ga26 0.00009 -0.00004 -0.00191
Ba1 0.00088 -0.00039 0.00195
Ba2 0.00007 -0.00003 -0.00062
Ba3 -0.00052 -0.00004 0.00199
Ba4 -0.00166 -0.00001 0.00017
Ba5 -0.00268 -0.00443 -0.00290
Ba6 -0.00003 -0.00001 -0.00103
Ta1 -0.02240 0.00103 0.00204
Ta2 0.00084 0.00001 -0.00317
Ta3 -0.00152 -0.00035 0.00014
Ta4 -0.00565 -0.00252 0.00158
Ta5 0.00017 0.00029 -0.00021
Ta6 -0.00437 0.00044 -0.00067
Ta7 -0.01093 0.00285 -0.01137
Ta8 -0.00247 -0.00073 0.00123

Ga13 moved by 0.01315 0.00721 0.00002
Ga1 0.00109 -0.00003 0.00057
Ga2 0.00076 0.00019 -0.00085
Ga3 0.00619 0.00025 -0.01253
Ga4 0.00043 0.00009 0.00013
Ga5 -0.00080 -0.00001 -0.00090
Ga6 -0.00072 -0.00003 0.00099
Ga7 -0.00025 0.00167 -0.00590
Ga8 -0.00103 0.00000 0.00089
Ga9 -0.00072 -0.00007 0.00122
Ga10 -0.00037 0.00002 -0.00058
Ga11 -0.00029 0.00002 -0.00022
Ga12 0.00109 -0.00001 0.00029
Ga13 -0.11301 -0.02669 -0.00220
Ga14 0.00131 0.00004 -0.00193
Ga15 0.01327 0.01987 0.00841
Ga16 0.00041 0.00035 0.00081
Ga17 -0.00099 0.00000 0.00151
Ga18 -0.00081 0.00004 0.00028
Ga19 0.04860 -0.00062 -0.00657
Ga20 -0.00002 -0.00005 -0.00100
Ga21 0.00154 -0.00003 -0.00058
Ga22 -0.00040 0.00019 0.00220
Ga23 -0.00091 0.00016 -0.00211
Ga24 0.00035 0.00004 0.00082
Ga25 0.00069 0.00001 0.00084
Ga26 0.00007 0.00004 -0.00162
Ba1 0.00088 0.00039 0.00204
Ba2 0.00074 0.00003 -0.00050
Ba3 -0.00055 0.00004 0.00193
Ba4 -0.00207 0.00001 -0.00018
Ba5 0.00244 0.00464 0.00493
Ba6 -0.00005 0.00001 -0.00109
Ta1 0.02393 -0.00103 0.00246
Ta2 0.00017 0.00002 -0.00018
Ta3 0.00083 0.00037 -0.00028
Ta4 0.00688 0.00287 -0.00223
Ta5 -0.00101 -0.00029 -0.00109
Ta6 0.00286 -0.00040 -0.00256
Ta7 0.00687 -0.00281 0.01213
Ta8 0.00260 0.00073 0.00264

Ga13 moved by 0.00020 0.00000 -0.01500
Ga1 0.00096 0.00000 0.00072
Ga2 0.00130 0.00000 0.00056
Ga3 0.00681 0.00000 -0.03086
Ga4 0.00048 0.00000 0.00009
Ga5 -0.00055 0.00000 -0.00021
Ga6 -0.00084 0.00000 0.00100
Ga7 0.00016 0.00000 -0.00342
Ga8 -0.00102 0.00000 0.00090
Ga9 -0.00090 0.00000 0.00047
Ga10 -0.00034 0.00000 -0.00107
Ga11 -0.00017 0.00000 -0.00019
Ga12 0.00100 0.00000 0.00068
Ga13 0.00200 0.00000 0.07733
Ga14 0.00146 0.00000 -0.00175
Ga15 -0.00973 0.00000 -0.00521
Ga16 0.00005 0.00000 -0.00007
Ga17 -0.00106 0.00000 0.00143
Ga18 -0.00084 0.00000 -0.00034
Ga19 0.01246 0.00000 -0.00172
Ga20 -0.00004 0.00000 -0.00037
Ga21 0.00157 0.00000 -0.00050
Ga22 0.00101 0.00000 0.00222
Ga23 0.00180 0.00000 -0.00469
Ga24 0.00016 0.00000 0.00052
Ga25 0.00056 0.00000 0.00070
Ga26 -0.00007 0.00000 -0.00163
Ba1 0.00067 0.00000 0.00253
Ba2 0.00055 0.00000 -0.00053
Ba3 -0.00041 0.00000 0.00200
Ba4 -0.00196 0.00000 -0.00007
Ba5 -0.00867 0.00000 -0.00777
Ba6 -0.00012 0.00000 -0.00109
Ta1 0.00577 0.00000 0.00271
Ta2 0.00015 0.00000 -0.00377
Ta3 -0.00056 0.00000 -0.00171
Ta4 0.00440 0.00000 -0.00526
Ta5 -0.00115 0.00000 -0.00323
Ta6 -0.00230 0.00000 -0.00249
Ta7 -0.01357 0.00000 -0.01584
Ta8 0.00099 0.00000 -0.00008

Ga13 moved by -0.00020 0.00000 0.01500
Ga1 0.00124 0.00000 0.00049
Ga2 0.00087 0.00000 -0.00335
Ga3 -0.01000 0.00000 0.03167
Ga4 -0.00006 0.00000 0.00010
Ga5 -0.00019 0.00000 -0.00073
Ga6 -0.00109 0.00000 0.00073
Ga7 -0.00447 0.00000 -0.00240
Ga8 -0.00092 0.00000 0.00065
Ga9 -0.00069 0.00000 0.00049
Ga10 -0.00074 0.00000 -0.00075
Ga11 -0.00027 0.00000 -0.00018
Ga12 0.00124 0.00000 0.00115
Ga13 0.00076 0.00000 -0.07999
Ga14 0.00132 0.00000 -0.00182
Ga15 0.01283 0.00000 0.00479
Ga16 0.00071 0.00000 0.00019
Ga17 -0.00088 0.00000 0.00119
Ga18 -0.00137 0.00000 -0.00073
Ga19 -0.01245 0.00000 0.00078
Ga20 0.00041 0.00000 -0.00054
Ga21 0.00142 0.00000 -0.00058
Ga22 0.00019 0.00000 0.00235
Ga23 -0.00049 0.00000 0.00481
Ga24 0.00047 0.00000 0.00161
Ga25 0.00042 0.00000 0.00081
Ga26 0.00022 0.00000 -0.00190
Ba1 0.00109 0.00000 0.00146
Ba2 0.00026 0.00000 -0.00060
Ba3 -0.00066 0.00000 0.00193
Ba4 -0.00177 0.00000 0.00005
Ba5 0.00857 0.00000 0.00988
Ba6 0.00005 0.00000 -0.00103
Ta1 -0.00282 0.00000 0.00193
Ta2 0.00088 0.00000 0.00036
Ta3 -0.00019 0.00000 0.00162
Ta4 -0.00307 0.00000 0.00428
Ta5 0.00032 0.00000 0.00189
Ta6 0.00088 0.00000 -0.00061
Ta7 0.00885 0.00000 0.01605
Ta8 -0.00085 0.00000 0.00392

Ga14 moved by -0.01315 -0.00721 -0.00002
Ga1 0.00385 -0.01125 0.00091
Ga2 0.00116 0.00004 -0.00149
Ga3 -0.00119 0.00000 -0.00046
Ga4 -0.00028 -0.00029 -0.00015
Ga5 -0.00110 -0.00039 0.00101
Ga6 -0.00889 -0.00216 0.01141
Ga7 -0.00219 -0.00004 -0.00265
Ga8 -0.00109 0.00006 0.00045
Ga9 -0.00070 0.00007 0.00004
Ga10 -0.00092 -0.00012 -0.00022
Ga11 0.00010 -0.00022 -0.00024
Ga12 0.00131 -0.00003 0.00121
Ga13 0.00069 -0.00004 -0.00056
Ga14 0.08031 0.01610 0.00396
Ga15 0.00164 0.00005 -0.00050
Ga16 0.00028 -0.00004 0.00027
Ga17 -0.00347 -0.00033 -0.00068
Ga18 -0.00146 -0.00002 -0.00060
Ga19 0.00025 -0.00002 -0.00057
Ga20 0.00068 -0.00013 -0.00075
Ga21 -0.04189 0.00109 0.00499
Ga22 0.00076 -0.00003 0.00240
Ga23 0.00088 -0.00001 0.00010
Ga24 0.00063 -0.00008 0.00125
Ga25 -0.01081 0.00433 -0.00980
Ga26 0.00033 0.00003 -0.00189
Ba1 0.00084 0.00001 0.00216
Ba2 0.00003 0.00009 -0.00256
Ba3 -0.00295 -0.00307 -0.00660
Ba4 -0.00217 0.00031 -0.00228
Ba5 -0.00014 -0.00001 0.00114
Ba6 -0.01351 -0.00370 -0.00030
Ta1 0.00117 0.00007 0.00252
Ta2 0.00022 0.00034 -0.00058
Ta3 -0.00091 -0.00017 0.00029
Ta4 0.00047 0.00011 -0.00027
Ta5 0.00002 -0.00051 -0.00183
Ta6 -0.00059 0.00011 -0.00160
Ta7 -0.00148 0.00012 0.00081
Ta8 0.00014 -0.00025 0.00162

Ga14 moved by 0.01315 0.00721 0.00002
Ga1 -0.00168 0.01133 0.00024
Ga2 0.00103 -0.00004 -0.00133
Ga3 -0.00103 0.00000 -0.00060
Ga4 0.00068 0.00028 0.00034
Ga5 0.00035 0.00039 -0.00194
Ga6 0.00706 0.00221 -0.00953
Ga7 -0.00213 0.00004 -0.00312
Ga8 -0.00083 -0.00006 0.00109
Ga9 -0.00090 -0.00006 0.00092
Ga10 -0.00015 0.00012 -0.00160
Ga11 -0.00052 0.00020 -0.00014
Ga12 0.00091 0.00003 0.00062
Ga13 0.00054 0.00004 -0.00069
Ga14 -0.07968 -0.01596 -0.00728
Ga15 0.00148 -0.00005 -0.00022
Ga16 0.00051 0.00004 -0.00013
Ga17 0.00155 0.00035 0.00327
Ga18 -0.00076 0.00002 -0.00052
Ga19 -0.00002 0.00003 -0.00063
Ga20 -0.00031 0.00013 -0.00015
Ga21 0.04729 -0.00134 -0.00628
Ga22 0.00048 0.00003 0.00214
Ga23 0.00042 0.00001 0.00008
Ga24 0.00000 0.00008 0.00092
Ga25 0.01177 -0.00420 0.01089
Ga26 -0.00018 -0.00003 -0.00166
Ba1 0.00092 -0.00001 0.00182
Ba2 0.00077 -0.00009 0.00145
Ba3 0.00194 0.00327 0.01069
Ba4 -0.00156 -0.00031 0.00229
Ba5 -0.00017 0.00001 0.00078
Ba6 0.01306 0.00337 -0.00175
Ta1 0.00166 -0.00007 0.00203
Ta2 0.00081 -0.00035 -0.00281
Ta3 0.00018 0.00017 -0.00042
Ta4 0.00071 -0.00011 -0.00041
Ta5 -0.00083 0.00052 0.00055
Ta6 -0.00091 -0.00011 -0.00147
Ta7 -0.00238 -0.00012 0.00031
Ta8 -0.00004 0.00025 0.00221

Ga14 moved by 0.00020 0.00000 -0.01500
Ga1 0.01002 0.00000 -0.01942
Ga2 0.00118 0.00000 -0.00137
Ga3 -0.00100 0.00000 -0.00044
Ga4 -0.00136 0.00000 -0.00003
Ga5 -0.00037 0.00000 0.00194
Ga6 0.01023 0.00000 -0.02695
Ga7 -0.00237 0.00000 -0.00310
Ga8 -0.00108 0.00000 0.00067
Ga9 -0.00077 0.00000 0.00058
Ga10 -0.00149 0.00000 -0.00091
Ga11 0.00239 0.00000 -0.00197
Ga12 0.00080 0.00000 0.00016
Ga13 0.00077 0.00000 -0.00059
Ga14 0.00759 0.00000 0.09657
Ga15 0.00158 0.00000 -0.00037
Ga16 0.00063 0.00000 0.00023
Ga17 -0.00198 0.00000 0.00068
Ga18 -0.00091 0.00000 -0.00118
Ga19 0.00012 0.00000 -0.00044
Ga20 0.00095 0.00000 -0.00147
Ga21 0.00916 0.00000 -0.00254
Ga22 0.00027 0.00000 0.00237
Ga23 0.00069 0.00000 0.00006
Ga24 0.00042 0.00000 0.00131
Ga25 -0.02679 0.00000 -0.03643
Ga26 0.00015 0.00000 -0.00187
Ba1 0.00090 0.00000 0.00208
Ba2 0.00055 0.00000 -0.00258
Ba3 -0.00950 0.00000 -0.00744
Ba4 -0.00218 0.00000 0.00149
Ba5 -0.00015 0.00000 0.00078
Ba6 0.00163 0.00000 -0.00002
Ta1 0.00153 0.00000 0.00243
Ta2 0.00181 0.00000 -0.00435
Ta3 -0.00102 0.00000 0.00002
Ta4 0.00023 0.00000 -0.00076
Ta5 0.00036 0.00000 0.00172
Ta6 -0.00067 0.00000 -0.00141
Ta7 -0.00189 0.00000 0.00108
Ta8 -0.00041 0.00000 0.00144

Ga14 moved by -0.00020 0.00000 0.01500
Ga1 -0.00766 0.00000 0.02015
Ga2 0.00100 0.00000 -0.00147
Ga3 -0.00122 0.00000 -0.00062
Ga4 0.00171 0.00000 0.00028
Ga5 -0.00038 0.00000 -0.00284
Ga6 -0.01310 0.00000 0.03042
Ga7 -0.00195 0.00000 -0.00267
Ga8 -0.00085 0.00000 0.00087
Ga9 -0.00084 0.00000 0.00039
Ga10 0.00043 0.00000 -0.00093
Ga11 -0.00285 0.00000 0.00157
Ga12 0.00143 0.00000 0.00167
Ga13 0.00045 0.00000 -0.00066
Ga14 -0.00250 0.00000 -0.10021
Ga15 0.00153 0.00000 -0.00034
Ga16 0.00016 0.00000 -0.00008
Ga17 0.00008 0.00000 0.00181
Ga18 -0.00130 0.00000 0.00006
Ga19 0.00011 0.00000 -0.00075
Ga20 -0.00057 0.00000 0.00055
Ga21 -0.00656 0.00000 0.00158
Ga22 0.00097 0.00000 0.00217
Ga23 0.00060 0.00000 0.00009
Ga24 0.00022 0.00000 0.00094
Ga25 0.02643 0.00000 0.03637
Ga26 0.00001 0.00000 -0.00167
Ba1 0.00086 0.00000 0.00190
Ba2 0.00020 0.00000 0.00140
Ba3 0.00864 0.00000 0.01159
Ba4 -0.00152 0.00000 -0.00152
Ba5 -0.00016 0.00000 0.00114
Ba6 -0.00169 0.00000 -0.00205
Ta1 0.00131 0.00000 0.00212
Ta2 -0.00077 0.00000 0.00091
Ta3 0.00027 0.00000 -0.00010
Ta4 0.00093 0.00000 0.00006
Ta5 -0.00115 0.00000 -0.00293
Ta6 -0.00082 0.00000 -0.00164
Ta7 -0.00198 0.00000 0.00005
Ta8 0.00050 0.00000 0.00240

Ga15 moved by -0.01315 -0.00721 -0.00002
Ga1 0.00110 0.00000 0.00054
Ga2 0.00180 0.00052 -0.00116
Ga3 -0.00118 -0.00021 -0.00154
Ga4 0.00073 -0.00011 0.00010
Ga5 -0.00058 0.00005 -0.00050
Ga6 -0.00076 0.00008 0.00102
Ga7 -0.00434 -0.00040 0.00544
Ga8 -0.00096 -0.00001 0.00087
Ga9 -0.00119 0.00048 -0.00087
Ga10 -0.00078 0.00017 -0.00179
Ga11 -0.00025 0.00001 -0.00030
Ga12 0.00118 0.00001 0.00076
Ga13 -0.01109 -0.01987 -0.01053
Ga14 0.00146 0.00005 -0.00176
Ga15 0.12621 0.07728 -0.00659
Ga16 0.00028 0.00011 -0.00014
Ga17 -0.00103 -0.00002 0.00123
Ga18 -0.00094 0.00007 -0.00053
Ga19 -0.00409 -0.00050 -0.00166
Ga20 0.00026 -0.00012 -0.00062
Ga21 0.00157 0.00002 -0.00050
Ga22 0.00025 0.00025 0.00262
Ga23 -0.00128 -0.00069 0.00124
Ga24 0.00016 0.00015 0.00096
Ga25 0.00059 -0.00001 0.00082
Ga26 -0.00013 -0.00008 -0.00181
Ba1 0.00075 -0.00036 0.00212
Ba2 0.00024 -0.00002 -0.00038
Ba3 -0.00063 -0.00005 0.00205
Ba4 -0.00180 0.00002 0.00015
Ba5 -0.00071 0.00030 0.00056
Ba6 -0.00010 0.00002 -0.00107
Ta1 -0.01060 -0.01898 0.00943
Ta2 0.00047 0.00103 -0.00104
Ta3 -0.00073 0.00057 0.00360
Ta4 -0.03734 0.00077 0.01205
Ta5 0.00210 -0.00118 -0.00429
Ta6 -0.05844 0.00108 -0.00917
Ta7 0.00207 -0.03961 0.00051
Ta8 -0.00228 -0.00085 0.00018

Ga15 moved by 0.01315 0.00721 0.00002
Ga1 0.00110 0.00000 0.00067
Ga2 0.00035 -0.00050 -0.00167
Ga3 -0.00105 0.00020 0.00046
Ga4 -0.00030 0.00011 0.00009
Ga5 -0.00017 -0.00005 -0.00044
Ga6 -0.00116 -0.00007 0.00070
Ga7 -0.00004 0.00036 -0.01102
Ga8 -0.00096 0.00001 0.00067
Ga9 -0.00042 -0.00049 0.00180
Ga10 -0.00030 -0.00017 -0.00002
Ga11 -0.00019 -0.00001 -0.00008
Ga12 0.00105 -0.00001 0.00108
Ga13 0.01273 0.02120 0.00960
Ga14 0.00131 -0.00005 -0.00180
Ga15 -0.12225 -0.07675 0.00684
Ga16 0.00051 -0.00011 0.00029
Ga17 -0.00091 0.00002 0.00139
Ga18 -0.00128 -0.00007 -0.00058
Ga19 0.00428 0.00058 0.00047
Ga20 0.00010 0.00013 -0.00028
Ga21 0.00142 -0.00002 -0.00058
Ga22 0.00098 -0.00026 0.00193
Ga23 0.00262 0.00071 -0.00107
Ga24 0.00048 -0.00016 0.00119
Ga25 0.00040 0.00001 0.00069
Ga26 0.00029 0.00008 -0.00173
Ba1 0.00101 0.00036 0.00184
Ba2 0.00057 0.00002 -0.00075
Ba3 -0.00044 0.00005 0.00188
Ba4 -0.00193 -0.00002 -0.00016
Ba5 0.00042 -0.00028 0.00134
Ba6 0.00003 -0.00002 -0.00105
Ta1 0.01297 0.01759 -0.00443
Ta2 0.00056 -0.00103 -0.00236
Ta3 0.00006 -0.00059 -0.00376
Ta4 0.04060 -0.00095 -0.01354
Ta5 -0.00298 0.00115 0.00293
Ta6 0.05408 -0.00087 0.00562
Ta7 -0.00586 0.03909 0.00016
Ta8 0.00234 0.00084 0.00367

Ga15 moved by 0.00020 0.00000 -0.01500
Ga1 0.00115 0.00000 0.00051
Ga2 -0.00016 0.00000 -0.00081
Ga3 -0.00284 0.00000 -0.00430
Ga4 0.00018 0.00000 -0.00022
Ga5 0.00012 0.00000 -0.00024
Ga6 -0.00100 0.00000 0.00086
Ga7 0.00216 0.00000 -0.01119
Ga8 -0.00103 0.00000 0.00103
Ga9 -0.00487 0.00000 -0.00299
Ga10 -0.00084 0.00000 -0.00242
Ga11 -0.00019 0.00000 -0.00027
Ga12 0.00085 0.00000 0.00100
Ga13 -0.00940 0.00000 -0.00575
Ga14 0.00123 0.00000 -0.00180
Ga15 -0.00800 0.00000 0.06015
Ga16 0.00015 0.00000 0.00009
Ga17 -0.00100 0.00000 0.00146
Ga18 -0.00107 0.00000 -0.00087
Ga19 -0.00132 0.00000 -0.00047
Ga20 0.00121 0.00000 -0.00017
Ga21 0.00149 0.00000 -0.00055
Ga22 0.00043 0.00000 0.00212
Ga23 0.00248 0.00000 -0.00090
Ga24 0.00014 0.00000 0.00107
Ga25 0.00044 0.00000 0.00091
Ga26 0.00056 0.00000 -0.00166
Ba1 0.00100 0.00000 0.00090
Ba2 0.00050 0.00000 -0.00071
Ba3 -0.00063 0.00000 0.00201
Ba4 -0.00185 0.00000 -0.00023
Ba5 -0.00091 0.00000 0.00195
Ba6 -0.00003 0.00000 -0.00112
Ta1 0.01552 0.00000 -0.00613
Ta2 0.00025 0.00000 -0.00253
Ta3 -0.00429 0.00000 -0.00117
Ta4 0.02290 0.00000 -0.00699
Ta5 0.00116 0.00000 -0.00028
Ta6 -0.00845 0.00000 0.00164
Ta7 -0.00926 0.00000 -0.02276
Ta8 0.00323 0.00000 0.00084

Ga15 moved by -0.00020 0.00000 0.01500
Ga1 0.00105 0.00000 0.00070
Ga2 0.00236 0.00000 -0.00203
Ga3 0.00065 0.00000 0.00327
Ga4 0.00021 0.00000 0.00038
Ga5 -0.00085 0.00000 -0.00072
Ga6 -0.00094 0.00000 0.00087
Ga7 -0.00682 0.00000 0.00584
Ga8 -0.00090 0.00000 0.00051
Ga9 0.00331 0.00000 0.00391
Ga10 -0.00023 0.00000 0.00060
Ga11 -0.00025 0.00000 -0.00010
Ga12 0.00137 0.00000 0.00083
Ga13 0.01063 0.00000 0.00421
Ga14 0.00155 0.00000 -0.00177
Ga15 0.01131 0.00000 -0.06044
Ga16 0.00063 0.00000 0.00004
Ga17 -0.00093 0.00000 0.00116
Ga18 -0.00114 0.00000 -0.00024
Ga19 0.00156 0.00000 -0.00069
Ga20 -0.00085 0.00000 -0.00073
Ga21 0.00149 0.00000 -0.00053
Ga22 0.00085 0.00000 0.00245
Ga23 -0.00115 0.00000 0.00108
Ga24 0.00050 0.00000 0.00110
Ga25 0.00054 0.00000 0.00060
Ga26 -0.00040 0.00000 -0.00187
Ba1 0.00073 0.00000 0.00310
Ba2 0.00030 0.00000 -0.00042
Ba3 -0.00044 0.00000 0.00191
Ba4 -0.00188 0.00000 0.00021
Ba5 0.00065 0.00000 -0.00004
Ba6 -0.00004 0.00000 -0.00100
Ta1 -0.01285 0.00000 0.01046
Ta2 0.00078 0.00000 -0.00097
Ta3 0.00350 0.00000 0.00103
Ta4 -0.02122 0.00000 0.00633
Ta5 -0.00211 0.00000 -0.00083
Ta6 0.00698 0.00000 -0.00474
Ta7 0.00512 0.00000 0.02346
Ta8 -0.00309 0.00000 0.00305

Ga16 moved by -0.01315 -0.00721 -0.00002
Ga1 0.00095 0.00003 0.00038
Ga2 -0.01269 -0.00224 0.01296
Ga3 -0.00035 -0.00005 0.00198
Ga4 0.00009 0.00001 -0.00010
Ga5 -0.00050 0.00000 -0.00049
Ga6 -0.00096 -0.00004 0.00082
Ga7 -0.00282 0.00021 -0.00191
Ga8 0.00102 -0.00808 0.00167
Ga9 -0.00063 0.00006 0.00052
Ga10 -0.00046 -0.00003 -0.00098
Ga11 0.00008 0.00007 0.00005
Ga12 -0.01001 0.00300 -0.00584
Ga13 0.00060 -0.00036 -0.00091
Ga14 0.00127 -0.00004 -0.00158
Ga15 0.00144 0.00011 -0.00057
Ga16 0.08385 0.01278 0.00333
Ga17 -0.00097 -0.00007 0.00103
Ga18 -0.00260 -0.00057 -0.00155
Ga19 0.00080 -0.00002 -0.00002
Ga20 0.00021 -0.00003 -0.00050
Ga21 0.00158 0.00000 -0.00034
Ga22 -0.04676 0.00128 -0.00265
Ga23 0.00067 0.00001 0.00005
Ga24 0.00039 0.00005 0.00099
Ga25 0.00039 -0.00002 0.00126
Ga26 -0.00025 -0.00038 -0.00029
Ba1 -0.01175 -0.00346 0.00057
Ba2 -0.00012 0.00028 -0.00204
Ba3 -0.00043 0.00000 0.00202
Ba4 -0.00212 0.00008 -0.00106
Ba5 -0.00070 -0.00206 -0.00480
Ba6 0.00003 0.00000 -0.00104
Ta1 0.00387 -0.00080 -0.00068
Ta2 0.00053 0.00005 -0.00181
Ta3 -0.00088 0.00018 -0.00014
Ta4 0.00075 0.00003 -0.00008
Ta5 -0.00049 -0.00007 -0.00028
Ta6 -0.00052 -0.00006 -0.00167
Ta7 -0.00229 0.00014 0.00149
Ta8 -0.00024 0.00001 0.00219

Ga16 moved by 0.01315 0.00721 0.00002
Ga1 0.00126 -0.00003 0.00083
Ga2 0.01492 0.00217 -0.01615
Ga3 -0.00189 0.00004 -0.00302
Ga4 0.00033 -0.00001 0.00029
Ga5 -0.00024 0.00000 -0.00045
Ga6 -0.00097 0.00004 0.00090
Ga7 -0.00147 -0.00022 -0.00386
Ga8 -0.00291 0.00813 -0.00007
Ga9 -0.00096 -0.00006 0.00043
Ga10 -0.00062 0.00003 -0.00084
Ga11 -0.00051 -0.00007 -0.00044
Ga12 0.01231 -0.00311 0.00803
Ga13 0.00063 0.00035 -0.00033
Ga14 0.00150 0.00004 -0.00199
Ga15 0.00167 -0.00011 -0.00015
Ga16 -0.08108 -0.01310 -0.00284
Ga17 -0.00098 0.00007 0.00159
Ga18 0.00033 0.00057 0.00046
Ga19 -0.00056 0.00002 -0.00118
Ga20 0.00016 0.00003 -0.00041
Ga21 0.00140 0.00000 -0.00074
Ga22 0.04555 -0.00104 0.00695
Ga23 0.00062 -0.00001 0.00012
Ga24 0.00024 -0.00005 0.00116
Ga25 0.00060 0.00002 0.00026
Ga26 0.00044 0.00038 -0.00323
Ba1 0.01383 0.00376 0.00335
Ba2 0.00092 -0.00028 0.00087
Ba3 -0.00064 0.00000 0.00190
Ba4 -0.00159 -0.00008 0.00103
Ba5 0.00038 0.00197 0.00666
Ba6 -0.00010 0.00000 -0.00109
Ta1 -0.00103 0.00081 0.00519
Ta2 0.00049 -0.00005 -0.00155
Ta3 0.00015 -0.00019 0.00001
Ta4 0.00042 -0.00002 -0.00061
Ta5 -0.00034 0.00008 -0.00099
Ta6 -0.00100 0.00005 -0.00138
Ta7 -0.00158 -0.00014 -0.00037
Ta8 0.00035 -0.00001 0.00165

Ga16 moved by 0.00020 0.00000 -0.01500
Ga1 0.00108 0.00000 0.00064
Ga2 0.01778 0.00000 -0.03740
Ga3 -0.00244 0.00000 0.00040
Ga4 0.00015 0.00000 -0.00001
Ga5 -0.00035 0.00000 -0.00042
Ga6 -0.00098 0.00000 0.00078
Ga7 -0.00155 0.00000 -0.00465
Ga8 0.00585 0.00000 -0.01522
Ga9 -0.00071 0.00000 0.00035
Ga10 -0.00052 0.00000 -0.00077
Ga11 -0.00007 0.00000 -0.00004
Ga12 -0.02032 0.00000 -0.02871
Ga13 -0.00023 0.00000 -0.00076
Ga14 0.00161 0.00000 -0.00163
Ga15 0.00131 0.00000 -0.00032
Ga16 0.00124 0.00000 0.09076
Ga17 -0.00110 0.00000 0.00063
Ga18 -0.00121 0.00000 0.00022
Ga19 0.00032 0.00000 -0.00013
Ga20 0.00008 0.00000 -0.00050
Ga21 0.00135 0.00000 -0.00029
Ga22 0.00225 0.00000 -0.00129
Ga23 0.00039 0.00000 0.00011
Ga24 0.00033 0.00000 0.00112
Ga25 0.00045 0.00000 0.00036
Ga26 0.00329 0.00000 -0.00157
Ba1 0.00236 0.00000 0.00383
Ba2 0.00045 0.00000 -0.00278
Ba3 -0.00049 0.00000 0.00194
Ba4 -0.00218 0.00000 -0.00029
Ba5 -0.00475 0.00000 -0.00637
Ba6 -0.00004 0.00000 -0.00101
Ta1 -0.00172 0.00000 0.00452
Ta2 0.00045 0.00000 -0.00155
Ta3 -0.00016 0.00000 -0.00012
Ta4 -0.00034 0.00000 -0.00032
Ta5 -0.00019 0.00000 -0.00101
Ta6 -0.00018 0.00000 -0.00099
Ta7 -0.00141 0.00000 0.00057
Ta8 0.00020 0.00000 0.00187

Ga16 moved by -0.00020 0.00000 0.01500
Ga1 0.00112 0.00000 0.00057
Ga2 -0.01434 0.00000 0.03291
Ga3 0.00016 0.00000 -0.00148
Ga4 0.00026 0.00000 0.00020
Ga5 -0.00038 0.00000 -0.00052
Ga6 -0.00095 0.00000 0.00094
Ga7 -0.00270 0.00000 -0.00119
Ga8 -0.00782 0.00000 0.01725
Ga9 -0.00089 0.00000 0.00060
Ga10 -0.00056 0.00000 -0.00105
Ga11 -0.00037 0.00000 -0.00034
Ga12 0.02361 0.00000 0.03181
Ga13 0.00145 0.00000 -0.00049
Ga14 0.00116 0.00000 -0.00194
Ga15 0.00179 0.00000 -0.00037
Ga16 -0.00299 0.00000 -0.09037
Ga17 -0.00084 0.00000 0.00199
Ga18 -0.00099 0.00000 -0.00125
Ga19 -0.00008 0.00000 -0.00107
Ga20 0.00028 0.00000 -0.00041
Ga21 0.00163 0.00000 -0.00079
Ga22 -0.00067 0.00000 0.00587
Ga23 0.00090 0.00000 0.00007
Ga24 0.00030 0.00000 0.00103
Ga25 0.00054 0.00000 0.00115
Ga26 -0.00316 0.00000 -0.00199
Ba1 -0.00066 0.00000 0.00006
Ba2 0.00038 0.00000 0.00170
Ba3 -0.00058 0.00000 0.00199
Ba4 -0.00155 0.00000 0.00033
Ba5 0.00434 0.00000 0.00806
Ba6 -0.00003 0.00000 -0.00112
Ta1 0.00469 0.00000 -0.00017
Ta2 0.00058 0.00000 -0.00181
Ta3 -0.00057 0.00000 -0.00001
Ta4 0.00150 0.00000 -0.00037
Ta5 -0.00064 0.00000 -0.00026
Ta6 -0.00134 0.00000 -0.00203
Ta7 -0.00248 0.00000 0.00056
Ta8 -0.00009 0.00000 0.00195

Ga17 moved by -0.01315 -0.00721 -0.00002
Ga1 0.00055 0.00054 0.00061
Ga2 0.00107 0.00000 -0.00125
Ga3 -0.00102 -0.00003 -0.00043
Ga4 0.00005 0.00006 0.00044
Ga5 -0.00031 -0.00021 -0.00068
Ga6 -0.00009 0.00006 0.00086
Ga7 -0.00218 0.00001 -0.00313
Ga8 -0.00082 0.00006 0.00049
Ga9 -0.00082 0.00001 0.00032
Ga10 -0.00069 -0.00004 -0.00130
Ga11 -0.02949 -0.02498 -0.00735
Ga12 0.00129 -0.00015 0.00114
Ga13 0.00063 0.00000 -0.00070
Ga14 -0.00109 -0.00034 -0.00272
Ga15 0.00150 -0.00002 -0.00039
Ga16 0.00040 -0.00007 -0.00004
Ga17 0.09236 0.03336 -0.01946
Ga18 -0.00129 0.00003 -0.00057
Ga19 0.00005 0.00003 -0.00071
Ga20 0.00008 0.00002 -0.00076
Ga21 -0.01790 0.00501 0.02693
Ga22 0.00067 0.00002 0.00221
Ga23 0.00048 0.00000 0.00015
Ga24 0.00017 0.00008 0.00068
Ga25 -0.03106 -0.00367 -0.00008
Ga26 -0.00029 -0.00009 -0.00193
Ba1 0.00085 0.00000 0.00206
Ba2 -0.00251 -0.00474 0.00827
Ba3 -0.00062 -0.00079 0.00376
Ba4 -0.00942 0.00054 -0.00482
Ba5 -0.00023 -0.00001 0.00107
Ba6 -0.00059 -0.00481 -0.00459
Ta1 0.00141 0.00008 0.00227
Ta2 0.00061 -0.00025 -0.00093
Ta3 0.00019 -0.00012 -0.00026
Ta4 0.00052 0.00005 -0.00026
Ta5 -0.00044 0.00031 0.00016
Ta6 -0.00086 -0.00010 -0.00140
Ta7 -0.00184 0.00006 0.00051
Ta8 0.00064 0.00010 0.00181

Ga17 moved by 0.01315 0.00721 0.00002
Ga1 0.00163 -0.00059 0.00063
Ga2 0.00112 0.00000 -0.00157
Ga3 -0.00121 0.00004 -0.00062
Ga4 0.00037 -0.00006 -0.00024
Ga5 -0.00043 0.00021 -0.00026
Ga6 -0.00185 -0.00007 0.00084
Ga7 -0.00214 -0.00001 -0.00264
Ga8 -0.00109 -0.00006 0.00105
Ga9 -0.00078 -0.00001 0.00064
Ga10 -0.00039 0.00004 -0.00053
Ga11 0.02836 0.02327 0.00720
Ga12 0.00093 0.00015 0.00069
Ga13 0.00059 0.00000 -0.00055
Ga14 0.00393 0.00034 -0.00085
Ga15 0.00162 0.00002 -0.00033
Ga16 0.00039 0.00007 0.00018
Ga17 -0.09513 -0.03195 0.02140
Ga18 -0.00092 -0.00003 -0.00054
Ga19 0.00018 -0.00003 -0.00049
Ga20 0.00028 -0.00002 -0.00016
Ga21 0.02053 -0.00478 -0.02735
Ga22 0.00057 -0.00002 0.00233
Ga23 0.00082 0.00000 0.00003
Ga24 0.00046 -0.00007 0.00148
Ga25 0.03403 0.00352 0.00162
Ga26 0.00043 0.00009 -0.00161
Ba1 0.00090 0.00000 0.00191
Ba2 0.00333 0.00494 -0.00957
Ba3 -0.00044 0.00076 0.00017
Ba4 0.00551 -0.00050 0.00460
Ba5 -0.00008 0.00001 0.00085
Ba6 0.00052 0.00490 0.00256
Ta1 0.00142 -0.00008 0.00228
Ta2 0.00041 0.00026 -0.00242
Ta3 -0.00093 0.00012 0.00014
Ta4 0.00065 -0.00005 -0.00042
Ta5 -0.00040 -0.00031 -0.00146
Ta6 -0.00065 0.00010 -0.00165
Ta7 -0.00203 -0.00006 0.00061
Ta8 -0.00053 -0.00010 0.00202

Ga17 moved by 0.00020 0.00000 -0.01500
Ga1 0.00264 0.00000 -0.00259
Ga2 0.00074 0.00000 -0.00152
Ga3 -0.00091 0.00000 -0.00077
Ga4 0.00035 0.00000 -0.00008
Ga5 0.00016 0.00000 0.00006
Ga6 -0.00186 0.00000 0.00024
Ga7 -0.00226 0.00000 -0.00309
Ga8 -0.00077 0.00000 0.00047
Ga9 -0.00084 0.00000 0.00049
Ga10 -0.00140 0.00000 -0.00073
Ga11 0.00752 0.00000 0.00929
Ga12 0.00107 0.00000 0.00056
Ga13 0.00038 0.00000 -0.00051
Ga14 -0.00078 0.00000 -0.00234
Ga15 0.00146 0.00000 -0.00021
Ga16 0.00007 0.00000 -0.00062
Ga17 -0.02520 0.00000 0.05078
Ga18 -0.00100 0.00000 -0.00143
Ga19 0.00011 0.00000 -0.00068
Ga20 -0.00030 0.00000 -0.00161
Ga21 0.02064 0.00000 -0.03201
Ga22 0.00069 0.00000 0.00156
Ga23 0.00063 0.00000 -0.00019
Ga24 0.00026 0.00000 0.00107
Ga25 0.00124 0.00000 0.00351
Ga26 0.00031 0.00000 -0.00157
Ba1 0.00061 0.00000 0.00236
Ba2 0.00555 0.00000 -0.00952
Ba3 -0.00039 0.00000 0.00046
Ba4 -0.00438 0.00000 -0.00258
Ba5 -0.00008 0.00000 0.00125
Ba6 -0.00370 0.00000 -0.01062
Ta1 0.00168 0.00000 0.00199
Ta2 0.00042 0.00000 -0.00195
Ta3 -0.00112 0.00000 0.00099
Ta4 0.00060 0.00000 -0.00062
Ta5 -0.00060 0.00000 0.00034
Ta6 -0.00071 0.00000 -0.00150
Ta7 -0.00131 0.00000 0.00054
Ta8 0.00048 0.00000 0.00075

Ga17 moved by -0.00020 0.00000 0.01500
Ga1 -0.00044 0.00000 0.00385
Ga2 0.00142 0.00000 -0.00130
Ga3 -0.00132 0.00000 -0.00028
Ga4 0.00004 0.00000 0.00026
Ga5 -0.00091 0.00000 -0.00099
Ga6 -0.00008 0.00000 0.00151
Ga7 -0.00205 0.00000 -0.00269
Ga8 -0.00113 0.00000 0.00105
Ga9 -0.00076 0.00000 0.00047
Ga10 0.00032 0.00000 -0.00110
Ga11 -0.00779 0.00000 -0.00970
Ga12 0.00118 0.00000 0.00131
Ga13 0.00084 0.00000 -0.00075
Ga14 0.00365 0.00000 -0.00118
Ga15 0.00165 0.00000 -0.00050
Ga16 0.00072 0.00000 0.00074
Ga17 0.02443 0.00000 -0.04938
Ga18 -0.00122 0.00000 0.00033
Ga19 0.00012 0.00000 -0.00051
Ga20 0.00066 0.00000 0.00071
Ga21 -0.01912 0.00000 0.03212
Ga22 0.00054 0.00000 0.00297
Ga23 0.00067 0.00000 0.00036
Ga24 0.00038 0.00000 0.00109
Ga25 -0.00044 0.00000 -0.00201
Ga26 -0.00017 0.00000 -0.00196
Ba1 0.00115 0.00000 0.00162
Ba2 -0.00456 0.00000 0.00817
Ba3 -0.00064 0.00000 0.00345
Ba4 0.00055 0.00000 0.00250
Ba5 -0.00023 0.00000 0.00067
Ba6 0.00374 0.00000 0.00870
Ta1 0.00118 0.00000 0.00255
Ta2 0.00062 0.00000 -0.00143
Ta3 0.00038 0.00000 -0.00113
Ta4 0.00058 0.00000 -0.00007
Ta5 -0.00024 0.00000 -0.00158
Ta6 -0.00079 0.00000 -0.00156
Ta7 -0.00256 0.00000 0.00060
Ta8 -0.00039 0.00000 0.00309

Ga18 moved by -0.01315 -0.00721 -0.00002
Ga1 0.00097 0.00001 0.00037
Ga2 0.00131 0.00014 -0.00035
Ga3 -0.00033 -0.00072 -0.00120
Ga4 0.00023 -0.00002 -0.00008
Ga5 -0.00031 0.00000 -0.00060
Ga6 -0.00099 0.00000 0.00087
Ga7 -0.00203 -0.00011 -0.00364
Ga8 -0.00087 0.00052 0.00020
Ga9 -0.00075 0.00003 0.00047
Ga10 -0.00054 0.00000 -0.00075
Ga11 -0.00034 -0.00002 -0.00028
Ga12 -0.01608 -0.00403 0.00110
Ga13 0.00031 -0.00004 -0.00040
Ga14 0.00103 -0.00002 -0.00162
Ga15 0.00172 0.00007 -0.00032
Ga16 -0.00110 -0.00058 -0.00004
Ga17 -0.00116 0.00003 0.00140
Ga18 0.06836 0.03998 -0.00819
Ga19 0.00018 -0.00003 -0.00055
Ga20 0.00019 0.00003 -0.00040
Ga21 0.00161 -0.00006 -0.00064
Ga22 -0.01025 0.00298 0.02129
Ga23 0.00067 -0.00003 -0.00006
Ga24 0.00039 0.00000 0.00110
Ga25 0.00086 -0.00012 0.00148
Ga26 -0.02819 -0.02544 -0.00684
Ba1 -0.00191 -0.00862 -0.00713
Ba2 -0.00167 -0.00419 0.00763
Ba3 -0.00054 0.00000 0.00226
Ba4 -0.00842 0.00045 -0.00548
Ba5 -0.00087 -0.00039 0.00190
Ba6 0.00006 0.00002 -0.00094
Ta1 0.00156 0.00009 0.00205
Ta2 0.00052 0.00004 -0.00193
Ta3 -0.00041 -0.00004 -0.00011
Ta4 0.00040 -0.00003 -0.00084
Ta5 -0.00040 -0.00002 -0.00034
Ta6 -0.00098 0.00015 -0.00144
Ta7 -0.00219 -0.00001 0.00017
Ta8 -0.00004 -0.00002 0.00184

Ga18 moved by 0.01315 0.00721 0.00002
Ga1 0.00123 0.00000 0.00084
Ga2 0.00090 -0.00013 -0.00247
Ga3 -0.00188 0.00073 0.00014
Ga4 0.00019 0.00002 0.00027
Ga5 -0.00043 0.00000 -0.00035
Ga6 -0.00094 0.00000 0.00085
Ga7 -0.00227 0.00010 -0.00211
Ga8 -0.00103 -0.00046 0.00130
Ga9 -0.00085 -0.00003 0.00049
Ga10 -0.00055 0.00000 -0.00106
Ga11 -0.00009 0.00002 -0.00011
Ga12 0.01717 0.00406 0.00077
Ga13 0.00091 0.00004 -0.00085
Ga14 0.00173 0.00002 -0.00195
Ga15 0.00139 -0.00007 -0.00039
Ga16 0.00183 0.00056 0.00019
Ga17 -0.00079 -0.00003 0.00122
Ga18 -0.07025 -0.04138 0.00756
Ga19 0.00005 0.00003 -0.00065
Ga20 0.00017 -0.00003 -0.00052
Ga21 0.00138 0.00006 -0.00045
Ga22 0.01159 -0.00310 -0.01708
Ga23 0.00063 0.00003 0.00024
Ga24 0.00025 0.00000 0.00105
Ga25 0.00013 0.00012 0.00003
Ga26 0.02902 0.02727 0.00291
Ba1 0.00362 0.00840 0.01091
Ba2 0.00240 0.00403 -0.00859
Ba3 -0.00053 0.00000 0.00167
Ba4 0.00484 -0.00048 0.00569
Ba5 0.00055 0.00040 0.00005
Ba6 -0.00013 -0.00002 -0.00118
Ta1 0.00128 -0.00009 0.00249
Ta2 0.00051 -0.00004 -0.00143
Ta3 -0.00032 0.00004 -0.00002
Ta4 0.00078 0.00004 0.00015
Ta5 -0.00043 0.00002 -0.00094
Ta6 -0.00052 -0.00015 -0.00163
Ta7 -0.00169 0.00002 0.00094
Ta8 0.00015 0.00002 0.00200

Ga18 moved by 0.00020 0.00000 -0.01500
Ga1 0.00137 0.00000 0.00045
Ga2 0.00059 0.00000 -0.00240
Ga3 0.00032 0.00000 -0.00104
Ga4 0.00031 0.00000 0.00006
Ga5 -0.00033 0.00000 -0.00030
Ga6 -0.00113 0.00000 0.00086
Ga7 -0.00216 0.00000 -0.00269
Ga8 0.00079 0.00000 -0.00219
Ga9 -0.00079 0.00000 0.00047
Ga10 -0.00060 0.00000 -0.00100
Ga11 -0.00021 0.00000 -0.00075
Ga12 0.00219 0.00000 -0.00069
Ga13 -0.00034 0.00000 -0.00045
Ga14 0.00135 0.00000 -0.00240
Ga15 0.00158 0.00000 -0.00068
Ga16 -0.00074 0.00000 0.00077
Ga17 -0.00098 0.00000 0.00042
Ga18 -0.01160 0.00000 0.05787
Ga19 -0.00008 0.00000 -0.00059
Ga20 0.00009 0.00000 -0.00054
Ga21 0.00151 0.00000 -0.00093
Ga22 0.00855 0.00000 -0.02941
Ga23 0.00052 0.00000 0.00017
Ga24 0.00033 0.00000 0.00104
Ga25 0.00023 0.00000 -0.00051
Ga26 0.00581 0.00000 0.00530
Ba1 -0.00584 0.00000 -0.00970
Ba2 0.00560 0.00000 -0.00937
Ba3 -0.00054 0.00000 0.00211
Ba4 -0.00434 0.00000 -0.00235
Ba5 -0.00060 0.00000 -0.00028
Ba6 -0.00020 0.00000 -0.00080
Ta1 0.00128 0.00000 0.00205
Ta2 0.00031 0.00000 -0.00154
Ta3 -0.00041 0.00000 -0.00035
Ta4 0.00066 0.00000 -0.00022
Ta5 -0.00014 0.00000 -0.00113
Ta6 -0.00120 0.00000 -0.00132
Ta7 -0.00149 0.00000 0.00024
Ta8 0.00033 0.00000 0.00181

Ga18 moved by -0.00020 0.00000 0.01500
Ga1 0.00082 0.00000 0.00077
Ga2 0.00161 0.00000 -0.00042
Ga3 -0.00253 0.00000 -0.00008
Ga4 0.00011 0.00000 0.00012
Ga5 -0.00041 0.00000 -0.00065
Ga6 -0.00079 0.00000 0.00086
Ga7 -0.00214 0.00000 -0.00307
Ga8 -0.00268 0.00000 0.00370
Ga9 -0.00081 0.00000 0.00049
Ga10 -0.00049 0.00000 -0.00082
Ga11 -0.00021 0.00000 0.00036
Ga12 0.00016 0.00000 0.00254
Ga13 0.00155 0.00000 -0.00080
Ga14 0.00143 0.00000 -0.00116
Ga15 0.00154 0.00000 -0.00004
Ga16 0.00151 0.00000 -0.00067
Ga17 -0.00096 0.00000 0.00219
Ga18 0.00868 0.00000 -0.05764
Ga19 0.00031 0.00000 -0.00061
Ga20 0.00027 0.00000 -0.00038
Ga21 0.00149 0.00000 -0.00015
Ga22 -0.00628 0.00000 0.03258
Ga23 0.00078 0.00000 0.00001
Ga24 0.00031 0.00000 0.00112
Ga25 0.00075 0.00000 0.00202
Ga26 -0.00582 0.00000 -0.00872
Ba1 0.00738 0.00000 0.01342
Ba2 -0.00503 0.00000 0.00846
Ba3 -0.00053 0.00000 0.00183
Ba4 0.00076 0.00000 0.00243
Ba5 0.00027 0.00000 0.00224
Ba6 0.00014 0.00000 -0.00133
Ta1 0.00157 0.00000 0.00247
Ta2 0.00071 0.00000 -0.00181
Ta3 -0.00032 0.00000 0.00023
Ta4 0.00050 0.00000 -0.00046
Ta5 -0.00070 0.00000 -0.00016
Ta6 -0.00029 0.00000 -0.00175
Ta7 -0.00240 0.00000 0.00086
Ta8 -0.00023 0.00000 0.00202

Ga19 moved by -0.01315 -0.00721 -0.00002
Ga1 0.00106 0.00006 0.00066
Ga2 -0.00035 -0.00006 -0.00269
Ga3 -0.00251 0.00038 -0.00045
Ga4 0.00043 -0.00008 0.00011
Ga5 -0.00034 -0.00006 -0.00070
Ga6 -0.00103 0.00013 0.00107
Ga7 -0.00527 -0.00111 -0.00484
Ga8 -0.00091 0.00006 0.00081
Ga9 -0.00116 0.00008 0.00197
Ga10 -0.00057 0.00013 -0.00114
Ga11 -0.00017 0.00000 -0.00014
Ga12 0.00093 -0.00001 0.00097
Ga13 -0.04789 0.00062 0.00997
Ga14 0.00153 -0.00003 -0.00177
Ga15 -0.00268 -0.00056 -0.00169
Ga16 0.00107 -0.00002 0.00026
Ga17 -0.00103 0.00003 0.00131
Ga18 -0.00104 -0.00003 -0.00072
Ga19 0.14383 0.04397 -0.02639
Ga20 0.00028 -0.00007 -0.00041
Ga21 0.00156 0.00004 -0.00053
Ga22 0.00046 -0.00015 0.00202
Ga23 -0.00012 0.00043 -0.00334
Ga24 0.00011 0.00017 0.00072
Ga25 0.00052 -0.00007 0.00086
Ga26 0.00004 0.00004 -0.00158
Ba1 0.00088 0.00016 0.00241
Ba2 0.00030 0.00000 -0.00054
Ba3 -0.00043 -0.00002 0.00179
Ba4 -0.00176 0.00000 -0.00006
Ba5 -0.00021 -0.00405 0.00407
Ba6 -0.00010 0.00001 -0.00109
Ta1 -0.03047 -0.00139 -0.00962
Ta2 0.00086 -0.00077 -0.00254
Ta3 0.00124 -0.00036 -0.00111
Ta4 -0.01630 -0.01520 -0.01007
Ta5 -0.00103 0.00062 -0.00116
Ta6 -0.02540 -0.02332 0.01072
Ta7 -0.00477 0.00017 -0.00007
Ta8 -0.00954 0.00023 0.03293

Ga19 moved by 0.01315 0.00721 0.00002
Ga1 0.00114 -0.00006 0.00055
Ga2 0.00252 0.00005 -0.00013
Ga3 0.00026 -0.00036 -0.00063
Ga4 -0.00002 0.00007 0.00009
Ga5 -0.00039 0.00006 -0.00025
Ga6 -0.00090 -0.00012 0.00064
Ga7 0.00099 0.00110 -0.00093
Ga8 -0.00102 -0.00006 0.00073
Ga9 -0.00043 -0.00008 -0.00100
Ga10 -0.00051 -0.00014 -0.00068
Ga11 -0.00026 0.00000 -0.00024
Ga12 0.00130 0.00001 0.00085
Ga13 0.04638 -0.00034 -0.01061
Ga14 0.00125 0.00002 -0.00178
Ga15 0.00569 0.00053 0.00095
Ga16 -0.00029 0.00002 -0.00011
Ga17 -0.00091 -0.00003 0.00131
Ga18 -0.00117 0.00003 -0.00039
Ga19 -0.14358 -0.04456 0.02510
Ga20 0.00009 0.00009 -0.00050
Ga21 0.00143 -0.00004 -0.00055
Ga22 0.00077 0.00016 0.00253
Ga23 0.00143 -0.00041 0.00351
Ga24 0.00053 -0.00017 0.00143
Ga25 0.00047 0.00007 0.00064
Ga26 0.00012 -0.00004 -0.00196
Ba1 0.00088 -0.00016 0.00154
Ba2 0.00050 0.00000 -0.00058
Ba3 -0.00064 0.00002 0.00213
Ba4 -0.00197 0.00000 0.00006
Ba5 -0.00012 0.00396 -0.00209
Ba6 0.00002 -0.00001 -0.00102
Ta1 0.03563 0.00120 0.01487
Ta2 0.00018 0.00074 -0.00084
Ta3 -0.00190 0.00034 0.00098
Ta4 0.01706 0.01418 0.00906
Ta5 0.00019 -0.00060 -0.00009
Ta6 0.02488 0.02509 -0.01439
Ta7 0.00087 -0.00013 0.00106
Ta8 0.00953 -0.00038 -0.02927

Ga19 moved by 0.00020 0.00000 -0.01500
Ga1 0.00109 0.00000 0.00044
Ga2 0.00307 0.00000 -0.00247
Ga3 0.00017 0.00000 -0.00077
Ga4 0.00030 0.00000 -0.00004
Ga5 -0.00057 0.00000 -0.00040
Ga6 -0.00081 0.00000 0.00085
Ga7 -0.00602 0.00000 -0.00552
Ga8 -0.00070 0.00000 0.00071
Ga9 0.00008 0.00000 -0.00124
Ga10 -0.00045 0.00000 -0.00114
Ga11 -0.00008 0.00000 -0.00025
Ga12 0.00082 0.00000 0.00116
Ga13 0.00792 0.00000 -0.00204
Ga14 0.00142 0.00000 -0.00162
Ga15 0.00042 0.00000 -0.00023
Ga16 0.00104 0.00000 0.00055
Ga17 -0.00109 0.00000 0.00122
Ga18 -0.00106 0.00000 -0.00054
Ga19 -0.03225 0.00000 0.10659
Ga20 -0.00019 0.00000 -0.00152
Ga21 0.00143 0.00000 -0.00058
Ga22 0.00061 0.00000 0.00171
Ga23 -0.00147 0.00000 -0.00466
Ga24 0.00048 0.00000 0.00073
Ga25 0.00055 0.00000 0.00083
Ga26 0.00017 0.00000 -0.00179
Ba1 0.00130 0.00000 0.00285
Ba2 0.00044 0.00000 -0.00075
Ba3 -0.00051 0.00000 0.00200
Ba4 -0.00182 0.00000 0.00008
Ba5 0.00276 0.00000 -0.01127
Ba6 -0.00011 0.00000 -0.00095
Ta1 -0.00298 0.00000 -0.00327
Ta2 -0.00097 0.00000 -0.00039
Ta3 -0.00078 0.00000 -0.00295
Ta4 -0.01251 0.00000 -0.00868
Ta5 0.00086 0.00000 -0.00263
Ta6 0.01328 0.00000 -0.00557
Ta7 -0.00423 0.00000 0.00053
Ta8 0.03039 0.00000 -0.05900

Ga19 moved by -0.00020 0.00000 0.01500
Ga1 0.00110 0.00000 0.00077
Ga2 -0.00103 0.00000 -0.00036
Ga3 -0.00243 0.00000 -0.00030
Ga4 0.00011 0.00000 0.00024
Ga5 -0.00015 0.00000 -0.00056
Ga6 -0.00112 0.00000 0.00087
Ga7 0.00166 0.00000 -0.00026
Ga8 -0.00124 0.00000 0.00084
Ga9 -0.00167 0.00000 0.00222
Ga10 -0.00063 0.00000 -0.00066
Ga11 -0.00035 0.00000 -0.00013
Ga12 0.00141 0.00000 0.00067
Ga13 -0.00654 0.00000 0.00060
Ga14 0.00136 0.00000 -0.00194
Ga15 0.00272 0.00000 -0.00045
Ga16 -0.00026 0.00000 -0.00040
Ga17 -0.00085 0.00000 0.00140
Ga18 -0.00117 0.00000 -0.00057
Ga19 0.03122 0.00000 -0.10458
Ga20 0.00053 0.00000 0.00061
Ga21 0.00156 0.00000 -0.00050
Ga22 0.00062 0.00000 0.00283
Ga23 0.00267 0.00000 0.00478
Ga24 0.00016 0.00000 0.00140
Ga25 0.00043 0.00000 0.00067
Ga26 0.00000 0.00000 -0.00174
Ba1 0.00046 0.00000 0.00110
Ba2 0.00037 0.00000 -0.00037
Ba3 -0.00056 0.00000 0.00193
Ba4 -0.00191 0.00000 -0.00009
Ba5 -0.00314 0.00000 0.01351
Ba6 0.00003 0.00000 -0.00116
Ta1 0.00591 0.00000 0.00763
Ta2 0.00195 0.00000 -0.00295
Ta3 -0.00001 0.00000 0.00275
Ta4 0.01334 0.00000 0.00765
Ta5 -0.00165 0.00000 0.00140
Ta6 -0.01469 0.00000 0.00249
Ta7 0.00048 0.00000 0.00062
Ta8 -0.02869 0.00000 0.06003

Ga20 moved by -0.01315 -0.00721 -0.00002
Ga1 0.00115 -0.00001 0.00057
Ga2 0.00082 0.00002 -0.00150
Ga3 -0.00103 -0.00011 -0.00060
Ga4 0.00214 0.00105 0.00033
Ga5 -0.00603 0.00294 0.00696
Ga6 -0.00224 -0.00156 -0.00100
Ga7 -0.00194 -0.00004 -0.00289
Ga8 -0.00097 -0.00001 0.00078
Ga9 -0.00318 -0.00147 -0.00407
Ga10 -0.01151 -0.02087 0.00833
Ga11 0.00006 -0.00005 0.00026
Ga12 0.00111 0.00002 0.00082
Ga13 0.00082 0.00005 -0.00081
Ga14 0.00189 -0.00012 -0.00111
Ga15 0.00164 -0.00012 0.00055
Ga16 0.00043 -0.00003 -0.00002
Ga17 -0.00107 0.00002 0.00088
Ga18 -0.00110 0.00003 -0.00063
Ga19 0.00021 -0.00008 -0.00092
Ga20 0.10375 0.05346 -0.00424
Ga21 0.00164 0.00012 -0.00014
Ga22 0.00063 -0.00007 0.00236
Ga23 -0.00172 -0.00066 0.00401
Ga24 -0.05878 0.00363 -0.00964
Ga25 0.00055 0.00002 0.00021
Ga26 -0.00001 -0.00001 -0.00179
Ba1 0.00105 0.00005 0.00190
Ba2 0.00040 0.00000 -0.00030
Ba3 -0.00199 -0.00275 -0.00044
Ba4 -0.00188 -0.00001 0.00005
Ba5 -0.00013 0.00003 0.00106
Ba6 -0.00001 -0.00004 -0.00174
Ta1 0.00088 0.00007 0.00187
Ta2 -0.02154 0.00753 -0.00650
Ta3 0.00534 -0.03691 0.01097
Ta4 -0.00068 0.00047 0.00210
Ta5 -0.00447 -0.00198 -0.00183
Ta6 -0.00117 0.00115 -0.00136
Ta7 -0.00224 -0.00070 -0.00253
Ta8 -0.00081 -0.00307 -0.00001

Ga20 moved by 0.01315 0.00721 0.00002
Ga1 0.00107 0.00001 0.00063
Ga2 0.00139 -0.00001 -0.00132
Ga3 -0.00121 0.00011 -0.00046
Ga4 -0.00173 -0.00101 -0.00011
Ga5 0.00546 -0.00308 -0.00818
Ga6 0.00026 0.00160 0.00269
Ga7 -0.00238 0.00004 -0.00288
Ga8 -0.00097 0.00001 0.00076
Ga9 0.00159 0.00149 0.00498
Ga10 0.01103 0.02235 -0.01054
Ga11 -0.00051 0.00005 -0.00064
Ga12 0.00113 -0.00002 0.00101
Ga13 0.00041 -0.00005 -0.00043
Ga14 0.00090 0.00014 -0.00245
Ga15 0.00148 0.00013 -0.00125
Ga16 0.00037 0.00003 0.00015
Ga17 -0.00087 -0.00002 0.00173
Ga18 -0.00112 -0.00003 -0.00048
Ga19 0.00002 0.00008 -0.00029
Ga20 -0.10179 -0.05376 0.00377
Ga21 0.00133 -0.00012 -0.00096
Ga22 0.00060 0.00007 0.00218
Ga23 0.00302 0.00065 -0.00377
Ga24 0.05635 -0.00329 0.01139
Ga25 0.00042 -0.00002 0.00129
Ga26 0.00017 0.00001 -0.00175
Ba1 0.00070 -0.00005 0.00206
Ba2 0.00040 0.00000 -0.00084
Ba3 0.00094 0.00268 0.00428
Ba4 -0.00185 0.00002 -0.00004
Ba5 -0.00017 -0.00003 0.00086
Ba6 -0.00007 0.00003 -0.00033
Ta1 0.00197 -0.00005 0.00267
Ta2 0.02363 -0.00775 0.00327
Ta3 -0.00632 0.03582 -0.01042
Ta4 0.00190 -0.00044 -0.00277
Ta5 0.00360 0.00185 0.00045
Ta6 -0.00034 -0.00115 -0.00166
Ta7 -0.00166 0.00070 0.00373
Ta8 0.00086 0.00303 0.00366

Ga20 moved by 0.00020 0.00000 -0.01500
Ga1 0.00062 0.00000 0.00098
Ga2 0.00171 0.00000 -0.00101
Ga3 -0.00140 0.00000 -0.00036
Ga4 -0.00165 0.00000 -0.00085
Ga5 0.00425 0.00000 -0.01366
Ga6 -0.00268 0.00000 0.00045
Ga7 -0.00304 0.00000 -0.00277
Ga8 -0.00092 0.00000 0.00082
Ga9 -0.00333 0.00000 -0.00428
Ga10 0.00466 0.00000 0.00673
Ga11 0.00018 0.00000 -0.00043
Ga12 0.00101 0.00000 0.00105
Ga13 0.00121 0.00000 -0.00053
Ga14 0.00105 0.00000 -0.00280
Ga15 0.00137 0.00000 -0.00008
Ga16 0.00034 0.00000 0.00003
Ga17 -0.00132 0.00000 0.00015
Ga18 -0.00104 0.00000 -0.00063
Ga19 0.00016 0.00000 -0.00165
Ga20 -0.00636 0.00000 0.06769
Ga21 0.00186 0.00000 0.00027
Ga22 0.00079 0.00000 0.00215
Ga23 0.00541 0.00000 -0.00333
Ga24 -0.00259 0.00000 0.00609
Ga25 0.00048 0.00000 0.00078
Ga26 0.00012 0.00000 -0.00184
Ba1 0.00070 0.00000 0.00205
Ba2 0.00013 0.00000 -0.00042
Ba3 -0.00504 0.00000 -0.00405
Ba4 -0.00174 0.00000 0.00019
Ba5 0.00005 0.00000 0.00055
Ba6 0.00018 0.00000 -0.00268
Ta1 0.00183 0.00000 0.00343
Ta2 -0.00793 0.00000 0.00095
Ta3 0.01065 0.00000 -0.01913
Ta4 0.00247 0.00000 -0.00334
Ta5 0.00593 0.00000 -0.00342
Ta6 -0.00132 0.00000 -0.00090
Ta7 -0.00280 0.00000 -0.00076
Ta8 -0.00401 0.00000 -0.02543

Ga20 moved by -0.00020 0.00000 0.01500
Ga1 0.00159 0.00000 0.00022
Ga2 0.00047 0.00000 -0.00182
Ga3 -0.00083 0.00000 -0.00070
Ga4 0.00209 0.00000 0.00105
Ga5 -0.00436 0.00000 0.01216
Ga6 0.00072 0.00000 0.00119
Ga7 -0.00127 0.00000 -0.00300
Ga8 -0.00101 0.00000 0.00072
Ga9 0.00173 0.00000 0.00523
Ga10 -0.00583 0.00000 -0.00830
Ga11 -0.00062 0.00000 0.00004
Ga12 0.00122 0.00000 0.00078
Ga13 -0.00001 0.00000 -0.00072
Ga14 0.00175 0.00000 -0.00076
Ga15 0.00176 0.00000 -0.00061
Ga16 0.00044 0.00000 0.00011
Ga17 -0.00064 0.00000 0.00247
Ga18 -0.00118 0.00000 -0.00048
Ga19 0.00006 0.00000 0.00046
Ga20 0.00614 0.00000 -0.07037
Ga21 0.00113 0.00000 -0.00138
Ga22 0.00045 0.00000 0.00239
Ga23 -0.00414 0.00000 0.00357
Ga24 0.00354 0.00000 -0.00380
Ga25 0.00051 0.00000 0.00073
Ga26 0.00004 0.00000 -0.00171
Ba1 0.00104 0.00000 0.00192
Ba2 0.00068 0.00000 -0.00071
Ba3 0.00384 0.00000 0.00767
Ba4 -0.00198 0.00000 -0.00019
Ba5 -0.00036 0.00000 0.00137
Ba6 -0.00023 0.00000 0.00054
Ta1 0.00099 0.00000 0.00106
Ta2 0.00893 0.00000 -0.00433
Ta3 -0.01186 0.00000 0.01925
Ta4 -0.00130 0.00000 0.00273
Ta5 -0.00678 0.00000 0.00206
Ta6 -0.00018 0.00000 -0.00209
Ta7 -0.00101 0.00000 0.00188
Ta8 0.00445 0.00000 0.03136

Ga21 moved by -0.01315 -0.00721 -0.00002
Ga1 0.00118 -0.00009 -0.00063
Ga2 0.00102 -0.00008 -0.00128
Ga3 -0.00106 0.00003 -0.00052
Ga4 -0.00011 0.00013 0.00022
Ga5 -0.00051 -0.00070 0.00085
Ga6 -0.00137 -0.00030 -0.00032
Ga7 -0.00213 0.00003 -0.00287
Ga8 -0.00085 0.00002 0.00092
Ga9 -0.00063 -0.00003 0.00034
Ga10 0.00003 -0.00002 -0.00073
Ga11 0.00329 -0.01168 0.00249
Ga12 0.00099 -0.00004 0.00106
Ga13 0.00056 0.00003 -0.00056
Ga14 -0.04436 0.00134 0.00461
Ga15 0.00163 0.00002 -0.00036
Ga16 0.00049 0.00000 -0.00005
Ga17 -0.02003 0.00480 0.01805
Ga18 -0.00099 -0.00006 -0.00055
Ga19 0.00018 0.00004 -0.00065
Ga20 0.00034 0.00012 -0.00014
Ga21 0.08038 0.01430 -0.03485
Ga22 0.00063 -0.00005 0.00212
Ga23 0.00066 -0.00004 0.00030
Ga24 0.00037 -0.00016 0.00088
Ga25 -0.00253 -0.00066 0.00019
Ga26 -0.00002 0.00007 -0.00154
Ba1 0.00081 -0.00001 0.00171
Ba2 -0.00031 0.00060 0.00163
Ba3 -0.00227 -0.00437 0.01009
Ba4 -0.00279 -0.00055 0.00060
Ba5 -0.00013 0.00001 0.00089
Ba6 -0.01031 -0.00226 -0.00098
Ta1 0.00159 -0.00009 0.00206
Ta2 -0.00059 -0.00009 -0.00195
Ta3 -0.00033 -0.00007 -0.00067
Ta4 0.00087 -0.00004 0.00048
Ta5 -0.00078 -0.00019 -0.00237
Ta6 -0.00109 0.00010 -0.00180
Ta7 -0.00181 0.00004 0.00088
Ta8 -0.00002 -0.00010 0.00242

Ga21 moved by 0.01315 0.00721 0.00002
Ga1 0.00103 0.00013 0.00184
Ga2 0.00116 0.00008 -0.00155
Ga3 -0.00116 -0.00003 -0.00054
Ga4 0.00050 -0.00013 -0.00002
Ga5 -0.00023 0.00072 -0.00177
Ga6 -0.00057 0.00030 0.00207
Ga7 -0.00219 -0.00003 -0.00289
Ga8 -0.00108 -0.00002 0.00062
Ga9 -0.00097 0.00003 0.00063
Ga10 -0.00110 0.00002 -0.00112
Ga11 -0.00363 0.01185 -0.00294
Ga12 0.00123 0.00003 0.00076
Ga13 0.00067 -0.00003 -0.00069
Ga14 0.04482 -0.00108 -0.00796
Ga15 0.00148 -0.00002 -0.00036
Ga16 0.00030 0.00000 0.00019
Ga17 0.01837 -0.00499 -0.01620
Ga18 -0.00122 0.00006 -0.00057
Ga19 0.00005 -0.00004 -0.00054
Ga20 0.00003 -0.00012 -0.00079
Ga21 -0.07573 -0.01466 0.03408
Ga22 0.00061 0.00005 0.00242
Ga23 0.00063 0.00004 -0.00013
Ga24 0.00026 0.00017 0.00129
Ga25 0.00346 0.00065 0.00134
Ga26 0.00017 -0.00007 -0.00200
Ba1 0.00094 0.00001 0.00226
Ba2 0.00108 -0.00058 -0.00275
Ba3 0.00126 0.00421 -0.00605
Ba4 -0.00089 0.00054 -0.00059
Ba5 -0.00018 -0.00001 0.00103
Ba6 0.01048 0.00250 -0.00106
Ta1 0.00125 0.00009 0.00249
Ta2 0.00162 0.00008 -0.00140
Ta3 -0.00040 0.00008 0.00054
Ta4 0.00030 0.00004 -0.00116
Ta5 -0.00003 0.00019 0.00110
Ta6 -0.00042 -0.00010 -0.00126
Ta7 -0.00205 -0.00005 0.00024
Ta8 0.00013 0.00010 0.00141

Ga21 moved by 0.00020 0.00000 -0.01500
Ga1 -0.00294 0.00000 -0.00060
Ga2 0.00126 0.00000 -0.00147
Ga3 -0.00107 0.00000 -0.00057
Ga4 -0.00084 0.00000 0.00017
Ga5 0.00006 0.00000 -0.00074
Ga6 0.00166 0.00000 0.00267
Ga7 -0.00219 0.00000 -0.00303
Ga8 -0.00114 0.00000 0.00107
Ga9 -0.00070 0.00000 0.00027
Ga10 0.00127 0.00000 -0.00074
Ga11 -0.00747 0.00000 -0.01940
Ga12 0.00122 0.00000 0.00049
Ga13 0.00066 0.00000 -0.00059
Ga14 0.00869 0.00000 -0.00389
Ga15 0.00161 0.00000 -0.00037
Ga16 0.00062 0.00000 0.00033
Ga17 0.03105 0.00000 -0.03126
Ga18 -0.00122 0.00000 -0.00094
Ga19 0.00013 0.00000 -0.00064
Ga20 0.00065 0.00000 0.00039
Ga21 -0.03982 0.00000 0.06983
Ga22 0.00030 0.00000 0.00247
Ga23 0.00067 0.00000 0.00001
Ga24 0.00081 0.00000 0.00102
Ga25 0.00158 0.00000 -0.00138
Ga26 0.00027 0.00000 -0.00163
Ba1 0.00094 0.00000 0.00226
Ba2 0.00122 0.00000 -0.00275
Ba3 0.00748 0.00000 -0.01040
Ba4 -0.00224 0.00000 -0.00111
Ba5 -0.00025 0.00000 0.00079
Ba6 -0.00174 0.00000 0.00048
Ta1 0.00168 0.00000 0.00209
Ta2 0.00023 0.00000 -0.00244
Ta3 0.00052 0.00000 -0.00114
Ta4 0.00068 0.00000 -0.00011
Ta5 0.00024 0.00000 -0.00223
Ta6 -0.00089 0.00000 -0.00176
Ta7 -0.00235 0.00000 0.00116
Ta8 -0.00060 0.00000 0.00369

Ga21 moved by -0.00020 0.00000 0.01500
Ga1 0.00504 0.00000 0.00184
Ga2 0.00092 0.00000 -0.00137
Ga3 -0.00115 0.00000 -0.00049
Ga4 0.00126 0.00000 0.00002
Ga5 -0.00084 0.00000 -0.00019
Ga6 -0.00361 0.00000 -0.00095
Ga7 -0.00212 0.00000 -0.00274
Ga8 -0.00079 0.00000 0.00048
Ga9 -0.00090 0.00000 0.00070
Ga10 -0.00236 0.00000 -0.00108
Ga11 0.00705 0.00000 0.01865
Ga12 0.00101 0.00000 0.00136
Ga13 0.00057 0.00000 -0.00066
Ga14 -0.00554 0.00000 0.00025
Ga15 0.00151 0.00000 -0.00035
Ga16 0.00016 0.00000 -0.00018
Ga17 -0.03156 0.00000 0.03255
Ga18 -0.00100 0.00000 -0.00016
Ga19 0.00010 0.00000 -0.00056
Ga20 -0.00029 0.00000 -0.00127
Ga21 0.04139 0.00000 -0.06940
Ga22 0.00094 0.00000 0.00207
Ga23 0.00064 0.00000 0.00016
Ga24 -0.00016 0.00000 0.00115
Ga25 -0.00056 0.00000 0.00282
Ga26 -0.00010 0.00000 -0.00191
Ba1 0.00082 0.00000 0.00171
Ba2 -0.00043 0.00000 0.00155
Ba3 -0.00881 0.00000 0.01473
Ba4 -0.00150 0.00000 0.00098
Ba5 -0.00005 0.00000 0.00114
Ba6 0.00171 0.00000 -0.00260
Ta1 0.00117 0.00000 0.00245
Ta2 0.00079 0.00000 -0.00096
Ta3 -0.00127 0.00000 0.00101
Ta4 0.00050 0.00000 -0.00057
Ta5 -0.00107 0.00000 0.00095
Ta6 -0.00060 0.00000 -0.00131
Ta7 -0.00154 0.00000 -0.00003
Ta8 0.00069 0.00000 0.00016

Ga22 moved by -0.01315 -0.00721 -0.00002
Ga1 0.00125 0.00002 0.00068
Ga2 0.00031 0.00026 -0.00239
Ga3 -0.00787 -0.00263 -0.00822
Ga4 0.00028 0.00000 0.00020
Ga5 -0.00023 0.00004 -0.00033
Ga6 -0.00099 0.00000 0.00101
Ga7 -0.00229 0.00055 -0.00315
Ga8 -0.00130 -0.00039 -0.00022
Ga9 -0.00103 0.00001 0.00035
Ga10 -0.00060 0.00004 -0.00092
Ga11 -0.00044 -0.00002 -0.00027
Ga12 -0.00049 -0.00053 0.00097
Ga13 0.00163 -0.00019 -0.00025
Ga14 0.00153 -0.00002 -0.00209
Ga15 0.00119 0.00026 -0.00054
Ga16 -0.04454 0.00103 0.00076
Ga17 -0.00092 0.00002 0.00138
Ga18 -0.01204 0.00310 0.00593
Ga19 -0.00004 -0.00015 -0.00061
Ga20 0.00020 -0.00007 -0.00031
Ga21 0.00150 -0.00005 -0.00082
Ga22 0.08152 0.01121 -0.00943
Ga23 0.00066 0.00003 0.00016
Ga24 0.00023 -0.00001 0.00108
Ga25 0.00039 -0.00002 0.00028
Ga26 0.00301 -0.00663 -0.00243
Ba1 -0.01574 -0.00394 0.00511
Ba2 -0.00023 0.00040 0.00083
Ba3 -0.00060 0.00002 0.00187
Ba4 -0.00199 -0.00023 0.00080
Ba5 -0.00194 -0.00161 0.00817
Ba6 -0.00014 -0.00001 -0.00109
Ta1 0.00122 -0.00109 0.00419
Ta2 0.00057 -0.00008 -0.00198
Ta3 0.00006 0.00008 -0.00025
Ta4 0.00052 -0.00007 0.00029
Ta5 -0.00052 0.00014 -0.00089
Ta6 -0.00035 0.00068 -0.00157
Ta7 -0.00144 -0.00020 0.00186
Ta8 -0.00031 0.00007 0.00182

Ga22 moved by 0.01315 0.00721 0.00002
Ga1 0.00095 -0.00002 0.00054
Ga2 0.00192 -0.00026 -0.00036
Ga3 0.00561 0.00263 0.00697
Ga4 0.00014 0.00000 -0.00001
Ga5 -0.00051 -0.00004 -0.00061
Ga6 -0.00094 0.00000 0.00071
Ga7 -0.00202 -0.00054 -0.00263
Ga8 -0.00064 0.00039 0.00175
Ga9 -0.00057 -0.00001 0.00061
Ga10 -0.00049 -0.00004 -0.00089
Ga11 0.00001 0.00002 -0.00013
Ga12 0.00279 0.00052 0.00088
Ga13 -0.00040 0.00018 -0.00099
Ga14 0.00124 0.00003 -0.00148
Ga15 0.00192 -0.00026 -0.00017
Ga16 0.04778 -0.00129 -0.00054
Ga17 -0.00102 -0.00002 0.00125
Ga18 0.00977 -0.00299 -0.00669
Ga19 0.00027 0.00015 -0.00059
Ga20 0.00017 0.00007 -0.00061
Ga21 0.00148 0.00005 -0.00026
Ga22 -0.08228 -0.01082 0.01380
Ga23 0.00064 -0.00003 0.00001
Ga24 0.00040 0.00001 0.00108
Ga25 0.00060 0.00003 0.00124
Ga26 -0.00288 0.00660 -0.00109
Ba1 0.01710 0.00359 -0.00117
Ba2 0.00104 -0.00040 -0.00199
Ba3 -0.00046 -0.00002 0.00205
Ba4 -0.00175 0.00024 -0.00082
Ba5 0.00162 0.00173 -0.00634
Ba6 0.00007 0.00001 -0.00103
Ta1 0.00159 0.00110 0.00033
Ta2 0.00046 0.00008 -0.00137
Ta3 -0.00079 -0.00009 0.00012
Ta4 0.00065 0.00008 -0.00098
Ta5 -0.00031 -0.00013 -0.00038
Ta6 -0.00116 -0.00069 -0.00149
Ta7 -0.00242 0.00020 -0.00075
Ta8 0.00042 -0.00007 0.00202

Ga22 moved by 0.00020 0.00000 -0.01500
Ga1 0.00104 0.00000 0.00081
Ga2 0.00369 0.00000 -0.00052
Ga3 -0.00682 0.00000 -0.01751
Ga4 0.00015 0.00000 0.00008
Ga5 -0.00042 0.00000 -0.00054
Ga6 -0.00095 0.00000 0.00084
Ga7 -0.00357 0.00000 -0.00370
Ga8 -0.00430 0.00000 0.00046
Ga9 -0.00083 0.00000 0.00034
Ga10 -0.00056 0.00000 -0.00087
Ga11 -0.00012 0.00000 -0.00015
Ga12 0.00121 0.00000 0.00170
Ga13 0.00065 0.00000 -0.00071
Ga14 0.00154 0.00000 -0.00168
Ga15 0.00197 0.00000 -0.00051
Ga16 -0.00453 0.00000 -0.00362
Ga17 -0.00104 0.00000 0.00061
Ga18 0.02045 0.00000 -0.03063
Ga19 -0.00017 0.00000 -0.00116
Ga20 0.00028 0.00000 -0.00058
Ga21 0.00132 0.00000 -0.00034
Ga22 -0.01309 0.00000 0.06969
Ga23 0.00042 0.00000 0.00040
Ga24 0.00024 0.00000 0.00099
Ga25 0.00061 0.00000 0.00049
Ga26 -0.00643 0.00000 -0.01270
Ba1 0.00004 0.00000 0.00423
Ba2 0.00001 0.00000 -0.00281
Ba3 -0.00050 0.00000 0.00182
Ba4 -0.00124 0.00000 0.00026
Ba5 0.00663 0.00000 -0.00725
Ba6 0.00010 0.00000 -0.00091
Ta1 0.00754 0.00000 0.00555
Ta2 0.00048 0.00000 -0.00134
Ta3 -0.00053 0.00000 0.00001
Ta4 -0.00013 0.00000 -0.00030
Ta5 -0.00002 0.00000 -0.00111
Ta6 -0.00077 0.00000 -0.00186
Ta7 -0.00244 0.00000 0.00057
Ta8 0.00008 0.00000 0.00191

Ga22 moved by -0.00020 0.00000 0.01500
Ga1 0.00116 0.00000 0.00040
Ga2 -0.00148 0.00000 -0.00234
Ga3 0.00400 0.00000 0.01551
Ga4 0.00027 0.00000 0.00011
Ga5 -0.00031 0.00000 -0.00041
Ga6 -0.00098 0.00000 0.00088
Ga7 -0.00076 0.00000 -0.00209
Ga8 0.00241 0.00000 0.00103
Ga9 -0.00077 0.00000 0.00061
Ga10 -0.00053 0.00000 -0.00094
Ga11 -0.00031 0.00000 -0.00024
Ga12 0.00101 0.00000 0.00023
Ga13 0.00049 0.00000 -0.00056
Ga14 0.00124 0.00000 -0.00189
Ga15 0.00116 0.00000 -0.00020
Ga16 0.00498 0.00000 0.00372
Ga17 -0.00090 0.00000 0.00202
Ga18 -0.02374 0.00000 0.03096
Ga19 0.00039 0.00000 -0.00003
Ga20 0.00008 0.00000 -0.00034
Ga21 0.00166 0.00000 -0.00075
Ga22 0.01612 0.00000 -0.06570
Ga23 0.00087 0.00000 -0.00022
Ga24 0.00039 0.00000 0.00117
Ga25 0.00037 0.00000 0.00102
Ga26 0.00664 0.00000 0.00962
Ba1 0.00180 0.00000 -0.00038
Ba2 0.00078 0.00000 0.00173
Ba3 -0.00057 0.00000 0.00211
Ba4 -0.00249 0.00000 -0.00022
Ba5 -0.00682 0.00000 0.00895
Ba6 -0.00017 0.00000 -0.00121
Ta1 -0.00465 0.00000 -0.00100
Ta2 0.00056 0.00000 -0.00202
Ta3 -0.00021 0.00000 -0.00014
Ta4 0.00128 0.00000 -0.00040
Ta5 -0.00081 0.00000 -0.00018
Ta6 -0.00074 0.00000 -0.00125
Ta7 -0.00144 0.00000 0.00050
Ta8 0.00003 0.00000 0.00194

Ga23 moved by -0.01315 -0.00721 -0.00002
Ga1 0.00096 0.00006 0.00072
Ga2 0.00111 -0.00011 -0.00169
Ga3 -0.00144 -0.00009 -0.00027
Ga4 -0.00032 0.00018 0.00101
Ga5 -0.00050 -0.00017 0.00015
Ga6 -0.00077 -0.00025 0.00074
Ga7 -0.00194 0.00006 -0.00286
Ga8 -0.00103 -0.00005 0.00081
Ga9 -0.00170 0.00050 -0.00066
Ga10 -0.00091 -0.00024 -0.00091
Ga11 -0.00012 0.00000 -0.00030
Ga12 0.00119 0.00007 0.00087
Ga13 0.00216 -0.00017 0.00038
Ga14 0.00162 -0.00001 -0.00174
Ga15 -0.00040 -0.00072 0.00121
Ga16 0.00042 0.00001 -0.00016
Ga17 -0.00114 0.00000 0.00129
Ga18 -0.00109 -0.00003 -0.00067
Ga19 -0.00068 0.00042 -0.00243
Ga20 -0.00218 -0.00065 0.00368
Ga21 0.00151 -0.00004 -0.00053
Ga22 0.00063 0.00003 0.00208
Ga23 0.12805 0.09110 0.00605
Ga24 0.00533 0.00138 -0.00136
Ga25 0.00062 -0.00007 0.00082
Ga26 0.00007 0.00000 -0.00180
Ba1 0.00085 -0.00008 0.00216
Ba2 0.00030 -0.00001 -0.00065
Ba3 -0.00066 -0.00015 0.00186
Ba4 -0.00182 0.00001 0.00016
Ba5 0.00001 -0.00008 0.00081
Ba6 -0.00017 0.00011 -0.00074
Ta1 0.00159 0.00055 0.00574
Ta2 0.00445 -0.00091 0.00269
Ta3 -0.01044 -0.01576 0.00769
Ta4 0.00285 -0.04090 -0.00952
Ta5 -0.02180 -0.03474 -0.02433
Ta6 -0.00376 -0.00043 -0.00242
Ta7 -0.04788 0.00163 0.01939
Ta8 -0.05297 -0.00046 -0.00727

Ga23 moved by 0.01315 0.00721 0.00002
Ga1 0.00124 -0.00006 0.00049
Ga2 0.00107 0.00011 -0.00115
Ga3 -0.00078 0.00009 -0.00079
Ga4 0.00072 -0.00017 -0.00083
Ga5 -0.00025 0.00018 -0.00112
Ga6 -0.00114 0.00025 0.00097
Ga7 -0.00237 -0.00007 -0.00292
Ga8 -0.00090 0.00005 0.00073
Ga9 0.00010 -0.00053 0.00163
Ga10 -0.00014 0.00021 -0.00093
Ga11 -0.00032 0.00000 -0.00008
Ga12 0.00104 -0.00007 0.00096
Ga13 -0.00094 0.00016 -0.00166
Ga14 0.00116 0.00001 -0.00182
Ga15 0.00349 0.00068 -0.00191
Ga16 0.00037 -0.00001 0.00029
Ga17 -0.00080 0.00000 0.00133
Ga18 -0.00113 0.00003 -0.00044
Ga19 0.00087 -0.00042 0.00123
Ga20 0.00256 0.00066 -0.00462
Ga21 0.00147 0.00004 -0.00056
Ga22 0.00061 -0.00003 0.00247
Ga23 -0.12724 -0.09087 -0.00681
Ga24 -0.00469 -0.00139 0.00376
Ga25 0.00037 0.00006 0.00068
Ga26 0.00009 0.00000 -0.00174
Ba1 0.00091 0.00008 0.00180
Ba2 0.00051 0.00001 -0.00048
Ba3 -0.00041 0.00015 0.00206
Ba4 -0.00191 -0.00001 -0.00016
Ba5 -0.00031 0.00007 0.00112
Ba6 0.00010 -0.00011 -0.00138
Ta1 0.00123 -0.00054 -0.00119
Ta2 -0.00348 0.00093 -0.00608
Ta3 0.01027 0.01715 -0.00831
Ta4 -0.00168 0.04138 0.00940
Ta5 0.02040 0.03263 0.02229
Ta6 0.00229 0.00046 -0.00058
Ta7 0.04187 -0.00141 -0.01733
Ta8 0.05575 0.00028 0.01167

Ga23 moved by 0.00020 0.00000 -0.01500
Ga1 0.00127 0.00000 0.00079
Ga2 0.00131 0.00000 -0.00106
Ga3 -0.00097 0.00000 -0.00118
Ga4 0.00040 0.00000 -0.00033
Ga5 -0.00021 0.00000 0.00064
Ga6 -0.00195 0.00000 0.00143
Ga7 -0.00253 0.00000 -0.00357
Ga8 -0.00090 0.00000 0.00075
Ga9 -0.00087 0.00000 0.00141
Ga10 0.00024 0.00000 -0.00085
Ga11 -0.00011 0.00000 -0.00006
Ga12 0.00125 0.00000 0.00115
Ga13 0.00310 0.00000 -0.00534
Ga14 0.00140 0.00000 -0.00179
Ga15 0.00290 0.00000 -0.00133
Ga16 0.00035 0.00000 0.00009
Ga17 -0.00090 0.00000 0.00103
Ga18 -0.00128 0.00000 -0.00047
Ga19 -0.00378 0.00000 -0.00530
Ga20 0.00470 0.00000 -0.00394
Ga21 0.00174 0.00000 -0.00061
Ga22 0.00071 0.00000 0.00258
Ga23 0.00607 0.00000 0.11303
Ga24 -0.00020 0.00000 -0.04123
Ga25 0.00018 0.00000 0.00115
Ga26 0.00007 0.00000 -0.00192
Ba1 0.00091 0.00000 0.00195
Ba2 0.00037 0.00000 -0.00072
Ba3 -0.00041 0.00000 0.00206
Ba4 -0.00180 0.00000 -0.00038
Ba5 0.00027 0.00000 0.00176
Ba6 0.00044 0.00000 -0.00065
Ta1 0.00097 0.00000 0.00206
Ta2 0.00035 0.00000 0.00147
Ta3 0.01116 0.00000 -0.00674
Ta4 -0.00567 0.00000 -0.03480
Ta5 -0.02151 0.00000 -0.01552
Ta6 -0.00105 0.00000 -0.00291
Ta7 0.01274 0.00000 -0.00602
Ta8 -0.00876 0.00000 0.00337

Ga23 moved by -0.00020 0.00000 0.01500
Ga1 0.00093 0.00000 0.00043
Ga2 0.00088 0.00000 -0.00177
Ga3 -0.00130 0.00000 0.00015
Ga4 0.00000 0.00000 0.00055
Ga5 -0.00051 0.00000 -0.00160
Ga6 0.00003 0.00000 0.00033
Ga7 -0.00179 0.00000 -0.00220
Ga8 -0.00104 0.00000 0.00079
Ga9 -0.00076 0.00000 -0.00047
Ga10 -0.00132 0.00000 -0.00097
Ga11 -0.00032 0.00000 -0.00031
Ga12 0.00098 0.00000 0.00068
Ga13 -0.00186 0.00000 0.00412
Ga14 0.00138 0.00000 -0.00176
Ga15 0.00021 0.00000 0.00067
Ga16 0.00044 0.00000 0.00005
Ga17 -0.00104 0.00000 0.00158
Ga18 -0.00094 0.00000 -0.00064
Ga19 0.00400 0.00000 0.00419
Ga20 -0.00426 0.00000 0.00296
Ga21 0.00124 0.00000 -0.00047
Ga22 0.00053 0.00000 0.00195
Ga23 -0.00435 0.00000 -0.11109
Ga24 0.00058 0.00000 0.04094
Ga25 0.00080 0.00000 0.00036
Ga26 0.00010 0.00000 -0.00162
Ba1 0.00084 0.00000 0.00205
Ba2 0.00043 0.00000 -0.00041
Ba3 -0.00063 0.00000 0.00181
Ba4 -0.00193 0.00000 0.00037
Ba5 -0.00058 0.00000 0.00013
Ba6 -0.00051 0.00000 -0.00146
Ta1 0.00189 0.00000 0.00247
Ta2 0.00066 0.00000 -0.00483
Ta3 -0.01170 0.00000 0.00683
Ta4 0.00715 0.00000 0.03455
Ta5 0.02044 0.00000 0.01441
Ta6 -0.00050 0.00000 -0.00021
Ta7 -0.01696 0.00000 0.00702
Ta8 0.00877 0.00000 0.00040

Ga24 moved by -0.01315 -0.00721 -0.00002
Ga1 0.00093 -0.00001 0.00072
Ga2 0.00109 -0.00006 -0.00124
Ga3 -0.00116 -0.00003 -0.00035
Ga4 -0.00504 -0.00575 -0.00493
Ga5 -0.00129 -0.00169 -0.00008
Ga6 -0.00694 0.00235 -0.01208
Ga7 -0.00192 0.00008 -0.00290
Ga8 -0.00090 -0.00003 0.00072
Ga9 -0.00226 -0.00018 0.00066
Ga10 -0.00186 -0.00040 -0.00157
Ga11 -0.00010 -0.00008 -0.00019
Ga12 0.00111 0.00001 0.00096
Ga13 0.00058 -0.00004 -0.00076
Ga14 0.00171 -0.00008 -0.00169
Ga15 0.00139 0.00016 -0.00052
Ga16 0.00047 0.00005 0.00009
Ga17 -0.00111 0.00007 0.00125
Ga18 -0.00104 0.00000 -0.00055
Ga19 -0.00009 0.00017 -0.00046
Ga20 -0.05589 0.00332 -0.00380
Ga21 0.00154 -0.00017 -0.00012
Ga22 0.00053 -0.00001 0.00220
Ga23 0.00564 0.00137 -0.00036
Ga24 0.10538 0.01300 -0.00157
Ga25 0.00056 -0.00009 0.00119
Ga26 -0.00001 0.00000 -0.00174
Ba1 0.00074 0.00000 0.00194
Ba2 0.00037 0.00006 -0.00062
Ba3 -0.00235 -0.00369 0.00443
Ba4 -0.00184 -0.00002 0.00006
Ba5 -0.00024 -0.00006 0.00079
Ba6 -0.00009 -0.00010 -0.00062
Ta1 0.00170 -0.00027 0.00192
Ta2 -0.02738 0.00163 0.01197
Ta3 -0.00104 0.00180 -0.00525
Ta4 0.00056 -0.00129 0.00016
Ta5 -0.00859 -0.00961 0.00835
Ta6 -0.00110 0.00030 -0.00191
Ta7 -0.00261 0.00041 0.00357
Ta8 0.00057 -0.00111 0.00234

Ga24 moved by 0.01315 0.00721 0.00002
Ga1 0.00126 0.00002 0.00049
Ga2 0.00109 0.00006 -0.00159
Ga3 -0.00106 0.00003 -0.00071
Ga4 0.00532 0.00535 0.00496
Ga5 0.00055 0.00169 -0.00086
Ga6 0.00502 -0.00223 0.01362
Ga7 -0.00240 -0.00008 -0.00286
Ga8 -0.00102 0.00003 0.00081
Ga9 0.00066 0.00017 0.00029
Ga10 0.00081 0.00041 -0.00023
Ga11 -0.00033 0.00008 -0.00019
Ga12 0.00112 -0.00001 0.00088
Ga13 0.00064 0.00004 -0.00049
Ga14 0.00108 0.00008 -0.00187
Ga15 0.00172 -0.00016 -0.00020
Ga16 0.00032 -0.00005 0.00006
Ga17 -0.00083 -0.00007 0.00136
Ga18 -0.00118 0.00000 -0.00056
Ga19 0.00033 -0.00017 -0.00074
Ga20 0.05926 -0.00360 0.00313
Ga21 0.00144 0.00016 -0.00096
Ga22 0.00071 0.00001 0.00233
Ga23 -0.00437 -0.00139 0.00028
Ga24 -0.10622 -0.01240 0.00318
Ga25 0.00042 0.00009 0.00032
Ga26 0.00016 0.00000 -0.00180
Ba1 0.00102 0.00000 0.00203
Ba2 0.00044 -0.00006 -0.00051
Ba3 0.00132 0.00383 -0.00062
Ba4 -0.00189 0.00002 -0.00007
Ba5 -0.00007 0.00006 0.00113
Ba6 0.00001 0.00009 -0.00150
Ta1 0.00114 0.00027 0.00262
Ta2 0.02692 -0.00141 -0.01471
Ta3 0.00053 -0.00153 0.00523
Ta4 0.00062 0.00131 -0.00082
Ta5 0.00758 0.00899 -0.00939
Ta6 -0.00039 -0.00030 -0.00113
Ta7 -0.00124 -0.00039 -0.00243
Ta8 -0.00047 0.00108 0.00148

Ga24 moved by 0.00020 0.00000 -0.01500
Ga1 0.00042 0.00000 0.00083
Ga2 0.00126 0.00000 -0.00129
Ga3 -0.00113 0.00000 -0.00020
Ga4 -0.00457 0.00000 0.00244
Ga5 -0.00004 0.00000 -0.00047
Ga6 -0.00838 0.00000 -0.02305
Ga7 -0.00255 0.00000 -0.00296
Ga8 -0.00093 0.00000 0.00085
Ga9 -0.00117 0.00000 -0.00044
Ga10 0.00075 0.00000 -0.00014
Ga11 0.00036 0.00000 0.00013
Ga12 0.00109 0.00000 0.00118
Ga13 0.00090 0.00000 -0.00116
Ga14 0.00155 0.00000 -0.00159
Ga15 0.00142 0.00000 -0.00036
Ga16 0.00030 0.00000 0.00011
Ga17 -0.00141 0.00000 0.00130
Ga18 -0.00108 0.00000 -0.00060
Ga19 -0.00027 0.00000 -0.00095
Ga20 -0.01109 0.00000 0.00428
Ga21 0.00125 0.00000 -0.00062
Ga22 0.00062 0.00000 0.00218
Ga23 -0.00222 0.00000 -0.03983
Ga24 -0.00349 0.00000 0.09398
Ga25 0.00134 0.00000 0.00089
Ga26 0.00012 0.00000 -0.00157
Ba1 0.00082 0.00000 0.00180
Ba2 0.00046 0.00000 -0.00063
Ba3 0.00433 0.00000 -0.00523
Ba4 -0.00210 0.00000 -0.00038
Ba5 -0.00027 0.00000 0.00058
Ba6 0.00098 0.00000 -0.00065
Ta1 0.00179 0.00000 0.00248
Ta2 0.00935 0.00000 -0.00293
Ta3 0.00511 0.00000 0.00136
Ta4 0.00063 0.00000 -0.00427
Ta5 0.00866 0.00000 -0.02080
Ta6 -0.00040 0.00000 -0.00046
Ta7 0.00019 0.00000 -0.00247
Ta8 -0.00260 0.00000 -0.00135

Ga24 moved by -0.00020 0.00000 0.01500
Ga1 0.00179 0.00000 0.00038
Ga2 0.00092 0.00000 -0.00154
Ga3 -0.00108 0.00000 -0.00086
Ga4 0.00496 0.00000 -0.00218
Ga5 -0.00070 0.00000 -0.00047
Ga6 0.00555 0.00000 0.02328
Ga7 -0.00175 0.00000 -0.00280
Ga8 -0.00100 0.00000 0.00069
Ga9 -0.00041 0.00000 0.00140
Ga10 -0.00184 0.00000 -0.00173
Ga11 -0.00081 0.00000 -0.00052
Ga12 0.00114 0.00000 0.00065
Ga13 0.00032 0.00000 -0.00008
Ga14 0.00119 0.00000 -0.00197
Ga15 0.00169 0.00000 -0.00034
Ga16 0.00049 0.00000 0.00002
Ga17 -0.00052 0.00000 0.00132
Ga18 -0.00114 0.00000 -0.00052
Ga19 0.00052 0.00000 -0.00026
Ga20 0.01111 0.00000 -0.00539
Ga21 0.00171 0.00000 -0.00047
Ga22 0.00062 0.00000 0.00236
Ga23 0.00367 0.00000 0.04241
Ga24 0.00542 0.00000 -0.09249
Ga25 -0.00036 0.00000 0.00058
Ga26 0.00004 0.00000 -0.00198
Ba1 0.00094 0.00000 0.00218
Ba2 0.00034 0.00000 -0.00049
Ba3 -0.00519 0.00000 0.00883
Ba4 -0.00163 0.00000 0.00039
Ba5 -0.00004 0.00000 0.00134
Ba6 -0.00106 0.00000 -0.00147
Ta1 0.00105 0.00000 0.00204
Ta2 -0.00844 0.00000 -0.00052
Ta3 -0.00583 0.00000 -0.00143
Ta4 0.00052 0.00000 0.00382
Ta5 -0.00968 0.00000 0.01958
Ta6 -0.00110 0.00000 -0.00259
Ta7 -0.00407 0.00000 0.00365
Ta8 0.00267 0.00000 0.00516

Ga25 moved by -0.01315 -0.00721 -0.00002
Ga1 -0.02155 -0.02033 0.00392
Ga2 0.00111 -0.00002 -0.00153
Ga3 -0.00119 0.00002 -0.00066
Ga4 0.00043 -0.00028 0.00006
Ga5 -0.00021 -0.00009 -0.00017
Ga6 -0.00163 -0.00009 0.00032
Ga7 -0.00216 0.00000 -0.00272
Ga8 -0.00123 -0.00004 0.00110
Ga9 -0.00085 -0.00002 0.00059
Ga10 -0.00061 -0.00020 -0.00031
Ga11 -0.00058 0.00052 0.00037
Ga12 0.00074 0.00004 0.00068
Ga13 0.00042 -0.00001 -0.00057
Ga14 -0.00981 0.00418 -0.02510
Ga15 0.00166 -0.00001 -0.00040
Ga16 0.00029 -0.00002 0.00003
Ga17 -0.03452 -0.00352 0.00161
Ga18 -0.00074 -0.00012 -0.00078
Ga19 0.00014 -0.00007 -0.00055
Ga20 0.00024 0.00002 -0.00047
Ga21 -0.00155 -0.00067 0.00035
Ga22 0.00051 -0.00003 0.00237
Ga23 0.00077 -0.00006 -0.00018
Ga24 0.00039 -0.00009 0.00183
Ga25 0.08458 0.03058 0.02007
Ga26 0.00006 0.00002 -0.00179
Ba1 0.00102 0.00002 0.00196
Ba2 -0.00280 -0.00613 -0.00978
Ba3 -0.00128 -0.00033 0.00054
Ba4 -0.00984 0.00013 0.00573
Ba5 -0.00008 0.00001 0.00084
Ba6 -0.00081 -0.00359 0.00221
Ta1 0.00134 -0.00007 0.00234
Ta2 0.00083 -0.00014 -0.00230
Ta3 -0.00074 0.00027 0.00047
Ta4 0.00037 -0.00001 -0.00072
Ta5 0.00012 0.00015 -0.00016
Ta6 -0.00046 0.00004 -0.00148
Ta7 -0.00195 0.00001 0.00054
Ta8 -0.00040 -0.00007 0.00171

Ga25 moved by 0.01315 0.00721 0.00002
Ga1 0.02434 0.02181 -0.00231
Ga2 0.00107 0.00002 -0.00130
Ga3 -0.00103 -0.00002 -0.00039
Ga4 -0.00001 0.00028 0.00012
Ga5 -0.00053 0.00009 -0.00077
Ga6 -0.00029 0.00010 0.00137
Ga7 -0.00216 0.00000 -0.00306
Ga8 -0.00068 0.00004 0.00045
Ga9 -0.00076 0.00002 0.00038
Ga10 -0.00047 0.00020 -0.00152
Ga11 0.00016 -0.00048 -0.00074
Ga12 0.00148 -0.00004 0.00115
Ga13 0.00081 0.00001 -0.00068
Ga14 0.01273 -0.00435 0.02194
Ga15 0.00146 0.00000 -0.00031
Ga16 0.00050 0.00002 0.00011
Ga17 0.03057 0.00367 0.00101
Ga18 -0.00147 0.00012 -0.00033
Ga19 0.00009 0.00007 -0.00065
Ga20 0.00012 -0.00002 -0.00045
Ga21 0.00444 0.00064 -0.00145
Ga22 0.00073 0.00002 0.00217
Ga23 0.00052 0.00007 0.00036
Ga24 0.00025 0.00009 0.00034
Ga25 -0.08238 -0.03177 -0.01903
Ga26 0.00009 -0.00002 -0.00175
Ba1 0.00073 -0.00002 0.00201
Ba2 0.00354 0.00594 0.00846
Ba3 0.00023 0.00035 0.00341
Ba4 0.00634 -0.00017 -0.00598
Ba5 -0.00023 -0.00001 0.00108
Ba6 0.00071 0.00350 -0.00425
Ta1 0.00150 0.00007 0.00221
Ta2 0.00019 0.00014 -0.00103
Ta3 0.00001 -0.00027 -0.00059
Ta4 0.00080 0.00000 0.00004
Ta5 -0.00094 -0.00015 -0.00116
Ta6 -0.00104 -0.00004 -0.00158
Ta7 -0.00192 -0.00001 0.00057
Ta8 0.00051 0.00007 0.00213

Ga25 moved by 0.00020 0.00000 -0.01500
Ga1 -0.00583 0.00000 0.00913
Ga2 0.00115 0.00000 -0.00130
Ga3 -0.00097 0.00000 -0.00052
Ga4 0.00002 0.00000 -0.00029
Ga5 -0.00045 0.00000 -0.00056
Ga6 -0.00171 0.00000 0.00002
Ga7 -0.00201 0.00000 -0.00313
Ga8 -0.00098 0.00000 0.00096
Ga9 -0.00064 0.00000 0.00038
Ga10 0.00007 0.00000 -0.00075
Ga11 -0.00211 0.00000 -0.00172
Ga12 0.00066 0.00000 -0.00056
Ga13 0.00051 0.00000 -0.00068
Ga14 -0.00959 0.00000 -0.03721
Ga15 0.00163 0.00000 -0.00020
Ga16 0.00097 0.00000 -0.00032
Ga17 -0.00133 0.00000 0.00398
Ga18 -0.00029 0.00000 -0.00179
Ga19 0.00024 0.00000 -0.00052
Ga20 -0.00043 0.00000 -0.00043
Ga21 0.00089 0.00000 -0.00264
Ga22 0.00008 0.00000 0.00199
Ga23 0.00073 0.00000 0.00049
Ga24 0.00081 0.00000 0.00125
Ga25 0.02082 0.00000 0.05730
Ga26 -0.00037 0.00000 -0.00179
Ba1 0.00113 0.00000 0.00254
Ba2 -0.00559 0.00000 -0.01160
Ba3 -0.00037 0.00000 0.00143
Ba4 0.00114 0.00000 -0.00292
Ba5 -0.00025 0.00000 0.00061
Ba6 0.00363 0.00000 -0.00875
Ta1 0.00132 0.00000 0.00186
Ta2 -0.00032 0.00000 -0.00106
Ta3 -0.00009 0.00000 -0.00070
Ta4 0.00053 0.00000 0.00048
Ta5 -0.00066 0.00000 -0.00416
Ta6 -0.00099 0.00000 -0.00169
Ta7 -0.00140 0.00000 0.00058
Ta8 0.00005 0.00000 0.00231

Ga25 moved by -0.00020 0.00000 0.01500
Ga1 0.00802 0.00000 -0.00810
Ga2 0.00102 0.00000 -0.00152
Ga3 -0.00125 0.00000 -0.00054
Ga4 0.00038 0.00000 0.00047
Ga5 -0.00030 0.00000 -0.00037
Ga6 -0.00023 0.00000 0.00179
Ga7 -0.00230 0.00000 -0.00263
Ga8 -0.00093 0.00000 0.00058
Ga9 -0.00096 0.00000 0.00058
Ga10 -0.00115 0.00000 -0.00108
Ga11 0.00169 0.00000 0.00137
Ga12 0.00158 0.00000 0.00244
Ga13 0.00071 0.00000 -0.00056
Ga14 0.01358 0.00000 0.03518
Ga15 0.00149 0.00000 -0.00051
Ga16 -0.00018 0.00000 0.00045
Ga17 -0.00039 0.00000 -0.00151
Ga18 -0.00195 0.00000 0.00071
Ga19 0.00000 0.00000 -0.00068
Ga20 0.00080 0.00000 -0.00047
Ga21 0.00210 0.00000 0.00160
Ga22 0.00117 0.00000 0.00254
Ga23 0.00058 0.00000 -0.00032
Ga24 -0.00017 0.00000 0.00095
Ga25 -0.02105 0.00000 -0.05692
Ga26 0.00051 0.00000 -0.00176
Ba1 0.00063 0.00000 0.00144
Ba2 0.00606 0.00000 0.01013
Ba3 -0.00071 0.00000 0.00250
Ba4 -0.00467 0.00000 0.00278
Ba5 -0.00006 0.00000 0.00132
Ba6 -0.00379 0.00000 0.00678
Ta1 0.00152 0.00000 0.00269
Ta2 0.00139 0.00000 -0.00232
Ta3 -0.00064 0.00000 0.00056
Ta4 0.00062 0.00000 -0.00117
Ta5 -0.00015 0.00000 0.00288
Ta6 -0.00050 0.00000 -0.00138
Ta7 -0.00249 0.00000 0.00054
Ta8 0.00004 0.00000 0.00154

Ga26 moved by -0.01315 -0.00721 -0.00002
Ga1 0.00099 -0.00004 0.00065
Ga2 0.00059 -0.00022 -0.00138
Ga3 -0.00187 0.00156 -0.00014
Ga4 0.00020 0.00000 0.00019
Ga5 -0.00036 -0.00002 -0.00049
Ga6 -0.00091 0.00001 0.00086
Ga7 -0.00188 0.00000 -0.00301
Ga8 -0.05503 -0.00156 0.00138
Ga9 -0.00085 -0.00004 0.00040
Ga10 -0.00048 -0.00002 -0.00084
Ga11 0.00001 0.00004 0.00002
Ga12 0.00085 0.00064 -0.00126
Ga13 0.00062 -0.00004 -0.00076
Ga14 0.00164 0.00003 -0.00171
Ga15 0.00135 -0.00008 0.00006
Ga16 0.00002 -0.00036 0.00291
Ga17 -0.00134 -0.00008 0.00150
Ga18 -0.03004 -0.02724 0.00427
Ga19 0.00007 0.00004 -0.00053
Ga20 0.00008 -0.00001 -0.00042
Ga21 0.00140 0.00007 -0.00038
Ga22 0.00358 -0.00659 -0.00350
Ga23 0.00064 0.00000 0.00008
Ga24 0.00023 0.00000 0.00111
Ga25 0.00049 0.00002 0.00036
Ga26 0.10090 0.03627 0.01044
Ba1 -0.01582 0.00044 -0.00841
Ba2 -0.00159 -0.00078 0.00112
Ba3 -0.00056 -0.00001 0.00188
Ba4 -0.00217 -0.00241 -0.00535
Ba5 -0.00009 0.00047 0.00130
Ba6 -0.00017 0.00002 -0.00124
Ta1 0.00136 -0.00005 0.00281
Ta2 0.00058 -0.00008 -0.00170
Ta3 -0.00014 0.00011 -0.00012
Ta4 0.00060 0.00007 -0.00012
Ta5 -0.00055 0.00000 -0.00082
Ta6 -0.00069 -0.00011 -0.00195
Ta7 -0.00168 -0.00005 0.00070
Ta8 0.00004 -0.00001 0.00207

Ga26 moved by 0.01315 0.00721 0.00002
Ga1 0.00119 0.00004 0.00057
Ga2 0.00160 0.00021 -0.00147
Ga3 -0.00033 -0.00156 -0.00088
Ga4 0.00022 0.00000 -0.00001
Ga5 -0.00038 0.00002 -0.00046
Ga6 -0.00102 -0.00001 0.00086
Ga7 -0.00243 0.00000 -0.00272
Ga8 0.05596 0.00125 0.00025
Ga9 -0.00074 0.00004 0.00057
Ga10 -0.00061 0.00002 -0.00098
Ga11 -0.00042 -0.00004 -0.00039
Ga12 0.00136 -0.00067 0.00312
Ga13 0.00060 0.00004 -0.00050
Ga14 0.00114 -0.00003 -0.00185
Ga15 0.00177 0.00008 -0.00078
Ga16 0.00072 0.00039 -0.00274
Ga17 -0.00062 0.00009 0.00109
Ga18 0.02720 0.02547 -0.00517
Ga19 0.00015 -0.00004 -0.00067
Ga20 0.00027 0.00001 -0.00049
Ga21 0.00159 -0.00007 -0.00070
Ga22 -0.00232 0.00665 0.00791
Ga23 0.00065 0.00000 0.00010
Ga24 0.00040 0.00000 0.00104
Ga25 0.00052 -0.00002 0.00113
Ga26 -0.10257 -0.03435 -0.01407
Ba1 0.01725 -0.00042 0.01198
Ba2 0.00234 0.00077 -0.00216
Ba3 -0.00051 0.00001 0.00205
Ba4 -0.00152 0.00249 0.00548
Ba5 -0.00023 -0.00046 0.00060
Ba6 0.00011 -0.00002 -0.00087
Ta1 0.00148 0.00006 0.00172
Ta2 0.00045 0.00008 -0.00165
Ta3 -0.00059 -0.00012 0.00000
Ta4 0.00057 -0.00007 -0.00055
Ta5 -0.00029 0.00000 -0.00046
Ta6 -0.00082 0.00010 -0.00110
Ta7 -0.00220 0.00005 0.00041
Ta8 0.00008 0.00001 0.00177

Ga26 moved by 0.00020 0.00000 -0.01500
Ga1 0.00122 0.00000 0.00089
Ga2 0.00168 0.00000 -0.00112
Ga3 -0.00198 0.00000 -0.00100
Ga4 0.00015 0.00000 0.00008
Ga5 -0.00045 0.00000 -0.00048
Ga6 -0.00104 0.00000 0.00083
Ga7 -0.00194 0.00000 -0.00278
Ga8 -0.00234 0.00000 0.00301
Ga9 -0.00083 0.00000 0.00045
Ga10 -0.00055 0.00000 -0.00089
Ga11 -0.00022 0.00000 -0.00053
Ga12 0.00171 0.00000 -0.00320
Ga13 0.00044 0.00000 -0.00049
Ga14 0.00125 0.00000 -0.00189
Ga15 0.00152 0.00000 -0.00026
Ga16 0.00208 0.00000 0.00028
Ga17 -0.00114 0.00000 0.00150
Ga18 -0.00614 0.00000 0.00633
Ga19 0.00033 0.00000 -0.00063
Ga20 0.00016 0.00000 -0.00052
Ga21 0.00176 0.00000 -0.00040
Ga22 -0.00019 0.00000 -0.00899
Ga23 0.00061 0.00000 -0.00006
Ga24 0.00035 0.00000 0.00128
Ga25 0.00047 0.00000 0.00076
Ga26 0.01264 0.00000 0.02024
Ba1 -0.00545 0.00000 -0.00460
Ba2 0.00266 0.00000 -0.00412
Ba3 -0.00043 0.00000 0.00193
Ba4 -0.00503 0.00000 -0.00762
Ba5 -0.00092 0.00000 0.00333
Ba6 -0.00017 0.00000 -0.00124
Ta1 0.00152 0.00000 0.00231
Ta2 0.00061 0.00000 -0.00153
Ta3 -0.00015 0.00000 0.00002
Ta4 0.00034 0.00000 -0.00086
Ta5 -0.00025 0.00000 -0.00072
Ta6 -0.00063 0.00000 -0.00166
Ta7 -0.00152 0.00000 0.00038
Ta8 -0.00011 0.00000 0.00194

Ga26 moved by -0.00020 0.00000 0.01500
Ga1 0.00098 0.00000 0.00032
Ga2 0.00047 0.00000 -0.00171
Ga3 -0.00023 0.00000 -0.00006
Ga4 0.00027 0.00000 0.00011
Ga5 -0.00029 0.00000 -0.00047
Ga6 -0.00088 0.00000 0.00089
Ga7 -0.00236 0.00000 -0.00301
Ga8 0.00011 0.00000 -0.00149
Ga9 -0.00077 0.00000 0.00051
Ga10 -0.00054 0.00000 -0.00093
Ga11 -0.00020 0.00000 0.00016
Ga12 0.00049 0.00000 0.00498
Ga13 0.00077 0.00000 -0.00077
Ga14 0.00152 0.00000 -0.00168
Ga15 0.00160 0.00000 -0.00045
Ga16 -0.00128 0.00000 -0.00010
Ga17 -0.00079 0.00000 0.00112
Ga18 0.00412 0.00000 -0.00739
Ga19 -0.00010 0.00000 -0.00057
Ga20 0.00020 0.00000 -0.00039
Ga21 0.00123 0.00000 -0.00068
Ga22 0.00140 0.00000 0.01318
Ga23 0.00069 0.00000 0.00024
Ga24 0.00028 0.00000 0.00087
Ga25 0.00052 0.00000 0.00078
Ga26 -0.01211 0.00000 -0.02355
Ba1 0.00700 0.00000 0.00845
Ba2 -0.00194 0.00000 0.00303
Ba3 -0.00064 0.00000 0.00200
Ba4 0.00139 0.00000 0.00776
Ba5 0.00058 0.00000 -0.00140
Ba6 0.00010 0.00000 -0.00087
Ta1 0.00133 0.00000 0.00224
Ta2 0.00042 0.00000 -0.00182
Ta3 -0.00058 0.00000 -0.00014
Ta4 0.00084 0.00000 0.00019
Ta5 -0.00059 0.00000 -0.00057
Ta6 -0.00088 0.00000 -0.00140
Ta7 -0.00235 0.00000 0.00072
Ta8 0.00023 0.00000 0.00190

Ba1 moved by -0.01315 -0.00721 -0.00002
Ga1 0.00106 0.00001 0.00063
Ga2 -0.00124 -0.00807 -0.01053
Ga3 -0.00360 -0.00290 0.00699
Ga4 0.00030 0.00000 0.00017
Ga5 -0.00045 0.00000 -0.00041
Ga6 -0.00087 0.00000 0.00083
Ga7 -0.00284 0.00120 -0.00702
Ga8 -0.01570 0.00007 0.00605
Ga9 -0.00080 -0.00001 0.00035
Ga10 -0.00056 0.00002 -0.00101
Ga11 -0.00038 0.00002 -0.00033
Ga12 -0.00045 -0.00688 0.00620
Ga13 0.00061 -0.00038 -0.00081
Ga14 0.00135 0.00001 -0.00177
Ga15 0.00144 -0.00036 -0.00024
Ga16 -0.01264 -0.00373 0.00124
Ga17 -0.00099 0.00000 0.00107
Ga18 -0.00384 -0.00838 -0.00632
Ga19 0.00012 0.00016 -0.00023
Ga20 0.00036 0.00005 -0.00061
Ga21 0.00143 -0.00001 -0.00049
Ga22 -0.01552 -0.00363 0.00130
Ga23 0.00062 -0.00008 0.00012
Ga24 0.00018 0.00000 0.00102
Ga25 0.00063 0.00002 0.00098
Ga26 -0.01627 0.00042 -0.00729
Ba1 0.07978 0.03585 0.00902
Ba2 0.00029 -0.00026 -0.00073
Ba3 -0.00057 -0.00003 0.00194
Ba4 -0.00331 -0.00033 0.00016
Ba5 -0.00603 -0.00125 0.00029
Ba6 0.00001 0.00000 -0.00100
Ta1 0.00070 -0.00107 0.00227
Ta2 0.00054 -0.00005 -0.00152
Ta3 -0.00055 -0.00018 0.00001
Ta4 0.00092 0.00007 -0.00035
Ta5 -0.00038 0.00006 -0.00089
Ta6 -0.00109 -0.00041 -0.00218
Ta7 -0.00227 0.00002 0.00040
Ta8 0.00002 0.00006 0.00270

Ba1 moved by 0.01315 0.00721 0.00002
Ga1 0.00114 -0.00001 0.00058
Ga2 0.00331 0.00780 0.00744
Ga3 0.00144 0.00300 -0.00825
Ga4 0.00012 0.00000 0.00002
Ga5 -0.00029 0.00001 -0.00053
Ga6 -0.00106 0.00000 0.00089
Ga7 -0.00143 -0.00118 0.00133
Ga8 0.01339 -0.00005 -0.00421
Ga9 -0.00080 0.00002 0.00061
Ga10 -0.00053 -0.00002 -0.00081
Ga11 -0.00005 -0.00002 -0.00006
Ga12 0.00264 0.00665 -0.00429
Ga13 0.00062 0.00040 -0.00044
Ga14 0.00142 -0.00001 -0.00180
Ga15 0.00169 0.00036 -0.00047
Ga16 0.01295 0.00349 -0.00107
Ga17 -0.00094 0.00000 0.00155
Ga18 0.00170 0.00864 0.00537
Ga19 0.00012 -0.00016 -0.00098
Ga20 0.00000 -0.00005 -0.00031
Ga21 0.00156 0.00001 -0.00060
Ga22 0.01731 0.00390 0.00328
Ga23 0.00068 0.00008 0.00006
Ga24 0.00046 0.00000 0.00113
Ga25 0.00034 -0.00002 0.00053
Ga26 0.01682 -0.00044 0.00409
Ba1 -0.07810 -0.03578 -0.00558
Ba2 0.00052 0.00026 -0.00042
Ba3 -0.00050 0.00003 0.00199
Ba4 -0.00043 0.00033 -0.00015
Ba5 0.00571 0.00126 0.00158
Ba6 -0.00007 0.00000 -0.00111
Ta1 0.00211 0.00105 0.00230
Ta2 0.00049 0.00004 -0.00183
Ta3 -0.00019 0.00018 -0.00013
Ta4 0.00025 -0.00007 -0.00032
Ta5 -0.00045 -0.00005 -0.00040
Ta6 -0.00042 0.00039 -0.00090
Ta7 -0.00162 -0.00001 0.00074
Ta8 0.00009 -0.00006 0.00114

Ba1 moved by 0.00020 0.00000 -0.01500
Ga1 0.00128 0.00000 0.00040
Ga2 -0.00572 0.00000 -0.01308
Ga3 0.00258 0.00000 -0.01147
Ga4 0.00030 0.00000 0.00008
Ga5 -0.00030 0.00000 -0.00054
Ga6 -0.00100 0.00000 0.00097
Ga7 -0.00812 0.00000 -0.02943
Ga8 0.01052 0.00000 -0.00604
Ga9 -0.00080 0.00000 0.00034
Ga10 -0.00046 0.00000 -0.00072
Ga11 -0.00041 0.00000 -0.00022
Ga12 0.00985 0.00000 -0.01044
Ga13 0.00057 0.00000 -0.00010
Ga14 0.00157 0.00000 -0.00170
Ga15 0.00172 0.00000 -0.00147
Ga16 -0.00096 0.00000 0.00192
Ga17 -0.00088 0.00000 0.00168
Ga18 -0.01118 0.00000 -0.01205
Ga19 0.00062 0.00000 0.00029
Ga20 0.00008 0.00000 -0.00039
Ga21 0.00119 0.00000 -0.00028
Ga22 0.00439 0.00000 0.00465
Ga23 0.00085 0.00000 0.00004
Ga24 0.00027 0.00000 0.00089
Ga25 0.00046 0.00000 0.00130
Ga26 -0.01117 0.00000 -0.00831
Ba1 0.00799 0.00000 0.09640
Ba2 0.00036 0.00000 -0.00816
Ba3 -0.00049 0.00000 0.00195
Ba4 -0.00188 0.00000 -0.00248
Ba5 0.00032 0.00000 -0.00147
Ba6 -0.00001 0.00000 -0.00120
Ta1 0.00095 0.00000 0.00203
Ta2 0.00061 0.00000 -0.00188
Ta3 -0.00090 0.00000 -0.00108
Ta4 0.00030 0.00000 -0.00029
Ta5 -0.00042 0.00000 0.00002
Ta6 0.00004 0.00000 -0.00280
Ta7 -0.00143 0.00000 0.00014
Ta8 -0.00068 0.00000 0.00247

Ba1 moved by -0.00020 0.00000 0.01500
Ga1 0.00092 0.00000 0.00082
Ga2 0.00763 0.00000 0.01003
Ga3 -0.00462 0.00000 0.01007
Ga4 0.00012 0.00000 0.00011
Ga5 -0.00042 0.00000 -0.00041
Ga6 -0.00094 0.00000 0.00075
Ga7 0.00359 0.00000 0.02257
Ga8 -0.01268 0.00000 0.00765
Ga9 -0.00080 0.00000 0.00062
Ga10 -0.00062 0.00000 -0.00109
Ga11 -0.00002 0.00000 -0.00016
Ga12 -0.00789 0.00000 0.01251
Ga13 0.00067 0.00000 -0.00117
Ga14 0.00118 0.00000 -0.00188
Ga15 0.00140 0.00000 0.00073
Ga16 0.00183 0.00000 -0.00178
Ga17 -0.00105 0.00000 0.00093
Ga18 0.00927 0.00000 0.01116
Ga19 -0.00037 0.00000 -0.00147
Ga20 0.00027 0.00000 -0.00052
Ga21 0.00181 0.00000 -0.00082
Ga22 -0.00327 0.00000 -0.00008
Ga23 0.00044 0.00000 0.00014
Ga24 0.00037 0.00000 0.00127
Ga25 0.00052 0.00000 0.00021
Ga26 0.01155 0.00000 0.00488
Ba1 -0.00596 0.00000 -0.09157
Ba2 0.00044 0.00000 0.00716
Ba3 -0.00058 0.00000 0.00199
Ba4 -0.00185 0.00000 0.00244
Ba5 -0.00062 0.00000 0.00336
Ba6 -0.00006 0.00000 -0.00090
Ta1 0.00193 0.00000 0.00266
Ta2 0.00041 0.00000 -0.00149
Ta3 0.00017 0.00000 0.00094
Ta4 0.00084 0.00000 -0.00040
Ta5 -0.00041 0.00000 -0.00129
Ta6 -0.00154 0.00000 -0.00032
Ta7 -0.00242 0.00000 0.00099
Ta8 0.00078 0.00000 0.00139

Ba2 moved by -0.01315 -0.00721 -0.00002
Ga1 0.00005 -0.00063 -0.00049
Ga2 0.00058 -0.00006 -0.00120
Ga3 -0.00122 -0.00014 -0.00086
Ga4 0.00012 -0.00006 0.00012
Ga5 -0.00045 0.00001 -0.00067
Ga6 -0.00147 -0.00011 0.00078
Ga7 -0.00226 0.00007 -0.00329
Ga8 -0.00325 -0.00084 -0.00075
Ga9 -0.00083 0.00001 0.00055
Ga10 -0.00093 -0.00001 -0.00091
Ga11 -0.00290 -0.00061 0.00177
Ga12 -0.00214 -0.00510 -0.00492
Ga13 0.00027 -0.00003 -0.00050
Ga14 0.00102 0.00009 -0.00162
Ga15 0.00139 -0.00002 -0.00027
Ga16 -0.00014 0.00028 0.00008
Ga17 -0.00391 -0.00495 0.00576
Ga18 -0.00311 -0.00401 0.00400
Ga19 0.00001 0.00000 -0.00057
Ga20 0.00018 0.00000 -0.00070
Ga21 0.00080 0.00059 0.00019
Ga22 -0.00001 0.00040 0.00190
Ga23 0.00054 -0.00001 0.00006
Ga24 0.00028 0.00006 0.00113
Ga25 -0.00265 -0.00592 -0.00432
Ga26 -0.00186 -0.00077 0.00017
Ba1 0.00076 -0.00026 0.00196
Ba2 0.03509 0.02514 -0.00046
Ba3 -0.00039 -0.00048 0.00199
Ba4 -0.01203 -0.00184 0.00021
Ba5 0.00002 -0.00006 0.00122
Ba6 -0.00045 -0.00071 -0.00082
Ta1 0.00101 -0.00007 0.00209
Ta2 0.00054 0.00008 -0.00179
Ta3 -0.00078 0.00002 0.00045
Ta4 0.00077 0.00003 -0.00071
Ta5 -0.00025 -0.00006 -0.00011
Ta6 -0.00095 0.00002 -0.00144
Ta7 -0.00169 -0.00005 0.00044
Ta8 0.00023 -0.00004 0.00155

Ba2 moved by 0.01315 0.00721 0.00002
Ga1 0.00219 0.00065 0.00179
Ga2 0.00159 0.00005 -0.00164
Ga3 -0.00101 0.00015 -0.00020
Ga4 0.00029 0.00006 0.00007
Ga5 -0.00029 -0.00002 -0.00028
Ga6 -0.00045 0.00011 0.00095
Ga7 -0.00206 -0.00007 -0.00248
Ga8 0.00127 0.00081 0.00221
Ga9 -0.00077 -0.00001 0.00041
Ga10 -0.00015 0.00001 -0.00091
Ga11 0.00239 0.00059 -0.00206
Ga12 0.00430 0.00487 0.00660
Ga13 0.00094 0.00003 -0.00075
Ga14 0.00177 -0.00009 -0.00192
Ga15 0.00172 0.00002 -0.00044
Ga16 0.00091 -0.00028 0.00004
Ga17 0.00192 0.00474 -0.00301
Ga18 0.00094 0.00421 -0.00525
Ga19 0.00022 0.00000 -0.00063
Ga20 0.00018 0.00000 -0.00022
Ga21 0.00218 -0.00059 -0.00124
Ga22 0.00126 -0.00039 0.00261
Ga23 0.00075 0.00001 0.00012
Ga24 0.00035 -0.00006 0.00102
Ga25 0.00370 0.00615 0.00600
Ga26 0.00208 0.00078 -0.00381
Ba1 0.00100 0.00026 0.00205
Ba2 -0.03425 -0.02513 -0.00070
Ba3 -0.00068 0.00048 0.00194
Ba4 0.00832 0.00184 -0.00020
Ba5 -0.00033 0.00007 0.00071
Ba6 0.00037 0.00070 -0.00133
Ta1 0.00184 0.00006 0.00245
Ta2 0.00049 -0.00008 -0.00157
Ta3 0.00005 -0.00002 -0.00056
Ta4 0.00041 -0.00003 0.00003
Ta5 -0.00059 0.00005 -0.00116
Ta6 -0.00056 -0.00002 -0.00162
Ta7 -0.00218 0.00005 0.00067
Ta8 -0.00012 0.00004 0.00229

Ba2 moved by 0.00020 0.00000 -0.01500
Ga1 -0.00013 0.00000 -0.00296
Ga2 0.00127 0.00000 -0.00092
Ga3 -0.00125 0.00000 -0.00011
Ga4 0.00031 0.00000 0.00076
Ga5 -0.00070 0.00000 -0.00073
Ga6 -0.00082 0.00000 0.00078
Ga7 -0.00207 0.00000 -0.00222
Ga8 -0.00260 0.00000 -0.00255
Ga9 -0.00082 0.00000 0.00049
Ga10 -0.00039 0.00000 -0.00090
Ga11 0.00126 0.00000 -0.00375
Ga12 -0.00937 0.00000 -0.00813
Ga13 0.00055 0.00000 -0.00059
Ga14 -0.00087 0.00000 -0.00378
Ga15 0.00177 0.00000 -0.00050
Ga16 -0.00128 0.00000 -0.00223
Ga17 0.00912 0.00000 -0.00733
Ga18 0.00832 0.00000 -0.00955
Ga19 0.00014 0.00000 -0.00079
Ga20 0.00049 0.00000 -0.00030
Ga21 0.00397 0.00000 -0.00264
Ga22 0.00227 0.00000 -0.00001
Ga23 0.00055 0.00000 -0.00007
Ga24 0.00025 0.00000 0.00100
Ga25 -0.00970 0.00000 -0.01001
Ga26 0.00203 0.00000 -0.00539
Ba1 0.00071 0.00000 -0.00575
Ba2 -0.00007 0.00000 0.06527
Ba3 -0.00012 0.00000 0.00262
Ba4 -0.00160 0.00000 0.00150
Ba5 -0.00024 0.00000 0.00220
Ba6 0.00006 0.00000 -0.00546
Ta1 0.00122 0.00000 0.00278
Ta2 0.00085 0.00000 -0.00162
Ta3 -0.00015 0.00000 0.00042
Ta4 0.00036 0.00000 -0.00076
Ta5 -0.00051 0.00000 -0.00044
Ta6 -0.00051 0.00000 -0.00108
Ta7 -0.00213 0.00000 0.00067
Ta8 -0.00016 0.00000 0.00207

Ba2 moved by -0.00020 0.00000 0.01500
Ga1 0.00241 0.00000 0.00425
Ga2 0.00090 0.00000 -0.00190
Ga3 -0.00097 0.00000 -0.00095
Ga4 0.00010 0.00000 -0.00057
Ga5 -0.00004 0.00000 -0.00022
Ga6 -0.00111 0.00000 0.00094
Ga7 -0.00224 0.00000 -0.00353
Ga8 0.00061 0.00000 0.00401
Ga9 -0.00077 0.00000 0.00047
Ga10 -0.00070 0.00000 -0.00091
Ga11 -0.00178 0.00000 0.00346
Ga12 0.01132 0.00000 0.00974
Ga13 0.00067 0.00000 -0.00065
Ga14 0.00368 0.00000 0.00028
Ga15 0.00134 0.00000 -0.00021
Ga16 0.00201 0.00000 0.00230
Ga17 -0.01134 0.00000 0.01022
Ga18 -0.01026 0.00000 0.00817
Ga19 0.00009 0.00000 -0.00041
Ga20 -0.00013 0.00000 -0.00061
Ga21 -0.00105 0.00000 0.00162
Ga22 -0.00097 0.00000 0.00447
Ga23 0.00074 0.00000 0.00025
Ga24 0.00038 0.00000 0.00115
Ga25 0.01097 0.00000 0.01185
Ga26 -0.00179 0.00000 0.00177
Ba1 0.00105 0.00000 0.00957
Ba2 0.00091 0.00000 -0.06646
Ba3 -0.00095 0.00000 0.00131
Ba4 -0.00213 0.00000 -0.00152
Ba5 -0.00007 0.00000 -0.00026
Ba6 -0.00013 0.00000 0.00345
Ta1 0.00163 0.00000 0.00175
Ta2 0.00018 0.00000 -0.00174
Ta3 -0.00059 0.00000 -0.00055
Ta4 0.00081 0.00000 0.00008
Ta5 -0.00033 0.00000 -0.00085
Ta6 -0.00100 0.00000 -0.00197
Ta7 -0.00174 0.00000 0.00045
Ta8 0.00027 0.00000 0.00177

Ba3 moved by -0.01315 -0.00721 -0.00002
Ga1 0.00091 0.00022 0.00156
Ga2 0.00109 0.00010 -0.00142
Ga3 -0.00107 -0.00002 -0.00054
Ga4 -0.01495 -0.00006 0.00818
Ga5 -0.00776 -0.00185 -0.00455
Ga6 -0.01803 -0.00519 0.00383
Ga7 -0.00219 -0.00001 -0.00288
Ga8 -0.00096 -0.00001 0.00085
Ga9 -0.00081 -0.00025 0.00055
Ga10 -0.00938 0.00034 -0.01018
Ga11 -0.00027 0.00082 -0.00036
Ga12 0.00104 0.00001 0.00066
Ga13 0.00063 -0.00004 -0.00051
Ga14 -0.00105 -0.00324 -0.00985
Ga15 0.00146 -0.00005 -0.00044
Ga16 0.00050 0.00000 0.00011
Ga17 -0.00105 -0.00078 0.00141
Ga18 -0.00112 0.00000 -0.00056
Ga19 0.00022 -0.00002 -0.00057
Ga20 -0.00129 -0.00268 -0.00436
Ga21 -0.00030 -0.00421 0.00651
Ga22 0.00055 0.00002 0.00230
Ga23 0.00052 -0.00015 0.00018
Ga24 -0.00153 -0.00382 0.00527
Ga25 -0.00027 -0.00034 0.00088
Ga26 0.00005 -0.00001 -0.00168
Ba1 0.00084 -0.00003 0.00202
Ba2 0.00055 -0.00048 -0.00020
Ba3 0.06820 0.02323 0.00497
Ba4 -0.00217 0.00004 -0.00026
Ba5 -0.00018 0.00000 0.00083
Ba6 -0.00897 -0.00026 -0.00058
Ta1 0.00142 0.00004 0.00236
Ta2 -0.00306 -0.00085 -0.00155
Ta3 -0.00088 -0.00049 0.00135
Ta4 0.00097 -0.00008 -0.00055
Ta5 0.00114 0.00037 -0.00446
Ta6 -0.00084 -0.00001 -0.00136
Ta7 -0.00174 -0.00014 0.00072
Ta8 -0.00023 -0.00011 0.00233

Ba3 moved by 0.01315 0.00721 0.00002
Ga1 0.00127 -0.00021 -0.00036
Ga2 0.00110 -0.00010 -0.00141
Ga3 -0.00115 0.00002 -0.00052
Ga4 0.01485 0.00008 -0.00782
Ga5 0.00729 0.00200 0.00370
Ga6 0.01558 0.00476 -0.00197
Ga7 -0.00212 0.00001 -0.00288
Ga8 -0.00096 0.00001 0.00069
Ga9 -0.00079 0.00026 0.00041
Ga10 0.00852 -0.00040 0.00869
Ga11 -0.00016 -0.00082 -0.00004
Ga12 0.00119 -0.00001 0.00118
Ga13 0.00060 0.00004 -0.00073
Ga14 0.00384 0.00310 0.00614
Ga15 0.00165 0.00005 -0.00027
Ga16 0.00029 0.00000 0.00003
Ga17 -0.00088 0.00077 0.00120
Ga18 -0.00110 0.00000 -0.00055
Ga19 0.00002 0.00002 -0.00062
Ga20 0.00164 0.00275 0.00348
Ga21 0.00323 0.00437 -0.00769
Ga22 0.00069 -0.00002 0.00224
Ga23 0.00077 0.00015 0.00000
Ga24 0.00215 0.00370 -0.00301
Ga25 0.00125 0.00034 0.00060
Ga26 0.00011 0.00001 -0.00186
Ba1 0.00091 0.00003 0.00194
Ba2 0.00026 0.00048 -0.00094
Ba3 -0.06856 -0.02285 -0.00152
Ba4 -0.00155 -0.00003 0.00025
Ba5 -0.00013 0.00000 0.00109
Ba6 0.00886 0.00023 -0.00158
Ta1 0.00141 -0.00003 0.00219
Ta2 0.00409 0.00085 -0.00177
Ta3 0.00015 0.00048 -0.00153
Ta4 0.00020 0.00008 -0.00011
Ta5 -0.00202 -0.00038 0.00316
Ta6 -0.00066 0.00001 -0.00170
Ta7 -0.00212 0.00014 0.00037
Ta8 0.00033 0.00011 0.00151

Ba3 moved by 0.00020 0.00000 -0.01500
Ga1 0.00142 0.00000 0.00177
Ga2 0.00110 0.00000 -0.00127
Ga3 -0.00115 0.00000 -0.00031
Ga4 0.01013 0.00000 -0.00431
Ga5 0.00055 0.00000 -0.00120
Ga6 -0.00107 0.00000 0.00316
Ga7 -0.00204 0.00000 -0.00276
Ga8 -0.00095 0.00000 0.00058
Ga9 -0.00033 0.00000 0.00064
Ga10 -0.01144 0.00000 -0.00971
Ga11 -0.00152 0.00000 0.00194
Ga12 0.00090 0.00000 0.00106
Ga13 0.00065 0.00000 -0.00059
Ga14 -0.00850 0.00000 -0.01143
Ga15 0.00166 0.00000 -0.00030
Ga16 0.00046 0.00000 0.00005
Ga17 0.00110 0.00000 -0.00017
Ga18 -0.00077 0.00000 -0.00041
Ga19 -0.00008 0.00000 -0.00057
Ga20 -0.00246 0.00000 -0.00612
Ga21 0.01081 0.00000 -0.01328
Ga22 0.00052 0.00000 0.00212
Ga23 0.00053 0.00000 0.00022
Ga24 0.00316 0.00000 -0.00584
Ga25 -0.00115 0.00000 0.00018
Ga26 -0.00001 0.00000 -0.00181
Ba1 0.00085 0.00000 0.00196
Ba2 0.00042 0.00000 0.00008
Ba3 0.00195 0.00000 0.05138
Ba4 -0.00191 0.00000 -0.00055
Ba5 -0.00008 0.00000 0.00075
Ba6 -0.00012 0.00000 -0.00230
Ta1 0.00117 0.00000 0.00266
Ta2 0.00277 0.00000 -0.00538
Ta3 -0.00076 0.00000 -0.00576
Ta4 0.00072 0.00000 -0.00125
Ta5 -0.00375 0.00000 0.00595
Ta6 -0.00076 0.00000 -0.00199
Ta7 -0.00185 0.00000 -0.00047
Ta8 -0.00016 0.00000 0.00325

Ba3 moved by -0.00020 0.00000 0.01500
Ga1 0.00076 0.00000 -0.00059
Ga2 0.00109 0.00000 -0.00155
Ga3 -0.00108 0.00000 -0.00076
Ga4 -0.00981 0.00000 0.00447
Ga5 -0.00133 0.00000 0.00018
Ga6 -0.00071 0.00000 -0.00144
Ga7 -0.00227 0.00000 -0.00300
Ga8 -0.00098 0.00000 0.00096
Ga9 -0.00127 0.00000 0.00032
Ga10 0.01063 0.00000 0.00809
Ga11 0.00107 0.00000 -0.00232
Ga12 0.00134 0.00000 0.00078
Ga13 0.00057 0.00000 -0.00066
Ga14 0.01111 0.00000 0.00762
Ga15 0.00146 0.00000 -0.00041
Ga16 0.00032 0.00000 0.00010
Ga17 -0.00299 0.00000 0.00277
Ga18 -0.00145 0.00000 -0.00069
Ga19 0.00031 0.00000 -0.00063
Ga20 0.00286 0.00000 0.00555
Ga21 -0.00768 0.00000 0.01182
Ga22 0.00072 0.00000 0.00242
Ga23 0.00076 0.00000 -0.00002
Ga24 -0.00268 0.00000 0.00827
Ga25 0.00210 0.00000 0.00130
Ga26 0.00017 0.00000 -0.00174
Ba1 0.00091 0.00000 0.00200
Ba2 0.00038 0.00000 -0.00122
Ba3 -0.00321 0.00000 -0.04770
Ba4 -0.00182 0.00000 0.00050
Ba5 -0.00023 0.00000 0.00117
Ba6 0.00003 0.00000 0.00021
Ta1 0.00168 0.00000 0.00187
Ta2 -0.00175 0.00000 0.00208
Ta3 0.00005 0.00000 0.00574
Ta4 0.00044 0.00000 0.00061
Ta5 0.00293 0.00000 -0.00726
Ta6 -0.00074 0.00000 -0.00108
Ta7 -0.00201 0.00000 0.00158
Ta8 0.00030 0.00000 0.00062

Ba4 moved by -0.01315 -0.00721 -0.00002
Ga1 0.00066 -0.00289 0.00290
Ga2 0.00069 0.00031 -0.00140
Ga3 -0.00152 0.00032 -0.00056
Ga4 0.00028 0.00011 -0.00002
Ga5 -0.00047 0.00012 -0.00052
Ga6 -0.00093 0.00002 0.00122
Ga7 -0.00201 -0.00006 -0.00280
Ga8 -0.00113 -0.00228 0.00356
Ga9 -0.00076 0.00000 0.00045
Ga10 -0.00043 0.00002 -0.00079
Ga11 -0.00132 -0.00487 -0.00347
Ga12 -0.00626 0.00037 0.00340
Ga13 0.00082 -0.00001 -0.00070
Ga14 0.00108 0.00031 -0.00206
Ga15 0.00162 0.00002 -0.00034
Ga16 0.00013 0.00008 -0.00021
Ga17 -0.00834 0.00051 -0.00086
Ga18 -0.00783 0.00047 -0.00298
Ga19 0.00022 0.00000 -0.00056
Ga20 0.00016 -0.00002 -0.00035
Ga21 0.00055 -0.00054 -0.00089
Ga22 0.00050 -0.00023 0.00281
Ga23 0.00069 0.00001 0.00014
Ga24 0.00034 -0.00002 0.00087
Ga25 -0.00771 0.00016 0.00329
Ga26 -0.00024 -0.00249 -0.00464
Ba1 -0.00056 -0.00033 0.00196
Ba2 -0.00978 -0.00184 -0.00047
Ba3 -0.00085 0.00003 0.00192
Ba4 0.04483 0.01306 0.00138
Ba5 -0.00021 0.00005 0.00084
Ba6 -0.00104 -0.00037 -0.00138
Ta1 0.00129 0.00003 0.00244
Ta2 0.00049 0.00002 -0.00173
Ta3 -0.00025 -0.00004 -0.00032
Ta4 0.00054 0.00000 -0.00015
Ta5 -0.00060 -0.00001 -0.00111
Ta6 -0.00059 -0.00007 -0.00160
Ta7 -0.00204 0.00001 0.00063
Ta8 -0.00006 0.00004 0.00205

Ba4 moved by 0.01315 0.00721 0.00002
Ga1 0.00154 0.00278 -0.00161
Ga2 0.00148 -0.00031 -0.00143
Ga3 -0.00071 -0.00032 -0.00051
Ga4 0.00014 -0.00011 0.00020
Ga5 -0.00027 -0.00012 -0.00043
Ga6 -0.00100 -0.00002 0.00050
Ga7 -0.00231 0.00006 -0.00298
Ga8 -0.00083 0.00238 -0.00210
Ga9 -0.00085 0.00000 0.00051
Ga10 -0.00066 -0.00002 -0.00102
Ga11 0.00090 0.00502 0.00325
Ga12 0.00871 -0.00039 -0.00175
Ga13 0.00041 0.00001 -0.00054
Ga14 0.00170 -0.00031 -0.00148
Ga15 0.00150 -0.00002 -0.00037
Ga16 0.00066 -0.00009 0.00035
Ga17 0.00660 -0.00053 0.00367
Ga18 0.00544 -0.00046 0.00168
Ga19 0.00001 0.00000 -0.00064
Ga20 0.00020 0.00001 -0.00056
Ga21 0.00244 0.00055 -0.00021
Ga22 0.00074 0.00024 0.00172
Ga23 0.00060 -0.00001 0.00003
Ga24 0.00029 0.00002 0.00128
Ga25 0.00847 -0.00014 -0.00158
Ga26 0.00042 0.00241 0.00102
Ba1 0.00231 0.00033 0.00203
Ba2 0.01057 0.00184 -0.00067
Ba3 -0.00023 -0.00004 0.00201
Ba4 -0.04855 -0.01313 -0.00150
Ba5 -0.00010 -0.00005 0.00109
Ba6 0.00098 0.00037 -0.00075
Ta1 0.00154 -0.00003 0.00211
Ta2 0.00053 -0.00002 -0.00164
Ta3 -0.00048 0.00004 0.00020
Ta4 0.00064 0.00000 -0.00053
Ta5 -0.00025 0.00000 -0.00017
Ta6 -0.00092 0.00007 -0.00147
Ta7 -0.00183 -0.00001 0.00048
Ta8 0.00017 -0.00004 0.00178

Ba4 moved by 0.00020 0.00000 -0.01500
Ga1 0.00521 0.00000 -0.00633
Ga2 0.00148 0.00000 -0.00170
Ga3 -0.00189 0.00000 -0.00080
Ga4 0.00037 0.00000 0.00023
Ga5 -0.00097 0.00000 -0.00122
Ga6 -0.00055 0.00000 -0.00029
Ga7 -0.00218 0.00000 -0.00180
Ga8 0.00503 0.00000 -0.00645
Ga9 -0.00084 0.00000 0.00035
Ga10 -0.00062 0.00000 -0.00038
Ga11 -0.00585 0.00000 -0.00874
Ga12 0.00877 0.00000 -0.00063
Ga13 0.00081 0.00000 -0.00068
Ga14 -0.00118 0.00000 -0.00030
Ga15 0.00174 0.00000 -0.00058
Ga16 -0.00083 0.00000 -0.00027
Ga17 -0.00615 0.00000 -0.00123
Ga18 -0.00746 0.00000 -0.00303
Ga19 0.00004 0.00000 -0.00051
Ga20 0.00023 0.00000 -0.00027
Ga21 0.00216 0.00000 -0.00154
Ga22 0.00157 0.00000 0.00250
Ga23 0.00084 0.00000 -0.00029
Ga24 0.00039 0.00000 0.00070
Ga25 0.00720 0.00000 -0.00200
Ga26 -0.00614 0.00000 -0.00961
Ba1 0.00108 0.00000 -0.00050
Ba2 0.00079 0.00000 0.00095
Ba3 -0.00081 0.00000 0.00144
Ba4 -0.00103 0.00000 0.04330
Ba5 -0.00007 0.00000 0.00131
Ba6 0.00075 0.00000 -0.00339
Ta1 0.00082 0.00000 0.00218
Ta2 0.00091 0.00000 -0.00225
Ta3 -0.00061 0.00000 0.00088
Ta4 0.00090 0.00000 -0.00064
Ta5 -0.00133 0.00000 0.00040
Ta6 -0.00058 0.00000 -0.00115
Ta7 -0.00214 0.00000 0.00074
Ta8 0.00011 0.00000 0.00159

Ba4 moved by -0.00020 0.00000 0.01500
Ga1 -0.00310 0.00000 0.00778
Ga2 0.00071 0.00000 -0.00112
Ga3 -0.00035 0.00000 -0.00026
Ga4 0.00005 0.00000 -0.00004
Ga5 0.00023 0.00000 0.00028
Ga6 -0.00139 0.00000 0.00201
Ga7 -0.00214 0.00000 -0.00395
Ga8 -0.00685 0.00000 0.00778
Ga9 -0.00076 0.00000 0.00062
Ga10 -0.00046 0.00000 -0.00144
Ga11 0.00557 0.00000 0.00866
Ga12 -0.00635 0.00000 0.00241
Ga13 0.00042 0.00000 -0.00057
Ga14 0.00403 0.00000 -0.00325
Ga15 0.00138 0.00000 -0.00014
Ga16 0.00155 0.00000 0.00038
Ga17 0.00435 0.00000 0.00392
Ga18 0.00507 0.00000 0.00185
Ga19 0.00019 0.00000 -0.00069
Ga20 0.00013 0.00000 -0.00064
Ga21 0.00078 0.00000 0.00052
Ga22 -0.00028 0.00000 0.00201
Ga23 0.00046 0.00000 0.00046
Ga24 0.00025 0.00000 0.00146
Ga25 -0.00641 0.00000 0.00360
Ga26 0.00618 0.00000 0.00585
Ba1 0.00068 0.00000 0.00441
Ba2 0.00001 0.00000 -0.00209
Ba3 -0.00024 0.00000 0.00251
Ba4 -0.00275 0.00000 -0.04349
Ba5 -0.00024 0.00000 0.00061
Ba6 -0.00083 0.00000 0.00132
Ta1 0.00201 0.00000 0.00236
Ta2 0.00012 0.00000 -0.00110
Ta3 -0.00012 0.00000 -0.00101
Ta4 0.00027 0.00000 -0.00003
Ta5 0.00049 0.00000 -0.00169
Ta6 -0.00092 0.00000 -0.00191
Ta7 -0.00173 0.00000 0.00037
Ta8 -0.00001 0.00000 0.00225

Ba5 moved by -0.01315 -0.00721 -0.00002
Ga1 0.00105 0.00000 0.00058
Ga2 -0.01463 -0.00543 -0.00347
Ga3 -0.01392 -0.00327 0.00196
Ga4 0.00015 0.00005 -0.00003
Ga5 -0.00030 -0.00002 -0.00047
Ga6 -0.00091 -0.00003 0.00092
Ga7 -0.01130 0.00000 -0.00225
Ga8 -0.00052 0.00055 0.00135
Ga9 -0.00077 -0.00012 -0.00040
Ga10 -0.00058 0.00000 -0.00096
Ga11 -0.00019 0.00001 -0.00025
Ga12 0.00062 -0.00021 0.00117
Ga13 -0.00197 -0.00464 -0.00831
Ga14 0.00140 -0.00001 -0.00178
Ga15 0.00099 0.00030 -0.00105
Ga16 -0.00016 -0.00198 -0.00389
Ga17 -0.00105 -0.00001 0.00137
Ga18 -0.00182 -0.00040 -0.00095
Ga19 0.00008 -0.00396 0.00198
Ga20 0.00020 0.00002 -0.00028
Ga21 0.00151 0.00001 -0.00063
Ga22 -0.00114 -0.00172 0.00818
Ga23 0.00081 -0.00007 0.00047
Ga24 0.00023 -0.00006 0.00098
Ga25 0.00057 0.00001 0.00067
Ga26 0.00014 0.00047 -0.00242
Ba1 -0.00499 -0.00126 0.00235
Ba2 0.00058 -0.00007 -0.00063
Ba3 -0.00056 0.00000 0.00203
Ba4 -0.00192 0.00005 0.00006
Ba5 0.05320 0.02351 0.00236
Ba6 0.00000 0.00002 -0.00103
Ta1 0.00109 -0.00033 -0.00074
Ta2 0.00090 0.00021 -0.00171
Ta3 -0.00036 0.00028 -0.00014
Ta4 0.00078 -0.00127 0.00040
Ta5 -0.00107 0.00005 -0.00113
Ta6 -0.00195 -0.00014 0.00026
Ta7 -0.00349 -0.00030 0.00202
Ta8 -0.00068 -0.00024 0.00338

Ba5 moved by 0.01315 0.00721 0.00002
Ga1 0.00115 0.00000 0.00063
Ga2 0.01722 0.00580 0.00064
Ga3 0.01134 0.00294 -0.00304
Ga4 0.00027 -0.00005 0.00022
Ga5 -0.00043 0.00002 -0.00048
Ga6 -0.00101 0.00003 0.00080
Ga7 0.00741 0.00001 -0.00354
Ga8 -0.00140 -0.00056 0.00020
Ga9 -0.00082 0.00012 0.00137
Ga10 -0.00051 0.00000 -0.00086
Ga11 -0.00024 -0.00001 -0.00013
Ga12 0.00162 0.00022 0.00067
Ga13 0.00314 0.00443 0.00690
Ga14 0.00137 0.00001 -0.00179
Ga15 0.00212 -0.00028 0.00034
Ga16 0.00093 0.00204 0.00411
Ga17 -0.00090 0.00001 0.00125
Ga18 -0.00040 0.00039 -0.00017
Ga19 0.00017 0.00405 -0.00316
Ga20 0.00016 -0.00003 -0.00064
Ga21 0.00147 -0.00001 -0.00045
Ga22 0.00241 0.00162 -0.00355
Ga23 0.00049 0.00008 -0.00028
Ga24 0.00040 0.00006 0.00118
Ga25 0.00041 -0.00001 0.00084
Ga26 0.00000 -0.00046 -0.00111
Ba1 0.00676 0.00126 0.00169
Ba2 0.00023 0.00006 -0.00049
Ba3 -0.00051 0.00000 0.00189
Ba4 -0.00180 -0.00005 -0.00008
Ba5 -0.05411 -0.02348 -0.00050
Ba6 -0.00008 -0.00002 -0.00108
Ta1 0.00188 0.00037 0.00529
Ta2 0.00013 -0.00021 -0.00164
Ta3 -0.00038 -0.00027 0.00002
Ta4 0.00041 0.00126 -0.00109
Ta5 0.00023 -0.00006 -0.00014
Ta6 0.00047 0.00016 -0.00334
Ta7 -0.00037 0.00031 -0.00097
Ta8 0.00080 0.00023 0.00045

Ba5 moved by 0.00020 0.00000 -0.01500
Ga1 0.00111 0.00000 0.00064
Ga2 -0.00370 0.00000 0.00070
Ga3 0.00062 0.00000 0.00140
Ga4 0.00037 0.00000 0.00039
Ga5 -0.00050 0.00000 -0.00053
Ga6 -0.00075 0.00000 0.00103
Ga7 0.00116 0.00000 -0.00342
Ga8 -0.00076 0.00000 0.00342
Ga9 -0.00144 0.00000 0.00115
Ga10 -0.00033 0.00000 -0.00103
Ga11 -0.00030 0.00000 -0.00025
Ga12 -0.00035 0.00000 -0.00064
Ga13 -0.00387 0.00000 -0.00948
Ga14 0.00159 0.00000 -0.00196
Ga15 0.00112 0.00000 0.00064
Ga16 -0.00606 0.00000 -0.00704
Ga17 -0.00084 0.00000 0.00160
Ga18 -0.00006 0.00000 -0.00178
Ga19 0.00371 0.00000 -0.01318
Ga20 0.00030 0.00000 -0.00086
Ga21 0.00141 0.00000 -0.00071
Ga22 0.00886 0.00000 -0.00569
Ga23 0.00048 0.00000 0.00091
Ga24 0.00013 0.00000 0.00069
Ga25 0.00035 0.00000 0.00040
Ga26 0.00048 0.00000 0.00061
Ba1 0.00024 0.00000 -0.00044
Ba2 0.00069 0.00000 0.00066
Ba3 -0.00069 0.00000 0.00175
Ba4 -0.00201 0.00000 0.00035
Ba5 0.00059 0.00000 0.04349
Ba6 -0.00015 0.00000 -0.00093
Ta1 -0.00112 0.00000 0.00231
Ta2 0.00049 0.00000 -0.00126
Ta3 -0.00084 0.00000 0.00024
Ta4 0.00213 0.00000 -0.00574
Ta5 -0.00060 0.00000 -0.00122
Ta6 -0.00053 0.00000 -0.00715
Ta7 -0.00205 0.00000 -0.00056
Ta8 0.00114 0.00000 0.00150

Ba5 moved by -0.00020 0.00000 0.01500
Ga1 0.00109 0.00000 0.00058
Ga2 0.00584 0.00000 -0.00362
Ga3 -0.00277 0.00000 -0.00250
Ga4 0.00005 0.00000 -0.00020
Ga5 -0.00023 0.00000 -0.00042
Ga6 -0.00118 0.00000 0.00069
Ga7 -0.00555 0.00000 -0.00234
Ga8 -0.00119 0.00000 -0.00190
Ga9 -0.00017 0.00000 -0.00018
Ga10 -0.00075 0.00000 -0.00078
Ga11 -0.00013 0.00000 -0.00013
Ga12 0.00262 0.00000 0.00250
Ga13 0.00495 0.00000 0.00806
Ga14 0.00118 0.00000 -0.00160
Ga15 0.00199 0.00000 -0.00136
Ga16 0.00697 0.00000 0.00744
Ga17 -0.00110 0.00000 0.00101
Ga18 -0.00220 0.00000 0.00069
Ga19 -0.00335 0.00000 0.01159
Ga20 0.00006 0.00000 -0.00005
Ga21 0.00158 0.00000 -0.00037
Ga22 -0.00776 0.00000 0.01046
Ga23 0.00083 0.00000 -0.00070
Ga24 0.00051 0.00000 0.00146
Ga25 0.00063 0.00000 0.00111
Ga26 -0.00031 0.00000 -0.00416
Ba1 0.00152 0.00000 0.00441
Ba2 0.00011 0.00000 -0.00180
Ba3 -0.00038 0.00000 0.00218
Ba4 -0.00172 0.00000 -0.00035
Ba5 -0.00088 0.00000 -0.04086
Ba6 0.00008 0.00000 -0.00119
Ta1 0.00400 0.00000 0.00219
Ta2 0.00054 0.00000 -0.00211
Ta3 0.00010 0.00000 -0.00037
Ta4 -0.00094 0.00000 0.00482
Ta5 -0.00025 0.00000 -0.00005
Ta6 -0.00093 0.00000 0.00394
Ta7 -0.00184 0.00000 0.00165
Ta8 -0.00102 0.00000 0.00226

Ba6 moved by -0.01315 -0.00721 -0.00002
Ga1 -0.00720 0.00022 0.00328
Ga2 0.00107 0.00003 -0.00148
Ga3 -0.00115 -0.00001 -0.00055
Ga4 -0.00036 -0.00018 -0.00210
Ga5 -0.00014 -0.00454 0.00652
Ga6 -0.00549 -0.00594 -0.00968
Ga7 -0.00219 -0.00001 -0.00288
Ga8 -0.00097 0.00002 0.00074
Ga9 -0.00087 0.00006 0.00073
Ga10 -0.00090 0.00018 -0.00183
Ga11 -0.00992 0.00045 -0.00546
Ga12 0.00108 -0.00002 0.00082
Ga13 0.00062 -0.00001 -0.00070
Ga14 -0.01169 -0.00339 -0.00057
Ga15 0.00149 0.00002 -0.00035
Ga16 0.00046 0.00000 0.00007
Ga17 -0.00156 -0.00492 -0.00199
Ga18 -0.00102 0.00002 -0.00070
Ga19 0.00005 0.00001 -0.00066
Ga20 0.00022 -0.00003 -0.00027
Ga21 -0.00904 -0.00249 -0.00225
Ga22 0.00052 -0.00001 0.00239
Ga23 0.00052 0.00011 0.00050
Ga24 0.00027 -0.00009 0.00199
Ga25 -0.00024 -0.00349 0.00398
Ga26 -0.00006 0.00002 -0.00190
Ba1 0.00092 0.00000 0.00200
Ba2 -0.00001 -0.00070 -0.00049
Ba3 -0.00942 -0.00023 0.00180
Ba4 -0.00287 -0.00037 0.00067
Ba5 -0.00011 0.00002 0.00086
Ba6 0.05950 0.02627 0.00607
Ta1 0.00149 0.00005 0.00248
Ta2 -0.00061 -0.00076 -0.00169
Ta3 -0.00050 0.00013 0.00046
Ta4 0.00051 0.00006 -0.00073
Ta5 -0.00033 -0.00031 0.00010
Ta6 -0.00081 -0.00018 -0.00122
Ta7 -0.00143 0.00003 0.00044
Ta8 0.00017 -0.00001 0.00159

Ba6 moved by 0.01315 0.00721 0.00002
Ga1 0.00964 -0.00022 -0.00224
Ga2 0.00112 -0.00003 -0.00135
Ga3 -0.00108 0.00001 -0.00051
Ga4 0.00082 0.00017 0.00229
Ga5 -0.00059 0.00441 -0.00737
Ga6 0.00363 0.00622 0.01167
Ga7 -0.00213 0.00001 -0.00288
Ga8 -0.00096 -0.00002 0.00079
Ga9 -0.00072 -0.00006 0.00022
Ga10 -0.00021 -0.00019 0.00003
Ga11 0.00934 -0.00040 0.00482
Ga12 0.00115 0.00002 0.00101
Ga13 0.00060 0.00001 -0.00055
Ga14 0.01489 0.00368 -0.00313
Ga15 0.00163 -0.00002 -0.00036
Ga16 0.00033 0.00000 0.00007
Ga17 -0.00044 0.00479 0.00457
Ga18 -0.00121 -0.00002 -0.00041
Ga19 0.00017 -0.00001 -0.00054
Ga20 0.00016 0.00003 -0.00062
Ga21 0.01174 0.00227 0.00105
Ga22 0.00072 0.00001 0.00215
Ga23 0.00078 -0.00010 -0.00032
Ga24 0.00037 0.00010 0.00020
Ga25 0.00128 0.00361 -0.00249
Ga26 0.00022 -0.00002 -0.00165
Ba1 0.00084 0.00000 0.00196
Ba2 0.00081 0.00071 -0.00063
Ba3 0.00840 0.00026 0.00218
Ba4 -0.00084 0.00037 -0.00068
Ba5 -0.00020 -0.00002 0.00106
Ba6 -0.05997 -0.02656 -0.00795
Ta1 0.00135 -0.00005 0.00207
Ta2 0.00164 0.00076 -0.00168
Ta3 -0.00024 -0.00014 -0.00058
Ta4 0.00067 -0.00006 0.00005
Ta5 -0.00051 0.00032 -0.00134
Ta6 -0.00069 0.00018 -0.00185
Ta7 -0.00244 -0.00003 0.00068
Ta8 -0.00006 0.00001 0.00226

Ba6 moved by 0.00020 0.00000 -0.01500
Ga1 0.00877 0.00000 -0.00393
Ga2 0.00114 0.00000 -0.00135
Ga3 -0.00124 0.00000 -0.00054
Ga4 -0.00381 0.00000 -0.01025
Ga5 0.00492 0.00000 -0.01611
Ga6 -0.01012 0.00000 -0.01003
Ga7 -0.00219 0.00000 -0.00264
Ga8 -0.00080 0.00000 0.00060
Ga9 -0.00057 0.00000 0.00025
Ga10 -0.00095 0.00000 0.00306
Ga11 -0.00758 0.00000 -0.00415
Ga12 0.00107 0.00000 0.00118
Ga13 0.00065 0.00000 -0.00065
Ga14 0.00238 0.00000 -0.00075
Ga15 0.00155 0.00000 -0.00041
Ga16 0.00043 0.00000 0.00013
Ga17 -0.00513 0.00000 -0.00845
Ga18 -0.00097 0.00000 -0.00028
Ga19 0.00007 0.00000 -0.00049
Ga20 -0.00062 0.00000 -0.00205
Ga21 0.00172 0.00000 0.00103
Ga22 0.00058 0.00000 0.00242
Ga23 0.00102 0.00000 0.00049
Ga24 0.00082 0.00000 0.00149
Ga25 0.00430 0.00000 -0.00711
Ga26 -0.00014 0.00000 -0.00196
Ba1 0.00094 0.00000 0.00183
Ba2 0.00071 0.00000 -0.00509
Ba3 0.00017 0.00000 0.00072
Ba4 -0.00220 0.00000 -0.00239
Ba5 -0.00013 0.00000 0.00109
Ba6 0.00683 0.00000 0.06611
Ta1 0.00150 0.00000 0.00215
Ta2 0.00026 0.00000 -0.00534
Ta3 -0.00142 0.00000 0.00089
Ta4 0.00088 0.00000 -0.00051
Ta5 -0.00091 0.00000 -0.00001
Ta6 -0.00082 0.00000 -0.00167
Ta7 -0.00135 0.00000 0.00115
Ta8 0.00024 0.00000 0.00155

Ba6 moved by -0.00020 0.00000 0.01500
Ga1 -0.00639 0.00000 0.00507
Ga2 0.00104 0.00000 -0.00147
Ga3 -0.00099 0.00000 -0.00052
Ga4 0.00445 0.00000 0.01093
Ga5 -0.00584 0.00000 0.01552
Ga6 0.00844 0.00000 0.01192
Ga7 -0.00212 0.00000 -0.00313
Ga8 -0.00113 0.00000 0.00094
Ga9 -0.00103 0.00000 0.00071
Ga10 -0.00013 0.00000 -0.00491
Ga11 0.00696 0.00000 0.00370
Ga12 0.00117 0.00000 0.00066
Ga13 0.00058 0.00000 -0.00060
Ga14 0.00031 0.00000 -0.00276
Ga15 0.00157 0.00000 -0.00030
Ga16 0.00037 0.00000 0.00002
Ga17 0.00297 0.00000 0.01088
Ga18 -0.00125 0.00000 -0.00082
Ga19 0.00015 0.00000 -0.00071
Ga20 0.00099 0.00000 0.00120
Ga21 0.00131 0.00000 -0.00210
Ga22 0.00065 0.00000 0.00212
Ga23 0.00028 0.00000 -0.00032
Ga24 -0.00018 0.00000 0.00068
Ga25 -0.00311 0.00000 0.00842
Ga26 0.00029 0.00000 -0.00158
Ba1 0.00082 0.00000 0.00213
Ba2 0.00011 0.00000 0.00382
Ba3 -0.00125 0.00000 0.00320
Ba4 -0.00153 0.00000 0.00235
Ba5 -0.00018 0.00000 0.00082
Ba6 -0.00713 0.00000 -0.06872
Ta1 0.00136 0.00000 0.00239
Ta2 0.00077 0.00000 0.00201
Ta3 0.00070 0.00000 -0.00103
Ta4 0.00028 0.00000 -0.00016
Ta5 0.00008 0.00000 -0.00123
Ta6 -0.00070 0.00000 -0.00139
Ta7 -0.00254 0.00000 -0.00005
Ta8 -0.00012 0.00000 0.00230

Ta1 moved by -0.01315 -0.00721 -0.00002
Ga1 0.00101 0.00007 0.00054
Ga2 -0.01044 0.00408 0.01583
Ga3 -0.00935 0.00087 -0.01563
Ga4 0.00007 0.00020 0.00035
Ga5 -0.00054 0.00008 -0.00091
Ga6 -0.00082 0.00006 0.00077
Ga7 0.00504 -0.05326 -0.00699
Ga8 -0.00178 -0.00022 0.00103
Ga9 -0.00074 -0.00006 -0.00090
Ga10 -0.00030 0.00031 -0.00041
Ga11 -0.00013 -0.00012 -0.00011
Ga12 0.00025 -0.00014 0.00233
Ga13 -0.02187 0.00100 0.00272
Ga14 0.00114 0.00006 -0.00169
Ga15 -0.01001 -0.01768 0.01177
Ga16 0.00285 -0.00081 -0.00264
Ga17 -0.00098 0.00008 0.00153
Ga18 -0.00097 0.00008 -0.00067
Ga19 -0.03416 -0.00125 -0.00514
Ga20 -0.00036 0.00006 -0.00012
Ga21 0.00166 -0.00009 -0.00032
Ga22 0.00045 -0.00110 0.00762
Ga23 0.00082 0.00055 -0.00028
Ga24 0.00058 -0.00028 0.00140
Ga25 0.00042 -0.00007 0.00066
Ga26 0.00004 -0.00004 -0.00168
Ba1 0.00018 -0.00105 0.00153
Ba2 0.00000 -0.00006 -0.00076
Ba3 -0.00053 0.00003 0.00173
Ba4 -0.00199 0.00003 -0.00054
Ba5 -0.00055 -0.00039 -0.00132
Ba6 0.00004 0.00005 -0.00100
Ta1 0.15288 0.11532 0.01976
Ta2 0.00198 0.00191 0.00228
Ta3 -0.00159 0.00077 0.00041
Ta4 -0.01321 -0.00017 -0.00757
Ta5 0.00037 -0.00093 -0.00274
Ta6 -0.04187 -0.03856 -0.02062
Ta7 -0.01603 -0.00331 0.00984
Ta8 -0.00157 -0.00601 -0.01009

Ta1 moved by 0.01315 0.00721 0.00002
Ga1 0.00118 -0.00007 0.00067
Ga2 0.01264 -0.00402 -0.01841
Ga3 0.00720 -0.00081 0.01497
Ga4 0.00035 -0.00019 -0.00016
Ga5 -0.00021 -0.00008 -0.00004
Ga6 -0.00109 -0.00006 0.00094
Ga7 -0.00959 0.05305 0.00194
Ga8 -0.00018 0.00021 0.00054
Ga9 -0.00085 0.00010 0.00183
Ga10 -0.00077 -0.00030 -0.00137
Ga11 -0.00030 0.00012 -0.00026
Ga12 0.00196 0.00015 -0.00048
Ga13 0.02447 -0.00106 -0.00418
Ga14 0.00163 -0.00007 -0.00187
Ga15 0.01357 0.01889 -0.01278
Ga16 -0.00204 0.00080 0.00290
Ga17 -0.00097 -0.00008 0.00109
Ga18 -0.00125 -0.00010 -0.00042
Ga19 0.03196 0.00134 0.00357
Ga20 0.00073 -0.00005 -0.00085
Ga21 0.00132 0.00010 -0.00077
Ga22 0.00083 0.00109 -0.00308
Ga23 0.00045 -0.00054 0.00052
Ga24 0.00002 0.00026 0.00074
Ga25 0.00058 0.00007 0.00084
Ga26 0.00016 0.00007 -0.00185
Ba1 0.00159 0.00107 0.00242
Ba2 0.00083 0.00007 -0.00039
Ba3 -0.00054 -0.00004 0.00218
Ba4 -0.00174 -0.00003 0.00050
Ba5 0.00024 0.00031 0.00318
Ba6 -0.00011 -0.00005 -0.00112
Ta1 -0.14893 -0.11465 -0.01359
Ta2 -0.00091 -0.00186 -0.00556
Ta3 0.00071 -0.00077 -0.00064
Ta4 0.01439 0.00009 0.00670
Ta5 -0.00118 0.00094 0.00154
Ta6 0.03958 0.03688 0.01619
Ta7 0.01247 0.00322 -0.00955
Ta8 0.00181 0.00603 0.01409

Ta1 moved by 0.00020 0.00000 -0.01500
Ga1 0.00098 0.00000 0.00071
Ga2 0.03344 0.00000 -0.05214
Ga3 -0.02345 0.00000 -0.01192
Ga4 -0.00023 0.00000 -0.00044
Ga5 0.00025 0.00000 -0.00038
Ga6 -0.00162 0.00000 0.00060
Ga7 -0.00100 0.00000 -0.02802
Ga8 -0.00151 0.00000 0.00099
Ga9 0.00153 0.00000 -0.00276
Ga10 -0.00074 0.00000 -0.00038
Ga11 -0.00018 0.00000 -0.00006
Ga12 0.00206 0.00000 -0.00021
Ga13 0.00075 0.00000 -0.00037
Ga14 0.00168 0.00000 -0.00163
Ga15 0.00973 0.00000 -0.00868
Ga16 -0.00300 0.00000 0.00244
Ga17 -0.00098 0.00000 0.00102
Ga18 -0.00134 0.00000 -0.00076
Ga19 -0.01337 0.00000 -0.00602
Ga20 -0.00027 0.00000 0.00075
Ga21 0.00124 0.00000 -0.00074
Ga22 0.00283 0.00000 0.00547
Ga23 0.00460 0.00000 -0.00007
Ga24 -0.00012 0.00000 0.00131
Ga25 0.00057 0.00000 0.00034
Ga26 0.00070 0.00000 -0.00172
Ba1 0.00086 0.00000 0.00160
Ba2 0.00021 0.00000 -0.00004
Ba3 -0.00043 0.00000 0.00236
Ba4 -0.00167 0.00000 -0.00009
Ba5 -0.00363 0.00000 0.00102
Ba6 0.00020 0.00000 -0.00117
Ta1 0.01830 0.00000 0.22038
Ta2 0.00048 0.00000 -0.00900
Ta3 -0.00202 0.00000 0.00028
Ta4 0.00064 0.00000 -0.00561
Ta5 -0.00284 0.00000 0.00060
Ta6 -0.02732 0.00000 -0.05951
Ta7 0.00738 0.00000 -0.04047
Ta8 -0.00268 0.00000 -0.00769

Ta1 moved by -0.00020 0.00000 0.01500
Ga1 0.00123 0.00000 0.00050
Ga2 -0.03274 0.00000 0.05223
Ga3 0.02163 0.00000 0.01107
Ga4 0.00067 0.00000 0.00067
Ga5 -0.00098 0.00000 -0.00056
Ga6 -0.00031 0.00000 0.00112
Ga7 -0.00330 0.00000 0.02274
Ga8 -0.00042 0.00000 0.00058
Ga9 -0.00315 0.00000 0.00355
Ga10 -0.00031 0.00000 -0.00138
Ga11 -0.00026 0.00000 -0.00030
Ga12 0.00014 0.00000 0.00200
Ga13 0.00052 0.00000 -0.00104
Ga14 0.00111 0.00000 -0.00195
Ga15 -0.00645 0.00000 0.00807
Ga16 0.00377 0.00000 -0.00226
Ga17 -0.00096 0.00000 0.00159
Ga18 -0.00084 0.00000 -0.00034
Ga19 0.01351 0.00000 0.00513
Ga20 0.00063 0.00000 -0.00160
Ga21 0.00173 0.00000 -0.00036
Ga22 -0.00157 0.00000 -0.00097
Ga23 -0.00329 0.00000 0.00022
Ga24 0.00069 0.00000 0.00089
Ga25 0.00041 0.00000 0.00117
Ga26 -0.00054 0.00000 -0.00180
Ba1 0.00088 0.00000 0.00222
Ba2 0.00061 0.00000 -0.00107
Ba3 -0.00063 0.00000 0.00156
Ba4 -0.00205 0.00000 0.00006
Ba5 0.00324 0.00000 0.00093
Ba6 -0.00026 0.00000 -0.00094
Ta1 -0.01440 0.00000 -0.21492
Ta2 0.00058 0.00000 0.00550
Ta3 0.00119 0.00000 -0.00071
Ta4 0.00072 0.00000 0.00525
Ta5 0.00200 0.00000 -0.00220
Ta6 0.02444 0.00000 0.05471
Ta7 -0.00982 0.00000 0.03880
Ta8 0.00261 0.00000 0.01185

Ta2 moved by -0.01315 -0.00721 -0.00002
Ga1 0.00107 0.00001 0.00049
Ga2 0.00055 -0.00021 -0.00172
Ga3 -0.00090 0.00006 -0.00102
Ga4 0.00226 -0.00352 0.00867
Ga5 -0.00072 -0.00077 -0.00135
Ga6 0.00280 0.00268 0.00015
Ga7 -0.00275 0.00030 -0.00301
Ga8 -0.00093 0.00004 0.00087
Ga9 -0.00580 -0.02422 0.01549
Ga10 -0.01221 -0.01790 -0.01365
Ga11 -0.00023 0.00026 -0.00015
Ga12 0.00107 -0.00005 0.00080
Ga13 0.00094 -0.00001 -0.00096
Ga14 0.00109 0.00034 -0.00066
Ga15 0.00152 0.00104 -0.00057
Ga16 0.00041 0.00005 0.00001
Ga17 -0.00088 -0.00026 0.00122
Ga18 -0.00110 0.00004 -0.00073
Ga19 0.00046 -0.00074 -0.00187
Ga20 -0.02304 0.00781 -0.00835
Ga21 0.00041 -0.00008 -0.00080
Ga22 0.00068 -0.00008 0.00224
Ga23 0.00465 -0.00086 0.00002
Ga24 -0.02606 0.00142 0.00827
Ga25 0.00080 -0.00014 0.00003
Ga26 0.00015 -0.00008 -0.00169
Ba1 0.00090 -0.00004 0.00207
Ba2 0.00042 0.00008 -0.00029
Ba3 -0.00411 -0.00085 0.00387
Ba4 -0.00188 0.00002 0.00033
Ba5 0.00024 0.00020 0.00093
Ba6 -0.00117 -0.00077 -0.00131
Ta1 0.00288 0.00189 0.00220
Ta2 0.13545 0.06544 0.00919
Ta3 -0.00704 0.00674 -0.00142
Ta4 -0.00478 0.00097 -0.00588
Ta5 -0.05183 -0.03215 -0.01155
Ta6 -0.00272 -0.00351 0.00405
Ta7 -0.01035 -0.00295 -0.01489
Ta8 -0.00023 -0.00019 0.01096

Ta2 moved by 0.01315 0.00721 0.00002
Ga1 0.00111 -0.00001 0.00073
Ga2 0.00165 0.00021 -0.00110
Ga3 -0.00134 -0.00007 -0.00003
Ga4 -0.00195 0.00365 -0.00852
Ga5 -0.00026 0.00071 0.00021
Ga6 -0.00475 -0.00267 0.00163
Ga7 -0.00159 -0.00028 -0.00279
Ga8 -0.00100 -0.00003 0.00068
Ga9 0.00399 0.02339 -0.01398
Ga10 0.01065 0.01705 0.01126
Ga11 -0.00019 -0.00025 -0.00022
Ga12 0.00117 0.00005 0.00104
Ga13 0.00027 0.00000 -0.00033
Ga14 0.00168 -0.00035 -0.00291
Ga15 0.00160 -0.00102 -0.00010
Ga16 0.00037 -0.00005 0.00013
Ga17 -0.00107 0.00025 0.00139
Ga18 -0.00112 -0.00004 -0.00038
Ga19 -0.00022 0.00076 0.00067
Ga20 0.02212 -0.00747 0.00706
Ga21 0.00261 0.00009 -0.00027
Ga22 0.00057 0.00008 0.00230
Ga23 -0.00329 0.00097 0.00017
Ga24 0.02821 -0.00162 -0.00661
Ga25 0.00017 0.00014 0.00152
Ga26 0.00002 0.00008 -0.00185
Ba1 0.00085 0.00005 0.00190
Ba2 0.00038 -0.00008 -0.00087
Ba3 0.00304 0.00085 0.00001
Ba4 -0.00184 -0.00002 -0.00036
Ba5 -0.00053 -0.00021 0.00097
Ba6 0.00108 0.00074 -0.00083
Ta1 -0.00003 -0.00189 0.00227
Ta2 -0.13590 -0.06662 -0.01287
Ta3 0.00688 -0.00649 0.00130
Ta4 0.00601 -0.00101 0.00516
Ta5 0.05295 0.03444 0.01169
Ta6 0.00115 0.00346 -0.00698
Ta7 0.00645 0.00304 0.01584
Ta8 0.00011 0.00016 -0.00695

Ta2 moved by 0.00020 0.00000 -0.01500
Ga1 0.00091 0.00000 0.00090
Ga2 0.00136 0.00000 -0.00102
Ga3 -0.00164 0.00000 -0.00093
Ga4 0.00668 0.00000 -0.00971
Ga5 -0.00167 0.00000 -0.01519
Ga6 -0.00500 0.00000 0.00454
Ga7 -0.00107 0.00000 -0.00293
Ga8 -0.00108 0.00000 0.00054
Ga9 0.00976 0.00000 -0.02017
Ga10 -0.01015 0.00000 0.00060
Ga11 -0.00074 0.00000 0.00115
Ga12 0.00137 0.00000 0.00090
Ga13 -0.00109 0.00000 -0.00273
Ga14 0.00269 0.00000 -0.00439
Ga15 0.00239 0.00000 -0.00104
Ga16 0.00025 0.00000 0.00019
Ga17 -0.00011 0.00000 0.00103
Ga18 -0.00139 0.00000 -0.00042
Ga19 -0.00086 0.00000 0.00070
Ga20 -0.00495 0.00000 0.00217
Ga21 0.00123 0.00000 -0.00122
Ga22 0.00027 0.00000 0.00260
Ga23 0.00552 0.00000 0.00328
Ga24 0.01601 0.00000 -0.00003
Ga25 -0.00024 0.00000 0.00136
Ga26 0.00005 0.00000 -0.00162
Ba1 0.00106 0.00000 0.00179
Ba2 0.00027 0.00000 -0.00050
Ba3 -0.00036 0.00000 -0.00181
Ba4 -0.00191 0.00000 -0.00059
Ba5 -0.00021 0.00000 0.00139
Ba6 -0.00001 0.00000 -0.00469
Ta1 0.00580 0.00000 -0.00486
Ta2 0.01015 0.00000 0.16507
Ta3 -0.00200 0.00000 -0.00380
Ta4 -0.00133 0.00000 -0.00131
Ta5 -0.01700 0.00000 -0.02425
Ta6 -0.00086 0.00000 -0.01167
Ta7 -0.01670 0.00000 -0.06458
Ta8 0.00462 0.00000 -0.00874

Ta2 moved by -0.00020 0.00000 0.01500
Ga1 0.00119 0.00000 0.00035
Ga2 0.00081 0.00000 -0.00185
Ga3 -0.00059 0.00000 -0.00011
Ga4 -0.00589 0.00000 0.00974
Ga5 0.00024 0.00000 0.01289
Ga6 0.00312 0.00000 -0.00284
Ga7 -0.00324 0.00000 -0.00284
Ga8 -0.00086 0.00000 0.00101
Ga9 -0.01165 0.00000 0.02146
Ga10 0.00882 0.00000 -0.00273
Ga11 0.00034 0.00000 -0.00145
Ga12 0.00086 0.00000 0.00092
Ga13 0.00232 0.00000 0.00144
Ga14 0.00013 0.00000 0.00087
Ga15 0.00088 0.00000 0.00049
Ga16 0.00054 0.00000 -0.00006
Ga17 -0.00181 0.00000 0.00151
Ga18 -0.00082 0.00000 -0.00069
Ga19 0.00109 0.00000 -0.00187
Ga20 0.00549 0.00000 -0.00320
Ga21 0.00182 0.00000 0.00026
Ga22 0.00097 0.00000 0.00193
Ga23 -0.00434 0.00000 -0.00315
Ga24 -0.01524 0.00000 0.00219
Ga25 0.00123 0.00000 0.00009
Ga26 0.00011 0.00000 -0.00192
Ba1 0.00071 0.00000 0.00218
Ba2 0.00052 0.00000 -0.00061
Ba3 -0.00073 0.00000 0.00570
Ba4 -0.00181 0.00000 0.00057
Ba5 -0.00011 0.00000 0.00054
Ba6 -0.00005 0.00000 0.00266
Ta1 -0.00311 0.00000 0.00952
Ta2 -0.01037 0.00000 -0.17250
Ta3 0.00119 0.00000 0.00348
Ta4 0.00243 0.00000 0.00062
Ta5 0.01672 0.00000 0.02322
Ta6 -0.00082 0.00000 0.00870
Ta7 0.01454 0.00000 0.07068
Ta8 -0.00463 0.00000 0.01280

Ta3 moved by -0.01315 -0.00721 -0.00002
Ga1 0.00092 -0.00011 0.00044
Ga2 0.00144 0.00055 -0.00137
Ga3 -0.00095 -0.00018 -0.00045
Ga4 0.00228 0.00038 -0.00155
Ga5 -0.00381 0.00182 -0.00051
Ga6 -0.00124 -0.00126 0.00192
Ga7 -0.00185 0.00034 0.00000
Ga8 -0.00104 -0.00013 0.00085
Ga9 -0.03192 -0.00039 -0.00791
Ga10 -0.01082 0.00362 0.01226
Ga11 -0.00032 0.00005 0.00034
Ga12 0.00107 0.00002 0.00107
Ga13 -0.00055 -0.00036 -0.00083
Ga14 0.00086 -0.00017 -0.00236
Ga15 0.00117 0.00059 -0.00379
Ga16 -0.00013 0.00018 0.00024
Ga17 -0.00042 -0.00011 0.00066
Ga18 -0.00115 -0.00004 -0.00060
Ga19 0.00167 -0.00035 -0.00089
Ga20 0.00621 -0.03584 0.00924
Ga21 0.00153 -0.00007 0.00023
Ga22 0.00104 0.00009 0.00214
Ga23 -0.00996 -0.01702 0.01026
Ga24 -0.00072 0.00160 0.00574
Ga25 0.00012 0.00027 0.00099
Ga26 0.00030 0.00011 -0.00158
Ba1 0.00070 -0.00018 0.00150
Ba2 -0.00002 0.00002 -0.00038
Ba3 -0.00107 -0.00050 0.00162
Ba4 -0.00175 -0.00004 -0.00021
Ba5 -0.00014 0.00028 0.00055
Ba6 -0.00016 0.00014 -0.00197
Ta1 0.00025 0.00081 0.00083
Ta2 -0.00681 0.00661 -0.00314
Ta3 0.14852 0.08366 -0.00243
Ta4 -0.00814 0.00023 0.01369
Ta5 -0.04069 -0.01288 -0.00516
Ta6 -0.00097 -0.00663 -0.00874
Ta7 -0.01096 -0.00050 -0.00378
Ta8 -0.03251 -0.02458 -0.01694

Ta3 moved by 0.01315 0.00721 0.00002
Ga1 0.00128 0.00011 0.00078
Ga2 0.00075 -0.00052 -0.00143
Ga3 -0.00130 0.00017 -0.00063
Ga4 -0.00182 -0.00035 0.00178
Ga5 0.00312 -0.00186 -0.00053
Ga6 -0.00068 0.00126 -0.00027
Ga7 -0.00254 -0.00039 -0.00582
Ga8 -0.00087 0.00013 0.00068
Ga9 0.03234 0.00028 0.00947
Ga10 0.01030 -0.00354 -0.01466
Ga11 -0.00010 -0.00005 -0.00071
Ga12 0.00115 -0.00002 0.00076
Ga13 0.00181 0.00036 -0.00046
Ga14 0.00195 0.00017 -0.00120
Ga15 0.00194 -0.00057 0.00306
Ga16 0.00091 -0.00018 -0.00011
Ga17 -0.00154 0.00012 0.00195
Ga18 -0.00106 0.00004 -0.00051
Ga19 -0.00146 0.00036 -0.00025
Ga20 -0.00546 0.03689 -0.01062
Ga21 0.00146 0.00007 -0.00133
Ga22 0.00020 -0.00008 0.00241
Ga23 0.01075 0.01589 -0.00950
Ga24 0.00088 -0.00173 -0.00383
Ga25 0.00087 -0.00027 0.00051
Ga26 -0.00015 -0.00011 -0.00197
Ba1 0.00106 0.00019 0.00245
Ba2 0.00082 -0.00002 -0.00075
Ba3 -0.00005 0.00047 0.00235
Ba4 -0.00198 0.00004 0.00021
Ba5 -0.00016 -0.00028 0.00137
Ba6 0.00010 -0.00013 -0.00011
Ta1 0.00254 -0.00074 0.00368
Ta2 0.00712 -0.00663 -0.00015
Ta3 -0.14939 -0.08485 0.00076
Ta4 0.00904 -0.00009 -0.01372
Ta5 0.03800 0.01271 0.00372
Ta6 -0.00040 0.00659 0.00582
Ta7 0.00724 0.00049 0.00504
Ta8 0.03333 0.02608 0.02174

Ta3 moved by 0.00020 0.00000 -0.01500
Ga1 0.00165 0.00000 0.00044
Ga2 -0.00065 0.00000 -0.00160
Ga3 -0.00086 0.00000 -0.00075
Ga4 -0.00614 0.00000 -0.00198
Ga5 0.00600 0.00000 -0.00360
Ga6 0.00000 0.00000 0.00086
Ga7 -0.00133 0.00000 -0.00242
Ga8 -0.00112 0.00000 0.00057
Ga9 -0.01675 0.00000 -0.00651
Ga10 0.01045 0.00000 -0.01746
Ga11 -0.00082 0.00000 -0.00088
Ga12 0.00139 0.00000 0.00065
Ga13 0.00091 0.00000 -0.00234
Ga14 0.00182 0.00000 -0.00170
Ga15 0.00573 0.00000 -0.00136
Ga16 0.00034 0.00000 0.00002
Ga17 -0.00120 0.00000 0.00239
Ga18 -0.00116 0.00000 -0.00085
Ga19 -0.00108 0.00000 -0.00337
Ga20 0.01250 0.00000 -0.01979
Ga21 0.00079 0.00000 -0.00168
Ga22 0.00039 0.00000 0.00236
Ga23 0.00989 0.00000 -0.00676
Ga24 -0.00580 0.00000 0.00226
Ga25 0.00111 0.00000 0.00010
Ga26 0.00000 0.00000 -0.00170
Ba1 0.00096 0.00000 0.00100
Ba2 0.00099 0.00000 -0.00007
Ba3 0.00114 0.00000 -0.00385
Ba4 -0.00216 0.00000 0.00094
Ba5 -0.00023 0.00000 0.00128
Ba6 0.00058 0.00000 -0.00007
Ta1 0.00207 0.00000 0.00282
Ta2 -0.00093 0.00000 -0.00532
Ta3 -0.00528 0.00000 0.17433
Ta4 0.01138 0.00000 -0.04232
Ta5 0.00305 0.00000 -0.00506
Ta6 -0.00447 0.00000 -0.01215
Ta7 -0.00445 0.00000 -0.00497
Ta8 -0.01871 0.00000 -0.04148

Ta3 moved by -0.00020 0.00000 0.01500
Ga1 0.00056 0.00000 0.00076
Ga2 0.00287 0.00000 -0.00118
Ga3 -0.00141 0.00000 -0.00028
Ga4 0.00648 0.00000 0.00214
Ga5 -0.00658 0.00000 0.00262
Ga6 -0.00183 0.00000 0.00083
Ga7 -0.00304 0.00000 -0.00339
Ga8 -0.00080 0.00000 0.00096
Ga9 0.01561 0.00000 0.00732
Ga10 -0.01090 0.00000 0.01514
Ga11 0.00037 0.00000 0.00053
Ga12 0.00084 0.00000 0.00116
Ga13 0.00038 0.00000 0.00097
Ga14 0.00100 0.00000 -0.00185
Ga15 -0.00267 0.00000 0.00062
Ga16 0.00049 0.00000 0.00013
Ga17 -0.00072 0.00000 0.00026
Ga18 -0.00106 0.00000 -0.00027
Ga19 0.00134 0.00000 0.00235
Ga20 -0.01176 0.00000 0.01856
Ga21 0.00216 0.00000 0.00051
Ga22 0.00082 0.00000 0.00220
Ga23 -0.00868 0.00000 0.00687
Ga24 0.00614 0.00000 -0.00022
Ga25 -0.00011 0.00000 0.00136
Ga26 0.00015 0.00000 -0.00185
Ba1 0.00079 0.00000 0.00300
Ba2 -0.00017 0.00000 -0.00105
Ba3 -0.00218 0.00000 0.00759
Ba4 -0.00157 0.00000 -0.00095
Ba5 -0.00004 0.00000 0.00066
Ba6 -0.00061 0.00000 -0.00204
Ta1 0.00085 0.00000 0.00177
Ta2 0.00194 0.00000 0.00195
Ta3 0.00348 0.00000 -0.17817
Ta4 -0.01157 0.00000 0.04533
Ta5 -0.00367 0.00000 0.00353
Ta6 0.00323 0.00000 0.00935
Ta7 0.00030 0.00000 0.00618
Ta8 0.01957 0.00000 0.04656

Ta4 moved by -0.01315 -0.00721 -0.00002
Ga1 0.00114 -0.00002 0.00070
Ga2 0.00103 -0.00020 -0.00053
Ga3 -0.00119 -0.00009 -0.00053
Ga4 -0.00087 0.00069 -0.00054
Ga5 -0.00053 -0.00096 -0.00058
Ga6 -0.00119 -0.00021 0.00123
Ga7 -0.00286 -0.00039 -0.00495
Ga8 -0.00111 0.00000 0.00072
Ga9 -0.00529 -0.00052 -0.00076
Ga10 -0.00250 -0.00008 0.00091
Ga11 -0.00017 -0.00004 -0.00039
Ga12 0.00137 0.00005 0.00087
Ga13 -0.00576 -0.00287 0.00274
Ga14 0.00127 0.00011 -0.00209
Ga15 -0.03845 0.00097 0.01902
Ga16 0.00056 0.00003 -0.00074
Ga17 -0.00104 0.00005 0.00131
Ga18 -0.00130 -0.00004 -0.00048
Ga19 -0.01640 -0.01417 -0.01186
Ga20 -0.00111 0.00046 0.00118
Ga21 0.00179 -0.00004 -0.00045
Ga22 0.00055 -0.00008 0.00165
Ga23 0.00288 -0.04139 -0.00590
Ga24 0.00026 -0.00130 0.00113
Ga25 0.00028 0.00000 0.00070
Ga26 0.00010 0.00007 -0.00199
Ba1 0.00121 0.00006 0.00176
Ba2 0.00059 0.00003 -0.00076
Ba3 -0.00015 -0.00008 0.00209
Ba4 -0.00192 0.00000 0.00027
Ba5 0.00004 -0.00128 0.00224
Ba6 -0.00012 0.00006 -0.00081
Ta1 -0.01238 -0.00010 0.00219
Ta2 -0.00491 0.00097 -0.00339
Ta3 -0.00873 0.00012 0.00932
Ta4 0.14043 0.06274 -0.00711
Ta5 -0.00493 0.00242 -0.00489
Ta6 -0.02616 -0.00109 -0.00501
Ta7 0.00024 0.00192 0.00048
Ta8 -0.01468 -0.00580 0.00322

Ta4 moved by 0.01315 0.00721 0.00002
Ga1 0.00105 0.00003 0.00052
Ga2 0.00118 0.00019 -0.00227
Ga3 -0.00105 0.00009 -0.00056
Ga4 0.00125 -0.00070 0.00076
Ga5 -0.00022 0.00095 -0.00037
Ga6 -0.00072 0.00021 0.00051
Ga7 -0.00150 0.00039 -0.00084
Ga8 -0.00083 0.00000 0.00083
Ga9 0.00372 0.00049 0.00158
Ga10 0.00138 0.00006 -0.00269
Ga11 -0.00026 0.00004 0.00003
Ga12 0.00085 -0.00006 0.00094
Ga13 0.00677 0.00252 -0.00363
Ga14 0.00151 -0.00012 -0.00147
Ga15 0.03951 -0.00075 -0.01862
Ga16 0.00023 -0.00002 0.00087
Ga17 -0.00090 -0.00005 0.00129
Ga18 -0.00092 0.00003 -0.00062
Ga19 0.01695 0.01522 0.01129
Ga20 0.00147 -0.00045 -0.00209
Ga21 0.00121 0.00004 -0.00062
Ga22 0.00069 0.00008 0.00289
Ga23 -0.00163 0.04090 0.00536
Ga24 0.00033 0.00130 0.00104
Ga25 0.00071 0.00001 0.00079
Ga26 0.00007 -0.00007 -0.00155
Ba1 0.00054 -0.00008 0.00222
Ba2 0.00023 -0.00003 -0.00037
Ba3 -0.00091 0.00008 0.00184
Ba4 -0.00182 0.00000 -0.00028
Ba5 -0.00033 0.00126 -0.00044
Ba6 0.00004 -0.00006 -0.00133
Ta1 0.01524 0.00016 0.00265
Ta2 0.00589 -0.00101 0.00005
Ta3 0.00844 -0.00021 -0.01045
Ta4 -0.13968 -0.06319 0.00581
Ta5 0.00406 -0.00241 0.00319
Ta6 0.02653 0.00096 0.00221
Ta7 -0.00381 -0.00184 0.00071
Ta8 0.01474 0.00605 0.00080

Ta4 moved by 0.00020 0.00000 -0.01500
Ga1 0.00117 0.00000 0.00069
Ga2 0.00245 0.00000 0.00077
Ga3 -0.00227 0.00000 0.00123
Ga4 -0.00147 0.00000 -0.00124
Ga5 -0.00065 0.00000 0.00034
Ga6 -0.00179 0.00000 0.00140
Ga7 -0.00307 0.00000 -0.00140
Ga8 -0.00117 0.00000 0.00030
Ga9 0.00083 0.00000 0.00092
Ga10 0.00048 0.00000 -0.00298
Ga11 -0.00018 0.00000 -0.00021
Ga12 0.00151 0.00000 0.00107
Ga13 0.00290 0.00000 -0.00520
Ga14 0.00149 0.00000 -0.00218
Ga15 0.01670 0.00000 -0.00712
Ga16 0.00068 0.00000 0.00011
Ga17 -0.00088 0.00000 0.00102
Ga18 -0.00166 0.00000 -0.00044
Ga19 -0.01043 0.00000 -0.00858
Ga20 0.00300 0.00000 -0.00348
Ga21 0.00242 0.00000 -0.00029
Ga22 0.00134 0.00000 0.00235
Ga23 -0.01029 0.00000 -0.03491
Ga24 0.00083 0.00000 -0.00305
Ga25 0.00006 0.00000 0.00157
Ga26 0.00033 0.00000 -0.00228
Ba1 0.00086 0.00000 0.00206
Ba2 -0.00002 0.00000 -0.00099
Ba3 -0.00079 0.00000 0.00102
Ba4 -0.00164 0.00000 -0.00031
Ba5 0.00067 0.00000 -0.00426
Ba6 -0.00048 0.00000 -0.00124
Ta1 -0.00636 0.00000 -0.00328
Ta2 -0.00573 0.00000 -0.00270
Ta3 0.01621 0.00000 -0.04561
Ta4 -0.00935 0.00000 0.14353
Ta5 -0.00163 0.00000 -0.00874
Ta6 0.00596 0.00000 -0.01647
Ta7 0.00210 0.00000 -0.00157
Ta8 -0.00213 0.00000 0.00017

Ta4 moved by -0.00020 0.00000 0.01500
Ga1 0.00100 0.00000 0.00055
Ga2 -0.00015 0.00000 -0.00350
Ga3 -0.00018 0.00000 -0.00222
Ga4 0.00180 0.00000 0.00140
Ga5 -0.00011 0.00000 -0.00132
Ga6 -0.00014 0.00000 0.00034
Ga7 -0.00129 0.00000 -0.00437
Ga8 -0.00078 0.00000 0.00126
Ga9 -0.00230 0.00000 0.00011
Ga10 -0.00158 0.00000 0.00115
Ga11 -0.00024 0.00000 -0.00015
Ga12 0.00070 0.00000 0.00078
Ga13 -0.00164 0.00000 0.00439
Ga14 0.00133 0.00000 -0.00137
Ga15 -0.01369 0.00000 0.00639
Ga16 0.00007 0.00000 0.00002
Ga17 -0.00107 0.00000 0.00158
Ga18 -0.00054 0.00000 -0.00066
Ga19 0.01084 0.00000 0.00770
Ga20 -0.00260 0.00000 0.00255
Ga21 0.00056 0.00000 -0.00077
Ga22 -0.00011 0.00000 0.00221
Ga23 0.01127 0.00000 0.03455
Ga24 -0.00029 0.00000 0.00502
Ga25 0.00092 0.00000 -0.00008
Ga26 -0.00015 0.00000 -0.00125
Ba1 0.00090 0.00000 0.00195
Ba2 0.00083 0.00000 -0.00015
Ba3 -0.00028 0.00000 0.00289
Ba4 -0.00209 0.00000 0.00029
Ba5 -0.00103 0.00000 0.00631
Ba6 0.00040 0.00000 -0.00088
Ta1 0.00947 0.00000 0.00779
Ta2 0.00668 0.00000 -0.00065
Ta3 -0.01545 0.00000 0.04192
Ta4 0.01011 0.00000 -0.13992
Ta5 0.00050 0.00000 0.00626
Ta6 -0.00777 0.00000 0.01311
Ta7 -0.00596 0.00000 0.00255
Ta8 0.00204 0.00000 0.00422

Ta5 moved by -0.01315 -0.00721 -0.00002
Ga1 0.00054 0.00001 0.00092
Ga2 0.00196 0.00047 -0.00116
Ga3 -0.00159 0.00010 -0.00017
Ga4 -0.00138 0.00047 -0.01029
Ga5 -0.00255 0.00023 -0.00264
Ga6 -0.00120 0.00084 0.00202
Ga7 -0.00168 0.00030 -0.00259
Ga8 -0.00090 0.00001 0.00081
Ga9 -0.06587 0.00101 0.02393
Ga10 0.00114 0.00080 0.00065
Ga11 0.00014 -0.00018 0.00045
Ga12 0.00114 -0.00001 0.00086
Ga13 0.00120 0.00029 -0.00126
Ga14 0.00183 -0.00052 -0.00112
Ga15 0.00412 -0.00116 0.00115
Ga16 0.00032 -0.00007 0.00027
Ga17 -0.00099 0.00030 0.00114
Ga18 -0.00109 -0.00002 -0.00031
Ga19 -0.00052 0.00063 0.00047
Ga20 -0.00377 -0.00190 0.00501
Ga21 0.00112 -0.00019 0.00004
Ga22 0.00051 0.00014 0.00262
Ga23 -0.02007 -0.03281 -0.01816
Ga24 -0.00764 -0.00898 0.00873
Ga25 0.00102 0.00015 0.00054
Ga26 -0.00005 0.00001 -0.00162
Ba1 0.00091 0.00005 0.00198
Ba2 0.00057 -0.00006 -0.00064
Ba3 0.00110 0.00038 -0.00095
Ba4 -0.00204 -0.00001 -0.00080
Ba5 -0.00081 0.00005 0.00079
Ba6 0.00003 -0.00031 -0.00147
Ta1 0.00218 -0.00096 0.00017
Ta2 -0.05299 -0.03424 -0.01778
Ta3 -0.03865 -0.01279 0.00246
Ta4 -0.00386 0.00243 -0.00116
Ta5 0.22320 0.09465 0.00523
Ta6 -0.00525 -0.00044 -0.00469
Ta7 -0.00909 -0.00798 0.01103
Ta8 -0.02103 -0.00068 -0.00444

Ta5 moved by 0.01315 0.00721 0.00002
Ga1 0.00166 0.00000 0.00030
Ga2 0.00022 -0.00046 -0.00168
Ga3 -0.00064 -0.00011 -0.00089
Ga4 0.00188 -0.00051 0.01064
Ga5 0.00168 -0.00023 0.00160
Ga6 -0.00074 -0.00086 -0.00025
Ga7 -0.00262 -0.00026 -0.00320
Ga8 -0.00103 -0.00002 0.00075
Ga9 0.06145 -0.00081 -0.02193
Ga10 -0.00203 -0.00069 -0.00263
Ga11 -0.00057 0.00018 -0.00082
Ga12 0.00109 0.00002 0.00096
Ga13 0.00002 -0.00029 0.00001
Ga14 0.00098 0.00051 -0.00246
Ga15 -0.00094 0.00117 -0.00179
Ga16 0.00047 0.00008 -0.00013
Ga17 -0.00096 -0.00031 0.00145
Ga18 -0.00112 0.00002 -0.00080
Ga19 0.00069 -0.00059 -0.00170
Ga20 0.00432 0.00193 -0.00602
Ga21 0.00187 0.00020 -0.00109
Ga22 0.00072 -0.00013 0.00193
Ga23 0.02214 0.03457 0.01924
Ga24 0.00851 0.00963 -0.00709
Ga25 -0.00004 -0.00016 0.00098
Ga26 0.00021 0.00000 -0.00192
Ba1 0.00084 -0.00006 0.00198
Ba2 0.00023 0.00005 -0.00049
Ba3 -0.00206 -0.00037 0.00484
Ba4 -0.00169 0.00000 0.00079
Ba5 0.00050 -0.00006 0.00111
Ba6 -0.00014 0.00031 -0.00061
Ta1 0.00063 0.00091 0.00439
Ta2 0.05178 0.03236 0.01330
Ta3 0.04005 0.01280 -0.00233
Ta4 0.00514 -0.00239 0.00085
Ta5 -0.22262 -0.09553 -0.00755
Ta6 0.00355 0.00053 0.00153
Ta7 0.00524 0.00802 -0.00985
Ta8 0.02135 0.00055 0.00859

Ta5 moved by 0.00020 0.00000 -0.01500
Ga1 0.00103 0.00000 -0.00046
Ga2 0.00139 0.00000 -0.00153
Ga3 -0.00065 0.00000 -0.00012
Ga4 -0.00170 0.00000 -0.05410
Ga5 0.00031 0.00000 -0.00264
Ga6 0.00432 0.00000 -0.00824
Ga7 -0.00098 0.00000 -0.00662
Ga8 -0.00102 0.00000 0.00112
Ga9 0.02933 0.00000 -0.00315
Ga10 0.00105 0.00000 0.00140
Ga11 -0.00062 0.00000 0.00012
Ga12 0.00107 0.00000 0.00075
Ga13 0.00112 0.00000 -0.00311
Ga14 0.00004 0.00000 0.00045
Ga15 -0.00252 0.00000 -0.00026
Ga16 0.00080 0.00000 -0.00031
Ga17 -0.00006 0.00000 0.00229
Ga18 -0.00077 0.00000 -0.00105
Ga19 -0.00053 0.00000 -0.00262
Ga20 -0.00096 0.00000 -0.00337
Ga21 -0.00048 0.00000 -0.00216
Ga22 0.00033 0.00000 0.00179
Ga23 -0.02530 0.00000 -0.01501
Ga24 0.01068 0.00000 -0.01921
Ga25 0.00105 0.00000 -0.00274
Ga26 -0.00010 0.00000 -0.00184
Ba1 0.00061 0.00000 0.00263
Ba2 0.00099 0.00000 -0.00034
Ba3 -0.00489 0.00000 0.00855
Ba4 -0.00239 0.00000 0.00107
Ba5 -0.00073 0.00000 0.00032
Ba6 0.00072 0.00000 -0.00049
Ta1 -0.00109 0.00000 0.00377
Ta2 -0.01239 0.00000 -0.02542
Ta3 -0.00499 0.00000 -0.00443
Ta4 -0.00354 0.00000 -0.00728
Ta5 0.00340 0.00000 0.13765
Ta6 -0.00143 0.00000 -0.00238
Ta7 0.01094 0.00000 0.00465
Ta8 -0.00203 0.00000 0.00230

Ta5 moved by -0.00020 0.00000 0.01500
Ga1 0.00124 0.00000 0.00165
Ga2 0.00082 0.00000 -0.00122
Ga3 -0.00158 0.00000 -0.00086
Ga4 0.00147 0.00000 0.05135
Ga5 -0.00118 0.00000 0.00180
Ga6 -0.00615 0.00000 0.00980
Ga7 -0.00334 0.00000 0.00093
Ga8 -0.00093 0.00000 0.00047
Ga9 -0.03113 0.00000 0.00392
Ga10 -0.00209 0.00000 -0.00338
Ga11 0.00013 0.00000 -0.00053
Ga12 0.00116 0.00000 0.00107
Ga13 0.00013 0.00000 0.00198
Ga14 0.00278 0.00000 -0.00414
Ga15 0.00580 0.00000 -0.00066
Ga16 -0.00002 0.00000 0.00043
Ga17 -0.00189 0.00000 0.00034
Ga18 -0.00145 0.00000 -0.00008
Ga19 0.00067 0.00000 0.00146
Ga20 0.00150 0.00000 0.00232
Ga21 0.00346 0.00000 0.00108
Ga22 0.00091 0.00000 0.00275
Ga23 0.02715 0.00000 0.01507
Ga24 -0.00985 0.00000 0.02113
Ga25 -0.00009 0.00000 0.00427
Ga26 0.00029 0.00000 -0.00168
Ba1 0.00116 0.00000 0.00133
Ba2 -0.00021 0.00000 -0.00077
Ba3 0.00386 0.00000 -0.00464
Ba4 -0.00133 0.00000 -0.00103
Ba5 0.00038 0.00000 0.00150
Ba6 -0.00092 0.00000 -0.00174
Ta1 0.00381 0.00000 0.00098
Ta2 0.01242 0.00000 0.02191
Ta3 0.00391 0.00000 0.00436
Ta4 0.00549 0.00000 0.00780
Ta5 -0.00390 0.00000 -0.13574
Ta6 -0.00021 0.00000 -0.00089
Ta7 -0.01433 0.00000 -0.00397
Ta8 0.00207 0.00000 0.00161

Ta6 moved by -0.01315 -0.00721 -0.00002
Ga1 0.00102 -0.00014 0.00065
Ga2 0.00201 -0.00162 -0.00192
Ga3 -0.00181 -0.00038 -0.00161
Ga4 0.00067 0.00020 0.00032
Ga5 0.00031 0.00008 0.00005
Ga6 -0.00102 -0.00007 0.00043
Ga7 -0.00394 -0.00137 -0.00718
Ga8 -0.00055 -0.00014 0.00049
Ga9 -0.01134 -0.00082 0.02604
Ga10 -0.00031 0.00053 0.00019
Ga11 -0.00015 0.00012 -0.00023
Ga12 0.00118 -0.00001 0.00089
Ga13 -0.00297 0.00043 -0.00206
Ga14 0.00156 0.00011 -0.00172
Ga15 -0.05331 0.00093 -0.00760
Ga16 0.00063 -0.00006 0.00059
Ga17 -0.00108 -0.00010 0.00134
Ga18 -0.00134 0.00015 -0.00095
Ga19 -0.02557 -0.02508 0.01157
Ga20 -0.00022 0.00118 -0.00100
Ga21 0.00116 0.00011 -0.00067
Ga22 0.00101 0.00068 0.00226
Ga23 -0.00238 -0.00043 -0.00025
Ga24 -0.00005 0.00029 0.00137
Ga25 0.00078 0.00004 0.00054
Ga26 0.00015 -0.00010 -0.00165
Ba1 0.00054 -0.00039 0.00267
Ba2 0.00021 0.00002 -0.00035
Ba3 -0.00063 -0.00001 0.00195
Ba4 -0.00170 -0.00007 0.00016
Ba5 -0.00135 -0.00014 0.00112
Ba6 -0.00010 -0.00018 -0.00111
Ta1 -0.03872 -0.03679 -0.02047
Ta2 -0.00137 -0.00351 -0.00172
Ta3 -0.00050 -0.00670 -0.00352
Ta4 -0.02655 -0.00098 0.00522
Ta5 -0.00477 -0.00049 -0.00128
Ta6 0.20360 0.09672 -0.00054
Ta7 -0.01507 -0.00309 0.00691
Ta8 -0.01803 -0.01892 -0.00890

Ta6 moved by 0.01315 0.00721 0.00002
Ga1 0.00118 0.00014 0.00056
Ga2 0.00018 0.00163 -0.00090
Ga3 -0.00044 0.00044 0.00054
Ga4 -0.00022 -0.00020 -0.00008
Ga5 -0.00107 -0.00009 -0.00101
Ga6 -0.00091 0.00008 0.00130
Ga7 -0.00031 0.00134 0.00131
Ga8 -0.00140 0.00013 0.00105
Ga9 0.00962 0.00069 -0.02554
Ga10 -0.00078 -0.00053 -0.00203
Ga11 -0.00028 -0.00012 -0.00015
Ga12 0.00106 0.00001 0.00093
Ga13 0.00425 -0.00041 0.00082
Ga14 0.00123 -0.00011 -0.00185
Ga15 0.05921 -0.00102 0.00746
Ga16 0.00016 0.00006 -0.00044
Ga17 -0.00087 0.00009 0.00127
Ga18 -0.00088 -0.00015 -0.00015
Ga19 0.02471 0.02332 -0.01228
Ga20 0.00061 -0.00112 0.00001
Ga21 0.00183 -0.00010 -0.00041
Ga22 0.00020 -0.00069 0.00227
Ga23 0.00367 0.00045 0.00032
Ga24 0.00066 -0.00031 0.00076
Ga25 0.00020 -0.00004 0.00097
Ga26 0.00002 0.00011 -0.00188
Ba1 0.00121 0.00040 0.00129
Ba2 0.00060 -0.00002 -0.00078
Ba3 -0.00045 0.00001 0.00196
Ba4 -0.00203 0.00007 -0.00015
Ba5 0.00107 0.00016 0.00081
Ba6 0.00002 0.00018 -0.00101
Ta1 0.04271 0.03865 0.02619
Ta2 0.00249 0.00347 -0.00160
Ta3 0.00008 0.00652 0.00326
Ta4 0.02615 0.00107 -0.00607
Ta5 0.00403 0.00048 -0.00010
Ta6 -0.20715 -0.09682 -0.00304
Ta7 0.01175 0.00317 -0.00590
Ta8 0.01787 0.01907 0.01227

Ta6 moved by 0.00020 0.00000 -0.01500
Ga1 0.00136 0.00000 0.00045
Ga2 -0.00249 0.00000 -0.00920
Ga3 -0.00106 0.00000 -0.00093
Ga4 -0.00034 0.00000 -0.00049
Ga5 0.00039 0.00000 -0.00116
Ga6 -0.00069 0.00000 0.00097
Ga7 -0.00334 0.00000 -0.02183
Ga8 -0.00089 0.00000 0.00037
Ga9 0.03511 0.00000 -0.06360
Ga10 -0.00033 0.00000 0.00223
Ga11 -0.00033 0.00000 -0.00026
Ga12 0.00093 0.00000 0.00115
Ga13 0.00181 0.00000 -0.00154
Ga14 0.00131 0.00000 -0.00167
Ga15 -0.00604 0.00000 0.00284
Ga16 0.00023 0.00000 0.00058
Ga17 -0.00083 0.00000 0.00134
Ga18 -0.00100 0.00000 -0.00033
Ga19 0.01489 0.00000 -0.00461
Ga20 0.00038 0.00000 0.00017
Ga21 0.00119 0.00000 -0.00077
Ga22 0.00056 0.00000 0.00195
Ga23 -0.00042 0.00000 -0.00129
Ga24 -0.00014 0.00000 0.00215
Ga25 0.00055 0.00000 0.00060
Ga26 -0.00041 0.00000 -0.00191
Ba1 0.00018 0.00000 0.00080
Ba2 0.00051 0.00000 -0.00012
Ba3 -0.00033 0.00000 0.00150
Ba4 -0.00194 0.00000 0.00037
Ba5 0.00185 0.00000 -0.00448
Ba6 0.00033 0.00000 -0.00120
Ta1 -0.01829 0.00000 -0.05415
Ta2 0.00696 0.00000 -0.01189
Ta3 -0.00866 0.00000 -0.01106
Ta4 -0.00319 0.00000 -0.01522
Ta5 -0.00404 0.00000 -0.00150
Ta6 -0.00429 0.00000 0.23885
Ta7 0.00014 0.00000 -0.00778
Ta8 -0.00961 0.00000 -0.03932

Ta6 moved by -0.00020 0.00000 0.01500
Ga1 0.00083 0.00000 0.00075
Ga2 0.00481 0.00000 0.00645
Ga3 -0.00124 0.00000 -0.00016
Ga4 0.00072 0.00000 0.00069
Ga5 -0.00113 0.00000 0.00020
Ga6 -0.00120 0.00000 0.00074
Ga7 -0.00039 0.00000 0.01720
Ga8 -0.00105 0.00000 0.00118
Ga9 -0.03484 0.00000 0.06113
Ga10 -0.00069 0.00000 -0.00401
Ga11 -0.00010 0.00000 -0.00011
Ga12 0.00131 0.00000 0.00065
Ga13 -0.00047 0.00000 0.00026
Ga14 0.00146 0.00000 -0.00189
Ga15 0.00908 0.00000 -0.00355
Ga16 0.00056 0.00000 -0.00044
Ga17 -0.00112 0.00000 0.00127
Ga18 -0.00122 0.00000 -0.00078
Ga19 -0.01452 0.00000 0.00342
Ga20 0.00002 0.00000 -0.00104
Ga21 0.00180 0.00000 -0.00032
Ga22 0.00066 0.00000 0.00256
Ga23 0.00158 0.00000 0.00143
Ga24 0.00075 0.00000 0.00004
Ga25 0.00045 0.00000 0.00090
Ga26 0.00057 0.00000 -0.00163
Ba1 0.00163 0.00000 0.00332
Ba2 0.00030 0.00000 -0.00101
Ba3 -0.00072 0.00000 0.00241
Ba4 -0.00179 0.00000 -0.00038
Ba5 -0.00230 0.00000 0.00656
Ba6 -0.00039 0.00000 -0.00093
Ta1 0.02226 0.00000 0.05993
Ta2 -0.00570 0.00000 0.00832
Ta3 0.00790 0.00000 0.01056
Ta4 0.00417 0.00000 0.01464
Ta5 0.00291 0.00000 0.00009
Ta6 -0.00010 0.00000 -0.23850
Ta7 -0.00405 0.00000 0.00884
Ta8 0.00927 0.00000 0.04123

Ta7 moved by -0.01315 -0.00721 -0.00002
Ga1 0.00120 0.00003 0.00033
Ga2 0.00440 -0.00015 0.00018
Ga3 -0.00033 -0.00003 0.00176
Ga4 0.00048 -0.00061 0.00012
Ga5 -0.00090 -0.00013 -0.00297
Ga6 -0.00243 0.00041 0.00041
Ga7 -0.00247 -0.00013 -0.00155
Ga8 -0.00128 0.00003 0.00111
Ga9 -0.01724 -0.02408 -0.01291
Ga10 -0.00063 0.00062 -0.00091
Ga11 -0.00031 -0.00003 -0.00037
Ga12 0.00135 0.00010 0.00092
Ga13 -0.00830 0.00283 -0.01043
Ga14 0.00183 0.00012 -0.00174
Ga15 0.00555 -0.03919 -0.00636
Ga16 0.00006 0.00014 0.00053
Ga17 -0.00088 0.00006 0.00185
Ga18 -0.00137 -0.00001 -0.00016
Ga19 -0.00271 0.00016 -0.00260
Ga20 -0.00013 -0.00069 -0.00128
Ga21 0.00161 0.00005 -0.00089
Ga22 0.00111 -0.00019 0.00185
Ga23 -0.04317 0.00144 0.01204
Ga24 -0.00037 0.00039 0.00291
Ga25 0.00048 0.00001 0.00123
Ga26 0.00034 -0.00005 -0.00140
Ba1 0.00055 0.00002 0.00240
Ba2 0.00065 -0.00005 -0.00073
Ba3 -0.00034 -0.00015 0.00202
Ba4 -0.00197 0.00001 -0.00018
Ba5 -0.00168 -0.00030 0.00086
Ba6 0.00046 0.00003 -0.00054
Ta1 -0.01296 -0.00333 0.00985
Ta2 -0.00799 -0.00304 -0.01551
Ta3 -0.00942 -0.00047 -0.00244
Ta4 0.00271 0.00193 0.00318
Ta5 -0.00747 -0.00799 0.01031
Ta6 -0.01430 -0.00327 0.00022
Ta7 0.15162 0.07889 0.02042
Ta8 -0.03576 -0.00337 -0.01154

Ta7 moved by 0.01315 0.00721 0.00002
Ga1 0.00102 -0.00003 0.00088
Ga2 -0.00220 0.00017 -0.00293
Ga3 -0.00192 0.00004 -0.00278
Ga4 -0.00011 0.00062 0.00007
Ga5 0.00011 0.00014 0.00206
Ga6 0.00052 -0.00042 0.00132
Ga7 -0.00192 0.00011 -0.00427
Ga8 -0.00066 -0.00002 0.00043
Ga9 0.01524 0.02265 0.01317
Ga10 -0.00046 -0.00068 -0.00098
Ga11 -0.00013 0.00004 -0.00001
Ga12 0.00089 -0.00010 0.00090
Ga13 0.00950 -0.00283 0.00950
Ga14 0.00094 -0.00012 -0.00183
Ga15 -0.00240 0.03950 0.00620
Ga16 0.00076 -0.00015 -0.00040
Ga17 -0.00106 -0.00007 0.00075
Ga18 -0.00086 0.00001 -0.00095
Ga19 0.00293 -0.00014 0.00161
Ga20 0.00046 0.00072 0.00030
Ga21 0.00137 -0.00004 -0.00020
Ga22 0.00012 0.00021 0.00271
Ga23 0.04656 -0.00160 -0.01280
Ga24 0.00100 -0.00041 -0.00080
Ga25 0.00050 -0.00001 0.00028
Ga26 -0.00018 0.00005 -0.00214
Ba1 0.00120 -0.00002 0.00154
Ba2 0.00016 0.00005 -0.00039
Ba3 -0.00072 0.00014 0.00188
Ba4 -0.00176 -0.00001 0.00018
Ba5 0.00143 0.00031 0.00109
Ba6 -0.00056 -0.00003 -0.00160
Ta1 0.01554 0.00320 -0.00474
Ta2 0.00882 0.00296 0.01226
Ta3 0.00879 0.00052 0.00199
Ta4 -0.00132 -0.00183 -0.00395
Ta5 0.00687 0.00801 -0.01167
Ta6 0.01252 0.00299 -0.00307
Ta7 -0.15459 -0.07733 -0.01838
Ta8 0.03362 0.00339 0.01476

Ta7 moved by 0.00020 0.00000 -0.01500
Ga1 0.00089 0.00000 0.00048
Ga2 -0.00013 0.00000 -0.00309
Ga3 -0.00107 0.00000 -0.00276
Ga4 -0.00092 0.00000 -0.00120
Ga5 -0.00102 0.00000 -0.00412
Ga6 0.00026 0.00000 -0.00153
Ga7 -0.00379 0.00000 -0.00434
Ga8 -0.00098 0.00000 0.00081
Ga9 -0.02138 0.00000 -0.01584
Ga10 -0.00368 0.00000 0.00050
Ga11 -0.00007 0.00000 -0.00015
Ga12 0.00102 0.00000 0.00121
Ga13 -0.01231 0.00000 -0.01625
Ga14 0.00167 0.00000 -0.00126
Ga15 0.00185 0.00000 -0.02309
Ga16 0.00144 0.00000 0.00010
Ga17 -0.00102 0.00000 0.00127
Ga18 -0.00154 0.00000 -0.00086
Ga19 -0.00048 0.00000 -0.00057
Ga20 -0.00343 0.00000 -0.00184
Ga21 0.00187 0.00000 0.00007
Ga22 0.00209 0.00000 0.00234
Ga23 0.02239 0.00000 -0.00630
Ga24 0.00377 0.00000 -0.00200
Ga25 0.00046 0.00000 0.00078
Ga26 0.00025 0.00000 -0.00194
Ba1 0.00069 0.00000 0.00154
Ba2 0.00027 0.00000 -0.00046
Ba3 -0.00031 0.00000 0.00093
Ba4 -0.00177 0.00000 0.00018
Ba5 0.00156 0.00000 -0.00012
Ba6 -0.00019 0.00000 -0.00045
Ta1 0.01221 0.00000 -0.03621
Ta2 -0.01745 0.00000 -0.07184
Ta3 -0.00528 0.00000 -0.00569
Ta4 0.00073 0.00000 -0.00243
Ta5 0.01171 0.00000 0.00398
Ta6 0.00658 0.00000 -0.00979
Ta7 0.01827 0.00000 0.21122
Ta8 -0.01313 0.00000 -0.01128

Ta7 moved by -0.00020 0.00000 0.01500
Ga1 0.00131 0.00000 0.00072
Ga2 0.00236 0.00000 0.00031
Ga3 -0.00114 0.00000 0.00184
Ga4 0.00119 0.00000 0.00130
Ga5 0.00025 0.00000 0.00310
Ga6 -0.00218 0.00000 0.00323
Ga7 -0.00067 0.00000 -0.00112
Ga8 -0.00096 0.00000 0.00075
Ga9 0.01950 0.00000 0.01657
Ga10 0.00253 0.00000 -0.00254
Ga11 -0.00036 0.00000 -0.00021
Ga12 0.00120 0.00000 0.00061
Ga13 0.01418 0.00000 0.01571
Ga14 0.00111 0.00000 -0.00230
Ga15 0.00151 0.00000 0.02293
Ga16 -0.00069 0.00000 0.00008
Ga17 -0.00090 0.00000 0.00134
Ga18 -0.00066 0.00000 -0.00021
Ga19 0.00072 0.00000 -0.00053
Ga20 0.00370 0.00000 0.00087
Ga21 0.00114 0.00000 -0.00114
Ga22 -0.00086 0.00000 0.00222
Ga23 -0.02087 0.00000 0.00655
Ga24 -0.00311 0.00000 0.00408
Ga25 0.00050 0.00000 0.00076
Ga26 -0.00007 0.00000 -0.00159
Ba1 0.00107 0.00000 0.00240
Ba2 0.00053 0.00000 -0.00069
Ba3 -0.00070 0.00000 0.00297
Ba4 -0.00195 0.00000 -0.00020
Ba5 -0.00190 0.00000 0.00205
Ba6 0.00010 0.00000 -0.00163
Ta1 -0.01048 0.00000 0.04298
Ta2 0.01717 0.00000 0.06344
Ta3 0.00449 0.00000 0.00553
Ta4 0.00105 0.00000 0.00181
Ta5 -0.01232 0.00000 -0.00462
Ta6 -0.00846 0.00000 0.00669
Ta7 -0.02069 0.00000 -0.20928
Ta8 0.01338 0.00000 0.01522

Ta8 moved by -0.01315 -0.00721 -0.00002
Ga1 0.00145 0.00009 0.00047
Ga2 0.00087 0.00030 -0.00152
Ga3 -0.00229 -0.00005 -0.00059
Ga4 -0.00071 -0.00052 0.00015
Ga5 -0.00004 0.00028 -0.00070
Ga6 -0.00150 0.00018 0.00057
Ga7 -0.00171 0.00035 -0.00362
Ga8 -0.00109 0.00007 0.00069
Ga9 -0.02482 -0.02680 0.01137
Ga10 -0.00165 -0.00225 0.00041
Ga11 -0.00071 -0.00009 -0.00014
Ga12 0.00137 -0.00003 0.00077
Ga13 -0.00199 -0.00075 0.00018
Ga14 0.00148 -0.00025 -0.00218
Ga15 -0.00077 -0.00086 0.00247
Ga16 0.00010 0.00001 0.00019
Ga17 -0.00039 0.00010 0.00170
Ga18 -0.00120 -0.00002 -0.00031
Ga19 -0.00938 0.00039 0.02532
Ga20 -0.00061 -0.00304 -0.00423
Ga21 0.00141 -0.00010 -0.00112
Ga22 0.00026 0.00007 0.00229
Ga23 -0.05520 -0.00028 -0.00855
Ga24 0.00081 -0.00111 -0.00124
Ga25 0.00005 -0.00008 0.00074
Ga26 0.00006 -0.00001 -0.00193
Ba1 0.00085 0.00006 0.00135
Ba2 0.00058 -0.00004 -0.00075
Ba3 -0.00082 -0.00011 0.00176
Ba4 -0.00198 0.00004 0.00005
Ba5 -0.00089 -0.00025 0.00191
Ba6 0.00007 0.00000 -0.00091
Ta1 -0.00044 -0.00593 -0.00015
Ta2 0.00048 -0.00011 0.00232
Ta3 -0.03388 -0.02600 -0.01809
Ta4 -0.01441 -0.00582 -0.00230
Ta5 -0.02142 -0.00080 -0.00278
Ta6 -0.01857 -0.01902 -0.00980
Ta7 -0.03566 -0.00336 -0.01127
Ta8 0.22231 0.09574 0.01742

Ta8 moved by 0.01315 0.00721 0.00002
Ga1 0.00077 -0.00009 0.00074
Ga2 0.00131 -0.00029 -0.00126
Ga3 0.00001 0.00004 -0.00048
Ga4 0.00112 0.00052 0.00006
Ga5 -0.00071 -0.00028 -0.00025
Ga6 -0.00042 -0.00017 0.00115
Ga7 -0.00259 -0.00042 -0.00219
Ga8 -0.00084 -0.00006 0.00085
Ga9 0.02407 0.02879 -0.01097
Ga10 0.00054 0.00228 -0.00227
Ga11 0.00026 0.00009 -0.00024
Ga12 0.00085 0.00003 0.00107
Ga13 0.00309 0.00071 -0.00136
Ga14 0.00130 0.00025 -0.00138
Ga15 0.00386 0.00083 -0.00300
Ga16 0.00068 -0.00001 -0.00006
Ga17 -0.00156 -0.00010 0.00093
Ga18 -0.00101 0.00002 -0.00080
Ga19 0.00967 -0.00022 -0.02607
Ga20 0.00105 0.00307 0.00328
Ga21 0.00156 0.00010 0.00001
Ga22 0.00099 -0.00007 0.00226
Ga23 0.05353 0.00047 0.00830
Ga24 -0.00024 0.00108 0.00339
Ga25 0.00096 0.00007 0.00075
Ga26 0.00010 0.00001 -0.00163
Ba1 0.00091 -0.00006 0.00263
Ba2 0.00023 0.00004 -0.00038
Ba3 -0.00026 0.00012 0.00217
Ba4 -0.00175 -0.00004 -0.00005
Ba5 0.00059 0.00022 0.00005
Ba6 -0.00015 0.00002 -0.00123
Ta1 0.00297 0.00611 0.00455
Ta2 0.00080 0.00024 -0.00576
Ta3 0.03193 0.02465 0.01648
Ta4 0.01500 0.00602 0.00177
Ta5 0.02097 0.00044 0.00138
Ta6 0.01733 0.01898 0.00733
Ta7 0.03371 0.00339 0.01296
Ta8 -0.22062 -0.09679 -0.01273

Ta8 moved by 0.00020 0.00000 -0.01500
Ga1 0.00050 0.00000 0.00073
Ga2 0.00189 0.00000 -0.00215
Ga3 0.00077 0.00000 0.00032
Ga4 0.00300 0.00000 0.00057
Ga5 -0.00295 0.00000 0.00135
Ga6 -0.00140 0.00000 0.00211
Ga7 -0.00068 0.00000 -0.00240
Ga8 -0.00094 0.00000 0.00121
Ga9 0.01281 0.00000 -0.00138
Ga10 0.00104 0.00000 -0.00750
Ga11 0.00029 0.00000 0.00017
Ga12 0.00099 0.00000 0.00067
Ga13 -0.00017 0.00000 -0.00264
Ga14 0.00108 0.00000 -0.00226
Ga15 -0.00031 0.00000 -0.00149
Ga16 0.00071 0.00000 0.00003
Ga17 -0.00111 0.00000 0.00011
Ga18 -0.00121 0.00000 -0.00067
Ga19 0.03489 0.00000 -0.05852
Ga20 -0.00186 0.00000 -0.02984
Ga21 0.00205 0.00000 0.00123
Ga22 0.00051 0.00000 0.00227
Ga23 -0.00928 0.00000 0.00157
Ga24 0.00080 0.00000 -0.00216
Ga25 0.00025 0.00000 0.00114
Ga26 0.00025 0.00000 -0.00176
Ba1 0.00176 0.00000 0.00253
Ba2 -0.00002 0.00000 -0.00040
Ba3 -0.00005 0.00000 0.00327
Ba4 -0.00170 0.00000 -0.00031
Ba5 0.00151 0.00000 0.00065
Ba6 -0.00042 0.00000 -0.00146
Ta1 -0.01211 0.00000 -0.00766
Ta2 0.01084 0.00000 -0.01254
Ta3 -0.02280 0.00000 -0.04459
Ta4 0.00226 0.00000 -0.00237
Ta5 -0.00739 0.00000 -0.00034
Ta6 -0.01219 0.00000 -0.04087
Ta7 -0.01630 0.00000 -0.01277
Ta8 0.01467 0.00000 0.21615

Ta8 moved by -0.00020 0.00000 0.01500
Ga1 0.00173 0.00000 0.00048
Ga2 0.00014 0.00000 -0.00065
Ga3 -0.00311 0.00000 -0.00147
Ga4 -0.00263 0.00000 -0.00032
Ga5 0.00217 0.00000 -0.00225
Ga6 -0.00057 0.00000 -0.00042
Ga7 -0.00373 0.00000 -0.00332
Ga8 -0.00098 0.00000 0.00032
Ga9 -0.01444 0.00000 0.00246
Ga10 -0.00215 0.00000 0.00565
Ga11 -0.00073 0.00000 -0.00053
Ga12 0.00125 0.00000 0.00114
Ga13 0.00137 0.00000 0.00141
Ga14 0.00176 0.00000 -0.00131
Ga15 0.00359 0.00000 0.00086
Ga16 0.00009 0.00000 0.00010
Ga17 -0.00085 0.00000 0.00247
Ga18 -0.00102 0.00000 -0.00044
Ga19 -0.03654 0.00000 0.06034
Ga20 0.00222 0.00000 0.02689
Ga21 0.00090 0.00000 -0.00233
Ga22 0.00073 0.00000 0.00231
Ga23 0.01063 0.00000 -0.00137
Ga24 -0.00018 0.00000 0.00427
Ga25 0.00072 0.00000 0.00037
Ga26 -0.00009 0.00000 -0.00180
Ba1 -0.00002 0.00000 0.00141
Ba2 0.00082 0.00000 -0.00070
Ba3 -0.00098 0.00000 0.00062
Ba4 -0.00202 0.00000 0.00034
Ba5 -0.00185 0.00000 0.00139
Ba6 0.00035 0.00000 -0.00070
Ta1 0.01538 0.00000 0.01217
Ta2 -0.00962 0.00000 0.00885
Ta3 0.02018 0.00000 0.04350
Ta4 -0.00095 0.00000 0.00158
Ta5 0.00681 0.00000 -0.00090
Ta6 0.01131 0.00000 0.03974
Ta7 0.01256 0.00000 0.01377
Ta8 -0.01224 0.00000 -0.21394
```

### The modes' shifts

Each relaxed mode's eigenvector was applied to the two cells' dynamical matrices, which gives its frequency in each to first order and keeps the modes paired. The bulk modulus from the two cells is 1.5355/0.02400 = 64.0 GPa. For the highest mode the slope is (258.77 − 253.56)/1.5355 = 3.39 cm⁻¹ per GPa, and its Grüneisen parameter, the modulus times the slope over the frequency, is 64.0 × 3.39/256.2 = 0.85. An error bar is half the difference between the slopes from squeezing and from stretching, so it holds both the noise and the curvature.

| cm⁻¹ | Symmetry | Squeezed | Stretched | Slope (cm⁻¹ per GPa) | Grüneisen parameter | Kinetic energy and motion |
| --- | --- | --- | --- | --- | --- | --- |
| 24.14 | A′ | 24.25 | 24.14 | 0.07 ± 0.08 | 0.18 | Ga 48%, Ta 30%, Ba 22% |
| 26.23 | A″ | 27.12 | 25.36 | 1.15 ± 0.03 | 2.81 | Ga 47%, Ta 28%, Ba 26% |
| 33.33 | A′ | 33.88 | 32.82 | 0.69 ± 0.01 | 1.32 | Ga 65%, Ba 32% |
| 35.13 | A″ | 36.03 | 34.24 | 1.17 ± 0.02 | 2.12 | Ga 66%, Ba 28% |
| 37.02 | A′ | 37.46 | 36.73 | 0.48 ± 0.09 | 0.82 | Ga 60%, Ba 25% |
| 47.25 | A′ | 48.04 | 46.78 | 0.82 ± 0.19 | 1.11 | Ga 83% |
| 50.35 | A′ | 50.90 | 49.87 | 0.67 ± 0.04 | 0.86 | Ga 58%, Ba 23%, Ta 19% |
| 51.11 | A″ | 52.82 | 49.45 | 2.20 ± 0.04 | 2.75 | Ga 59%, Ba 36% |
| 52.75 | A′ | 53.54 | 52.07 | 0.96 ± 0.05 | 1.16 | Ga 65%, Ba 28% |
| 56.50 | A′ | 57.68 | 55.46 | 1.45 ± 0.06 | 1.64 | Ga 84% |
| 57.01 | A′ | 57.95 | 56.19 | 1.14 ± 0.05 | 1.28 | Ga 66%, Ba 22% |
| 60.62 | A′ | 62.20 | 59.14 | 1.99 ± 0.01 | 2.10 | Ga 46%, Ba 32%, Ta 22% |
| 61.29 | A″ | 63.01 | 59.64 | 2.20 ± 0.01 | 2.30 | Ga 90% |
| 61.94 | A″ | 63.80 | 60.14 | 2.38 ± 0.04 | 2.46 | Ga 69%, Ba 17% |
| 64.04 | A′ | 65.54 | 62.68 | 1.87 ± 0.04 | 1.86 | Ga 48%, Ba 45% |
| 65.08 | A″ | 66.99 | 63.25 | 2.44 ± 0.03 | 2.40 | Ba 51%, Ga 48% |
| 66.54 | A′ | 68.06 | 65.14 | 1.90 ± 0.03 | 1.83 | Ga 49%, Ba 46% |
| 66.82 | A″ | 68.58 | 65.10 | 2.27 ± 0.04 | 2.17 | Ga 70%, Ta 18% |
| 69.88 | A′ | 71.26 | 68.60 | 1.73 ± 0.02 | 1.58 | Ba 52%, Ga 45% |
| 71.55 | A″ | 73.64 | 69.54 | 2.67 ± 0.02 | 2.39 | Ga 69%, Ta 17% |
| 71.87 | A′ | 72.99 | 70.80 | 1.42 ± 0.01 | 1.27 | Ba 52%, Ga 29%, Ta 19% |
| 73.39 | A″ | 74.74 | 72.06 | 1.75 ± 0.04 | 1.53 | Ga 76% |
| 74.95 | A′ | 76.46 | 73.51 | 1.92 ± 0.02 | 1.64 | Ga 47%, Ba 29%, Ta 25% |
| 75.90 | A′ | 77.51 | 74.34 | 2.06 ± 0.04 | 1.74 | Ga 44%, Ba 34%, Ta 23% |
| 76.20 | A″ | 77.96 | 74.48 | 2.27 ± 0.05 | 1.90 | Ga 71%, Ba 24% |
| 78.19 | A″ | 79.75 | 76.67 | 2.00 ± 0.04 | 1.64 | Ga 49%, Ta 28%, Ba 23% |
| 80.38 | A′ | 81.92 | 78.93 | 1.95 ± 0.01 | 1.55 | Ga 48%, Ba 47% |
| 80.56 | A″ | 82.31 | 78.86 | 2.25 ± 0.04 | 1.79 | Ba 45%, Ga 33%, Ta 22% |
| 82.52 | A′ | 84.27 | 80.85 | 2.23 ± 0.02 | 1.73 | Ga 62%, Ta 24% |
| 85.36 | A′ | 87.05 | 83.80 | 2.12 ± 0.03 | 1.59 | Ga 69%, Ba 22% |
| 86.02 | A″ | 87.96 | 84.11 | 2.51 ± 0.05 | 1.87 | Ga 58%, Ta 24%, Ba 17% |
| 87.09 | A″ | 89.52 | 84.73 | 3.12 ± 0.05 | 2.29 | Ba 58%, Ga 24%, Ta 18% |
| 87.34 | A′ | 89.09 | 85.63 | 2.26 ± 0.05 | 1.65 | Ga 52%, Ba 28%, Ta 20% |
| 89.56 | A′ | 91.37 | 87.88 | 2.27 ± 0.03 | 1.63 | Ga 64%, Ba 23% |
| 90.63 | A′ | 92.51 | 88.84 | 2.38 ± 0.02 | 1.68 | Ga 46%, Ba 32%, Ta 22% |
| 92.37 | A″ | 94.63 | 90.15 | 2.92 ± 0.06 | 2.02 | Ga 85% |
| 92.69 | A′ | 94.33 | 91.12 | 2.09 ± 0.02 | 1.44 | Ga 53%, Ba 27%, Ta 19% |
| 94.33 | A′ | 95.94 | 92.82 | 2.03 ± 0.02 | 1.38 | Ga 78% |
| 94.66 | A″ | 96.56 | 92.82 | 2.43 ± 0.04 | 1.65 | Ga 62%, Ta 32% |
| 96.72 | A″ | 98.92 | 94.56 | 2.84 ± 0.06 | 1.88 | Ga 60%, Ta 26% |
| 97.67 | A′ | 99.59 | 95.83 | 2.45 ± 0.02 | 1.60 | Ba 51%, Ga 41% |
| 98.03 | A″ | 100.29 | 95.81 | 2.92 ± 0.05 | 1.90 | Ga 72%, Ba 19% |
| 98.35 | A′ | 100.38 | 96.39 | 2.60 ± 0.04 | 1.69 | Ga 77%, Ba 18% |
| 98.99 | A″ | 102.03 | 96.04 | 3.90 ± 0.06 | 2.52 | Ga 76% |
| 100.87 | A′ | 102.92 | 98.93 | 2.60 ± 0.01 | 1.65 | Ga 67%, Ba 23% |
| 101.98 | A″ | 104.94 | 99.09 | 3.81 ± 0.07 | 2.39 | Ga 49%, Ba 46% |
| 102.65 | A′ | 104.96 | 100.41 | 2.97 ± 0.04 | 1.85 | Ga 56%, Ba 24%, Ta 21% |
| 103.75 | A′ | 105.28 | 102.26 | 1.97 ± 0.03 | 1.21 | Ga 59%, Ta 32% |
| 103.96 | A″ | 105.96 | 102.00 | 2.58 ± 0.06 | 1.59 | Ba 45%, Ga 38%, Ta 17% |
| 105.86 | A′ | 107.76 | 104.02 | 2.44 ± 0.04 | 1.47 | Ga 49%, Ta 29%, Ba 22% |
| 107.30 | A′ | 109.41 | 105.21 | 2.73 ± 0.07 | 1.63 | Ga 70%, Ba 26% |
| 108.06 | A″ | 111.83 | 104.41 | 4.83 ± 0.07 | 2.86 | Ga 61%, Ba 37% |
| 108.56 | A′ | 110.53 | 106.62 | 2.54 ± 0.05 | 1.50 | Ga 64%, Ba 29% |
| 110.87 | A′ | 113.95 | 107.85 | 3.97 ± 0.07 | 2.29 | Ga 51%, Ba 42% |
| 113.18 | A′ | 114.48 | 111.93 | 1.66 ± 0.02 | 0.94 | Ga 62%, Ta 28% |
| 115.86 | A′ | 117.91 | 113.87 | 2.64 ± 0.05 | 1.46 | Ga 53%, Ta 30%, Ba 16% |
| 117.77 | A″ | 119.30 | 116.24 | 1.99 ± 0.06 | 1.08 | Ga 51%, Ta 36% |
| 117.97 | A′ | 120.17 | 115.82 | 2.84 ± 0.05 | 1.54 | Ga 66%, Ba 24% |
| 118.69 | A′ | 120.76 | 116.66 | 2.67 ± 0.05 | 1.44 | Ga 58%, Ba 24%, Ta 18% |
| 120.01 | A′ | 121.84 | 118.22 | 2.36 ± 0.05 | 1.26 | Ga 54%, Ta 28%, Ba 17% |
| 123.85 | A′ | 125.90 | 121.84 | 2.65 ± 0.05 | 1.37 | Ga 41%, Ba 38%, Ta 21% |
| 125.33 | A″ | 127.07 | 123.60 | 2.26 ± 0.06 | 1.15 | Ga 51%, Ta 44% |
| 126.85 | A′ | 128.48 | 125.28 | 2.08 ± 0.03 | 1.05 | Ta 47%, Ga 42% |
| 127.48 | A′ | 129.35 | 125.67 | 2.40 ± 0.04 | 1.20 | Ga 60%, Ta 26% |
| 129.37 | A′ | 131.65 | 127.15 | 2.93 ± 0.04 | 1.45 | Ga 55%, Ta 32% |
| 133.03 | A′ | 134.81 | 131.29 | 2.29 ± 0.05 | 1.10 | Ga 60%, Ta 35% |
| 136.87 | A′ | 138.91 | 134.85 | 2.64 ± 0.06 | 1.23 | Ga 65%, Ta 28% |
| 137.23 | A″ | 138.95 | 135.51 | 2.24 ± 0.08 | 1.04 | Ta 71%, Ga 27% |
| 138.15 | A′ | 139.57 | 136.77 | 1.82 ± 0.03 | 0.84 | Ga 53%, Ta 45% |
| 140.50 | A″ | 142.38 | 138.60 | 2.46 ± 0.08 | 1.12 | Ga 64%, Ta 36% |
| 142.63 | A′ | 144.64 | 140.66 | 2.59 ± 0.05 | 1.16 | Ga 62%, Ta 36% |
| 144.99 | A′ | 147.17 | 142.90 | 2.78 ± 0.02 | 1.23 | Ga 65%, Ta 28% |
| 145.59 | A′ | 147.66 | 143.64 | 2.62 ± 0.01 | 1.15 | Ga 63%, Ta 32% |
| 150.97 | A′ | 153.24 | 148.78 | 2.90 ± 0.03 | 1.23 | Ga 63%, Ta 33% |
| 151.82 | A″ | 153.82 | 149.80 | 2.62 ± 0.09 | 1.10 | Ga 50%, Ta 47% |
| 154.05 | A′ | 156.19 | 151.95 | 2.76 ± 0.05 | 1.14 | Ga 63%, Ta 31% |
| 154.27 | A′ | 156.72 | 151.89 | 3.15 ± 0.05 | 1.30 | Ga 74%, Ta 23% |
| 157.38 | A′ | 159.20 | 155.59 | 2.35 ± 0.05 | 0.96 | Ta 53%, Ga 45% |
| 159.33 | A′ | 161.32 | 157.40 | 2.55 ± 0.05 | 1.02 | Ta 51%, Ga 48% |
| 162.73 | A′ | 164.60 | 160.89 | 2.42 ± 0.06 | 0.95 | Ta 50%, Ga 45% |
| 165.81 | A′ | 168.20 | 163.46 | 3.09 ± 0.07 | 1.19 | Ta 51%, Ga 46% |
| 167.01 | A″ | 169.58 | 164.46 | 3.33 ± 0.08 | 1.28 | Ta 69%, Ga 31% |
| 169.26 | A′ | 172.21 | 166.37 | 3.80 ± 0.08 | 1.44 | Ga 72%, Ta 24% |
| 171.30 | A′ | 174.32 | 168.39 | 3.87 ± 0.04 | 1.44 | Ga 82%, Ta 17% |
| 174.12 | A″ | 178.41 | 169.93 | 5.52 ± 0.10 | 2.03 | Ga 87% |
| 174.77 | A′ | 177.01 | 172.53 | 2.92 ± 0.08 | 1.07 | Ga 60%, Ta 38% |
| 176.01 | A′ | 178.68 | 173.26 | 3.53 ± 0.16 | 1.28 | Ga 97% |
| 177.48 | A′ | 180.88 | 174.16 | 4.37 ± 0.08 | 1.58 | Ga 83% |
| 179.83 | A″ | 183.60 | 176.08 | 4.90 ± 0.13 | 1.74 | Ga 98% |
| 181.88 | A″ | 184.27 | 179.47 | 3.13 ± 0.10 | 1.10 | Ga 51%, Ta 49% |
| 182.58 | A′ | 184.64 | 180.56 | 2.66 ± 0.06 | 0.93 | Ga 52%, Ta 47% |
| 184.08 | A′ | 186.54 | 181.66 | 3.18 ± 0.07 | 1.11 | Ga 63%, Ta 36% |
| 185.64 | A″ | 188.77 | 182.55 | 4.05 ± 0.10 | 1.40 | Ga 98% |
| 188.27 | A′ | 190.59 | 185.99 | 3.00 ± 0.06 | 1.02 | Ga 88% |
| 188.51 | A′ | 190.78 | 186.28 | 2.93 ± 0.07 | 1.00 | Ga 94% |
| 190.97 | A″ | 193.63 | 188.21 | 3.53 ± 0.17 | 1.18 | Ga 100% |
| 192.58 | A′ | 196.06 | 189.23 | 4.44 ± 0.05 | 1.48 | Ga 74%, Ta 26% |
| 194.22 | A″ | 196.93 | 191.51 | 3.53 ± 0.10 | 1.16 | Ga 100% |
| 194.55 | A′ | 197.98 | 191.16 | 4.44 ± 0.11 | 1.46 | Ga 98% |
| 197.24 | A′ | 199.95 | 194.56 | 3.51 ± 0.09 | 1.14 | Ga 86% |
| 200.35 | A′ | 203.99 | 196.89 | 4.62 ± 0.03 | 1.48 | Ga 97% |
| 204.74 | A′ | 206.81 | 202.66 | 2.70 ± 0.08 | 0.84 | Ga 70%, Ta 30% |
| 207.38 | A′ | 209.92 | 204.82 | 3.32 ± 0.11 | 1.03 | Ga 91% |
| 209.45 | A″ | 212.26 | 206.65 | 3.66 ± 0.10 | 1.12 | Ga 88% |
| 214.00 | A′ | 217.01 | 211.00 | 3.91 ± 0.11 | 1.17 | Ga 81%, Ta 19% |
| 215.57 | A′ | 218.73 | 212.36 | 4.15 ± 0.15 | 1.23 | Ga 98% |
| 220.00 | A″ | 222.84 | 217.18 | 3.69 ± 0.10 | 1.07 | Ga 85% |
| 220.42 | A′ | 223.77 | 217.10 | 4.34 ± 0.11 | 1.26 | Ga 77%, Ta 23% |
| 227.72 | A′ | 231.53 | 223.95 | 4.94 ± 0.12 | 1.39 | Ga 99% |
| 228.04 | A′ | 231.19 | 224.91 | 4.09 ± 0.10 | 1.15 | Ga 99% |
| 230.01 | A′ | 232.55 | 227.45 | 3.32 ± 0.12 | 0.92 | Ga 99% |
| 230.44 | A″ | 232.87 | 228.03 | 3.15 ± 0.08 | 0.87 | Ga 84%, Ta 16% |
| 230.56 | A′ | 234.50 | 226.68 | 5.09 ± 0.11 | 1.41 | Ga 90% |
| 243.36 | A″ | 245.97 | 240.74 | 3.41 ± 0.11 | 0.90 | Ga 82%, Ta 18% |
| 243.61 | A′ | 247.20 | 240.08 | 4.64 ± 0.10 | 1.22 | Ga 94% |
| 250.84 | A″ | 253.64 | 247.98 | 3.69 ± 0.14 | 0.94 | Ga 78%, Ta 21% |
| 256.16 | A′ | 258.77 | 253.56 | 3.39 ± 0.09 | 0.85 | Ga 82%, Ta 18% |

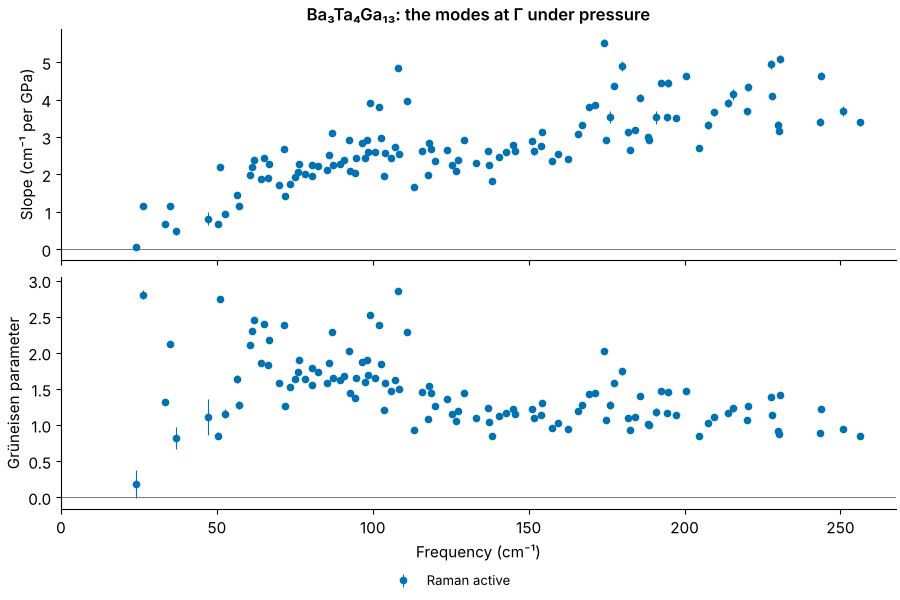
The slope with pressure (top) and the Grüneisen parameter (bottom) of each mode at Γ of ordering F2-6 (Pm). An error bar is half the difference between the slopes from squeezing and from stretching.

The error bars are numerical, and rounded up. They leave out the functional's own error, which is usually the larger, and all effects of temperature.

```
Our DFT code, r²SCAN+rVV10, the stress and forces of a strained cell: 40 atoms (Pm at rest), 9×5×2 k-points, 500 eV, 10 s (median of 12 runs) on one NVIDIA GB200 GPU
Our DFT code, r²SCAN+rVV10, the forces in the squeezed cell: 40 atoms (Pm at rest), 8×5×2 k-points, 500 eV, 10 s (median of 161 runs) on one NVIDIA GB200 GPU
Our DFT code, r²SCAN+rVV10, the forces in the stretched cell: 40 atoms (Pm at rest), 8×5×2 k-points, 500 eV, 10 s (median of 161 runs) on one NVIDIA GB200 GPU
```

## Thermal expansion and heat capacity of polymorph F2

The phonons here are calculated in the learned interatomic potential that was used for the structure search.

A harmonic crystal doesn't expand. A real one does because its frequencies change with strain, so that straining it can lower the phonons' free energy at the cost of some elastic energy. Two routes are taken. The first expands to first order about the static structure, which gives every direction. The second finds the least of the free energy over several volumes, which also gives the bulk modulus against temperature, but it keeps the static shape of the cell at each volume. Neither includes the change of frequency that the phonons' own amplitudes bring.

Polymorph F2's values are those of ordering F2-1 (Pm, 40 atoms) alone. It stands for 99% of the weight at 300 K, which is its own and that of any other orderings that weren't calculated and are assigned to it. It is periodic, so disorder among the sites isn't included.

### Polymorph F2

The ordering (Pm, 40 atoms) was taken from DFT and relaxed again in the learned potential, since phonons need a structure at rest in the forces that are used. Its volume went from 21.262 to 21.664 Å³ per atom, a change of 1.9%, and the furthest that an atom moved within the cell was 0.082 Å. The conventional cell is then a = 8.151, b = 4.411 and c = 24.102 Å, with α = 90.0°, β = 90.7° and γ = 90.0°.

The force constants come from moving each of the 40 atoms of the primitive cell by ±0.02 Å along three axes, in a supercell of 1880 atoms whose shortest repeat is 36.6 Å. On a mesh of 16×8×2 wave vectors, which avoids Γ, the frequencies reach 7.92 THz and average 3.76 THz. The lowest is 0.27 THz, so none is imaginary.

The mesh's modes are spread as follows, per atom of the crystal. Each mode is divided among the elements by their shares of its kinetic energy.

| Frequency (THz) | All | Ga | Ba | Ta |
| --- | --- | --- | --- | --- |
| 0.26 to 0.53 | 0.0039 | 0.0016 | 0.0007 | 0.0016 |
| 0.53 to 0.79 | 0.0105 | 0.0044 | 0.0016 | 0.0045 |
| 0.79 to 1.06 | 0.0262 | 0.0135 | 0.0046 | 0.0081 |
| 1.06 to 1.32 | 0.0459 | 0.0267 | 0.0094 | 0.0098 |
| 1.32 to 1.58 | 0.0941 | 0.0616 | 0.0207 | 0.0119 |
| 1.58 to 1.85 | 0.1357 | 0.0791 | 0.0365 | 0.0201 |
| 1.85 to 2.11 | 0.1492 | 0.0759 | 0.0494 | 0.0240 |
| 2.11 to 2.38 | 0.1865 | 0.1002 | 0.0612 | 0.0251 |
| 2.38 to 2.64 | 0.1996 | 0.1125 | 0.0598 | 0.0273 |
| 2.64 to 2.90 | 0.2061 | 0.1209 | 0.0518 | 0.0334 |
| 2.90 to 3.17 | 0.1953 | 0.1150 | 0.0423 | 0.0380 |
| 3.17 to 3.43 | 0.1973 | 0.1084 | 0.0417 | 0.0471 |
| 3.43 to 3.70 | 0.1846 | 0.1125 | 0.0274 | 0.0447 |
| 3.70 to 3.96 | 0.1316 | 0.0778 | 0.0115 | 0.0424 |
| 3.96 to 4.22 | 0.1219 | 0.0767 | 0.0076 | 0.0376 |
| 4.22 to 4.49 | 0.1357 | 0.0897 | 0.0074 | 0.0387 |
| 4.49 to 4.75 | 0.1305 | 0.0922 | 0.0051 | 0.0332 |
| 4.75 to 5.02 | 0.1213 | 0.0873 | 0.0038 | 0.0301 |
| 5.02 to 5.28 | 0.1318 | 0.0999 | 0.0029 | 0.0290 |
| 5.28 to 5.54 | 0.0883 | 0.0719 | 0.0014 | 0.0150 |
| 5.54 to 5.81 | 0.0959 | 0.0871 | 0.0015 | 0.0073 |
| 5.81 to 6.07 | 0.0908 | 0.0768 | 0.0008 | 0.0133 |
| 6.07 to 6.34 | 0.1109 | 0.0948 | 0.0009 | 0.0152 |
| 6.34 to 6.60 | 0.0523 | 0.0433 | 0.0001 | 0.0089 |
| 6.60 to 6.86 | 0.0875 | 0.0677 | 0.0000 | 0.0197 |
| 6.86 to 7.13 | 0.0164 | 0.0126 | 0.0000 | 0.0037 |
| 7.13 to 7.39 | 0.0055 | 0.0045 | 0.0000 | 0.0009 |
| 7.39 to 7.66 | 0.0195 | 0.0153 | 0.0000 | 0.0042 |
| 7.66 to 7.92 | 0.0250 | 0.0200 | 0.0000 | 0.0050 |

#### Heat capacity and entropy

With x = hν/kT, a mode adds k·x²eˣ/(eˣ − 1)² to the heat capacity, k[x/(eˣ − 1) − ln(1 − e⁻ˣ)] to the entropy, and hν/2 + kT ln(1 − e⁻ˣ) to the free energy. These are averaged over the mesh, and given per atom. The mean square frequency is 16.69 THz², which corresponds to a Debye temperature of (h/k)·√(5⟨ν²⟩/3) = 253 K.

| T (K) | Free energy (meV) | Energy (meV) | Entropy (k) | Cv (k) | Cv (J/(g K)) |
| --- | --- | --- | --- | --- | --- |
| 0 | 23.34 | 23.34 | 0.0000 | 0.0000 | 0.0000 |
| 30 | 23.18 | 23.78 | 0.2326 | 0.5763 | 0.0469 |
| 40 | 22.89 | 24.44 | 0.4493 | 0.9451 | 0.0770 |
| 50 | 22.40 | 25.40 | 0.6971 | 1.2804 | 0.1043 |
| 75 | 20.20 | 28.88 | 1.3436 | 1.8996 | 0.1547 |
| 100 | 16.64 | 33.40 | 1.9451 | 2.2674 | 0.1846 |
| 125 | 11.87 | 38.54 | 2.4767 | 2.4874 | 0.2025 |
| 150 | 6.02 | 44.06 | 2.9433 | 2.6250 | 0.2137 |
| 200 | −8.41 | 55.74 | 3.7221 | 2.7772 | 0.2261 |
| 250 | −25.84 | 67.89 | 4.3509 | 2.8536 | 0.2324 |
| 300 | −45.75 | 80.28 | 4.8753 | 2.8968 | 0.2359 |
| 350 | −67.75 | 92.83 | 5.3240 | 2.9235 | 0.2381 |
| 400 | −91.55 | 105.46 | 5.7156 | 2.9411 | 0.2395 |
| 450 | −116.94 | 118.16 | 6.0628 | 2.9533 | 0.2405 |
| 500 | −143.74 | 130.91 | 6.3744 | 2.9620 | 0.2412 |
| 600 | −201.07 | 156.49 | 6.9156 | 2.9735 | 0.2421 |
| 700 | −262.69 | 182.14 | 7.3745 | 2.9805 | 0.2427 |
| 800 | −328.00 | 207.85 | 7.7728 | 2.9851 | 0.2431 |
| 900 | −396.52 | 233.59 | 8.1246 | 2.9882 | 0.2433 |
| 1000 | −467.92 | 259.35 | 8.4395 | 2.9904 | 0.2435 |

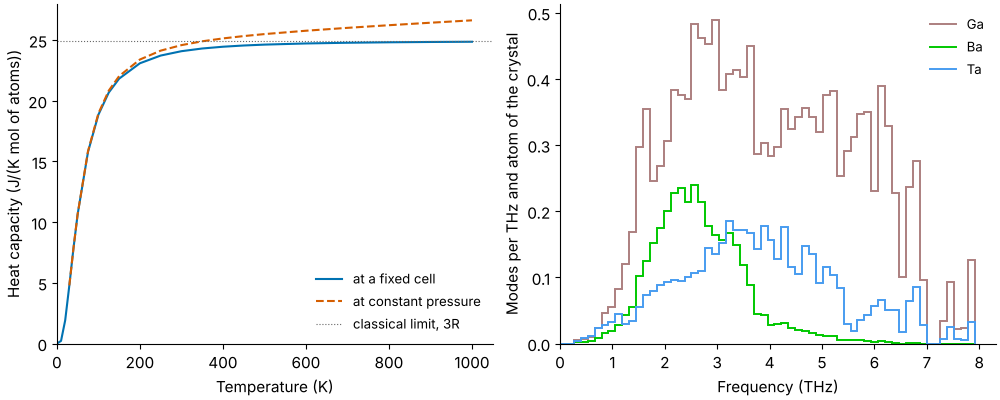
The lattice's heat capacity in F2 (left), and the density of the phonons from which it comes, divided among the elements by their shares of each mode's kinetic energy (right).

#### Stiffness

The cell was strained by ±0.6% in each of the six Voigt directions, with shears as engineering strains, and its atoms were relaxed each time. x, y and z are the Cartesian axes in which the conventional cell's unit vectors are a = (−1.000, 0.000, 0.000), b = (0.000, 1.000, 0.000), c = (0.013, 0.000, −1.000). Stresses are in GPa, and positive in tension.

| Strain | xx | yy | zz | yz | xz | xy | Energy (meV/atom) | Largest shift (Å) |
| --- | --- | --- | --- | --- | --- | --- | --- | --- |
| +xx | 0.894 | 0.215 | 0.196 | 0.000 | 0.009 | 0.000 | 0.366 | 0.014 |
| −xx | −0.948 | −0.220 | −0.205 | 0.000 | −0.010 | 0.000 | 0.381 | 0.015 |
| +yy | 0.213 | 0.589 | 0.275 | 0.000 | 0.001 | 0.000 | 0.240 | 0.020 |
| −yy | −0.222 | −0.595 | −0.291 | 0.000 | −0.002 | 0.000 | 0.241 | 0.021 |
| +zz | 0.196 | 0.277 | 0.480 | 0.000 | −0.002 | 0.000 | 0.196 | 0.020 |
| −zz | −0.205 | −0.288 | −0.497 | 0.000 | 0.000 | 0.000 | 0.200 | 0.019 |
| +yz | −0.001 | −0.005 | −0.004 | 0.232 | 0.000 | −0.001 | 0.094 | 0.018 |
| −yz | −0.001 | −0.005 | −0.004 | −0.232 | 0.000 | 0.001 | 0.094 | 0.017 |
| +xz | 0.008 | −0.001 | −0.004 | 0.000 | 0.212 | 0.000 | 0.086 | 0.011 |
| −xz | −0.012 | −0.003 | −0.001 | 0.000 | −0.211 | 0.000 | 0.086 | 0.011 |
| +xy | −0.003 | −0.004 | −0.001 | −0.001 | 0.000 | 0.271 | 0.110 | 0.014 |
| −xy | −0.003 | −0.004 | −0.001 | 0.001 | 0.000 | −0.271 | 0.110 | 0.014 |

Each column of the stiffness is the difference between two such stresses over 0.012. So C₁₁ = (0.894 − (−0.948))/0.012 = 153.5 GPa. Making the matrix symmetric and giving it the relaxed structure's symmetry changes no entry by more than 0.1 GPa.

| C (GPa) | xx | yy | zz | yz | xz | xy |
| --- | --- | --- | --- | --- | --- | --- |
| xx | 153.5 | 36.3 | 33.4 | 0.0 | 1.6 | 0.0 |
| yy | 36.3 | 98.7 | 47.1 | 0.0 | 0.2 | 0.0 |
| zz | 33.4 | 47.1 | 81.3 | 0.0 | −0.2 | 0.0 |
| yz | 0.0 | 0.0 | 0.0 | 38.7 | 0.0 | −0.1 |
| xz | 1.6 | 0.2 | −0.2 | 0.0 | 35.3 | 0.0 |
| xy | 0.0 | 0.0 | 0.0 | −0.1 | 0.0 | 45.2 |

Its least eigenvalue is 35.2 GPa, so it resists every strain. Its inverse is the compliance S, and one over the sum of S's upper left nine entries is the static bulk modulus under even pressure, 60.5 GPa.

#### Grüneisen parameters

The force constants were calculated again in each of the twelve strained cells. A mode with eigenvector e and angular frequency ω then has γᵢ = −⟨e|∂D/∂εᵢ|e⟩/(2ω²) = −∂ln ω/∂εᵢ, where D is the dynamical matrix, and its volume parameter is the mean of γ along x, y and z. The optical modes at Γ are these. Each tensor is given the relaxed structure's symmetry, since a supercell can have less. Modes within 0.005 THz share their mean.

| Mode | THz | Mostly | γ xx | γ yy | γ zz | γ volume |
| --- | --- | --- | --- | --- | --- | --- |
| 4 | 0.77 | Ga 45% | 1.89 | 1.31 | 2.25 | 1.82 |
| 5 | 0.85 | Ga 45% | 0.65 | 3.12 | 2.55 | 2.11 |
| 6 | 0.96 | Ga 59% | 1.98 | 1.06 | 2.16 | 1.73 |
| 7 | 1.10 | Ga 65% | 0.77 | 3.32 | 2.41 | 2.17 |
| 8 | 1.21 | Ga 49% | 1.65 | 0.87 | 4.04 | 2.19 |
| 9 | 1.35 | Ga 84% | 0.85 | 1.91 | 3.78 | 2.18 |
| 10 | 1.40 | Ga 48% | 2.77 | −0.34 | 3.58 | 2.00 |
| 11 | 1.50 | Ga 86% | 2.51 | 1.05 | 4.81 | 2.79 |
| 12 | 1.56 | Ga 60% | 2.92 | −0.49 | 2.13 | 1.52 |
| 13 | 1.57 | Ga 74% | 1.59 | 1.41 | 3.30 | 2.10 |
| 14 | 1.69 | Ga 49% | 1.42 | 2.97 | 2.46 | 2.28 |
| 15 | 1.75 | Ga 73% | 2.79 | 0.95 | 3.52 | 2.42 |
| 16 | 1.78 | Ga 96% | 2.36 | 6.47 | 0.99 | 3.27 |
| 17 | 1.85 | Ga 52% | 3.00 | 0.95 | 2.62 | 2.19 |
| 18 | 1.93 | Ga 51% | 1.82 | 2.29 | 2.59 | 2.23 |
| 19 | 2.01 | Ba 62% | 2.60 | 1.65 | 3.35 | 2.53 |
| 20 | 2.02 | Ga 70% | 1.68 | 3.29 | 1.68 | 2.22 |
| 21 | 2.05 | Ba 44% | 2.47 | 1.91 | 1.68 | 2.02 |
| 22 | 2.10 | Ga 69% | 1.64 | 3.08 | 1.76 | 2.16 |
| 23 | 2.13 | Ga 58% | 0.33 | 0.80 | 2.41 | 1.18 |
| 24 | 2.16 | Ga 98% | 1.30 | 1.95 | 2.76 | 2.00 |
| 25 | 2.22 | Ga 52% | 1.77 | 1.43 | 3.17 | 2.12 |
| 26 | 2.27 | Ga 51% | 1.12 | 3.10 | 1.26 | 1.82 |
| 27 | 2.29 | Ga 53% | 1.65 | 1.26 | 2.00 | 1.64 |
| 28 | 2.34 | Ga 48% | 1.58 | 3.41 | 0.92 | 1.97 |
| 29 | 2.36 | Ba 50% | 1.49 | 1.00 | 2.48 | 1.66 |
| 30 | 2.42 | Ba 77% | 2.09 | 1.32 | 2.24 | 1.88 |
| 31 | 2.50 | Ga 51% | 1.96 | 2.75 | 0.39 | 1.70 |
| 32 | 2.53 | Ga 63% | 1.36 | 0.87 | 1.97 | 1.40 |
| 33 | 2.59 | Ga 69% | 1.07 | 1.94 | 3.00 | 2.01 |
| 34 | 2.61 | Ga 60% | 1.70 | 1.93 | 2.67 | 2.10 |
| 35 | 2.65 | Ga 44% | 0.99 | 2.17 | 1.55 | 1.57 |
| 36 | 2.65 | Ga 61% | 0.99 | 2.17 | 1.55 | 1.57 |
| 37 | 2.73 | Ba 62% | 0.96 | 2.77 | 2.92 | 2.22 |
| 38 | 2.75 | Ga 57% | 1.28 | 1.21 | 2.00 | 1.50 |
| 39 | 2.78 | Ba 44% | 1.30 | 2.95 | 1.39 | 1.88 |
| 40 | 2.79 | Ga 83% | 1.63 | 1.69 | 2.00 | 1.78 |
| 41 | 2.82 | Ga 58% | 1.34 | 1.24 | 2.27 | 1.62 |
| 42 | 2.83 | Ta 50% | 0.12 | 2.73 | 1.12 | 1.33 |
| 43 | 2.88 | Ga 62% | 0.92 | 2.02 | 1.51 | 1.48 |
| 44 | 2.88 | Ga 44% | 0.92 | 2.02 | 1.51 | 1.48 |
| 45 | 2.92 | Ga 76% | 0.27 | 3.24 | 1.94 | 1.82 |
| 46 | 2.96 | Ga 77% | 1.61 | 1.56 | 2.13 | 1.76 |
| 47 | 3.01 | Ga 67% | 1.93 | 1.65 | 1.61 | 1.73 |
| 48 | 3.05 | Ga 73% | −0.09 | 3.45 | 1.92 | 1.76 |
| 49 | 3.07 | Ga 47% | 0.80 | 2.08 | 1.20 | 1.36 |
| 50 | 3.07 | Ga 67% | 0.80 | 2.08 | 1.20 | 1.36 |
| 51 | 3.11 | Ga 71% | 1.91 | 2.12 | 1.62 | 1.88 |
| 52 | 3.13 | Ga 57% | 0.16 | 3.09 | 2.83 | 2.03 |
| 53 | 3.14 | Ga 55% | 2.18 | 1.73 | 1.33 | 1.75 |
| 54 | 3.18 | Ga 62% | 1.75 | 1.59 | 1.70 | 1.68 |
| 55 | 3.26 | Ga 56% | 2.29 | 1.63 | 1.58 | 1.84 |
| 56 | 3.27 | Ta 43% | 0.37 | 2.42 | 1.91 | 1.57 |
| 57 | 3.28 | Ga 54% | 1.70 | 2.46 | 2.44 | 2.20 |
| 58 | 3.33 | Ga 65% | 0.76 | 0.48 | 1.70 | 0.98 |
| 59 | 3.43 | Ga 51% | 2.42 | 1.71 | 1.80 | 1.98 |
| 60 | 3.46 | Ga 59% | 0.68 | 3.26 | 3.32 | 2.42 |
| 61 | 3.49 | Ga 64% | 1.19 | 0.50 | 1.69 | 1.13 |
| 62 | 3.57 | Ga 68% | 1.72 | 1.35 | 1.41 | 1.49 |
| 63 | 3.59 | Ga 76% | 1.06 | 2.00 | 1.13 | 1.39 |
| 64 | 3.60 | Ga 78% | 1.06 | 2.00 | 1.13 | 1.39 |
| 65 | 3.63 | Ga 60% | 1.13 | 1.06 | 1.37 | 1.19 |
| 66 | 3.65 | Ga 67% | 1.59 | 1.49 | 1.48 | 1.52 |
| 67 | 3.69 | Ta 55% | 1.58 | 1.37 | 0.57 | 1.18 |
| 68 | 3.88 | Ga 53% | 0.64 | 2.57 | 0.72 | 1.31 |
| 69 | 3.98 | Ga 57% | 1.60 | 0.29 | 1.39 | 1.09 |
| 70 | 4.01 | Ga 64% | 1.59 | 1.88 | 1.06 | 1.51 |
| 71 | 4.03 | Ga 55% | 1.64 | 1.69 | 1.00 | 1.44 |
| 72 | 4.11 | Ga 55% | 2.57 | 0.61 | 1.19 | 1.45 |
| 73 | 4.14 | Ga 56% | 1.83 | 1.05 | 1.26 | 1.38 |
| 74 | 4.23 | Ta 67% | 1.04 | 1.59 | 0.97 | 1.20 |
| 75 | 4.23 | Ga 55% | 1.04 | 1.59 | 0.97 | 1.20 |
| 76 | 4.28 | Ga 49% | 2.38 | 1.07 | 1.10 | 1.52 |
| 77 | 4.37 | Ga 52% | 2.56 | 0.71 | 1.31 | 1.53 |
| 78 | 4.42 | Ta 54% | 2.31 | 0.20 | 1.48 | 1.33 |
| 79 | 4.49 | Ga 57% | 2.00 | 1.10 | 1.33 | 1.47 |
| 80 | 4.59 | Ga 70% | 2.85 | 0.60 | 1.32 | 1.59 |
| 81 | 4.62 | Ga 76% | 0.17 | 1.83 | 1.08 | 1.03 |
| 82 | 4.64 | Ga 85% | 2.80 | 0.99 | 1.68 | 1.82 |
| 83 | 4.75 | Ga 65% | 0.54 | 2.33 | 1.02 | 1.30 |
| 84 | 4.77 | Ga 89% | 3.55 | 0.86 | 1.42 | 1.94 |
| 85 | 4.82 | Ga 77% | 2.38 | 1.05 | 1.38 | 1.60 |
| 86 | 4.86 | Ta 70% | 2.77 | 0.44 | 0.72 | 1.31 |
| 87 | 4.90 | Ga 82% | 2.35 | 1.45 | 1.07 | 1.63 |
| 88 | 4.93 | Ga 62% | −0.24 | 1.90 | 1.40 | 1.02 |
| 89 | 4.95 | Ta 68% | 2.97 | 0.39 | 0.65 | 1.34 |
| 90 | 5.07 | Ta 51% | 0.65 | 2.23 | 0.84 | 1.24 |
| 91 | 5.18 | Ga 73% | 2.01 | 1.15 | 1.41 | 1.52 |
| 92 | 5.20 | Ga 81% | 2.20 | 0.43 | 1.04 | 1.22 |
| 93 | 5.25 | Ga 99% | 1.43 | 3.44 | 0.50 | 1.79 |
| 94 | 5.27 | Ga 68% | 1.70 | 2.00 | 0.77 | 1.49 |
| 95 | 5.28 | Ga 97% | 1.70 | 2.00 | 0.77 | 1.49 |
| 96 | 5.35 | Ga 84% | 1.98 | 1.51 | 1.04 | 1.51 |
| 97 | 5.38 | Ga 100% | 1.26 | 3.21 | 0.50 | 1.66 |
| 98 | 5.45 | Ga 95% | 2.48 | 1.13 | 1.31 | 1.64 |
| 99 | 5.47 | Ga 95% | 2.47 | 0.85 | 1.11 | 1.48 |
| 100 | 5.48 | Ga 100% | 1.46 | 3.02 | 0.28 | 1.59 |
| 101 | 5.51 | Ga 92% | 2.59 | 1.15 | 0.67 | 1.47 |
| 102 | 5.57 | Ga 98% | 2.57 | 0.79 | 1.33 | 1.56 |
| 103 | 5.65 | Ga 98% | 1.57 | 1.28 | 1.55 | 1.47 |
| 104 | 5.71 | Ga 90% | 0.59 | 1.53 | 1.46 | 1.20 |
| 105 | 5.72 | Ga 75% | 0.59 | 1.53 | 1.46 | 1.20 |
| 106 | 5.84 | Ga 74% | 1.99 | 1.00 | 0.63 | 1.21 |
| 107 | 5.90 | Ga 71% | 0.57 | 2.33 | 0.37 | 1.09 |
| 108 | 6.02 | Ga 71% | 1.74 | 0.69 | 0.55 | 0.99 |
| 109 | 6.13 | Ga 88% | 3.13 | 0.53 | 0.42 | 1.36 |
| 110 | 6.24 | Ga 88% | 0.64 | 2.51 | 0.62 | 1.26 |
| 111 | 6.31 | Ga 68% | 1.12 | 0.42 | 0.85 | 0.80 |
| 112 | 6.35 | Ga 97% | 2.76 | 1.02 | 0.79 | 1.52 |
| 113 | 6.38 | Ga 99% | 2.77 | 1.10 | 0.88 | 1.58 |
| 114 | 6.50 | Ga 85% | 1.08 | 2.40 | 0.39 | 1.29 |
| 115 | 6.51 | Ga 83% | 4.11 | 0.83 | 0.36 | 1.77 |
| 116 | 6.62 | Ga 76% | 3.65 | 0.69 | 0.64 | 1.66 |
| 117 | 6.68 | Ga 80% | 0.81 | 2.17 | 0.30 | 1.09 |
| 118 | 6.84 | Ga 74% | 0.93 | 2.34 | 0.30 | 1.19 |
| 119 | 7.31 | Ga 85% | 2.74 | 0.77 | 0.15 | 1.22 |
| 120 | 7.76 | Ga 82% | 2.80 | 0.76 | 0.24 | 1.27 |

Over the whole mesh, with the branches numbered by frequency at each wave vector:

| Branch | Range (THz) | Mean γ | Its standard deviation | Heat capacity at 300 K (k) | Mostly |
| --- | --- | --- | --- | --- | --- |
| 1 | 0.27 to 1.15 | −0.14 | 0.92 | 0.998 | Ga 48% |
| 2 | 0.34 to 1.33 | 0.38 | 1.26 | 0.997 | Ga 56% |
| 3 | 0.52 to 1.54 | 1.56 | 0.41 | 0.996 | Ga 69% |
| 4 | 0.70 to 1.63 | 1.08 | 1.29 | 0.996 | Ga 60% |
| 5 | 0.75 to 1.67 | 1.34 | 0.78 | 0.996 | Ga 61% |
| 6 | 1.00 to 1.69 | 1.59 | 0.43 | 0.995 | Ga 63% |
| 7 | 1.15 to 1.75 | 1.53 | 0.70 | 0.995 | Ga 63% |
| 8 | 1.24 to 1.81 | 1.63 | 0.44 | 0.995 | Ga 61% |
| 9 | 1.32 to 1.85 | 1.44 | 0.55 | 0.994 | Ga 55% |
| 10 | 1.39 to 1.89 | 1.68 | 0.59 | 0.994 | Ga 58% |
| 11 | 1.50 to 1.92 | 1.57 | 0.63 | 0.994 | Ga 58% |
| 12 | 1.54 to 1.97 | 1.67 | 0.48 | 0.993 | Ga 55% |
| 13 | 1.60 to 2.00 | 1.53 | 0.44 | 0.993 | Ga 49% |
| 14 | 1.65 to 2.05 | 1.63 | 0.43 | 0.993 | Ga 50% |
| 15 | 1.75 to 2.08 | 1.61 | 0.56 | 0.992 | Ga 52% |
| 16 | 1.80 to 2.11 | 1.57 | 0.55 | 0.992 | Ga 53% |
| 17 | 1.85 to 2.14 | 1.51 | 0.52 | 0.991 | Ga 51% |
| 18 | 1.92 to 2.18 | 1.71 | 0.38 | 0.991 | Ga 52% |
| 19 | 1.97 to 2.20 | 1.73 | 0.32 | 0.991 | Ga 53% |
| 20 | 2.01 to 2.26 | 1.79 | 0.23 | 0.990 | Ga 53% |
| 21 | 2.05 to 2.28 | 1.87 | 0.20 | 0.990 | Ga 53% |
| 22 | 2.08 to 2.31 | 1.83 | 0.25 | 0.990 | Ga 55% |
| 23 | 2.12 to 2.34 | 1.83 | 0.26 | 0.989 | Ga 56% |
| 24 | 2.15 to 2.37 | 1.83 | 0.18 | 0.989 | Ga 55% |
| 25 | 2.18 to 2.40 | 1.88 | 0.18 | 0.989 | Ga 54% |
| 26 | 2.22 to 2.43 | 1.74 | 0.18 | 0.988 | Ga 52% |
| 27 | 2.25 to 2.47 | 1.75 | 0.26 | 0.988 | Ga 53% |
| 28 | 2.32 to 2.52 | 1.77 | 0.18 | 0.988 | Ga 54% |
| 29 | 2.37 to 2.55 | 1.76 | 0.20 | 0.987 | Ga 57% |
| 30 | 2.39 to 2.57 | 1.79 | 0.16 | 0.987 | Ga 57% |
| 31 | 2.46 to 2.58 | 1.75 | 0.15 | 0.986 | Ga 59% |
| 32 | 2.49 to 2.60 | 1.77 | 0.15 | 0.986 | Ga 60% |
| 33 | 2.54 to 2.65 | 1.77 | 0.16 | 0.986 | Ga 59% |
| 34 | 2.58 to 2.66 | 1.78 | 0.16 | 0.986 | Ga 57% |
| 35 | 2.59 to 2.70 | 1.77 | 0.12 | 0.985 | Ga 59% |
| 36 | 2.65 to 2.74 | 1.74 | 0.14 | 0.985 | Ga 58% |
| 37 | 2.68 to 2.79 | 1.75 | 0.13 | 0.984 | Ga 59% |
| 38 | 2.71 to 2.81 | 1.75 | 0.13 | 0.984 | Ga 58% |
| 39 | 2.74 to 2.85 | 1.77 | 0.12 | 0.984 | Ga 60% |
| 40 | 2.77 to 2.90 | 1.72 | 0.16 | 0.983 | Ga 58% |
| 41 | 2.79 to 2.92 | 1.65 | 0.19 | 0.983 | Ga 57% |
| 42 | 2.84 to 2.97 | 1.65 | 0.19 | 0.982 | Ga 56% |
| 43 | 2.87 to 2.99 | 1.67 | 0.17 | 0.982 | Ga 60% |
| 44 | 2.90 to 3.04 | 1.72 | 0.17 | 0.982 | Ga 63% |
| 45 | 2.93 to 3.05 | 1.73 | 0.18 | 0.981 | Ga 62% |
| 46 | 2.96 to 3.09 | 1.70 | 0.16 | 0.981 | Ga 61% |
| 47 | 2.99 to 3.12 | 1.74 | 0.26 | 0.981 | Ga 57% |
| 48 | 3.01 to 3.17 | 1.69 | 0.20 | 0.980 | Ga 58% |
| 49 | 3.04 to 3.20 | 1.58 | 0.23 | 0.980 | Ga 56% |
| 50 | 3.07 to 3.24 | 1.53 | 0.25 | 0.979 | Ga 55% |
| 51 | 3.10 to 3.26 | 1.58 | 0.20 | 0.979 | Ga 56% |
| 52 | 3.13 to 3.29 | 1.52 | 0.29 | 0.978 | Ga 54% |
| 53 | 3.15 to 3.32 | 1.57 | 0.22 | 0.978 | Ga 54% |
| 54 | 3.19 to 3.35 | 1.61 | 0.19 | 0.977 | Ga 53% |
| 55 | 3.24 to 3.36 | 1.58 | 0.22 | 0.977 | Ga 54% |
| 56 | 3.27 to 3.40 | 1.61 | 0.20 | 0.977 | Ga 55% |
| 57 | 3.29 to 3.44 | 1.66 | 0.19 | 0.976 | Ga 58% |
| 58 | 3.32 to 3.47 | 1.59 | 0.23 | 0.976 | Ga 57% |
| 59 | 3.35 to 3.51 | 1.65 | 0.23 | 0.975 | Ga 56% |
| 60 | 3.39 to 3.55 | 1.65 | 0.22 | 0.975 | Ga 58% |
| 61 | 3.41 to 3.58 | 1.76 | 0.24 | 0.974 | Ga 61% |
| 62 | 3.44 to 3.61 | 1.67 | 0.18 | 0.973 | Ga 68% |
| 63 | 3.47 to 3.63 | 1.66 | 0.24 | 0.973 | Ga 66% |
| 64 | 3.54 to 3.68 | 1.60 | 0.24 | 0.972 | Ga 61% |
| 65 | 3.59 to 3.73 | 1.53 | 0.34 | 0.972 | Ga 60% |
| 66 | 3.64 to 3.77 | 1.41 | 0.26 | 0.971 | Ga 60% |
| 67 | 3.70 to 3.80 | 1.42 | 0.25 | 0.971 | Ga 61% |
| 68 | 3.76 to 3.91 | 1.39 | 0.15 | 0.969 | Ga 59% |
| 69 | 3.81 to 3.97 | 1.41 | 0.12 | 0.969 | Ga 58% |
| 70 | 3.85 to 4.01 | 1.34 | 0.14 | 0.968 | Ga 56% |
| 71 | 3.90 to 4.02 | 1.39 | 0.17 | 0.967 | Ga 60% |
| 72 | 3.94 to 4.11 | 1.36 | 0.17 | 0.966 | Ga 59% |
| 73 | 3.99 to 4.14 | 1.40 | 0.20 | 0.966 | Ga 60% |
| 74 | 4.05 to 4.21 | 1.36 | 0.22 | 0.965 | Ga 61% |
| 75 | 4.11 to 4.26 | 1.44 | 0.24 | 0.964 | Ga 62% |
| 76 | 4.15 to 4.31 | 1.56 | 0.21 | 0.963 | Ga 65% |
| 77 | 4.19 to 4.36 | 1.51 | 0.18 | 0.962 | Ga 64% |
| 78 | 4.23 to 4.42 | 1.47 | 0.19 | 0.961 | Ga 61% |
| 79 | 4.28 to 4.49 | 1.51 | 0.18 | 0.960 | Ga 70% |
| 80 | 4.32 to 4.59 | 1.61 | 0.12 | 0.959 | Ga 73% |
| 81 | 4.35 to 4.62 | 1.56 | 0.21 | 0.959 | Ga 74% |
| 82 | 4.42 to 4.66 | 1.51 | 0.22 | 0.958 | Ga 73% |
| 83 | 4.48 to 4.75 | 1.52 | 0.20 | 0.957 | Ga 72% |
| 84 | 4.54 to 4.77 | 1.41 | 0.16 | 0.956 | Ga 68% |
| 85 | 4.57 to 4.83 | 1.38 | 0.14 | 0.955 | Ga 69% |
| 86 | 4.59 to 4.85 | 1.38 | 0.17 | 0.954 | Ga 67% |
| 87 | 4.70 to 4.88 | 1.41 | 0.17 | 0.953 | Ga 68% |
| 88 | 4.73 to 4.92 | 1.29 | 0.18 | 0.952 | Ga 64% |
| 89 | 4.78 to 5.00 | 1.42 | 0.17 | 0.951 | Ga 75% |
| 90 | 4.82 to 5.07 | 1.38 | 0.20 | 0.950 | Ga 73% |
| 91 | 4.88 to 5.15 | 1.44 | 0.22 | 0.949 | Ga 76% |
| 92 | 4.93 to 5.21 | 1.35 | 0.24 | 0.948 | Ga 76% |
| 93 | 5.02 to 5.24 | 1.43 | 0.22 | 0.946 | Ga 81% |
| 94 | 5.04 to 5.26 | 1.31 | 0.20 | 0.946 | Ga 78% |
| 95 | 5.10 to 5.27 | 1.32 | 0.21 | 0.945 | Ga 77% |
| 96 | 5.13 to 5.35 | 1.41 | 0.20 | 0.944 | Ga 78% |
| 97 | 5.22 to 5.36 | 1.39 | 0.17 | 0.943 | Ga 73% |
| 98 | 5.28 to 5.46 | 1.39 | 0.17 | 0.941 | Ga 75% |
| 99 | 5.38 to 5.54 | 1.37 | 0.14 | 0.939 | Ga 78% |
| 100 | 5.47 to 5.63 | 1.56 | 0.16 | 0.937 | Ga 94% |
| 101 | 5.52 to 5.67 | 1.47 | 0.14 | 0.936 | Ga 90% |
| 102 | 5.58 to 5.76 | 1.52 | 0.14 | 0.934 | Ga 93% |
| 103 | 5.64 to 5.83 | 1.50 | 0.16 | 0.933 | Ga 93% |
| 104 | 5.67 to 5.86 | 1.47 | 0.21 | 0.932 | Ga 89% |
| 105 | 5.72 to 5.95 | 1.45 | 0.21 | 0.930 | Ga 88% |
| 106 | 5.83 to 6.02 | 1.40 | 0.16 | 0.929 | Ga 85% |
| 107 | 5.91 to 6.12 | 1.18 | 0.14 | 0.926 | Ga 79% |
| 108 | 6.02 to 6.13 | 1.14 | 0.22 | 0.925 | Ga 78% |
| 109 | 6.08 to 6.22 | 1.31 | 0.27 | 0.923 | Ga 86% |
| 110 | 6.10 to 6.25 | 1.46 | 0.23 | 0.922 | Ga 91% |
| 111 | 6.16 to 6.32 | 1.43 | 0.19 | 0.921 | Ga 88% |
| 112 | 6.25 to 6.37 | 1.31 | 0.16 | 0.919 | Ga 80% |
| 113 | 6.33 to 6.45 | 1.33 | 0.12 | 0.917 | Ga 82% |
| 114 | 6.43 to 6.71 | 1.37 | 0.06 | 0.914 | Ga 85% |
| 115 | 6.54 to 6.75 | 1.44 | 0.12 | 0.910 | Ga 80% |
| 116 | 6.63 to 6.83 | 1.42 | 0.15 | 0.908 | Ga 76% |
| 117 | 6.69 to 6.92 | 1.30 | 0.10 | 0.907 | Ga 76% |
| 118 | 6.83 to 6.94 | 1.27 | 0.12 | 0.905 | Ga 77% |
| 119 | 7.31 to 7.56 | 1.24 | 0.01 | 0.889 | Ga 79% |
| 120 | 7.76 to 7.92 | 1.27 | 0.01 | 0.879 | Ga 80% |

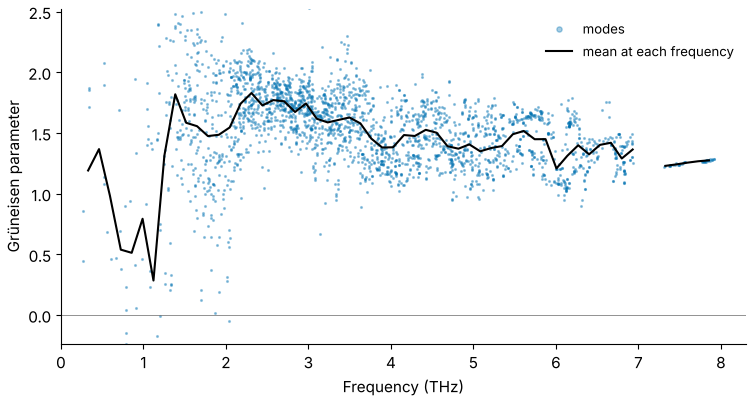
The volume Grüneisen parameters of 2,500 modes of F2 picked at random from the mesh, of which 27 lie outside the plot. A positive one softens as the crystal swells. Modes with a negative one hold 1.0% of the heat capacity at 300 K.

#### Expansion to first order

Warming at a fixed cell builds up a thermal pressure, positive in compression, whose slope with temperature is Σ c·γᵢ/V over the modes, where c is a mode's heat capacity. Letting the cell yield turns that into α = S·Σ c·γ/V. At 300 K, Cv = 2.8968 k per atom and V = 21.664 Å³ per atom, so Cv/V = 1.8461 MPa/K.

| Direction | γ, weighted by heat capacity | Thermal pressure's slope (MPa/K) | α (10⁻⁶/K) |
| --- | --- | --- | --- |
| xx | 1.670 | 3.082 | 12.64 |
| yy | 1.424 | 2.629 | 11.88 |
| zz | 1.464 | 2.702 | 21.16 |
| yz | 0.000 | 0.000 | 0.00 |
| xz | 0.057 | 0.106 | 2.45 |
| xy | 0.000 | 0.000 | 0.00 |

The first three add up to a volume coefficient of 45.7×10⁻⁶/K, and the shears are engineering strains. The tensor's principal values are 11.9, 12.5, 21.3×10⁻⁶/K. Zero-point motion alone swells the static cell by 0.41% in volume. The heat capacity at constant pressure adds T·V·α·C·α, which is 0.0601 k per atom at 300 K.

| T (K) | γ = αBV/Cv | α along a (10⁻⁶/K) | along b | along c | α volume | Volume over the static one (%) | Cp (J/(K mol of atoms)) |
| --- | --- | --- | --- | --- | --- | --- | --- |
| 30 | 1.584 | 2.32 | −0.66 | 7.94 | 9.62 | 0.414 | 4.794 |
| 40 | 1.590 | 3.69 | 0.69 | 11.43 | 15.84 | 0.427 | 7.867 |
| 50 | 1.579 | 5.01 | 2.28 | 13.99 | 21.30 | 0.446 | 10.665 |
| 75 | 1.547 | 7.69 | 5.70 | 17.56 | 30.98 | 0.512 | 15.852 |
| 100 | 1.528 | 9.43 | 7.91 | 19.14 | 36.51 | 0.597 | 18.959 |
| 125 | 1.516 | 10.52 | 9.28 | 19.92 | 39.75 | 0.693 | 20.839 |
| 150 | 1.509 | 11.22 | 10.15 | 20.36 | 41.76 | 0.795 | 22.034 |
| 200 | 1.502 | 12.01 | 11.11 | 20.81 | 43.96 | 1.010 | 23.399 |
| 250 | 1.498 | 12.41 | 11.60 | 21.01 | 45.06 | 1.233 | 24.131 |
| 300 | 1.496 | 12.64 | 11.88 | 21.12 | 45.68 | 1.460 | 24.585 |
| 350 | 1.495 | 12.78 | 12.05 | 21.19 | 46.06 | 1.689 | 24.900 |
| 400 | 1.494 | 12.88 | 12.17 | 21.23 | 46.31 | 1.920 | 25.138 |
| 450 | 1.493 | 12.94 | 12.25 | 21.26 | 46.48 | 2.152 | 25.331 |
| 500 | 1.493 | 12.99 | 12.30 | 21.28 | 46.61 | 2.385 | 25.495 |
| 600 | 1.492 | 13.05 | 12.38 | 21.31 | 46.77 | 2.852 | 25.771 |
| 700 | 1.492 | 13.09 | 12.42 | 21.33 | 46.87 | 3.320 | 26.009 |
| 800 | 1.492 | 13.11 | 12.45 | 21.34 | 46.93 | 3.789 | 26.226 |
| 900 | 1.492 | 13.13 | 12.47 | 21.35 | 46.98 | 4.258 | 26.431 |
| 1000 | 1.492 | 13.14 | 12.49 | 21.35 | 47.01 | 4.728 | 26.628 |

Under 30 K the mesh is too coarse for the few modes that count.

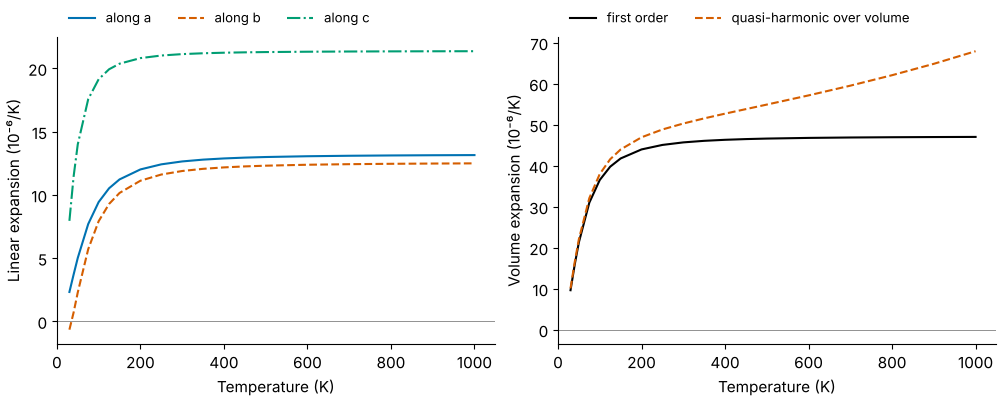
The coefficients of thermal expansion of F2, along the conventional cell's axes to first order (left) and of its volume (right). The quasi-harmonic curve ends where its least free energy leaves the volumes in the fit, or at 1,000 K.

#### The quasi-harmonic approximation over volume

At each of these volumes the cell's shape and the atoms were relaxed in the static potential, and the phonons were calculated again. Energies are in meV per atom, the static one being measured from the static minimum.

| Change (%) | Volume (Å³/atom) | Static energy | Static pressure (GPa) | Lowest mode (THz) | Mean (THz) | Phonons' free energy at 0 K | 300 K | 600 K | 900 K | In the fit |
| --- | --- | --- | --- | --- | --- | --- | --- | --- | --- | --- |
| −3.5 | 20.906 | 5.39 | 2.360 | 0.28 | 3.957 | 24.55 | −41.57 | −192.91 | −384.34 | yes |
| −2.0 | 21.231 | 1.70 | 1.287 | 0.27 | 3.872 | 24.02 | −43.36 | −196.40 | −389.55 | yes |
| −1.0 | 21.447 | 0.42 | 0.623 | 0.27 | 3.816 | 23.67 | −44.57 | −198.76 | −393.06 | yes |
| 0.0 | 21.664 | 0.00 | 0.000 | 0.27 | 3.762 | 23.34 | −45.75 | −201.07 | −396.52 | yes |
| 1.0 | 21.881 | 0.40 | −0.587 | 0.27 | 3.709 | 23.01 | −46.95 | −203.41 | −400.01 | yes |
| 2.0 | 22.097 | 1.57 | −1.137 | 0.26 | 3.657 | 22.69 | −48.15 | −205.76 | −403.53 | yes |
| 3.5 | 22.422 | 4.66 | −1.900 | 0.26 | 3.582 | 22.22 | −49.94 | −209.27 | −408.77 | yes |
| 5.0 | 22.747 | 9.23 | −2.590 | 0.25 | 3.509 | 21.77 | −51.74 | −212.80 | −414.05 | yes |
| 7.0 | 23.180 | 17.36 | −3.405 | 0.25 | 3.415 | 21.19 | −54.16 | −217.56 | −421.15 | yes |
| 9.5 | 23.722 | 30.38 | −4.262 | 0.23 | 3.305 | 20.50 | −57.23 | −223.60 | −430.19 | yes |

The static energy is fitted by a third-order Birch–Murnaghan curve, which gives the calculated pressures within 0.02 GPa, and the phonons' free energy by a parabola, which misses it at 300 K by at most 0.016 meV per atom. Their sum F is least at the equilibrium volume. There B = V·∂²F/∂V², α = (∂s/∂V)/B with s the entropy, and Cp = Cv + T·V·B·α².

| T (K) | Volume (Å³/atom) | B (GPa) | α volume (10⁻⁶/K) | The same to first order | Cp (J/(K mol of atoms)) |
| --- | --- | --- | --- | --- | --- |
| 0 | 21.7506 | 59.7 | 0.0 | 0.0 | 0.000 |
| 50 | 21.7598 | 59.4 | 22.1 | 21.3 | 10.754 |
| 75 | 21.7745 | 59.1 | 32.1 | 31.0 | 15.942 |
| 100 | 21.7943 | 58.7 | 38.0 | 36.5 | 19.042 |
| 125 | 21.8161 | 58.3 | 41.6 | 39.8 | 20.916 |
| 150 | 21.8393 | 57.9 | 44.0 | 41.8 | 22.106 |
| 200 | 21.8886 | 57.1 | 46.9 | 44.0 | 23.470 |
| 250 | 21.9414 | 56.3 | 48.8 | 45.1 | 24.208 |
| 300 | 21.9956 | 55.4 | 50.3 | 45.7 | 24.676 |
| 350 | 22.0519 | 54.6 | 51.5 | 46.1 | 25.010 |
| 400 | 22.1097 | 53.7 | 52.7 | 46.3 | 25.273 |
| 450 | 22.1681 | 52.8 | 53.8 | 46.5 | 25.496 |
| 500 | 22.2287 | 51.9 | 54.9 | 46.6 | 25.696 |
| 600 | 22.3533 | 50.2 | 57.1 | 46.8 | 26.064 |
| 700 | 22.4842 | 48.4 | 59.5 | 46.9 | 26.420 |
| 800 | 22.6215 | 46.5 | 62.1 | 46.9 | 26.786 |
| 900 | 22.7652 | 44.7 | 64.8 | 47.0 | 27.175 |
| 1000 | 22.9173 | 42.8 | 67.9 | 47.0 | 27.599 |

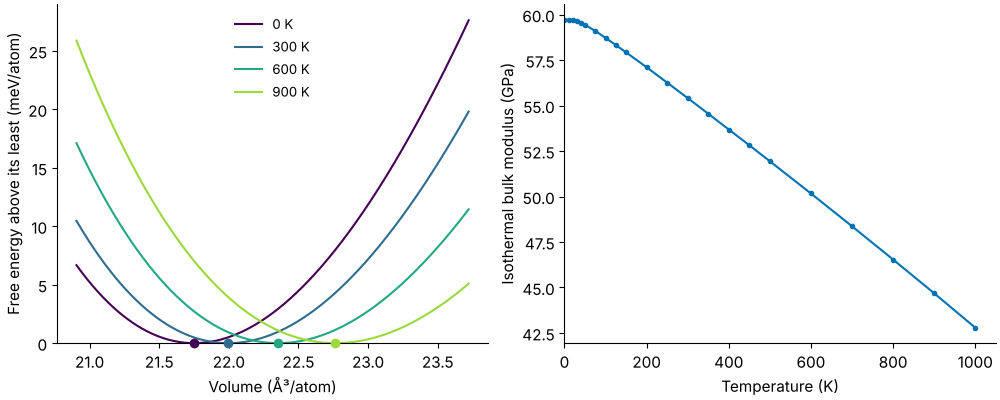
The fitted quasi-harmonic free energy of F2 against volume, each curve measured from its own lowest value, with a dot on each minimum that lies inside the range (left). The bulk modulus is the curvature at the minimum (right).

#### Error bars

The first-order calculation was repeated with a supercell of 800 atoms, a mesh of 12×6×2 and strains of ±1.0%. Its lowest mode is 0.32 THz. At 300 K the two runs give the following.

| Run | α along a (10⁻⁶/K) | along b | along c | α volume | γ = αBV/Cv | Static B (GPa) | Cp (J/(K mol of atoms)) | Entropy (J/(K mol of atoms)) |
| --- | --- | --- | --- | --- | --- | --- | --- | --- |
| Main | 12.64 | 11.88 | 21.12 | 45.68 | 1.50 | 60.47 | 24.58 | 40.54 |
| Repeated | 12.54 | 11.89 | 21.30 | 45.75 | 1.50 | 60.50 | 24.59 | 40.54 |

The fit over volume was repeated without an outer volume.

| Fit | B (GPa) | α volume (10⁻⁶/K) |
| --- | --- | --- |
| All volumes | 55.41 | 50.28 |
| Without the smallest | 55.51 | 50.11 |
| Without the largest | 55.56 | 50.11 |

| Value | Source | Arithmetic | Change |
| --- | --- | --- | --- |
| Volume expansion, first order (10⁻⁶/K) | supercell, mesh and strain | 45.75 − 45.68 | 0.07 |
| Volume expansion, first order (10⁻⁶/K) | the two theories | 50.28 − 45.68 | 4.60 |
| Volume expansion, quasi-harmonic over volume (10⁻⁶/K) | the two theories | 45.68 − 50.28 | −4.60 |
| Volume expansion, quasi-harmonic over volume (10⁻⁶/K) | the fit's range | 50.11 − 50.28 | −0.17 |
| Grüneisen parameter, αBV/Cv | supercell, mesh and strain | 1.50 − 1.50 | 0.00 |
| Grüneisen parameter, αBV/Cv | the two theories | 4.60 × 0.0328, which is BV/Cv in 10⁶ K | 0.15 |
| Cp (J/(K mol of atoms)) | supercell, mesh and strain | 24.59 − 24.58 | 0.01 |
| Cp (J/(K mol of atoms)) | the expansion's bar | 2 × 4.60/45.68 × 0.50, which is Cp − Cv | 0.10 |
| Vibrational entropy (J/(K mol of atoms)) | supercell, mesh and strain | 40.54 − 40.54 | 0.00 |
| Static bulk modulus (GPa) | supercell, mesh and strain | 60.50 − 60.47 | 0.03 |
| Bulk modulus, quasi-harmonic over volume (GPa) | the fit's range | 55.56 − 55.41 | 0.15 |

A value's bar is the root of the sum of the squares of its changes, and at least one in the last place that is printed.

### The polymorph's values

| At 300 K | Value | Error bar | The bar covers |
| --- | --- | --- | --- |
| Volume expansion, first order (10⁻⁶/K) | 45.7 | ±4.6 | supercell, mesh and strain; the two theories |
| Volume expansion, quasi-harmonic over volume (10⁻⁶/K) | 50.3 | ±4.6 | the two theories; the fit's range |
| Grüneisen parameter, αBV/Cv | 1.50 | ±0.15 | supercell, mesh and strain; the two theories |
| Cp (J/(K mol of atoms)) | 24.58 | ±0.10 | supercell, mesh and strain; the expansion's bar |
| Vibrational entropy (J/(K mol of atoms)) | 40.54 | ±0.01 | supercell, mesh and strain |
| Static bulk modulus (GPa) | 60.5 | ±0.1 | supercell, mesh and strain |
| Bulk modulus, quasi-harmonic over volume (GPa) | 55.4 | ±0.1 | the fit's range |
| Cp (J/(g K)) | 0.241 | ±0.001 | supercell, mesh and strain; the expansion's bar |
| Debye temperature of the hot limit, from the mean square frequency (K) | 253 | not calculated | nothing |

The linear expansion of F2 at 300 K, to first order and in 10⁻⁶/K, is:

| Run | Along a | Along b | Along c | Least principal value | Middle | Greatest |
| --- | --- | --- | --- | --- | --- | --- |
| Main | 12.6 | 11.9 | 21.1 | 11.9 | 12.5 | 21.3 |
| Repeated with other settings | 12.5 | 11.9 | 21.3 | 11.9 | 12.5 | 21.4 |

No bar covers anharmonicity beyond the quasi-harmonic level or the functional's error. Values above room temperature assume that the phase survives. The electrons' heat capacity is left out.

## Thermal conductivity of the lattice of polymorph F2

The phonons here are calculated in the learned interatomic potential that was used for the structure search.

Phonons carry heat in two ways. Each mode travels as a particle until it is scattered, which gives κ = Σ c·v·v·τ/V from its heat capacity c, group velocity v and lifetime τ. Where branches lie closer together than their widths, heat also passes between them like a wave. That second part, the coherence, comes from the terms of the Green–Kubo formula that join two different branches at one wave vector, each weighted by a Lorentzian of their difference in frequency with the sum of their widths. It is negligible in simple crystals, but its share grows with temperature, and it can dominate in large or soft cells. Both need the modes' widths, and so the cubic part of the energy.

Polymorph F2's values are those of ordering F2-1 (Pm, 40 atoms) alone. It stands for 99% of the weight at 300 K, which is its own and that of any other orderings that weren't calculated and are assigned to it. It is periodic, so disorder among the sites isn't included.

### Polymorph F2

The structure (40 atoms in the primitive cell) is at rest in the potential, and its harmonic constants come from a supercell of 1880 atoms.

#### How anharmonic it is

Six supercells were drawn at each temperature from the harmonic phonons' own distribution of displacements, with zero-point motion and without modes under 0.3 THz. The measure is the rms of the force that the harmonic constants miss, over the rms of the whole force. The test's supercell is smaller than the phonons', and has harmonic constants of its own. Perturbation theory is taken here to be rough where that passes 0.4.

| T (K) | All atoms | Ga | Ba | Ta |
| --- | --- | --- | --- | --- |
| 100 | 0.138 | 0.150 | 0.117 | 0.121 |
| 300 | 0.220 | 0.238 | 0.197 | 0.195 |
| 600 | 0.319 | 0.347 | 0.263 | 0.289 |

#### Third-order force constants

Each atom of the primitive cell was moved by ±0.03 Å along each axis, together with each atom within 5.99 Å of it, in a supercell of 240 atoms. That took 62,136 supercells. From the force F on a third atom, Φ = −[F(+,+) − F(+,−) − F(−,+) + F(−,−)]/(4h²), where h is the step. The constants were kept for the 37,306 ordered sets of three atoms, the first in the primitive cell, that all lie within that range of one another. They should not depend on the order of the three, and averaging over the orders changed them by 1.59%. They should also sum to zero over any one atom, since moving the whole crystal costs nothing. The cut-off breaks that rule slightly, and restoring it changed them by 2.66%.

#### Widths

A mode decays into two others, or merges with one, at a rate given by the golden rule, and its width is that rate over 2π. The sum runs over a mesh of 198 wave vectors, of which 60 are distinct, with tetrahedra for the conservation of energy. Natural isotopes add a width that doesn't depend on temperature. Widths here are full widths in THz, and a lifetime is τ = 1/(2π × width). These are the optical modes at Γ. The rule fails for a mode that is wider than its frequency, and overstates the isotopes' width in a flat branch.

| Mode | THz | Width at 100 K | 300 K | 600 K | From isotopes | Lifetime at 300 K (ps) |
| --- | --- | --- | --- | --- | --- | --- |
| 4 | 0.77 | 0.0048 | 0.0163 | 0.0330 | 0.0000 | 9.78 |
| 5 | 0.85 | 0.0076 | 0.0269 | 0.0547 | 0.0000 | 5.92 |
| 6 | 0.96 | 0.0057 | 0.0194 | 0.0394 | 0.0000 | 8.19 |
| 7 | 1.10 | 0.0094 | 0.0327 | 0.0664 | 0.0000 | 4.86 |
| 8 | 1.21 | 0.0068 | 0.0233 | 0.0472 | 0.0000 | 6.84 |
| 9 | 1.35 | 0.0171 | 0.0593 | 0.1205 | 0.0002 | 2.67 |
| 10 | 1.40 | 0.0146 | 0.0501 | 0.1015 | 0.0000 | 3.18 |
| 11 | 1.50 | 0.0167 | 0.0583 | 0.1184 | 0.0005 | 2.71 |
| 12 | 1.56 | 0.0129 | 0.0444 | 0.0901 | 0.0002 | 3.57 |
| 13 | 1.57 | 0.0123 | 0.0433 | 0.0881 | 0.0002 | 3.65 |
| 14 | 1.69 | 0.0205 | 0.0706 | 0.1433 | 0.0001 | 2.25 |
| 15 | 1.75 | 0.0163 | 0.0572 | 0.1163 | 0.0002 | 2.77 |
| 16 | 1.78 | 0.0497 | 0.1736 | 0.3526 | 0.0002 | 0.916 |
| 17 | 1.85 | 0.0172 | 0.0602 | 0.1224 | 0.0003 | 2.63 |
| 18 | 1.93 | 0.0090 | 0.0312 | 0.0632 | 0.0002 | 5.08 |
| 19 | 2.01 | 0.0158 | 0.0556 | 0.1131 | 0.0002 | 2.85 |
| 20 | 2.02 | 0.0200 | 0.0703 | 0.1429 | 0.0002 | 2.25 |
| 21 | 2.05 | 0.0293 | 0.1017 | 0.2065 | 0.0003 | 1.56 |
| 22 | 2.10 | 0.0185 | 0.0657 | 0.1335 | 0.0004 | 2.41 |
| 23 | 2.13 | 0.0166 | 0.0577 | 0.1172 | 0.0002 | 2.75 |
| 24 | 2.16 | 0.0114 | 0.0420 | 0.0857 | 0.0004 | 3.75 |
| 25 | 2.22 | 0.0154 | 0.0547 | 0.1112 | 0.0004 | 2.89 |
| 26 | 2.27 | 0.0187 | 0.0672 | 0.1369 | 0.0003 | 2.36 |
| 27 | 2.29 | 0.0144 | 0.0504 | 0.1023 | 0.0006 | 3.12 |
| 28 | 2.34 | 0.0162 | 0.0579 | 0.1180 | 0.0003 | 2.73 |
| 29 | 2.36 | 0.0137 | 0.0473 | 0.0960 | 0.0004 | 3.34 |
| 30 | 2.42 | 0.0127 | 0.0435 | 0.0882 | 0.0006 | 3.61 |
| 31 | 2.50 | 0.0132 | 0.0468 | 0.0951 | 0.0006 | 3.36 |
| 32 | 2.53 | 0.0133 | 0.0463 | 0.0940 | 0.0007 | 3.39 |
| 33 | 2.59 | 0.0222 | 0.0760 | 0.1540 | 0.0009 | 2.07 |
| 34 | 2.61 | 0.0170 | 0.0596 | 0.1210 | 0.0005 | 2.65 |
| 35 | 2.65 | 0.0169 | 0.0594 | 0.1208 | 0.0003 | 2.67 |
| 36 | 2.65 | 0.0183 | 0.0620 | 0.1256 | 0.0004 | 2.55 |
| 37 | 2.73 | 0.0145 | 0.0493 | 0.1000 | 0.0008 | 3.18 |
| 38 | 2.75 | 0.0166 | 0.0559 | 0.1131 | 0.0004 | 2.83 |
| 39 | 2.78 | 0.0167 | 0.0561 | 0.1135 | 0.0005 | 2.81 |
| 40 | 2.79 | 0.0190 | 0.0633 | 0.1280 | 0.0008 | 2.48 |
| 41 | 2.82 | 0.0202 | 0.0677 | 0.1369 | 0.0004 | 2.34 |
| 42 | 2.83 | 0.0210 | 0.0702 | 0.1420 | 0.0002 | 2.26 |
| 43 | 2.88 | 0.0175 | 0.0608 | 0.1235 | 0.0006 | 2.59 |
| 44 | 2.88 | 0.0165 | 0.0553 | 0.1119 | 0.0004 | 2.86 |
| 45 | 2.92 | 0.0304 | 0.1008 | 0.2037 | 0.0017 | 1.55 |
| 46 | 2.96 | 0.0202 | 0.0675 | 0.1365 | 0.0007 | 2.33 |
| 47 | 3.01 | 0.0194 | 0.0638 | 0.1289 | 0.0008 | 2.46 |
| 48 | 3.05 | 0.0293 | 0.1009 | 0.2048 | 0.0011 | 1.56 |
| 49 | 3.07 | 0.0265 | 0.0904 | 0.1833 | 0.0004 | 1.75 |
| 50 | 3.07 | 0.0270 | 0.0889 | 0.1797 | 0.0010 | 1.77 |
| 51 | 3.11 | 0.0252 | 0.0838 | 0.1694 | 0.0009 | 1.88 |
| 52 | 3.13 | 0.0309 | 0.1011 | 0.2040 | 0.0006 | 1.56 |
| 53 | 3.14 | 0.0245 | 0.0800 | 0.1615 | 0.0005 | 1.98 |
| 54 | 3.18 | 0.0261 | 0.0869 | 0.1758 | 0.0005 | 1.82 |
| 55 | 3.26 | 0.0198 | 0.0653 | 0.1319 | 0.0008 | 2.41 |
| 56 | 3.27 | 0.0245 | 0.0794 | 0.1602 | 0.0005 | 1.99 |
| 57 | 3.28 | 0.0262 | 0.0832 | 0.1676 | 0.0009 | 1.89 |
| 58 | 3.33 | 0.0297 | 0.0929 | 0.1869 | 0.0006 | 1.70 |
| 59 | 3.43 | 0.0203 | 0.0645 | 0.1298 | 0.0010 | 2.43 |
| 60 | 3.46 | 0.0375 | 0.1222 | 0.2466 | 0.0022 | 1.28 |
| 61 | 3.49 | 0.0456 | 0.1420 | 0.2853 | 0.0007 | 1.11 |
| 62 | 3.57 | 0.0289 | 0.0922 | 0.1857 | 0.0008 | 1.71 |
| 63 | 3.59 | 0.0210 | 0.0718 | 0.1457 | 0.0016 | 2.17 |
| 64 | 3.60 | 0.0342 | 0.1086 | 0.2187 | 0.0007 | 1.46 |
| 65 | 3.63 | 0.0322 | 0.1006 | 0.2023 | 0.0004 | 1.57 |
| 66 | 3.65 | 0.0352 | 0.1107 | 0.2228 | 0.0007 | 1.43 |
| 67 | 3.69 | 0.0255 | 0.0823 | 0.1661 | 0.0006 | 1.92 |
| 68 | 3.88 | 0.0244 | 0.0787 | 0.1589 | 0.0032 | 1.94 |
| 69 | 3.98 | 0.0314 | 0.0951 | 0.1905 | 0.0006 | 1.66 |
| 70 | 4.01 | 0.0450 | 0.1369 | 0.2744 | 0.0016 | 1.15 |
| 71 | 4.03 | 0.0453 | 0.1374 | 0.2752 | 0.0007 | 1.15 |
| 72 | 4.11 | 0.0374 | 0.1129 | 0.2262 | 0.0007 | 1.40 |
| 73 | 4.14 | 0.0479 | 0.1437 | 0.2876 | 0.0005 | 1.10 |
| 74 | 4.23 | 0.0337 | 0.1008 | 0.2018 | 0.0004 | 1.57 |
| 75 | 4.23 | 0.0417 | 0.1238 | 0.2475 | 0.0015 | 1.27 |
| 76 | 4.28 | 0.0399 | 0.1199 | 0.2401 | 0.0009 | 1.32 |
| 77 | 4.37 | 0.0414 | 0.1221 | 0.2439 | 0.0008 | 1.30 |
| 78 | 4.42 | 0.0424 | 0.1242 | 0.2479 | 0.0004 | 1.28 |
| 79 | 4.49 | 0.0450 | 0.1312 | 0.2618 | 0.0005 | 1.21 |
| 80 | 4.59 | 0.0519 | 0.1488 | 0.2963 | 0.0022 | 1.05 |
| 81 | 4.62 | 0.0489 | 0.1411 | 0.2812 | 0.0021 | 1.11 |
| 82 | 4.64 | 0.0604 | 0.1722 | 0.3427 | 0.0020 | 0.914 |
| 83 | 4.75 | 0.0925 | 0.2652 | 0.5282 | 0.0022 | 0.595 |
| 84 | 4.77 | 0.0559 | 0.1571 | 0.3123 | 0.0014 | 1.00 |
| 85 | 4.82 | 0.0472 | 0.1337 | 0.2660 | 0.0013 | 1.18 |
| 86 | 4.86 | 0.0260 | 0.0748 | 0.1490 | 0.0006 | 2.11 |
| 87 | 4.90 | 0.0449 | 0.1267 | 0.2520 | 0.0028 | 1.23 |
| 88 | 4.93 | 0.0636 | 0.1803 | 0.3586 | 0.0013 | 0.877 |
| 89 | 4.95 | 0.0268 | 0.0776 | 0.1547 | 0.0004 | 2.04 |
| 90 | 5.07 | 0.0570 | 0.1607 | 0.3195 | 0.0016 | 0.981 |
| 91 | 5.18 | 0.0573 | 0.1592 | 0.3159 | 0.0025 | 0.985 |
| 92 | 5.20 | 0.0422 | 0.1186 | 0.2358 | 0.0050 | 1.29 |
| 93 | 5.25 | 0.1334 | 0.3628 | 0.7183 | 0.0043 | 0.434 |
| 94 | 5.27 | 0.0468 | 0.1312 | 0.2608 | 0.0020 | 1.19 |
| 95 | 5.28 | 0.1470 | 0.3996 | 0.7913 | 0.0024 | 0.396 |
| 96 | 5.35 | 0.0493 | 0.1367 | 0.2712 | 0.0021 | 1.15 |
| 97 | 5.38 | 0.1245 | 0.3364 | 0.6656 | 0.0001 | 0.473 |
| 98 | 5.45 | 0.0564 | 0.1530 | 0.3029 | 0.0006 | 1.04 |
| 99 | 5.47 | 0.0398 | 0.1083 | 0.2144 | 0.0031 | 1.43 |
| 100 | 5.48 | 0.0839 | 0.2263 | 0.4476 | 0.0103 | 0.673 |
| 101 | 5.51 | 0.0393 | 0.1075 | 0.2130 | 0.0043 | 1.42 |
| 102 | 5.57 | 0.0505 | 0.1359 | 0.2688 | 0.0025 | 1.15 |
| 103 | 5.65 | 0.0705 | 0.1894 | 0.3745 | 0.0054 | 0.817 |
| 104 | 5.71 | 0.1108 | 0.3013 | 0.5966 | 0.0366 | 0.471 |
| 105 | 5.72 | 0.0415 | 0.1137 | 0.2254 | 0.0055 | 1.33 |
| 106 | 5.84 | 0.0381 | 0.1061 | 0.2108 | 0.0099 | 1.37 |
| 107 | 5.90 | 0.0609 | 0.1645 | 0.3255 | 0.0024 | 0.954 |
| 108 | 6.02 | 0.0309 | 0.0864 | 0.1717 | 0.0070 | 1.70 |
| 109 | 6.13 | 0.0418 | 0.1115 | 0.2203 | 0.0136 | 1.27 |
| 110 | 6.24 | 0.0894 | 0.2401 | 0.4748 | 0.0110 | 0.634 |
| 111 | 6.31 | 0.0419 | 0.1116 | 0.2205 | 0.0095 | 1.31 |
| 112 | 6.35 | 0.0703 | 0.1848 | 0.3645 | 0.0012 | 0.856 |
| 113 | 6.38 | 0.0787 | 0.2068 | 0.4078 | 0.0001 | 0.769 |
| 114 | 6.50 | 0.0610 | 0.1606 | 0.3168 | 0.0046 | 0.963 |
| 115 | 6.51 | 0.0321 | 0.0836 | 0.1647 | 0.0024 | 1.85 |
| 116 | 6.62 | 0.0344 | 0.0901 | 0.1777 | 0.0031 | 1.71 |
| 117 | 6.68 | 0.0460 | 0.1206 | 0.2378 | 0.0087 | 1.23 |
| 118 | 6.84 | 0.0587 | 0.1530 | 0.3016 | 0.0603 | 0.746 |
| 119 | 7.31 | 0.0241 | 0.0624 | 0.1227 | 0.0001 | 2.55 |
| 120 | 7.76 | 0.0295 | 0.0751 | 0.1474 | 0.0000 | 2.12 |

Over the whole mesh at 300 K, with the branches numbered by frequency and the means weighted by heat capacity:

| Branch | Mean THz | Heat capacity (kJ/(m³ K)) | Mean speed (km/s) | Mean width (THz) | Particle conductivity (mW/(m K)) |
| --- | --- | --- | --- | --- | --- |
| 1 | 0.87 | 15.8 | 0.803 | 0.0922 | 59.4 |
| 2 | 1.08 | 15.8 | 0.848 | 0.0879 | 68.6 |
| 3 | 1.28 | 15.8 | 0.853 | 0.0437 | 65.9 |
| 4 | 1.34 | 15.9 | 0.795 | 0.0512 | 34.0 |
| 5 | 1.41 | 15.9 | 0.744 | 0.0487 | 38.2 |
| 6 | 1.47 | 15.9 | 0.643 | 0.0523 | 25.7 |
| 7 | 1.52 | 15.9 | 0.601 | 0.0563 | 10.0 |
| 8 | 1.58 | 15.8 | 0.473 | 0.0578 | 5.6 |
| 9 | 1.63 | 15.8 | 0.491 | 0.0558 | 5.5 |
| 10 | 1.68 | 15.8 | 0.438 | 0.0583 | 4.2 |
| 11 | 1.72 | 15.8 | 0.476 | 0.0573 | 6.2 |
| 12 | 1.77 | 15.8 | 0.441 | 0.0632 | 3.6 |
| 13 | 1.81 | 15.8 | 0.456 | 0.0627 | 4.4 |
| 14 | 1.87 | 15.8 | 0.413 | 0.0623 | 3.9 |
| 15 | 1.92 | 15.8 | 0.328 | 0.0651 | 2.3 |
| 16 | 1.97 | 15.8 | 0.376 | 0.0644 | 3.2 |
| 17 | 2.02 | 15.8 | 0.374 | 0.0660 | 3.8 |
| 18 | 2.06 | 15.8 | 0.300 | 0.0673 | 2.0 |
| 19 | 2.10 | 15.8 | 0.282 | 0.0668 | 1.6 |
| 20 | 2.14 | 15.8 | 0.307 | 0.0600 | 1.7 |
| 21 | 2.18 | 15.8 | 0.279 | 0.0619 | 1.6 |
| 22 | 2.21 | 15.8 | 0.278 | 0.0612 | 1.4 |
| 23 | 2.25 | 15.8 | 0.241 | 0.0673 | 1.2 |
| 24 | 2.28 | 15.8 | 0.251 | 0.0654 | 1.3 |
| 25 | 2.31 | 15.8 | 0.267 | 0.0608 | 1.3 |
| 26 | 2.35 | 15.7 | 0.301 | 0.0685 | 1.5 |
| 27 | 2.38 | 15.7 | 0.313 | 0.0689 | 1.6 |
| 28 | 2.43 | 15.7 | 0.282 | 0.0697 | 1.4 |
| 29 | 2.46 | 15.7 | 0.252 | 0.0640 | 1.4 |
| 30 | 2.49 | 15.7 | 0.231 | 0.0649 | 1.0 |
| 31 | 2.53 | 15.7 | 0.230 | 0.0613 | 1.0 |
| 32 | 2.56 | 15.7 | 0.207 | 0.0660 | 0.7 |
| 33 | 2.59 | 15.7 | 0.221 | 0.0679 | 0.9 |
| 34 | 2.62 | 15.7 | 0.194 | 0.0679 | 0.6 |
| 35 | 2.65 | 15.7 | 0.242 | 0.0687 | 1.1 |
| 36 | 2.69 | 15.7 | 0.270 | 0.0673 | 1.1 |
| 37 | 2.71 | 15.7 | 0.226 | 0.0671 | 0.9 |
| 38 | 2.75 | 15.7 | 0.223 | 0.0665 | 0.9 |
| 39 | 2.78 | 15.7 | 0.220 | 0.0709 | 0.8 |
| 40 | 2.81 | 15.7 | 0.233 | 0.0708 | 0.9 |
| 41 | 2.85 | 15.7 | 0.244 | 0.0725 | 0.8 |
| 42 | 2.88 | 15.7 | 0.231 | 0.0727 | 0.8 |
| 43 | 2.91 | 15.6 | 0.215 | 0.0747 | 0.7 |
| 44 | 2.94 | 15.6 | 0.218 | 0.0763 | 0.7 |
| 45 | 2.98 | 15.6 | 0.228 | 0.0791 | 0.8 |
| 46 | 3.01 | 15.6 | 0.223 | 0.0802 | 0.6 |
| 47 | 3.04 | 15.6 | 0.208 | 0.0782 | 0.6 |
| 48 | 3.07 | 15.6 | 0.250 | 0.0824 | 0.9 |
| 49 | 3.11 | 15.6 | 0.246 | 0.0810 | 0.9 |
| 50 | 3.15 | 15.6 | 0.260 | 0.0807 | 0.9 |
| 51 | 3.18 | 15.6 | 0.224 | 0.0830 | 0.7 |
| 52 | 3.21 | 15.6 | 0.260 | 0.0836 | 0.9 |
| 53 | 3.25 | 15.6 | 0.235 | 0.0841 | 0.7 |
| 54 | 3.27 | 15.6 | 0.244 | 0.0849 | 0.7 |
| 55 | 3.31 | 15.6 | 0.196 | 0.0876 | 0.5 |
| 56 | 3.34 | 15.6 | 0.230 | 0.0961 | 0.6 |
| 57 | 3.38 | 15.6 | 0.248 | 0.0999 | 0.6 |
| 58 | 3.41 | 15.5 | 0.218 | 0.0969 | 0.5 |
| 59 | 3.45 | 15.5 | 0.250 | 0.0959 | 0.7 |
| 60 | 3.48 | 15.5 | 0.256 | 0.1011 | 0.6 |
| 61 | 3.52 | 15.5 | 0.197 | 0.1094 | 0.4 |
| 62 | 3.55 | 15.5 | 0.247 | 0.1054 | 0.8 |
| 63 | 3.58 | 15.5 | 0.208 | 0.1038 | 0.5 |
| 64 | 3.62 | 15.5 | 0.210 | 0.1053 | 0.5 |
| 65 | 3.66 | 15.5 | 0.190 | 0.1026 | 0.4 |
| 66 | 3.70 | 15.5 | 0.248 | 0.1063 | 0.6 |
| 67 | 3.75 | 15.5 | 0.253 | 0.1025 | 0.7 |
| 68 | 3.82 | 15.4 | 0.219 | 0.1065 | 0.6 |
| 69 | 3.86 | 15.4 | 0.193 | 0.1149 | 0.4 |
| 70 | 3.90 | 15.4 | 0.227 | 0.1164 | 0.5 |
| 71 | 3.95 | 15.4 | 0.159 | 0.1254 | 0.2 |
| 72 | 4.01 | 15.4 | 0.282 | 0.1376 | 0.8 |
| 73 | 4.05 | 15.4 | 0.251 | 0.1317 | 0.7 |
| 74 | 4.12 | 15.4 | 0.272 | 0.1187 | 0.7 |
| 75 | 4.18 | 15.4 | 0.190 | 0.1268 | 0.3 |
| 76 | 4.23 | 15.3 | 0.210 | 0.1407 | 0.3 |
| 77 | 4.27 | 15.3 | 0.213 | 0.1279 | 0.4 |
| 78 | 4.32 | 15.3 | 0.250 | 0.1328 | 0.5 |
| 79 | 4.37 | 15.3 | 0.298 | 0.1374 | 0.6 |
| 80 | 4.42 | 15.3 | 0.274 | 0.1610 | 0.5 |
| 81 | 4.46 | 15.3 | 0.311 | 0.1579 | 0.7 |
| 82 | 4.52 | 15.3 | 0.370 | 0.1532 | 1.0 |
| 83 | 4.57 | 15.2 | 0.319 | 0.1523 | 0.7 |
| 84 | 4.63 | 15.2 | 0.284 | 0.1528 | 0.7 |
| 85 | 4.67 | 15.2 | 0.275 | 0.1353 | 0.7 |
| 86 | 4.71 | 15.2 | 0.245 | 0.1410 | 0.5 |
| 87 | 4.77 | 15.2 | 0.273 | 0.1698 | 0.6 |
| 88 | 4.82 | 15.2 | 0.222 | 0.1605 | 0.4 |
| 89 | 4.87 | 15.1 | 0.215 | 0.1624 | 0.3 |
| 90 | 4.92 | 15.1 | 0.266 | 0.1745 | 0.4 |
| 91 | 4.97 | 15.1 | 0.329 | 0.1696 | 0.7 |
| 92 | 5.04 | 15.1 | 0.318 | 0.1901 | 0.5 |
| 93 | 5.09 | 15.1 | 0.255 | 0.1974 | 0.4 |
| 94 | 5.12 | 15.1 | 0.241 | 0.1644 | 0.3 |
| 95 | 5.18 | 15.1 | 0.148 | 0.1783 | 0.2 |
| 96 | 5.22 | 15.0 | 0.293 | 0.1824 | 0.5 |
| 97 | 5.29 | 15.0 | 0.191 | 0.1773 | 0.2 |
| 98 | 5.36 | 15.0 | 0.211 | 0.1618 | 0.3 |
| 99 | 5.45 | 15.0 | 0.203 | 0.1889 | 0.2 |
| 100 | 5.53 | 14.9 | 0.215 | 0.2228 | 0.2 |
| 101 | 5.59 | 14.9 | 0.237 | 0.2006 | 0.3 |
| 102 | 5.67 | 14.9 | 0.255 | 0.2282 | 0.3 |
| 103 | 5.74 | 14.9 | 0.212 | 0.1953 | 0.3 |
| 104 | 5.78 | 14.8 | 0.237 | 0.1743 | 0.4 |
| 105 | 5.84 | 14.8 | 0.288 | 0.1742 | 0.5 |
| 106 | 5.91 | 14.8 | 0.301 | 0.1821 | 0.6 |
| 107 | 6.03 | 14.8 | 0.181 | 0.1529 | 0.3 |
| 108 | 6.08 | 14.7 | 0.103 | 0.1580 | 0.1 |
| 109 | 6.14 | 14.7 | 0.233 | 0.1709 | 0.4 |
| 110 | 6.19 | 14.7 | 0.259 | 0.2067 | 0.5 |
| 111 | 6.24 | 14.7 | 0.212 | 0.1665 | 0.3 |
| 112 | 6.32 | 14.6 | 0.209 | 0.1552 | 0.3 |
| 113 | 6.39 | 14.6 | 0.193 | 0.1623 | 0.2 |
| 114 | 6.54 | 14.6 | 0.297 | 0.1614 | 0.6 |
| 115 | 6.68 | 14.5 | 0.170 | 0.1537 | 0.2 |
| 116 | 6.75 | 14.5 | 0.185 | 0.1473 | 0.3 |
| 117 | 6.80 | 14.4 | 0.211 | 0.1573 | 0.3 |
| 118 | 6.87 | 14.4 | 0.100 | 0.1788 | 0.1 |
| 119 | 7.45 | 14.2 | 0.234 | 0.1374 | 0.4 |
| 120 | 7.84 | 14.0 | 0.155 | 0.1692 | 0.1 |

The heat capacity comes to 1.85 MJ/(m³ K), and the last column to 0.413 W/(m K). The mean mode moves at 0.29 km/s and has a width of 0.11 THz, against a mean spacing between branches of 7.92/120 = 0.066 THz. Weighted by the particle conductivity, the median speed is 1.65 km/s, the median lifetime 7.5 ps and the median mean free path 13 nm.

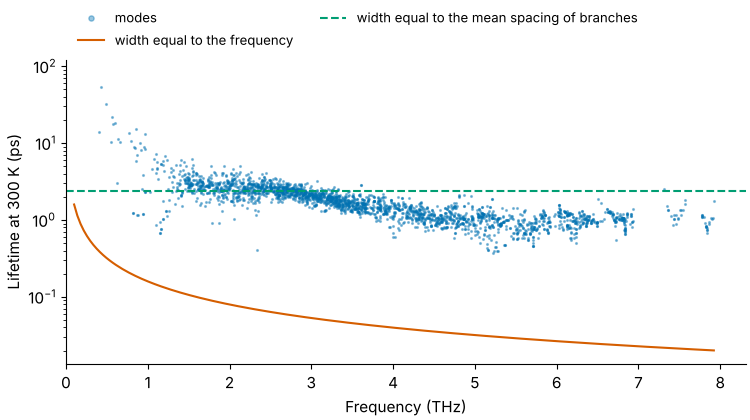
The lifetimes at 300 K of 2,500 modes of F2, picked at random from the mesh's distinct wave vectors. Modes below the dashed line overlap their neighbours, as do some above it where branches crowd. Below the solid line a mode would hardly oscillate, and none of those drawn lies there.

#### The conductivity

Conductivities are in W/(m K). x, y and z are the Cartesian axes in which the conventional cell's unit vectors are a = (−1.000, 0.000, 0.000), b = (0.000, 1.000, 0.000), c = (0.013, 0.000, −1.000).

| T (K) | xx | yy | zz | yz | xz | xy | Mean as particles | Mean between branches | Mean in total | Width ÷ frequency, capped at 100%, mean by heat capacity |
| --- | --- | --- | --- | --- | --- | --- | --- | --- | --- | --- |
| 50 | 4.359 | 3.778 | 2.257 | 0.000 | 0.076 | 0.000 | 3.388 | 0.077 | 3.465 | 0.4% |
| 100 | 1.862 | 1.779 | 0.936 | 0.000 | 0.029 | 0.000 | 1.337 | 0.188 | 1.526 | 1.0% |
| 150 | 1.310 | 1.294 | 0.667 | 0.000 | 0.020 | 0.000 | 0.849 | 0.241 | 1.090 | 1.5% |
| 200 | 1.063 | 1.067 | 0.553 | 0.000 | 0.017 | 0.000 | 0.627 | 0.268 | 0.894 | 2.0% |
| 300 | 0.828 | 0.842 | 0.452 | 0.000 | 0.013 | 0.000 | 0.413 | 0.294 | 0.707 | 3.0% |
| 400 | 0.711 | 0.726 | 0.405 | 0.000 | 0.012 | 0.000 | 0.309 | 0.306 | 0.614 | 4.0% |
| 500 | 0.641 | 0.655 | 0.378 | 0.000 | 0.011 | 0.000 | 0.247 | 0.311 | 0.558 | 5.0% |
| 600 | 0.592 | 0.605 | 0.360 | 0.000 | 0.010 | 0.000 | 0.205 | 0.314 | 0.519 | 6.0% |
| 750 | 0.543 | 0.553 | 0.343 | 0.000 | 0.009 | 0.000 | 0.164 | 0.315 | 0.479 | 7.5% |
| 900 | 0.508 | 0.516 | 0.330 | 0.000 | 0.008 | 0.000 | 0.137 | 0.314 | 0.451 | 9.0% |

At 300 K the principal values are 0.451, 0.828 and 0.842, and the terms between branches give 42% of the mean. From 300 to 600 K the mean goes as T to the power −0.45, where particles with a classical heat capacity would give −1. The value at 50 K hangs on few modes, and is the least sure.

With the heat capacity C, the mean conductivity gives the diffusivity κ/C, which sets how fast a change of temperature spreads, and the effusivity √(κC), which sets how much heat a surface takes up.

| T (K) | κ (W/(m K)) | C (MJ/(m³ K)) | Diffusivity (mm²/s) | Effusivity (W √s/(m² K)) |
| --- | --- | --- | --- | --- |
| 100 | 1.53 | 1.44 | 1.06 | 1480 |
| 300 | 0.707 | 1.85 | 0.383 | 1140 |
| 600 | 0.519 | 1.89 | 0.274 | 990 |

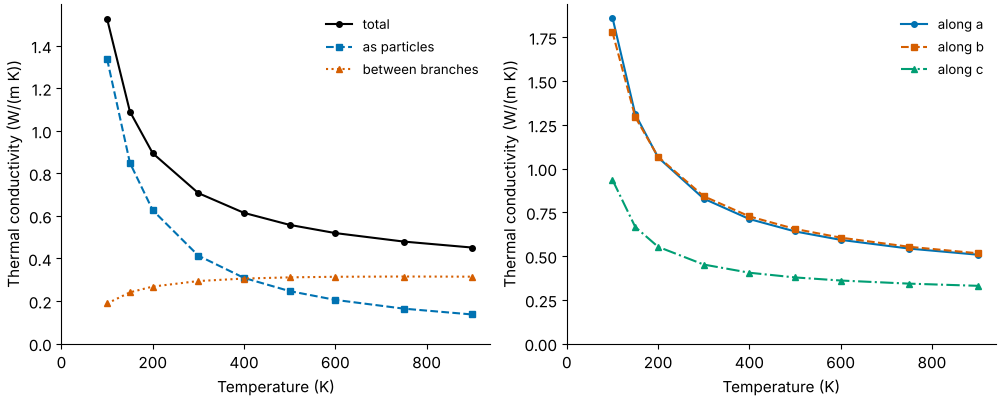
The lattice's thermal conductivity of F2, from the first run (on a mesh, with Lorentzian lines), as the mean over directions with its two parts (left), and in total along the conventional cell's axes (right).

#### Which phonons carry it

| Frequency (THz) | Particle conductivity at 300 K (mW/(m K)) |
| --- | --- |
| 0.00 to 0.40 | 24.6 |
| 0.40 to 0.79 | 113.7 |
| 0.79 to 1.19 | 120.6 |
| 1.19 to 1.58 | 50.8 |
| 1.58 to 1.98 | 32.8 |
| 1.98 to 2.38 | 16.8 |
| 2.38 to 2.77 | 11.4 |
| 2.77 to 3.17 | 9.6 |
| 3.17 to 3.57 | 7.5 |
| 3.57 to 3.96 | 4.5 |
| 3.96 to 4.36 | 3.9 |
| 4.36 to 4.75 | 4.7 |
| 4.75 to 5.15 | 3.8 |
| 5.15 to 5.55 | 1.8 |
| 5.55 to 5.94 | 2.4 |
| 5.94 to 6.34 | 1.9 |
| 6.34 to 6.73 | 1.3 |
| 6.73 to 7.13 | 0.4 |
| 7.13 to 7.53 | 0.3 |
| 7.53 to 7.92 | 0.1 |

| Mean free path up to (nm) | Share of the particle conductivity |
| --- | --- |
| 0.24 | 0.9% |
| 0.48 | 5.1% |
| 0.96 | 13.2% |
| 1.9 | 21.3% |
| 3.9 | 28.6% |
| 7.7 | 38.8% |
| 15 | 54.8% |
| 31 | 72.4% |
| 62 | 82.9% |
| 124 | 91.7% |

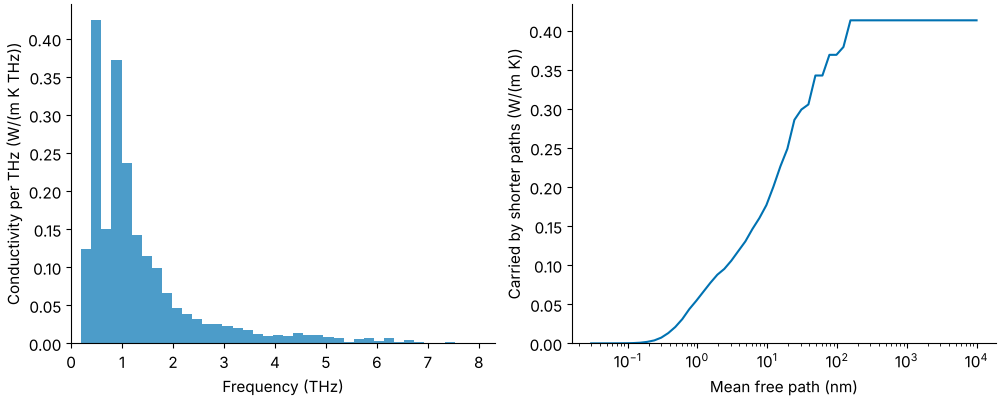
Which phonons of F2 carry the particle part of the conductivity at 300 K, by frequency (left) and accumulated over mean free path (right). Half of it comes from under 1.0 THz, and half from paths shorter than 13 nm.

Walls a distance L apart add a rate of about v/L to each mode. This is the mean conductivity with them, taking the terms between branches as unchanged, beside that of an isotopically pure crystal.

| T (K) | Large crystal | L = 10 nm | L = 30 nm | L = 100 nm | L = 1,000 nm | No isotopes |
| --- | --- | --- | --- | --- | --- | --- |
| 100 | 1.53 | 0.563 | 0.778 | 1.04 | 1.41 | 1.54 |
| 300 | 0.707 | 0.494 | 0.566 | 0.634 | 0.696 | 0.709 |
| 600 | 0.519 | 0.437 | 0.471 | 0.497 | 0.516 | 0.520 |

#### Convergence

At 300 K, as means over directions in W/(m K):

| Run | Wave vectors | Range of the constants (Å) | As particles | Between branches | Total |
| --- | --- | --- | --- | --- | --- |
| Main | 198 | 5.99 | 0.413 | 0.294 | 0.707 |
| Coarser mesh | 32 | 5.99 | 0.294 | 0.294 | 0.588 |
| Coarser mesh and shorter range | 32 | 4.90 | 0.305 | 0.293 | 0.598 |

The runs' differences give an error bar on the mean at 300 K. Where the finer mesh gives more, what a mesh misses is taken to go as its spacing.

| Source | Arithmetic | Change (W/(m K)) |
| --- | --- | --- |
| Mesh, carried on to an endless one | (0.707 − 0.588)/(∛(198/32) − 1) | 0.142 |
| Range of the constants | 0.598 − 0.588 | 0.010 |

The root of the sum of their squares is 0.142 W/(m K).

A finite mesh misses the longest sound waves, and relaxation times treat collisions that keep the crystal momentum as if they resisted the flow. Both tend to make the value too low, and leaving out four-phonon scattering and defects makes it too high.

### The polymorph's values

At 300 K the mean is 0.71 ± 0.14 W/(m K). That bar is the mean's alone, and covers the mesh and the range of the third-order constants, but those constants weren't tested against DFT for F2. It doesn't cover the harmonic supercell's size, four-phonon scattering, the shift of frequencies with temperature or defects, which may matter more.

At 300 K F2 conducts 0.828, 0.842 and 0.451 W/(m K) along its conventional axes a, b and c. Half of its particle part comes from mean free paths under 13 nm, and grains of 30 nm would bring the mean down to 0.566 W/(m K).

Along the cell's longest repeat F2 conducts 0.452 W/(m K) at 300 K on the main mesh, and 0.232 on the coarser one. The main mesh is fine along that line and coarse across it, which can overstate the sound waves that run that way. So that value and the anisotropy aren't converged. In F2 a coarser mesh changes the value at 300 K by −17%, so it isn't converged to better than that. This is the lattice's part alone. If it is a metal, as in the DFT that relaxed it, the electrons carry heat too and scatter the phonons, and both are left out. The values are for a perfect crystal, and assume that the phase survives at each temperature.

## Powder patterns and thermal motion of polymorph F2

DFT here is VASP in r²SCAN+rVV10.

The phonons here are calculated in the learned interatomic potential that was used for the structure search.

A powder pattern is how a laboratory would recognise the phase. The lines' places follow from the cell by Bragg's law, λ = 2d sin θ, and their strengths from the structure factor F = Σ f·exp(−2π² g·U·g)·exp(2πi g·r), summed over the atoms. Here g is the reciprocal vector of length 1/d, r an atom's place, U its tensor of mean square displacements, and f its scattering strength. For X-rays f starts at the atomic number and falls with sin θ/λ, and for neutrons it's a fixed length, which doesn't grow with the atomic number. Both come from standard tables for neutral, natural atoms. The wavelength is set to λ = 1.5406 Å (copper Kα₁) throughout.

Polymorph F2's values are those of ordering F2-1 (Pm, 40 atoms) alone. It stands for 99% of the weight at 300 K, which is its own and that of any other orderings that weren't calculated and are assigned to it. It is periodic, so disorder among the sites isn't included.

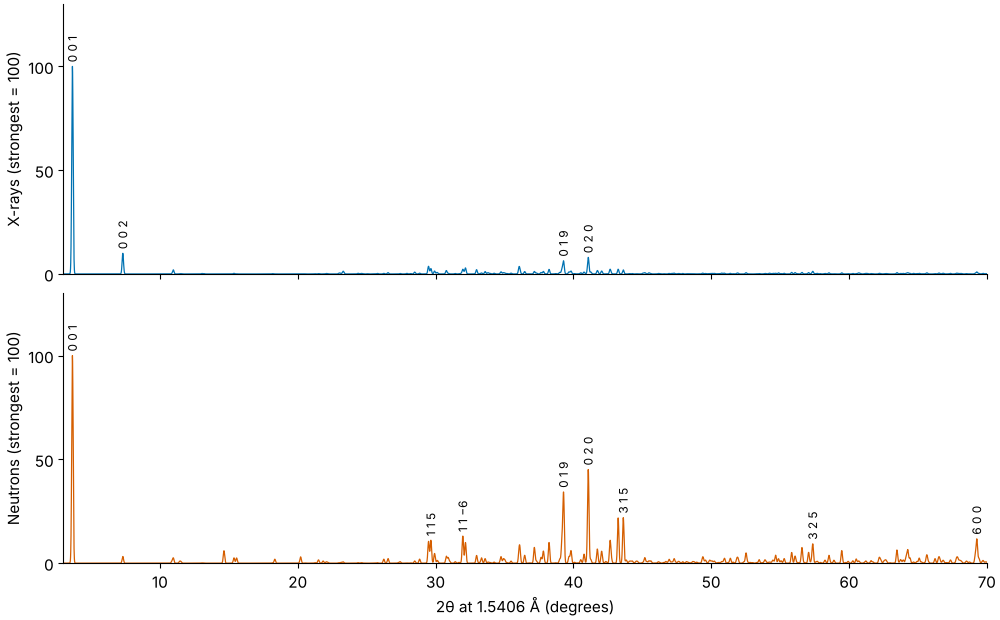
The calculated powder pattern of F2, for X-rays (top) and neutrons (bottom). Lines are given a full width of 0.12°, and some strong peaks are labelled, in the conventional cell of F2, by the reflection that adds the most at their top.

### Polymorph F2

DFT's static cell, in Pm, has a = 8.099, b = 4.373 and c = 24.016 Å, with α = 90.0°, β = 90.8° and γ = 90.0°. The thermal strain comes from the learned potential's phonons in twelve strained cells. To first order it is the elastic compliance times Σ E·γ/V, where E is a mode's energy with its zero-point part, γ its Grüneisen tensor and V the volume. At 300 K that gives 0.41%, 0.40% and 0.65% along a, b and c. The cell then has a = 8.132, b = 4.390 and c = 24.172 Å, with α = 90.0°, β = 90.7° and γ = 90.0°, which is 1.5% larger in volume. The fractional coordinates are left as DFT's.

#### Thermal motion

An atom of mass m has U = Σ E·e·e*/(m·ω²), averaged over the mesh's wave vectors and summed over the branches, where E is a mode's energy with its zero-point part and e the atom's part of its eigenvector. These come from the learned potential's harmonic phonons, on a mesh of 16×8×2. A finite mesh misses a little of the longest waves' motion. At 300 K the distinct sites have the following, in Å², with B = 8π²U for the mean.

| Element and Wyckoff letter | x | y | z | Least U | Middle | Greatest | Mean U | B |
| --- | --- | --- | --- | --- | --- | --- | --- | --- |
| Ga b | 0.6905 | 0.5000 | 0.9420 | 0.0076 | 0.0077 | 0.0104 | 0.0086 | 0.68 |
| Ga a | 0.0478 | 0.0000 | 0.4354 | 0.0102 | 0.0104 | 0.0240 | 0.0149 | 1.17 |
| Ga b | 0.5138 | 0.5000 | 0.0433 | 0.0109 | 0.0152 | 0.0201 | 0.0154 | 1.21 |
| Ga b | 0.8653 | 0.5000 | 0.0425 | 0.0089 | 0.0103 | 0.0230 | 0.0141 | 1.11 |
| Ga a | 0.8718 | 0.0000 | 0.6747 | 0.0069 | 0.0069 | 0.0100 | 0.0080 | 0.63 |
| Ga b | 0.5600 | 0.5000 | 0.6111 | 0.0085 | 0.0127 | 0.0137 | 0.0116 | 0.92 |
| Ga b | 0.8860 | 0.5000 | 0.6130 | 0.0068 | 0.0090 | 0.0122 | 0.0093 | 0.74 |
| Ga a | 0.6862 | 0.0000 | 0.0107 | 0.0075 | 0.0110 | 0.0349 | 0.0178 | 1.40 |
| Ga a | 0.3540 | 0.0000 | 0.2220 | 0.0098 | 0.0108 | 0.0302 | 0.0169 | 1.34 |
| Ga a | 0.6500 | 0.0000 | 0.7975 | 0.0042 | 0.0052 | 0.0113 | 0.0069 | 0.55 |
| Ga a | 0.5427 | 0.0000 | 0.6739 | 0.0075 | 0.0091 | 0.0161 | 0.0109 | 0.86 |
| Ga a | 0.3641 | 0.0000 | 0.4377 | 0.0103 | 0.0104 | 0.0256 | 0.0154 | 1.22 |
| Ga b | 0.5295 | 0.5000 | 0.2359 | 0.0096 | 0.0102 | 0.0158 | 0.0119 | 0.94 |
| Ga b | 0.0359 | 0.5000 | 0.9455 | 0.0071 | 0.0094 | 0.0105 | 0.0090 | 0.71 |
| Ga b | 0.0454 | 0.5000 | 0.5075 | 0.0086 | 0.0145 | 0.0153 | 0.0128 | 1.01 |
| Ga a | 0.8803 | 0.0000 | 0.9057 | 0.0056 | 0.0066 | 0.0163 | 0.0095 | 0.75 |
| Ga b | 0.3471 | 0.5000 | 0.1460 | 0.0093 | 0.0141 | 0.0239 | 0.0158 | 1.24 |
| Ga b | 0.5424 | 0.5000 | 0.4177 | 0.0090 | 0.0109 | 0.0171 | 0.0123 | 0.97 |
| Ga b | 0.8656 | 0.5000 | 0.2352 | 0.0100 | 0.0104 | 0.0141 | 0.0115 | 0.91 |
| Ga b | 0.3509 | 0.5000 | 0.9421 | 0.0063 | 0.0074 | 0.0107 | 0.0081 | 0.64 |
| Ga b | 0.3663 | 0.5000 | 0.7058 | 0.0056 | 0.0078 | 0.0151 | 0.0095 | 0.75 |
| Ga b | 0.3722 | 0.5000 | 0.5082 | 0.0089 | 0.0155 | 0.0177 | 0.0140 | 1.11 |
| Ga b | 0.0255 | 0.5000 | 0.1421 | 0.0092 | 0.0133 | 0.0184 | 0.0136 | 1.08 |
| Ga b | 0.1533 | 0.5000 | 0.8182 | 0.0040 | 0.0052 | 0.0082 | 0.0058 | 0.46 |
| Ga b | 0.8659 | 0.5000 | 0.4188 | 0.0088 | 0.0110 | 0.0153 | 0.0117 | 0.92 |
| Ga a | 0.0421 | 0.0000 | 0.2164 | 0.0099 | 0.0113 | 0.0303 | 0.0172 | 1.36 |
| Ba a | 0.6925 | 0.0000 | 0.1405 | 0.0070 | 0.0083 | 0.0093 | 0.0082 | 0.65 |
| Ba a | 0.7033 | 0.0000 | 0.3268 | 0.0087 | 0.0090 | 0.0135 | 0.0104 | 0.82 |
| Ba a | 0.2117 | 0.0000 | 0.5966 | 0.0066 | 0.0084 | 0.0108 | 0.0086 | 0.68 |
| Ba b | 0.1997 | 0.5000 | 0.3281 | 0.0102 | 0.0125 | 0.0135 | 0.0121 | 0.95 |
| Ba a | 0.1942 | 0.0000 | 0.0434 | 0.0088 | 0.0115 | 0.0132 | 0.0112 | 0.88 |
| Ba a | 0.7097 | 0.0000 | 0.5218 | 0.0083 | 0.0085 | 0.0101 | 0.0090 | 0.71 |
| Ta b | 0.7053 | 0.5000 | 0.7297 | 0.0050 | 0.0097 | 0.0111 | 0.0086 | 0.68 |
| Ta a | 0.3260 | 0.0000 | 0.7724 | 0.0049 | 0.0057 | 0.0061 | 0.0056 | 0.44 |
| Ta a | 0.2008 | 0.0000 | 0.8842 | 0.0048 | 0.0057 | 0.0064 | 0.0056 | 0.44 |
| Ta a | 0.9743 | 0.0000 | 0.7817 | 0.0033 | 0.0037 | 0.0054 | 0.0041 | 0.33 |
| Ta b | 0.0412 | 0.5000 | 0.7140 | 0.0043 | 0.0050 | 0.0056 | 0.0050 | 0.39 |
| Ta a | 0.5424 | 0.0000 | 0.9014 | 0.0043 | 0.0055 | 0.0070 | 0.0056 | 0.44 |
| Ta b | 0.8327 | 0.5000 | 0.8383 | 0.0043 | 0.0052 | 0.0068 | 0.0054 | 0.43 |
| Ta b | 0.4720 | 0.5000 | 0.8335 | 0.0032 | 0.0040 | 0.0068 | 0.0047 | 0.37 |

| T (K) | Mean U of Ga | Mean U of Ba | Mean U of Ta |
| --- | --- | --- | --- |
| 0 | 0.0023 | 0.0016 | 0.0009 |
| 100 | 0.0045 | 0.0036 | 0.0020 |
| 200 | 0.0082 | 0.0067 | 0.0038 |
| 300 | 0.0120 | 0.0099 | 0.0056 |
| 400 | 0.0159 | 0.0131 | 0.0074 |
| 600 | 0.0238 | 0.0196 | 0.0110 |
| 900 | 0.0355 | 0.0294 | 0.0165 |

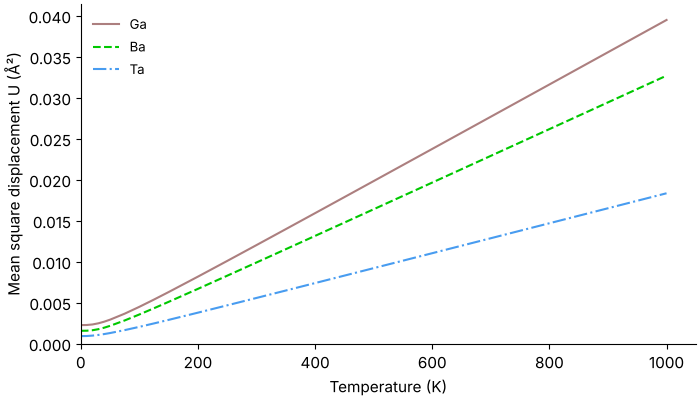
The harmonic mean square displacement along one direction in F2, averaged over directions and over each element's atoms. What remains at 0 K is zero-point motion.

#### The strongest X-ray line, worked through

For 0 0 1, d = 24.1698 Å, so 2θ = 3.65° and sin θ/λ = 0.0207 per Å. Each element's sum is over its atoms in the calculated cell of 40, and holds their phases and thermal factors.

| Element | f (electrons) | Sum, real part | Imaginary part |
| --- | --- | --- | --- |
| Ga | 30.86 | 0.780 | 0.280 |
| Ba | 55.68 | −1.149 | 2.102 |
| Ta | 72.74 | 2.574 | −6.897 |

Adding f times each sum gives |F| = 403.8 electrons. The line's strength is |F|² times the number of equivalent reflections, 2, times the Lorentz and polarisation factor (1 + cos²2θ)/(sin²θ·cos θ) = 1966.1. Neutrons have the same form without the factor 1 + cos²2θ.

#### Lines

From 2θ = 3.1° to 70°, 110 distinct reflections reach 1% of the strongest for X-rays or for neutrons. Reflections that overlap are listed apart.

| h k l | d (Å) | 2θ (°) | Equivalents | X-ray F (electrons) | X-ray strength (strongest = 100) | Neutron F (fm) | Neutron strength (strongest = 100) |
| --- | --- | --- | --- | --- | --- | --- | --- |
| 0 0 1 | 24.1698 | 3.65 | 2 | 403.8 | 100.0 | 39.2 | 100.0 |
| 0 0 2 | 12.0849 | 7.31 | 2 | 255.1 | 9.9 | 14.0 | 3.2 |
| 0 0 3 | 8.0566 | 10.97 | 2 | 170.3 | 2.0 | 18.3 | 2.4 |
| 0 0 4 | 6.0425 | 14.65 | 2 | 19.6 | 0.0 | 38.2 | 6.0 |
| 1 0 −3 | 5.7589 | 15.37 | 2 | 93.1 | 0.3 | 26.2 | 2.6 |
| 1 0 3 | 5.6883 | 15.57 | 2 | 56.8 | 0.1 | 26.1 | 2.5 |
| 0 0 5 | 4.8340 | 18.34 | 2 | 23.8 | 0.0 | 26.7 | 1.9 |
| 0 1 0 | 4.3903 | 20.21 | 2 | 21.9 | 0.0 | 37.1 | 3.0 |
| 0 1 2 | 4.1264 | 21.52 | 4 | 68.9 | 0.2 | 16.9 | 1.1 |
| 2 0 0 | 4.0659 | 21.84 | 2 | 56.7 | 0.1 | 23.4 | 1.0 |
| 2 0 −4 | 3.3928 | 26.25 | 2 | 161.3 | 0.3 | 38.1 | 1.9 |
| 2 0 4 | 3.3542 | 26.55 | 2 | 237.8 | 0.6 | 41.4 | 2.2 |
| 2 0 −5 | 3.1307 | 28.49 | 2 | 306.7 | 0.9 | 30.3 | 1.0 |
| 2 0 5 | 3.0928 | 28.84 | 2 | 202.3 | 0.4 | 41.8 | 1.9 |
| 1 1 −5 | 3.0265 | 29.49 | 4 | 456.6 | 3.6 | 68.3 | 9.9 |
| 1 1 5 | 3.0093 | 29.66 | 4 | 386.4 | 2.6 | 72.3 | 10.9 |
| 2 1 0 | 2.9831 | 29.93 | 4 | 286.1 | 1.4 | 47.6 | 4.7 |
| 2 1 −1 | 2.9639 | 30.13 | 4 | 158.3 | 0.4 | 23.2 | 1.1 |
| 2 1 −2 | 2.9023 | 30.78 | 4 | 320.5 | 1.6 | 40.9 | 3.3 |
| 2 1 2 | 2.8901 | 30.92 | 4 | 136.6 | 0.3 | 36.5 | 2.6 |
| 1 1 −6 | 2.7964 | 31.98 | 4 | 379.4 | 2.1 | 84.6 | 13.0 |
| 1 1 6 | 2.7801 | 32.17 | 4 | 444.2 | 2.9 | 74.3 | 9.9 |
| 0 1 7 | 2.7140 | 32.98 | 4 | 384.9 | 2.0 | 45.1 | 3.5 |
| 0 0 9 | 2.6855 | 33.34 | 2 | 174.0 | 0.2 | 43.2 | 1.6 |
| 2 1 4 | 2.6653 | 33.60 | 4 | 295.9 | 1.2 | 36.2 | 2.2 |
| 1 1 −7 | 2.5820 | 34.72 | 4 | 145.1 | 0.3 | 26.5 | 1.1 |
| 3 0 −3 | 2.5787 | 34.76 | 2 | 367.4 | 0.8 | 54.6 | 2.3 |
| 1 1 7 | 2.5670 | 34.93 | 4 | 217.0 | 0.6 | 35.7 | 2.0 |
| 3 0 3 | 2.5595 | 35.03 | 2 | 247.2 | 0.4 | 43.4 | 1.4 |
| 0 1 8 | 2.4888 | 36.06 | 4 | 502.2 | 2.9 | 57.5 | 4.8 |
| 3 0 −4 | 2.4846 | 36.12 | 2 | 494.1 | 1.4 | 90.2 | 5.9 |
| 3 0 4 | 2.4618 | 36.47 | 2 | 456.9 | 1.2 | 72.9 | 3.8 |
| 0 0 10 | 2.4170 | 37.17 | 2 | 473.6 | 1.2 | 104.8 | 7.5 |
| 2 1 −6 | 2.4078 | 37.32 | 4 | 202.7 | 0.4 | 27.8 | 1.1 |
| 1 1 −8 | 2.3867 | 37.66 | 4 | 183.0 | 0.3 | 37.8 | 1.9 |
| 3 0 −5 | 2.3768 | 37.82 | 2 | 471.5 | 1.1 | 90.5 | 5.5 |
| 3 0 5 | 2.3519 | 38.24 | 2 | 664.8 | 2.2 | 123.5 | 10.0 |
| 3 1 0 | 2.3064 | 39.02 | 4 | 244.4 | 0.6 | 37.5 | 1.8 |
| 3 1 −1 | 2.2983 | 39.17 | 4 | 436.3 | 1.8 | 84.2 | 8.9 |
| 3 1 1 | 2.2937 | 39.25 | 4 | 442.8 | 1.8 | 80.2 | 8.0 |
| 0 1 9 | 2.2909 | 39.30 | 4 | 727.5 | 5.0 | 151.0 | 28.3 |
| 3 1 −2 | 2.2699 | 39.67 | 4 | 293.9 | 0.8 | 44.2 | 2.4 |
| 3 0 −6 | 2.2618 | 39.82 | 2 | 415.0 | 0.8 | 78.6 | 3.7 |
| 3 1 2 | 2.2611 | 39.84 | 4 | 260.0 | 0.6 | 42.9 | 2.2 |
| 3 1 −3 | 2.2235 | 40.54 | 4 | 257.1 | 0.6 | 37.6 | 1.7 |
| 3 1 3 | 2.2112 | 40.77 | 4 | 294.6 | 0.7 | 51.2 | 3.0 |
| 1 1 −9 | 2.2112 | 40.78 | 4 | 136.2 | 0.2 | 33.0 | 1.3 |
| 1 1 9 | 2.1990 | 41.01 | 4 | 149.8 | 0.2 | 31.1 | 1.1 |
| 0 0 11 | 2.1973 | 41.04 | 2 | 458.4 | 0.9 | 104.3 | 6.3 |
| 0 2 0 | 2.1951 | 41.09 | 2 | 1307.2 | 7.2 | 264.0 | 40.0 |
| 0 2 1 | 2.1861 | 41.26 | 4 | 335.4 | 0.9 | 39.4 | 1.8 |
| 3 1 −4 | 2.1624 | 41.74 | 4 | 412.6 | 1.4 | 77.2 | 6.6 |
| 3 1 4 | 2.1473 | 42.05 | 4 | 377.5 | 1.1 | 67.4 | 5.0 |
| 3 0 −7 | 2.1450 | 42.09 | 2 | 302.4 | 0.4 | 44.2 | 1.1 |
| 0 1 10 | 2.1173 | 42.67 | 4 | 499.2 | 1.9 | 96.2 | 9.9 |
| 2 1 8 | 2.1132 | 42.76 | 4 | 144.1 | 0.2 | 38.5 | 1.6 |
| 3 1 −5 | 2.0902 | 43.25 | 4 | 526.9 | 2.1 | 143.7 | 21.6 |
| 3 1 5 | 2.0732 | 43.62 | 4 | 512.3 | 1.9 | 145.6 | 21.9 |
| 0 2 4 | 2.0632 | 43.84 | 4 | 14.7 | 0.0 | 36.7 | 1.4 |
| 2 1 −9 | 2.0049 | 45.19 | 4 | 227.1 | 0.4 | 42.3 | 1.7 |
| 3 1 6 | 1.9925 | 45.49 | 4 | 281.8 | 0.5 | 33.8 | 1.1 |
| 2 1 9 | 1.9870 | 45.62 | 4 | 172.1 | 0.2 | 34.0 | 1.1 |
| 4 0 −4 | 1.9340 | 46.94 | 2 | 273.7 | 0.2 | 59.6 | 1.6 |
| 4 0 4 | 1.9197 | 47.32 | 2 | 297.8 | 0.3 | 62.8 | 1.8 |
| 4 1 0 | 1.8448 | 49.36 | 4 | 220.8 | 0.3 | 42.8 | 1.5 |
| 2 2 −4 | 1.8430 | 49.41 | 4 | 126.7 | 0.1 | 36.9 | 1.1 |
| 2 2 4 | 1.8368 | 49.59 | 4 | 192.2 | 0.2 | 39.9 | 1.3 |
| 4 1 −2 | 1.8267 | 49.88 | 4 | 149.1 | 0.1 | 38.9 | 1.2 |
| 4 1 2 | 1.8206 | 50.06 | 4 | 227.1 | 0.3 | 35.2 | 1.0 |
| 2 2 5 | 1.7901 | 50.98 | 4 | 164.3 | 0.1 | 39.9 | 1.3 |
| 2 1 −11 | 1.7768 | 51.38 | 4 | 228.6 | 0.3 | 47.6 | 1.8 |
| 2 1 11 | 1.7615 | 51.86 | 4 | 216.2 | 0.2 | 48.9 | 1.8 |
| 3 1 −9 | 1.7589 | 51.95 | 4 | 232.0 | 0.3 | 47.4 | 1.7 |
| 3 1 9 | 1.7407 | 52.53 | 4 | 334.4 | 0.5 | 78.6 | 4.7 |
| 0 1 13 | 1.7120 | 53.48 | 4 | 196.9 | 0.2 | 48.0 | 1.7 |
| 0 2 9 | 1.6996 | 53.90 | 4 | 142.1 | 0.1 | 41.0 | 1.2 |
| 2 0 13 | 1.6830 | 54.48 | 2 | 242.8 | 0.1 | 55.2 | 1.1 |
| 3 1 −10 | 1.6774 | 54.67 | 4 | 269.2 | 0.3 | 72.1 | 3.7 |
| 3 2 −3 | 1.6715 | 54.88 | 4 | 312.4 | 0.4 | 52.2 | 1.9 |
| 3 2 3 | 1.6663 | 55.07 | 4 | 209.1 | 0.2 | 40.3 | 1.1 |
| 3 1 10 | 1.6599 | 55.30 | 4 | 261.2 | 0.3 | 55.7 | 2.2 |
| 3 2 −4 | 1.6451 | 55.84 | 4 | 417.9 | 0.7 | 86.8 | 5.1 |
| 3 2 4 | 1.6384 | 56.09 | 4 | 389.9 | 0.6 | 70.8 | 3.4 |
| 3 0 −12 | 1.6263 | 56.54 | 2 | 264.1 | 0.1 | 55.1 | 1.0 |
| 0 2 10 | 1.6250 | 56.59 | 4 | 390.7 | 0.6 | 99.9 | 6.7 |
| 3 2 −5 | 1.6126 | 57.07 | 4 | 396.4 | 0.6 | 86.3 | 4.9 |
| 3 2 5 | 1.6048 | 57.37 | 4 | 558.9 | 1.2 | 117.9 | 9.1 |
| 3 2 −6 | 1.5752 | 58.55 | 4 | 351.1 | 0.5 | 74.9 | 3.6 |
| 4 1 8 | 1.5667 | 58.90 | 4 | 105.6 | 0.0 | 43.5 | 1.2 |
| 0 2 11 | 1.5529 | 59.47 | 4 | 379.0 | 0.5 | 98.7 | 6.0 |
| 3 2 −7 | 1.5342 | 60.28 | 4 | 261.1 | 0.2 | 42.9 | 1.1 |
| 4 1 −9 | 1.5286 | 60.52 | 4 | 165.7 | 0.1 | 56.0 | 1.9 |
| 2 0 15 | 1.4917 | 62.18 | 2 | 336.3 | 0.2 | 70.7 | 1.5 |
| 3 0 −14 | 1.4644 | 63.48 | 2 | 573.7 | 0.5 | 144.9 | 5.9 |
| 5 1 −5 | 1.4593 | 63.72 | 4 | 197.5 | 0.1 | 43.9 | 1.1 |
| 4 2 −4 | 1.4511 | 64.12 | 4 | 232.9 | 0.2 | 57.4 | 1.8 |
| 5 1 5 | 1.4496 | 64.20 | 4 | 295.7 | 0.3 | 68.7 | 2.6 |
| 3 0 14 | 1.4481 | 64.27 | 2 | 539.2 | 0.4 | 140.1 | 5.4 |
| 4 2 4 | 1.4450 | 64.43 | 4 | 254.9 | 0.2 | 60.8 | 2.0 |
| 5 1 −6 | 1.4318 | 65.10 | 4 | 311.6 | 0.3 | 66.9 | 2.4 |
| 4 1 −11 | 1.4207 | 65.67 | 4 | 289.0 | 0.2 | 59.0 | 1.9 |
| 1 1 −16 | 1.4097 | 66.25 | 4 | 219.9 | 0.1 | 62.5 | 2.1 |
| 4 1 11 | 1.4051 | 66.49 | 4 | 270.3 | 0.2 | 53.9 | 1.5 |
| 1 1 16 | 1.4041 | 66.54 | 4 | 279.3 | 0.2 | 55.7 | 1.6 |
| 1 3 −5 | 1.3811 | 67.80 | 4 | 321.2 | 0.3 | 61.5 | 1.9 |
| 1 3 5 | 1.3795 | 67.89 | 4 | 265.6 | 0.2 | 65.6 | 2.2 |
| 1 3 −6 | 1.3571 | 69.16 | 4 | 257.3 | 0.2 | 77.0 | 3.0 |
| 6 0 0 | 1.3553 | 69.27 | 2 | 696.4 | 0.6 | 183.9 | 8.4 |
| 1 3 6 | 1.3553 | 69.27 | 4 | 314.2 | 0.3 | 67.5 | 2.3 |
| 0 1 17 | 1.3526 | 69.43 | 4 | 96.7 | 0.0 | 46.8 | 1.1 |

### Limits

Texture, absorption, anomalous scattering and diffuse scattering are left out. Each ordering is periodic, so lines that come only from its order would be weaker, broader or absent in a disordered sample.

DFT did not finish relaxing F2, so its peaks' angles, and their shifts in the learned potential's cell, are for a cell that isn't at DFT's minimum.

## Local structure and the atoms' vibrations of polymorph F2

The phonons here are calculated in the learned interatomic potential that was used for the structure search.

Total scattering and X-ray absorption fine structure see distances between atoms, blurred by vibration. Neighbours tend to move together, so the blur is less than their separate motions would give. For two atoms joined by the unit vector d, the mean square relative displacement is σ² = d·U₁·d + d·U₂·d − 2⟨(d·u₁)(d·u₂)⟩, where U is an atom's own mean square displacement and the last term is summed over all the phonons with their phases.

Polymorph F2's values are those of ordering F2-1 (Pm, 40 atoms) alone. It stands for 99% of the weight at 300 K, which is its own and that of any other orderings that weren't calculated and are assigned to it. It is periodic, so disorder among the sites isn't included.

### Polymorph F2

The phonons are the learned potential's, from a supercell of 1880 atoms and a mesh of 16×8×2 wave vectors. Distances are those of its static structure, with no thermal expansion.

#### Near contacts

Each row is a set of contacts that symmetry makes equal, in the first shell of its two elements. Two elements are listed if their shortest distance is within 1.25 times the larger of their nearest-neighbour distances. A shell ends at the widest gap in their distances that begins within 1.35 times the shortest. σ² is in Å². The last column is the share of the two atoms' separate motion at 300 K that their moving together removes.

| Pair | Length (Å) | In the primitive cell | σ² at 20 K | σ² at 100 K | σ² at 200 K | σ² at 300 K | σ² at 450 K | σ² at 600 K | Correlation |
| --- | --- | --- | --- | --- | --- | --- | --- | --- | --- |
| Ga–Ga | 2.562 | 1 | 0.0026 | 0.0030 | 0.0046 | 0.0064 | 0.0093 | 0.0123 | 73% |
| Ga–Ga | 2.584 | 1 | 0.0027 | 0.0032 | 0.0049 | 0.0069 | 0.0101 | 0.0133 | 70% |
| Ga–Ga | 2.584 | 1 | 0.0026 | 0.0031 | 0.0048 | 0.0067 | 0.0097 | 0.0128 | 54% |
| Ga–Ga | 2.616 | 1 | 0.0028 | 0.0035 | 0.0054 | 0.0076 | 0.0111 | 0.0147 | 67% |
| Ga–Ga | 2.627 | 1 | 0.0030 | 0.0039 | 0.0063 | 0.0090 | 0.0132 | 0.0174 | 55% |
| Ga–Ga | 2.627 | 1 | 0.0030 | 0.0040 | 0.0065 | 0.0093 | 0.0136 | 0.0180 | 58% |
| Ga–Ga | 2.643 | 1 | 0.0029 | 0.0037 | 0.0058 | 0.0083 | 0.0121 | 0.0159 | 49% |
| Ga–Ga | 2.651 | 2 | 0.0032 | 0.0043 | 0.0071 | 0.0103 | 0.0151 | 0.0199 | 54% |
| Ga–Ga | 2.659 | 1 | 0.0031 | 0.0043 | 0.0070 | 0.0100 | 0.0146 | 0.0194 | 55% |
| Ga–Ga | 2.659 | 1 | 0.0031 | 0.0042 | 0.0069 | 0.0100 | 0.0146 | 0.0193 | 49% |
| Ga–Ga | 2.662 | 1 | 0.0030 | 0.0039 | 0.0062 | 0.0088 | 0.0129 | 0.0170 | 64% |
| Ga–Ga | 2.664 | 1 | 0.0032 | 0.0043 | 0.0070 | 0.0101 | 0.0148 | 0.0195 | 53% |
| Ga–Ga | 2.672 | 2 | 0.0033 | 0.0047 | 0.0078 | 0.0112 | 0.0165 | 0.0218 | 53% |
| Ga–Ga | 2.676 | 2 | 0.0033 | 0.0045 | 0.0075 | 0.0108 | 0.0158 | 0.0209 | 51% |
| Ga–Ga | 2.682 | 2 | 0.0033 | 0.0046 | 0.0076 | 0.0110 | 0.0161 | 0.0214 | 50% |
| Ga–Ga | 2.682 | 1 | 0.0032 | 0.0041 | 0.0066 | 0.0094 | 0.0138 | 0.0182 | 57% |
| Ga–Ga | 2.683 | 2 | 0.0029 | 0.0038 | 0.0060 | 0.0086 | 0.0126 | 0.0166 | 47% |
| Ga–Ga | 2.694 | 2 | 0.0034 | 0.0049 | 0.0082 | 0.0119 | 0.0175 | 0.0231 | 50% |
| Ga–Ga | 2.702 | 2 | 0.0028 | 0.0036 | 0.0057 | 0.0081 | 0.0118 | 0.0156 | 50% |
| Ga–Ga | 2.727 | 1 | 0.0034 | 0.0049 | 0.0083 | 0.0120 | 0.0177 | 0.0234 | 41% |
| Ga–Ga | 2.735 | 1 | 0.0035 | 0.0051 | 0.0087 | 0.0125 | 0.0185 | 0.0245 | 43% |
| Ga–Ga | 2.740 | 2 | 0.0037 | 0.0056 | 0.0096 | 0.0140 | 0.0207 | 0.0274 | 60% |
| Ga–Ga | 2.748 | 1 | 0.0031 | 0.0043 | 0.0071 | 0.0102 | 0.0149 | 0.0197 | 39% |
| Ga–Ga | 2.752 | 1 | 0.0035 | 0.0049 | 0.0083 | 0.0120 | 0.0176 | 0.0234 | 41% |
| Ga–Ga | 2.762 | 2 | 0.0032 | 0.0047 | 0.0079 | 0.0114 | 0.0168 | 0.0223 | 34% |
| Ga–Ga | 2.763 | 2 | 0.0032 | 0.0046 | 0.0076 | 0.0109 | 0.0161 | 0.0213 | 38% |
| Ga–Ga | 2.783 | 2 | 0.0041 | 0.0069 | 0.0121 | 0.0177 | 0.0262 | 0.0348 | 50% |
| Ga–Ga | 2.791 | 1 | 0.0035 | 0.0052 | 0.0089 | 0.0128 | 0.0190 | 0.0251 | 36% |
| Ga–Ga | 2.795 | 1 | 0.0044 | 0.0074 | 0.0132 | 0.0193 | 0.0286 | 0.0379 | 33% |
| Ga–Ga | 2.808 | 1 | 0.0039 | 0.0060 | 0.0104 | 0.0151 | 0.0224 | 0.0297 | 36% |
| Ga–Ga | 2.821 | 1 | 0.0032 | 0.0045 | 0.0074 | 0.0107 | 0.0157 | 0.0207 | 36% |
| Ga–Ga | 2.822 | 2 | 0.0041 | 0.0066 | 0.0115 | 0.0168 | 0.0249 | 0.0331 | 41% |
| Ga–Ga | 2.823 | 1 | 0.0035 | 0.0051 | 0.0085 | 0.0123 | 0.0182 | 0.0241 | 35% |
| Ga–Ga | 2.823 | 1 | 0.0041 | 0.0068 | 0.0119 | 0.0174 | 0.0259 | 0.0343 | 27% |
| Ga–Ga | 2.834 | 2 | 0.0030 | 0.0041 | 0.0066 | 0.0094 | 0.0138 | 0.0183 | 37% |
| Ga–Ga | 2.838 | 2 | 0.0043 | 0.0071 | 0.0126 | 0.0185 | 0.0274 | 0.0363 | 40% |
| Ga–Ga | 2.843 | 1 | 0.0045 | 0.0080 | 0.0143 | 0.0210 | 0.0311 | 0.0414 | 30% |
| Ga–Ga | 2.877 | 2 | 0.0046 | 0.0081 | 0.0146 | 0.0214 | 0.0318 | 0.0422 | 36% |
| Ga–Ga | 2.887 | 1 | 0.0039 | 0.0059 | 0.0102 | 0.0148 | 0.0219 | 0.0290 | 30% |
| Ga–Ga | 2.887 | 2 | 0.0048 | 0.0086 | 0.0155 | 0.0228 | 0.0340 | 0.0451 | 38% |
| Ga–Ga | 2.916 | 1 | 0.0039 | 0.0066 | 0.0117 | 0.0170 | 0.0252 | 0.0335 | 25% |
| Ga–Ga | 3.007 | 1 | 0.0048 | 0.0101 | 0.0186 | 0.0274 | 0.0408 | 0.0542 | 7% |
| Ga–Ga | 3.088 | 1 | 0.0046 | 0.0096 | 0.0177 | 0.0261 | 0.0388 | 0.0516 | −2% |
| Ga–Ga | 3.176 | 1 | 0.0040 | 0.0071 | 0.0126 | 0.0185 | 0.0274 | 0.0364 | 20% |
| Ga–Ga | 3.210 | 1 | 0.0038 | 0.0060 | 0.0104 | 0.0151 | 0.0223 | 0.0295 | 19% |
| Ga–Ga | 3.223 | 1 | 0.0039 | 0.0069 | 0.0123 | 0.0180 | 0.0267 | 0.0355 | 9% |
| Ga–Ga | 3.351 | 1 | 0.0036 | 0.0060 | 0.0105 | 0.0153 | 0.0226 | 0.0300 | 10% |
| Ga–Ga | 3.427 | 1 | 0.0035 | 0.0058 | 0.0101 | 0.0147 | 0.0217 | 0.0288 | 18% |
| Ba–Ga | 3.169 | 1 | 0.0023 | 0.0031 | 0.0050 | 0.0071 | 0.0104 | 0.0137 | 51% |
| Ba–Ga | 3.235 | 1 | 0.0026 | 0.0037 | 0.0062 | 0.0089 | 0.0131 | 0.0173 | 46% |
| Ba–Ga | 3.316 | 2 | 0.0029 | 0.0043 | 0.0074 | 0.0108 | 0.0160 | 0.0212 | 46% |
| Ba–Ga | 3.350 | 1 | 0.0028 | 0.0043 | 0.0073 | 0.0106 | 0.0157 | 0.0208 | 41% |
| Ba–Ga | 3.351 | 2 | 0.0031 | 0.0047 | 0.0083 | 0.0120 | 0.0178 | 0.0236 | 41% |
| Ba–Ga | 3.373 | 2 | 0.0031 | 0.0048 | 0.0084 | 0.0122 | 0.0181 | 0.0240 | 43% |
| Ba–Ga | 3.378 | 2 | 0.0031 | 0.0049 | 0.0087 | 0.0126 | 0.0187 | 0.0248 | 40% |
| Ba–Ga | 3.378 | 2 | 0.0032 | 0.0050 | 0.0088 | 0.0129 | 0.0191 | 0.0254 | 40% |
| Ba–Ga | 3.381 | 1 | 0.0030 | 0.0048 | 0.0083 | 0.0121 | 0.0179 | 0.0238 | 36% |
| Ba–Ga | 3.382 | 2 | 0.0031 | 0.0049 | 0.0085 | 0.0124 | 0.0184 | 0.0244 | 40% |
| Ba–Ga | 3.383 | 2 | 0.0031 | 0.0049 | 0.0086 | 0.0126 | 0.0187 | 0.0248 | 40% |
| Ba–Ga | 3.390 | 2 | 0.0034 | 0.0057 | 0.0102 | 0.0150 | 0.0222 | 0.0296 | 43% |
| Ba–Ga | 3.414 | 2 | 0.0028 | 0.0043 | 0.0074 | 0.0107 | 0.0158 | 0.0210 | 36% |
| Ba–Ga | 3.416 | 1 | 0.0032 | 0.0051 | 0.0090 | 0.0132 | 0.0195 | 0.0259 | 34% |
| Ba–Ga | 3.454 | 1 | 0.0035 | 0.0060 | 0.0108 | 0.0158 | 0.0234 | 0.0311 | 36% |
| Ba–Ga | 3.461 | 2 | 0.0031 | 0.0048 | 0.0083 | 0.0122 | 0.0180 | 0.0239 | 32% |
| Ba–Ga | 3.463 | 1 | 0.0033 | 0.0054 | 0.0095 | 0.0139 | 0.0206 | 0.0274 | 34% |
| Ba–Ga | 3.468 | 2 | 0.0031 | 0.0049 | 0.0086 | 0.0126 | 0.0187 | 0.0248 | 36% |
| Ba–Ga | 3.477 | 1 | 0.0033 | 0.0055 | 0.0097 | 0.0142 | 0.0210 | 0.0279 | 32% |
| Ba–Ga | 3.480 | 2 | 0.0036 | 0.0062 | 0.0111 | 0.0164 | 0.0243 | 0.0323 | 38% |
| Ba–Ga | 3.489 | 2 | 0.0033 | 0.0053 | 0.0094 | 0.0138 | 0.0205 | 0.0272 | 33% |
| Ba–Ga | 3.490 | 1 | 0.0036 | 0.0062 | 0.0112 | 0.0164 | 0.0244 | 0.0324 | 33% |
| Ba–Ga | 3.490 | 1 | 0.0036 | 0.0061 | 0.0109 | 0.0160 | 0.0237 | 0.0315 | 34% |
| Ba–Ga | 3.493 | 2 | 0.0033 | 0.0055 | 0.0097 | 0.0142 | 0.0211 | 0.0280 | 34% |
| Ba–Ga | 3.505 | 1 | 0.0037 | 0.0066 | 0.0119 | 0.0175 | 0.0260 | 0.0345 | 32% |
| Ba–Ga | 3.505 | 2 | 0.0035 | 0.0060 | 0.0108 | 0.0159 | 0.0236 | 0.0313 | 30% |
| Ba–Ga | 3.512 | 2 | 0.0036 | 0.0064 | 0.0116 | 0.0171 | 0.0253 | 0.0337 | 28% |
| Ba–Ga | 3.517 | 2 | 0.0035 | 0.0060 | 0.0108 | 0.0159 | 0.0236 | 0.0314 | 28% |
| Ba–Ga | 3.527 | 2 | 0.0031 | 0.0051 | 0.0090 | 0.0131 | 0.0195 | 0.0259 | 28% |
| Ba–Ga | 3.549 | 2 | 0.0037 | 0.0067 | 0.0121 | 0.0178 | 0.0265 | 0.0352 | 23% |
| Ba–Ga | 3.550 | 2 | 0.0036 | 0.0062 | 0.0111 | 0.0163 | 0.0242 | 0.0321 | 28% |
| Ba–Ga | 3.562 | 2 | 0.0033 | 0.0056 | 0.0100 | 0.0147 | 0.0218 | 0.0289 | 29% |
| Ba–Ga | 3.563 | 2 | 0.0037 | 0.0067 | 0.0122 | 0.0180 | 0.0268 | 0.0356 | 31% |
| Ba–Ga | 3.564 | 2 | 0.0035 | 0.0061 | 0.0110 | 0.0161 | 0.0239 | 0.0318 | 31% |
| Ba–Ga | 3.577 | 2 | 0.0039 | 0.0072 | 0.0132 | 0.0194 | 0.0288 | 0.0384 | 23% |
| Ba–Ga | 3.585 | 2 | 0.0037 | 0.0064 | 0.0116 | 0.0170 | 0.0252 | 0.0335 | 28% |
| Ba–Ga | 3.589 | 2 | 0.0034 | 0.0058 | 0.0104 | 0.0152 | 0.0225 | 0.0299 | 21% |
| Ba–Ga | 3.607 | 2 | 0.0041 | 0.0078 | 0.0144 | 0.0212 | 0.0316 | 0.0420 | 28% |
| Ba–Ga | 3.612 | 2 | 0.0037 | 0.0064 | 0.0115 | 0.0170 | 0.0252 | 0.0335 | 26% |
| Ba–Ga | 3.630 | 2 | 0.0040 | 0.0076 | 0.0140 | 0.0206 | 0.0306 | 0.0407 | 27% |
| Ba–Ga | 3.631 | 2 | 0.0040 | 0.0075 | 0.0137 | 0.0202 | 0.0301 | 0.0400 | 26% |
| Ba–Ga | 3.680 | 2 | 0.0042 | 0.0082 | 0.0152 | 0.0225 | 0.0334 | 0.0445 | 24% |
| Ba–Ga | 3.765 | 1 | 0.0050 | 0.0113 | 0.0214 | 0.0317 | 0.0473 | 0.0630 | 11% |
| Ba–Ga | 3.810 | 1 | 0.0048 | 0.0106 | 0.0200 | 0.0296 | 0.0442 | 0.0588 | 11% |
| Ba–Ga | 3.815 | 1 | 0.0047 | 0.0102 | 0.0191 | 0.0283 | 0.0423 | 0.0563 | 10% |
| Ba–Ga | 3.837 | 1 | 0.0052 | 0.0121 | 0.0230 | 0.0341 | 0.0509 | 0.0677 | 10% |
| Ba–Ga | 3.916 | 1 | 0.0032 | 0.0057 | 0.0103 | 0.0151 | 0.0224 | 0.0297 | 12% |
| Ba–Ga | 3.921 | 1 | 0.0043 | 0.0089 | 0.0166 | 0.0245 | 0.0365 | 0.0485 | 5% |
| Ba–Ga | 4.031 | 1 | 0.0065 | 0.0178 | 0.0343 | 0.0511 | 0.0764 | 0.1017 | −8% |
| Ba–Ga | 4.144 | 1 | 0.0042 | 0.0088 | 0.0164 | 0.0243 | 0.0362 | 0.0481 | 2% |
| Ba–Ga | 4.150 | 1 | 0.0052 | 0.0117 | 0.0220 | 0.0327 | 0.0488 | 0.0650 | 5% |
| Ba–Ga | 4.174 | 1 | 0.0053 | 0.0121 | 0.0230 | 0.0341 | 0.0509 | 0.0678 | 5% |
| Ba–Ga | 4.266 | 1 | 0.0067 | 0.0187 | 0.0360 | 0.0537 | 0.0803 | 0.1069 | −15% |
| Ta–Ga | 2.616 | 1 | 0.0014 | 0.0016 | 0.0023 | 0.0031 | 0.0045 | 0.0058 | 59% |
| Ta–Ga | 2.637 | 1 | 0.0016 | 0.0019 | 0.0028 | 0.0038 | 0.0055 | 0.0072 | 62% |
| Ta–Ga | 2.662 | 1 | 0.0017 | 0.0020 | 0.0030 | 0.0041 | 0.0060 | 0.0079 | 62% |
| Ta–Ga | 2.667 | 1 | 0.0015 | 0.0018 | 0.0026 | 0.0035 | 0.0051 | 0.0067 | 54% |
| Ta–Ga | 2.671 | 1 | 0.0017 | 0.0020 | 0.0029 | 0.0040 | 0.0058 | 0.0077 | 66% |
| Ta–Ga | 2.673 | 1 | 0.0017 | 0.0021 | 0.0031 | 0.0043 | 0.0063 | 0.0083 | 74% |
| Ta–Ga | 2.676 | 1 | 0.0016 | 0.0019 | 0.0029 | 0.0040 | 0.0058 | 0.0076 | 57% |
| Ta–Ga | 2.677 | 2 | 0.0019 | 0.0023 | 0.0036 | 0.0050 | 0.0073 | 0.0096 | 63% |
| Ta–Ga | 2.684 | 1 | 0.0018 | 0.0021 | 0.0032 | 0.0045 | 0.0065 | 0.0086 | 64% |
| Ta–Ga | 2.709 | 1 | 0.0017 | 0.0021 | 0.0032 | 0.0044 | 0.0064 | 0.0085 | 57% |
| Ta–Ga | 2.720 | 1 | 0.0019 | 0.0024 | 0.0038 | 0.0054 | 0.0079 | 0.0104 | 54% |
| Ta–Ga | 2.738 | 2 | 0.0018 | 0.0022 | 0.0034 | 0.0048 | 0.0070 | 0.0093 | 60% |
| Ta–Ga | 2.744 | 1 | 0.0020 | 0.0025 | 0.0039 | 0.0055 | 0.0080 | 0.0106 | 58% |
| Ta–Ga | 2.751 | 1 | 0.0019 | 0.0024 | 0.0037 | 0.0052 | 0.0076 | 0.0101 | 48% |
| Ta–Ga | 2.755 | 2 | 0.0021 | 0.0028 | 0.0046 | 0.0066 | 0.0097 | 0.0128 | 58% |
| Ta–Ga | 2.758 | 2 | 0.0020 | 0.0027 | 0.0044 | 0.0063 | 0.0093 | 0.0123 | 64% |
| Ta–Ga | 2.759 | 2 | 0.0022 | 0.0029 | 0.0047 | 0.0067 | 0.0098 | 0.0129 | 59% |
| Ta–Ga | 2.761 | 2 | 0.0020 | 0.0025 | 0.0040 | 0.0058 | 0.0084 | 0.0111 | 53% |
| Ta–Ga | 2.780 | 2 | 0.0017 | 0.0020 | 0.0031 | 0.0043 | 0.0063 | 0.0083 | 49% |
| Ta–Ga | 2.786 | 2 | 0.0017 | 0.0021 | 0.0033 | 0.0046 | 0.0067 | 0.0088 | 49% |
| Ta–Ga | 2.802 | 1 | 0.0021 | 0.0027 | 0.0043 | 0.0062 | 0.0090 | 0.0120 | 57% |
| Ta–Ga | 2.826 | 1 | 0.0020 | 0.0026 | 0.0042 | 0.0059 | 0.0086 | 0.0114 | 48% |
| Ta–Ga | 2.827 | 2 | 0.0019 | 0.0026 | 0.0041 | 0.0059 | 0.0086 | 0.0114 | 50% |
| Ta–Ga | 2.829 | 1 | 0.0023 | 0.0033 | 0.0055 | 0.0079 | 0.0117 | 0.0155 | 54% |
| Ta–Ga | 2.841 | 2 | 0.0020 | 0.0027 | 0.0043 | 0.0062 | 0.0091 | 0.0120 | 46% |
| Ta–Ga | 2.870 | 2 | 0.0022 | 0.0030 | 0.0049 | 0.0070 | 0.0103 | 0.0136 | 44% |
| Ta–Ga | 2.876 | 2 | 0.0023 | 0.0032 | 0.0052 | 0.0075 | 0.0111 | 0.0147 | 48% |
| Ta–Ga | 2.887 | 2 | 0.0025 | 0.0036 | 0.0062 | 0.0089 | 0.0131 | 0.0174 | 54% |
| Ta–Ga | 2.915 | 2 | 0.0024 | 0.0037 | 0.0063 | 0.0091 | 0.0134 | 0.0177 | 49% |
| Ta–Ga | 2.969 | 2 | 0.0027 | 0.0042 | 0.0074 | 0.0108 | 0.0159 | 0.0211 | 31% |
| Ta–Ga | 2.971 | 1 | 0.0031 | 0.0053 | 0.0096 | 0.0140 | 0.0208 | 0.0276 | 29% |
| Ta–Ga | 3.006 | 1 | 0.0027 | 0.0044 | 0.0078 | 0.0113 | 0.0168 | 0.0222 | 26% |
| Ta–Ga | 3.097 | 1 | 0.0032 | 0.0059 | 0.0108 | 0.0158 | 0.0235 | 0.0312 | 24% |
| Ta–Ga | 3.109 | 1 | 0.0030 | 0.0053 | 0.0095 | 0.0139 | 0.0206 | 0.0274 | 14% |
| Ta–Ga | 3.125 | 1 | 0.0035 | 0.0071 | 0.0131 | 0.0193 | 0.0287 | 0.0381 | 7% |
| Ta–Ga | 3.209 | 1 | 0.0037 | 0.0074 | 0.0137 | 0.0202 | 0.0301 | 0.0400 | 5% |
| Ta–Ga | 3.225 | 1 | 0.0031 | 0.0055 | 0.0099 | 0.0145 | 0.0216 | 0.0287 | 24% |
| Ba–Ta | 3.788 | 2 | 0.0022 | 0.0040 | 0.0073 | 0.0107 | 0.0159 | 0.0211 | 26% |
| Ba–Ta | 3.803 | 1 | 0.0025 | 0.0047 | 0.0086 | 0.0126 | 0.0188 | 0.0250 | 26% |
| Ba–Ta | 4.249 | 1 | 0.0025 | 0.0048 | 0.0090 | 0.0132 | 0.0197 | 0.0262 | 18% |
| Ba–Ta | 4.437 | 1 | 0.0027 | 0.0056 | 0.0105 | 0.0155 | 0.0231 | 0.0307 | 16% |
| Ba–Ta | 4.793 | 1 | 0.0024 | 0.0049 | 0.0090 | 0.0133 | 0.0198 | 0.0264 | 14% |
| Ta–Ta | 2.798 | 1 | 0.0014 | 0.0020 | 0.0033 | 0.0048 | 0.0071 | 0.0094 | 50% |
| Ta–Ta | 2.800 | 1 | 0.0016 | 0.0024 | 0.0041 | 0.0059 | 0.0088 | 0.0117 | 62% |
| Ta–Ta | 2.801 | 2 | 0.0013 | 0.0017 | 0.0028 | 0.0041 | 0.0060 | 0.0079 | 62% |
| Ta–Ta | 2.802 | 2 | 0.0013 | 0.0017 | 0.0028 | 0.0040 | 0.0059 | 0.0078 | 58% |
| Ta–Ta | 2.823 | 1 | 0.0014 | 0.0019 | 0.0032 | 0.0047 | 0.0069 | 0.0091 | 49% |
| Ta–Ta | 2.851 | 2 | 0.0013 | 0.0018 | 0.0030 | 0.0043 | 0.0063 | 0.0083 | 53% |
| Ta–Ta | 2.877 | 1 | 0.0013 | 0.0019 | 0.0032 | 0.0046 | 0.0067 | 0.0089 | 45% |
| Ta–Ta | 2.893 | 2 | 0.0014 | 0.0021 | 0.0035 | 0.0051 | 0.0075 | 0.0100 | 52% |
| Ta–Ta | 2.896 | 1 | 0.0016 | 0.0024 | 0.0041 | 0.0060 | 0.0089 | 0.0119 | 45% |
| Ta–Ta | 2.934 | 1 | 0.0013 | 0.0019 | 0.0033 | 0.0047 | 0.0069 | 0.0092 | 42% |
| Ta–Ta | 3.037 | 1 | 0.0015 | 0.0024 | 0.0042 | 0.0062 | 0.0091 | 0.0121 | 36% |
| Ta–Ta | 3.102 | 1 | 0.0017 | 0.0030 | 0.0055 | 0.0080 | 0.0119 | 0.0158 | 40% |

Where a shell is narrow, a measurement sees its thermal σ² and the static variance of its lengths added together. By kind, and split at any gap of over 0.2 Å, these are:

| Pair | Contacts in the primitive cell | Mean length (Å) | Static variance (Å²) | Thermal σ² at 20 K (Å²) | At 300 K | Range of lengths (Å) | Range of σ² at 300 K |
| --- | --- | --- | --- | --- | --- | --- | --- |
| Ga–Ga | 64 | 2.791 | 0.0306 | 0.0035 | 0.0133 | 2.562 to 3.427 | 0.0064 to 0.0274 |
| Ba–Ga | 84 | 3.551 | 0.0412 | 0.0036 | 0.0174 | 3.169 to 4.266 | 0.0071 to 0.0537 |
| Ta–Ga | 52 | 2.823 | 0.0200 | 0.0022 | 0.0073 | 2.616 to 3.225 | 0.0031 to 0.0202 |
| Ba–Ta from 3.79 Å | 3 | 3.793 | 0.0001 | 0.0023 | 0.0113 | 3.788 to 3.803 | 0.0107 to 0.0126 |
| Ba–Ta from 4.25 Å | 2 | 4.343 | 0.0088 | 0.0026 | 0.0143 | 4.249 to 4.437 | 0.0132 to 0.0155 |
| Ba–Ta from 4.79 Å | 1 | 4.793 | 0.0000 | 0.0024 | 0.0133 | 4.793 to 4.793 | 0.0133 to 0.0133 |
| Ta–Ta | 16 | 2.873 | 0.0075 | 0.0014 | 0.0050 | 2.798 to 3.102 | 0.0040 to 0.0080 |

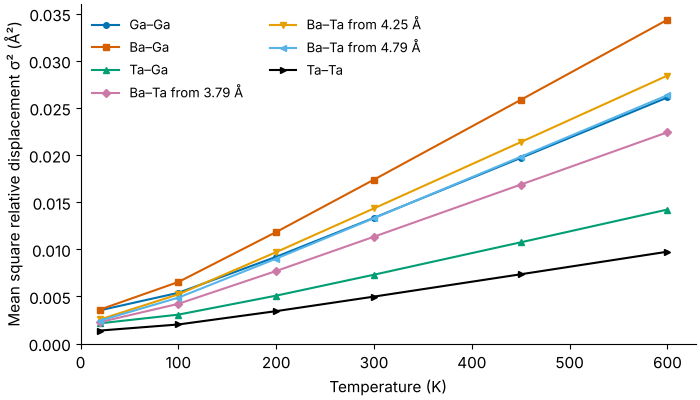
The mean σ² of each kind of near contact in F2. A stiff bond has a small value that rises slowly.

#### Pair distribution

Every pair within 13.5 Å adds a Gaussian of variance σ² at its distance. With ρᵢⱼ(r) the pairs of two elements per Å and per atom, each counted from both of its atoms, ρ the atoms per Å³ and w an element's weight, G(r) = Σ wᵢ·wⱼ·ρᵢⱼ(r)/(⟨w⟩²·r) − 4πr·ρ. Here ρ = 1/21.664. For X-rays w is taken as the atomic number, and for neutrons it is the natural element's scattering length in pymatgen's table. At 300 K, in 1/Å²:

| r (Å) | X-rays | neutrons |
| --- | --- | --- |
| 1.20 | −0.70 | −0.70 |
| 1.30 | −0.75 | −0.75 |
| 1.40 | −0.81 | −0.81 |
| 1.50 | −0.87 | −0.87 |
| 1.60 | −0.93 | −0.93 |
| 1.70 | −0.99 | −0.99 |
| 1.80 | −1.04 | −1.04 |
| 1.90 | −1.10 | −1.10 |
| 2.00 | −1.16 | −1.16 |
| 2.10 | −1.22 | −1.22 |
| 2.20 | −1.28 | −1.28 |
| 2.30 | −1.33 | −1.33 |
| 2.40 | −1.34 | −1.28 |
| 2.50 | −0.98 | −0.52 |
| 2.60 | 0.85 | 2.01 |
| 2.70 | 3.79 | 4.73 |
| 2.80 | 5.97 | 4.99 |
| 2.90 | 3.46 | 2.39 |
| 3.00 | 0.38 | 0.07 |
| 3.10 | −0.60 | −0.74 |
| 3.20 | −0.64 | −0.77 |
| 3.30 | 0.31 | −0.20 |
| 3.40 | 1.56 | 0.53 |
| 3.50 | 1.69 | 0.60 |
| 3.60 | 0.74 | 0.03 |
| 3.70 | −0.25 | −0.56 |
| 3.80 | −0.54 | −0.77 |
| 3.90 | −0.87 | −0.99 |
| 4.00 | −1.44 | −1.36 |
| 4.10 | −1.70 | −1.58 |
| 4.20 | −1.33 | −1.33 |
| 4.30 | −0.20 | −0.47 |
| 4.40 | 0.87 | 0.31 |
| 4.50 | 0.60 | 0.40 |
| 4.60 | 0.24 | 0.59 |
| 4.70 | 0.44 | 0.80 |
| 4.80 | 0.98 | 0.67 |
| 4.90 | 0.43 | 0.24 |
| 5.00 | −0.29 | 0.12 |
| 5.10 | 0.46 | 1.00 |
| 5.20 | 1.77 | 1.71 |
| 5.30 | 1.94 | 1.41 |
| 5.40 | 1.24 | 0.89 |
| 5.50 | 0.57 | 0.36 |
| 5.60 | 0.43 | −0.12 |
| 5.70 | 0.20 | −0.60 |
| 5.80 | −0.17 | −0.89 |
| 5.90 | −0.60 | −1.12 |
| 6.00 | −1.11 | −1.32 |
| 6.10 | −1.37 | −1.29 |
| 6.20 | −1.13 | −1.00 |
| 6.30 | −0.28 | −0.49 |
| 6.40 | 0.41 | −0.03 |
| 6.50 | 0.09 | 0.07 |
| 6.60 | −0.52 | −0.04 |
| 6.70 | −0.45 | 0.07 |
| 6.80 | 0.76 | 0.81 |
| 6.90 | 1.50 | 1.39 |
| 7.00 | 1.70 | 1.81 |
| 7.10 | 1.98 | 2.09 |
| 7.20 | 1.57 | 1.65 |
| 7.30 | 1.13 | 1.11 |
| 7.40 | 0.81 | 0.53 |
| 7.50 | 0.28 | −0.13 |
| 7.60 | −0.27 | −0.54 |
| 7.70 | −0.66 | −0.67 |
| 7.80 | −0.46 | −0.60 |
| 7.90 | −0.15 | −0.62 |
| 8.00 | −0.30 | −0.74 |

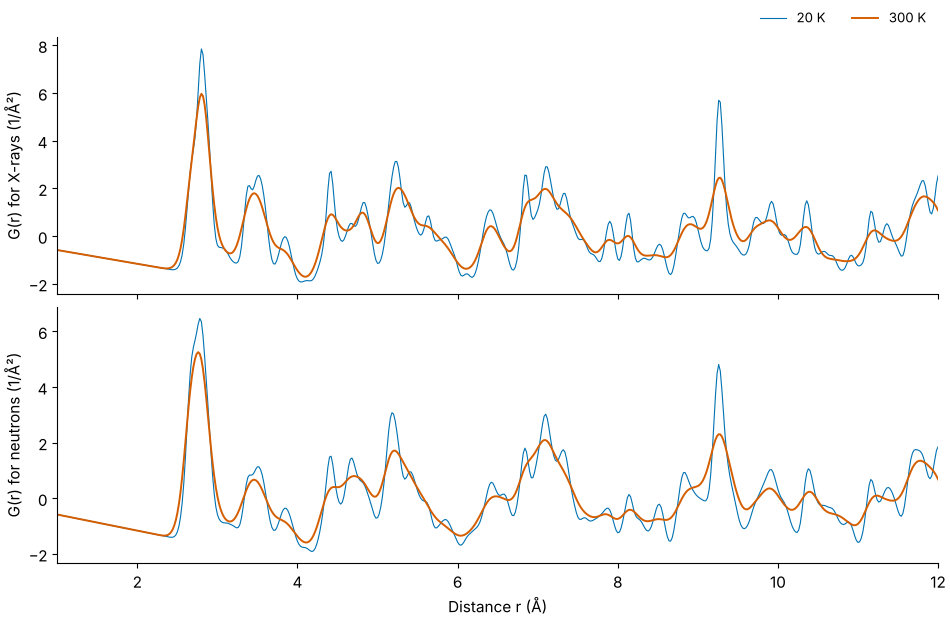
The reduced pair distribution function of F2 at 20 and 300 K, weighted for X-rays and for neutrons. The peaks' widths come from harmonic vibration alone, with no instrument's blur.

#### Kinetic energies and isotopes

An atom's kinetic energy K is half of its share of every mode's energy, and its mean force constant is its mass times its mean square angular frequency. K exceeds the classical 3kT/2 by an amount that, when hot, goes as the force constant over the mass, so among one element's sites the stiffest draws the heavy isotopes most. Modes too soft to count elsewhere are given their classical energy here. For a nominal isotope one unit heavier than the element's mean mass m, whether or not it has one, ln β = (K/kT − 3/2)/(m + 1), to first order in the mass. For the first site below at 300 K that is (40.724/25.852 − 1.5)/(69.72 + 1) = 1.06×10⁻³. Between two phases at equilibrium the difference of their 1000 ln β is the vibrational part of the fractionation, per thousand. In the heaviest elements the nucleus's size matters more.

| Element | Atoms | Nearest neighbour (Å) | K at 20 K (meV) | K at 300 K | K at 600 K | Force constant (N/m) | 1000 ln β at 300 K | At 600 K |
| --- | --- | --- | --- | --- | --- | --- | --- | --- |
| Ga | 1 | 2.677 | 14.392 | 40.724 | 78.539 | 109 | 1.06 | 0.27 |
| Ga | 1 | 2.584 | 10.801 | 39.952 | 78.148 | 66 | 0.64 | 0.16 |
| Ga | 1 | 2.740 | 10.184 | 39.763 | 78.051 | 55 | 0.54 | 0.14 |
| Ga | 1 | 2.735 | 10.890 | 39.901 | 78.121 | 63 | 0.61 | 0.15 |
| Ga | 1 | 2.643 | 15.073 | 40.887 | 78.621 | 118 | 1.15 | 0.29 |
| Ga | 1 | 2.682 | 11.420 | 40.003 | 78.172 | 68 | 0.67 | 0.17 |
| Ga | 1 | 2.682 | 12.760 | 40.295 | 78.320 | 85 | 0.83 | 0.21 |
| Ga | 1 | 2.740 | 11.517 | 40.105 | 78.225 | 74 | 0.73 | 0.18 |
| Ga | 1 | 2.562 | 10.847 | 39.996 | 78.170 | 68 | 0.67 | 0.17 |
| Ga | 1 | 2.667 | 18.384 | 41.844 | 79.110 | 173 | 1.68 | 0.43 |
| Ga | 1 | 2.643 | 12.610 | 40.279 | 78.313 | 84 | 0.82 | 0.21 |
| Ga | 1 | 2.584 | 10.725 | 39.942 | 78.143 | 65 | 0.64 | 0.16 |
| Ga | 1 | 2.651 | 11.549 | 40.056 | 78.199 | 71 | 0.70 | 0.18 |
| Ga | 1 | 2.584 | 12.768 | 40.293 | 78.320 | 85 | 0.83 | 0.21 |
| Ga | 1 | 2.627 | 11.110 | 39.977 | 78.160 | 67 | 0.66 | 0.17 |
| Ga | 1 | 2.662 | 14.716 | 40.868 | 78.613 | 117 | 1.14 | 0.29 |
| Ga | 1 | 2.616 | 10.294 | 39.838 | 78.090 | 59 | 0.58 | 0.15 |
| Ga | 1 | 2.627 | 11.401 | 40.036 | 78.190 | 70 | 0.69 | 0.17 |
| Ga | 1 | 2.664 | 11.548 | 40.042 | 78.192 | 71 | 0.69 | 0.17 |
| Ga | 1 | 2.584 | 14.052 | 40.594 | 78.472 | 102 | 0.99 | 0.25 |
| Ga | 1 | 2.637 | 13.988 | 40.653 | 78.503 | 105 | 1.03 | 0.26 |
| Ga | 1 | 2.627 | 10.839 | 39.931 | 78.136 | 64 | 0.63 | 0.16 |
| Ga | 1 | 2.616 | 10.854 | 39.935 | 78.138 | 65 | 0.63 | 0.16 |
| Ga | 1 | 2.616 | 18.776 | 41.991 | 79.187 | 181 | 1.76 | 0.45 |
| Ga | 1 | 2.627 | 11.508 | 40.051 | 78.197 | 71 | 0.70 | 0.18 |
| Ga | 1 | 2.562 | 10.600 | 39.945 | 78.144 | 65 | 0.64 | 0.16 |
| Ba | 1 | 3.169 | 9.155 | 39.552 | 77.944 | 85 | 0.22 | 0.05 |
| Ba | 1 | 3.351 | 8.099 | 39.391 | 77.863 | 67 | 0.17 | 0.04 |
| Ba | 1 | 3.235 | 9.058 | 39.540 | 77.938 | 83 | 0.21 | 0.05 |
| Ba | 1 | 3.454 | 7.146 | 39.239 | 77.787 | 50 | 0.13 | 0.03 |
| Ba | 1 | 3.390 | 7.785 | 39.336 | 77.836 | 61 | 0.16 | 0.04 |
| Ba | 1 | 3.316 | 8.611 | 39.460 | 77.898 | 75 | 0.19 | 0.05 |
| Ta | 1 | 2.758 | 9.585 | 39.698 | 78.019 | 133 | 0.20 | 0.05 |
| Ta | 1 | 2.709 | 11.180 | 39.969 | 78.155 | 172 | 0.25 | 0.06 |
| Ta | 1 | 2.662 | 10.818 | 39.915 | 78.128 | 165 | 0.24 | 0.06 |
| Ta | 1 | 2.667 | 13.842 | 40.579 | 78.465 | 262 | 0.38 | 0.10 |
| Ta | 1 | 2.637 | 12.231 | 40.237 | 78.292 | 212 | 0.31 | 0.08 |
| Ta | 1 | 2.673 | 12.549 | 40.315 | 78.331 | 223 | 0.33 | 0.08 |
| Ta | 1 | 2.676 | 12.038 | 40.176 | 78.261 | 203 | 0.30 | 0.07 |
| Ta | 1 | 2.616 | 13.062 | 40.392 | 78.370 | 234 | 0.34 | 0.09 |

### Limits

The motion is harmonic, so the peaks are symmetric. These values have no error bar of their own. The Ba–Ga shell has no clear end, as the next distance after 4.266 Å is 4.465 Å. The list of Ta–Ta contacts stops at a gap after 3.102 Å. The next, at 3.364 Å, is still a close one, so the count doesn't give the coordination number.

## Optical properties of Ba3Ta4Ga13 in polymorph F2

Values are weighted means over 2 orderings of this polymorph, ordering F2-1 (Pm) (99%) and ordering F2-4 (Pm) (1%), which together stand for 100% of its weight at 300 K. Each one's share includes the orderings that it stands for, which have no DFT of their own.

### Ordering F2-1 (Pm)

#### Set-up

The cell has 40 atoms, and these vectors in Å, which fix the axes x, y and z and all fractional coordinates: a₁ = (0.0000, -4.3729, 0.0000); a₂ = (-8.0989, 0.0000, 0.0000); a₃ = (0.3149, 0.0000, -24.0138). The ground state is that of r²SCAN+rVV10 in VASP, at 600 eV on an 8×4×2 mesh, with 502 valence electrons.

```
       N       E                     dE             d eps       ncg     rms          rms(c)
DAV:   1    -0.868461390601E+03   -0.86846E+03   -0.11627E-03 20505   0.410E-02    0.261E-01
DAV:   2    -0.868461882241E+03   -0.49164E-03   -0.44508E-03 20325   0.452E-01    0.266E-01
DAV:   3    -0.868461312329E+03    0.56991E-03   -0.40264E-03 19935   0.398E-01    0.261E-01
DAV:   4    -0.868461322062E+03   -0.97329E-05   -0.10858E-04 17010   0.475E-02    0.251E-01
DAV:   5    -0.868462183450E+03   -0.86139E-03   -0.47316E-03 20010   0.380E-01    0.210E-01
DAV:   6    -0.868461740886E+03    0.44256E-03   -0.11288E-02 20550   0.595E-01    0.996E-02
DAV:   7    -0.868461435237E+03    0.30565E-03   -0.19059E-03 17985   0.236E-01    0.167E-02
DAV:   8    -0.868461449650E+03   -0.14413E-04   -0.49981E-05 17475   0.270E-02    0.506E-02
DAV:   9    -0.868461442471E+03    0.71798E-05   -0.72766E-06 12900   0.132E-02
   1 F= -.86846144E+03 E0= -.86842061E+03  d E =-.816603E-01
```

Its density was then held while many empty bands were found on other meshes. ε₂ is the sum of the squared dipoles of all the vertical transitions at each energy, broadened by Gaussians of 0.2 eV, and ε₁ follows from it by the Kramers–Kronig relation. This treats electrons and holes as independent, so it has no excitons, no local fields and no transitions that need a phonon. These are the optical run's main settings.

```
ENCUT = 600
NBANDS = 492
ISMEAR = 0
SIGMA = 0.2
METAGGA = R2SCAN
LUSE_VDW = True
BPARAM = 11.95
CPARAM = 0.0093
ICHARG = 11
LOPTICS = True
OMEGAMAX = 120
NEDOS = 12001
CSHIFT = 0.01
```

#### Convergence

Bands cross the Fermi level, so there is no gap, and the free electrons screen light with a plasma energy ωp, which their velocities at the Fermi level set. The run has no spin. Magnetic order or a larger cell, which it doesn't allow, could open a gap. A run is complete up to its top band's lowest level, measured from the Fermi level, and VASP rounds the number of bands up to suit its processors.

On the 4×3×2 mesh VASP gives this tensor of ωp², in eV²:

```
 plasma frequency squared (from intraband transitions)
       0.633       0.000       0.231
       0.000       2.487       0.000
       0.231       0.000       0.908
```

On the 5×3×2 mesh VASP gives this tensor of ωp², in eV²:

```
 plasma frequency squared (from intraband transitions)
       0.824       0.000       0.150
       0.000       3.596       0.000
       0.150       0.000       0.689
```

On the 6×3×2 mesh VASP gives this tensor of ωp², in eV²:

```
 plasma frequency squared (from intraband transitions)
       0.838       0.000       0.161
       0.000       4.799       0.000
       0.161       0.000       0.992
```

| Mesh | Distinct points | Bands | Complete to (eV) | ωp² along x (eV²) | Along y | Along z |
| --- | --- | --- | --- | --- | --- | --- |
| 4×3×2 | 12 | 540 | 18.08 | 0.63 | 2.49 | 0.91 |
| 5×3×2 | 12 | 540 | 18.15 | 0.82 | 3.60 | 0.69 |
| 6×3×2 | 16 | 540 | 18.09 | 0.84 | 4.80 | 0.99 |

A metal's sums are rough, so the meshes are averaged. The free electrons add −ωp² / (ω (ω + iγ)) to the tensor, with an assumed damping γ of 0.1 eV. VASP's mean ωp² is 1.752 eV², whose root is 1.32 eV.

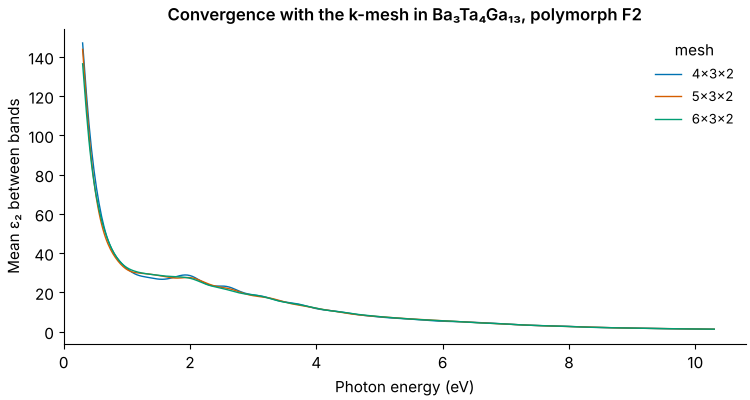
Ordering F2-1 (Pm). The mean ε₂ of transitions between bands on each k-mesh, as calculated, with no shift and no further smoothing.

#### The spectrum

 These are rows of VASP's imaginary part, every 0.1 eV and then every 0.5, on the 6×3×2 mesh, which has only the transitions between bands.

```
  frequency dependent IMAGINARY DIELECTRIC FUNCTION (independent particle, no local field effects) density-density
     E(ev)      X         Y         Z
    0.100000  152.580654  137.100034   86.990651
    0.200000  191.267200  185.279793  119.675079
    0.300000  144.885121  159.236833  105.442746
    0.400000   93.555683  118.518643   80.259988
    0.500000   65.944671   88.524355   61.724265
    0.600000   53.677735   66.894144   50.042242
    0.700000   46.404473   51.551100   42.223015
    0.800000   40.273959   42.651614   36.546186
    0.900000   35.157877   38.196659   32.646092
    1.000000   31.693369   35.811396   30.384220
    1.100000   30.149636   33.915813   29.174993
    1.200000   30.304964   31.761425   28.353992
    1.300000   31.407438   29.818079   27.354132
    1.400000   32.538432   28.812187   25.917836
    1.500000   32.895607   28.708625   24.492518
    1.600000   32.003450   29.198405   23.830524
    1.700000   30.209080   29.995051   24.136882
    1.800000   28.414075   30.743448   24.728413
    1.900000   27.426248   31.007330   24.724495
    2.000000   27.495612   30.044060   24.012345
    2.100000   27.905899   27.528699   23.067948
    2.200000   27.669333   24.528864   22.281643
    2.300000   26.706761   22.418406   21.792637
    2.400000   25.504265   21.490098   21.423374
    2.500000   24.129284   21.277493   20.887959
    2.600000   22.514020   21.104200   20.207637
    2.700000   21.052997   20.425065   19.632925
    2.800000   20.148782   19.323509   19.345209
    2.900000   19.742348   18.185870   19.335484
    3.000000   19.577656   17.099149   19.397461
    3.100000   19.392270   16.054878   19.152702
    3.200000   18.935514   15.102806   18.361150
    3.300000   18.135332   14.244229   17.243206
    3.400000   17.228650   13.504709   16.212822
    3.500000   16.513768   12.985752   15.410612
    3.600000   15.926792   12.693520   14.733199
    3.700000   15.178483   12.463390   14.108577
    3.800000   14.216946   12.132766   13.522261
    3.900000   13.218647   11.671164   12.919682
    4.000000   12.307830   11.113874   12.269367
    4.100000   11.544995   10.506520   11.688945
    4.200000   10.975288    9.957680   11.327700
    4.300000   10.505889    9.580688   11.079735
    4.400000    9.974860    9.363593   10.657471
    4.500000    9.367023    9.184688    9.999109
    4.600000    8.787368    8.945506    9.338516
    4.700000    8.321576    8.634050    8.870190
    4.800000    7.974828    8.253610    8.576847
    4.900000    7.704376    7.790507    8.352310
    5.000000    7.489155    7.306369    8.098516
    5.100000    7.319125    6.939908    7.763990
    5.200000    7.137574    6.728710    7.406807
    5.300000    6.882673    6.544158    7.132383
    5.400000    6.577502    6.282371    6.960080
    5.500000    6.300011    5.992193    6.830309
    5.600000    6.088174    5.758585    6.682410
    5.700000    5.924825    5.579622    6.488980
    5.800000    5.774718    5.422490    6.269492
    5.900000    5.622093    5.301065    6.075489
    6.000000    5.481780    5.210867    5.920237
    6.100000    5.358806    5.069991    5.752147
    6.200000    5.223939    4.832421    5.532974
    6.300000    5.037088    4.575399    5.278001
    6.400000    4.798491    4.384138    5.023769
    6.500000    4.575871    4.260174    4.811017
    6.600000    4.429876    4.165034    4.660400
    6.700000    4.336457    4.061332    4.545621
    6.800000    4.229180    3.929934    4.428729
    6.900000    4.063229    3.776018    4.283959
    7.000000    3.836812    3.616149    4.089989
    7.100000    3.591429    3.468443    3.863491
    7.200000    3.381187    3.351484    3.658009
    7.300000    3.232266    3.267896    3.502901
    7.400000    3.125730    3.195864    3.385067
    7.500000    3.027856    3.124431    3.280640
    7.600000    2.927541    3.058582    3.172013
    7.700000    2.826992    2.992928    3.038873
    7.800000    2.726863    2.917428    2.877586
    7.900000    2.626768    2.824720    2.716995
    8.000000    2.513895    2.709924    2.576261
    8.100000    2.380611    2.572073    2.449326
    8.200000    2.251464    2.424027    2.339699
    8.300000    2.149299    2.290335    2.261369
    8.400000    2.069008    2.179689    2.207308
    8.500000    2.004993    2.086230    2.151815
    8.600000    1.959657    2.009194    2.087863
    8.700000    1.928597    1.943985    2.029940
    8.800000    1.900583    1.878598    1.976497
    8.900000    1.864259    1.809840    1.909117
    9.000000    1.811917    1.743332    1.824058
    9.100000    1.744145    1.686669    1.737104
    9.200000    1.673788    1.646313    1.670591
    9.300000    1.611241    1.611586    1.634136
    9.400000    1.550098    1.560267    1.613343
    9.500000    1.485612    1.493878    1.588939
    9.600000    1.427039    1.435367    1.557103
    9.700000    1.380091    1.401621    1.526038
    9.800000    1.340383    1.393902    1.499599
    9.900000    1.305691    1.392027    1.469686
   10.000000    1.276607    1.366997    1.428460
   10.100000    1.248078    1.313556    1.380078
   10.200000    1.210791    1.254367    1.333238
   10.300000    1.162428    1.212600    1.290480
   10.500000    1.066403    1.170028    1.200809
   11.000000    0.896727    1.069657    0.972183
   11.500000    0.774924    0.889424    0.900760
   12.000000    0.680110    0.797235    0.742320
   12.500000    0.637659    0.685903    0.623394
   13.000000    0.562441    0.627989    0.553182
   13.500000    0.616036    0.727571    0.649774
   14.000000    0.673205    0.725121    0.737308
   14.500000    0.671250    0.726547    0.677854
   15.000000    0.759227    0.872341    0.728765
   15.500000    0.760756    0.847342    0.816848
   16.000000    0.833764    0.816696    0.896357
   16.500000    0.839684    0.821344    0.884566
   17.000000    0.905896    0.856473    0.877801
   17.500000    0.978237    0.840921    0.955314
   18.000000    1.047791    0.962670    1.075729
```

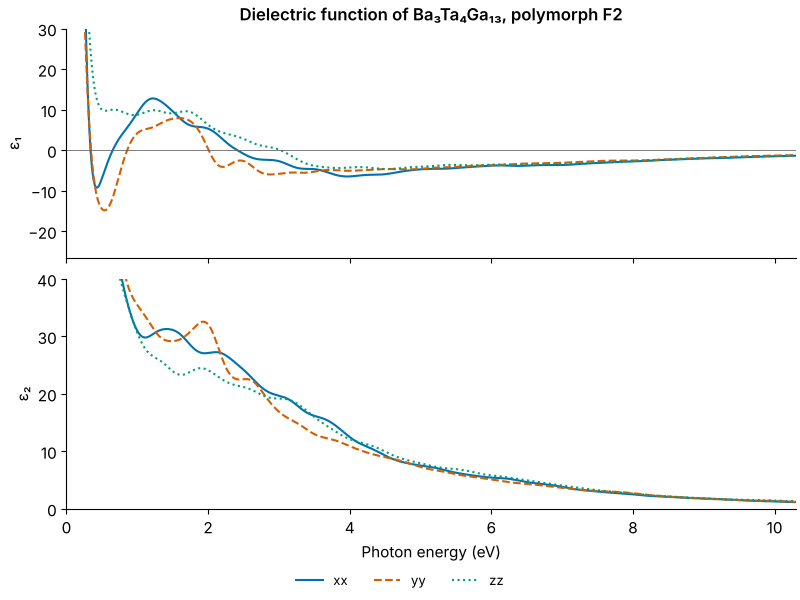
Ordering F2-1 (Pm). The real (top) and imaginary (bottom) diagonal parts of the dielectric tensor from independent transitions in r²SCAN+rVV10, with the free electrons' term. It is drawn from 0.1 eV, with the scales cut.

The table gives the tensor that results, in the axes above, each value as a mean over 0.02 eV. The complex index is n + ik = √ε, the absorption coefficient is α = 4πk/λ, and the reflectance face on is |(√ε − 1)/(√ε + 1)|². In the table n, k and α are those of the mean of the tensor's diagonal, and R is the mean over its three principal polarisations.

| Energy (eV) | ε₁ xx | ε₁ yy | ε₁ zz | ε₂ xx | ε₂ yy | ε₂ zz | n | k | α (1/µm) | R (%) |
| --- | --- | --- | --- | --- | --- | --- | --- | --- | --- | --- |
| 0.2 | 99.67 | 60.86 | 82.96 | 217.53 | 220.35 | 130.92 | 11.988 | 7.908 | 16.03 | 79.0 |
| 0.3 | 14.76 | 13.42 | 35.61 | 163.42 | 171.68 | 109.92 | 9.250 | 8.019 | 24.38 | 77.8 |
| 0.4 | -8.62 | -8.68 | 14.90 | 106.15 | 124.86 | 81.33 | 7.187 | 7.243 | 29.36 | 75.6 |
| 0.5 | -7.00 | -14.46 | 10.02 | 72.78 | 91.60 | 61.13 | 5.977 | 6.288 | 31.87 | 72.5 |
| 0.6 | -2.11 | -13.88 | 9.87 | 55.50 | 67.91 | 49.44 | 5.273 | 5.463 | 33.22 | 69.3 |
| 0.7 | 1.62 | -9.01 | 9.98 | 45.55 | 51.53 | 42.75 | 4.872 | 4.783 | 33.94 | 66.1 |
| 0.8 | 4.27 | -2.89 | 9.40 | 38.95 | 42.21 | 38.11 | 4.664 | 4.262 | 34.56 | 63.0 |
| 0.9 | 6.62 | 1.73 | 8.77 | 34.14 | 37.72 | 34.08 | 4.554 | 3.877 | 35.37 | 60.3 |
| 1.0 | 9.19 | 4.21 | 8.75 | 30.98 | 35.47 | 30.59 | 4.504 | 3.592 | 36.40 | 58.3 |
| 1.1 | 11.58 | 5.11 | 9.30 | 29.82 | 33.76 | 28.08 | 4.496 | 3.398 | 37.88 | 57.0 |
| 1.2 | 12.75 | 5.56 | 9.83 | 30.23 | 31.84 | 26.72 | 4.496 | 3.292 | 40.03 | 56.2 |
| 1.3 | 12.40 | 6.36 | 9.73 | 30.98 | 30.17 | 25.97 | 4.475 | 3.245 | 42.75 | 55.8 |
| 1.4 | 11.18 | 7.24 | 9.26 | 31.29 | 29.34 | 25.03 | 4.429 | 3.223 | 45.74 | 55.5 |
| 1.5 | 9.61 | 7.77 | 9.13 | 31.13 | 29.17 | 23.94 | 4.375 | 3.210 | 48.80 | 55.2 |
| 1.6 | 7.91 | 7.94 | 9.44 | 30.44 | 29.47 | 23.33 | 4.326 | 3.207 | 52.01 | 55.1 |
| 1.7 | 6.54 | 7.62 | 9.62 | 29.19 | 30.28 | 23.54 | 4.284 | 3.230 | 55.65 | 55.2 |
| 1.8 | 5.89 | 6.42 | 9.04 | 27.88 | 31.47 | 24.17 | 4.234 | 3.288 | 59.98 | 55.6 |
| 1.9 | 5.71 | 3.94 | 7.73 | 27.15 | 32.47 | 24.47 | 4.148 | 3.379 | 65.07 | 56.1 |
| 2.0 | 5.33 | 0.32 | 6.27 | 27.11 | 32.10 | 24.12 | 4.002 | 3.470 | 70.35 | 56.7 |
| 2.1 | 4.31 | -2.90 | 5.12 | 27.26 | 29.59 | 23.34 | 3.807 | 3.510 | 74.71 | 57.0 |
| 2.2 | 2.81 | -4.11 | 4.38 | 27.03 | 26.11 | 22.50 | 3.624 | 3.479 | 77.58 | 56.8 |
| 2.3 | 1.33 | -3.56 | 3.90 | 26.27 | 23.56 | 21.86 | 3.497 | 3.417 | 79.65 | 56.3 |
| 2.4 | 0.14 | -2.70 | 3.45 | 25.26 | 22.56 | 21.47 | 3.420 | 3.377 | 82.14 | 55.9 |
| 2.5 | -0.87 | -2.65 | 2.82 | 24.20 | 22.54 | 21.19 | 3.348 | 3.382 | 85.70 | 55.9 |
| 2.6 | -1.71 | -3.65 | 2.04 | 23.00 | 22.42 | 20.79 | 3.240 | 3.406 | 89.76 | 56.2 |
| 2.7 | -2.20 | -5.01 | 1.37 | 21.74 | 21.40 | 20.17 | 3.102 | 3.401 | 93.08 | 56.4 |
| 2.8 | -2.34 | -5.82 | 0.98 | 20.70 | 19.74 | 19.58 | 2.979 | 3.358 | 95.29 | 56.2 |
| 2.9 | -2.41 | -5.97 | 0.68 | 20.05 | 18.14 | 19.27 | 2.895 | 3.309 | 97.25 | 56.0 |
| 3.0 | -2.70 | -5.81 | 0.19 | 19.68 | 16.89 | 19.19 | 2.830 | 3.284 | 99.85 | 55.9 |
| 3.1 | -3.32 | -5.59 | -0.64 | 19.28 | 15.98 | 19.09 | 2.758 | 3.284 | 103.19 | 56.1 |
| 3.2 | -4.04 | -5.49 | -1.66 | 18.54 | 15.29 | 18.69 | 2.661 | 3.289 | 106.67 | 56.3 |
| 3.3 | -4.49 | -5.55 | -2.64 | 17.55 | 14.57 | 17.95 | 2.549 | 3.274 | 109.52 | 56.5 |
| 3.4 | -4.59 | -5.52 | -3.38 | 16.69 | 13.74 | 16.98 | 2.443 | 3.235 | 111.47 | 56.4 |
| 3.5 | -4.66 | -5.28 | -3.83 | 16.17 | 12.99 | 15.97 | 2.361 | 3.187 | 113.06 | 56.1 |
| 3.6 | -4.98 | -4.99 | -4.08 | 15.81 | 12.52 | 15.07 | 2.294 | 3.153 | 115.05 | 55.9 |
| 3.7 | -5.53 | -4.87 | -4.27 | 15.28 | 12.22 | 14.25 | 2.220 | 3.134 | 117.51 | 56.0 |
| 3.8 | -6.07 | -4.93 | -4.38 | 14.48 | 11.88 | 13.45 | 2.133 | 3.111 | 119.82 | 56.2 |
| 3.9 | -6.41 | -5.03 | -4.36 | 13.48 | 11.43 | 12.70 | 2.041 | 3.071 | 121.41 | 56.2 |
| 4.0 | -6.46 | -5.06 | -4.24 | 12.48 | 10.90 | 12.11 | 1.961 | 3.017 | 122.30 | 56.1 |
| 4.1 | -6.30 | -5.01 | -4.16 | 11.65 | 10.40 | 11.70 | 1.900 | 2.960 | 123.01 | 55.8 |
| 4.2 | -6.12 | -4.91 | -4.19 | 11.04 | 9.96 | 11.37 | 1.850 | 2.915 | 124.09 | 55.5 |
| 4.3 | -6.06 | -4.80 | -4.33 | 10.51 | 9.58 | 11.01 | 1.799 | 2.881 | 125.56 | 55.4 |
| 4.4 | -6.03 | -4.70 | -4.52 | 9.91 | 9.26 | 10.54 | 1.739 | 2.848 | 126.99 | 55.5 |
| 4.5 | -5.91 | -4.65 | -4.63 | 9.27 | 8.98 | 9.96 | 1.676 | 2.805 | 127.95 | 55.4 |
| 4.6 | -5.65 | -4.65 | -4.59 | 8.70 | 8.71 | 9.36 | 1.620 | 2.754 | 128.42 | 55.2 |
| 4.7 | -5.34 | -4.68 | -4.44 | 8.27 | 8.40 | 8.86 | 1.575 | 2.702 | 128.72 | 54.8 |
| 4.8 | -5.07 | -4.72 | -4.26 | 7.96 | 8.04 | 8.49 | 1.538 | 2.655 | 129.16 | 54.4 |
| 4.9 | -4.86 | -4.69 | -4.14 | 7.72 | 7.64 | 8.20 | 1.504 | 2.612 | 129.75 | 54.1 |
| 5.0 | -4.71 | -4.58 | -4.06 | 7.52 | 7.25 | 7.92 | 1.471 | 2.572 | 130.34 | 53.8 |
| 5.1 | -4.62 | -4.42 | -3.98 | 7.35 | 6.95 | 7.61 | 1.441 | 2.534 | 130.96 | 53.5 |
| 5.2 | -4.60 | -4.30 | -3.85 | 7.14 | 6.73 | 7.33 | 1.413 | 2.500 | 131.74 | 53.2 |
| 5.3 | -4.59 | -4.24 | -3.70 | 6.86 | 6.51 | 7.13 | 1.384 | 2.468 | 132.59 | 53.0 |
| 5.4 | -4.51 | -4.18 | -3.62 | 6.54 | 6.26 | 7.01 | 1.355 | 2.437 | 133.36 | 52.9 |
| 5.5 | -4.37 | -4.09 | -3.61 | 6.27 | 6.00 | 6.89 | 1.328 | 2.406 | 134.11 | 52.7 |
| 5.6 | -4.24 | -3.97 | -3.67 | 6.05 | 5.79 | 6.73 | 1.302 | 2.378 | 134.96 | 52.5 |
| 5.7 | -4.12 | -3.88 | -3.72 | 5.86 | 5.62 | 6.50 | 1.274 | 2.352 | 135.85 | 52.5 |
| 5.8 | -4.01 | -3.81 | -3.72 | 5.69 | 5.44 | 6.22 | 1.245 | 2.323 | 136.55 | 52.3 |
| 5.9 | -3.89 | -3.74 | -3.64 | 5.53 | 5.26 | 5.97 | 1.220 | 2.291 | 136.98 | 52.1 |
| 6.0 | -3.79 | -3.68 | -3.55 | 5.43 | 5.09 | 5.81 | 1.203 | 2.263 | 137.62 | 51.8 |
| 6.1 | -3.74 | -3.63 | -3.53 | 5.36 | 4.91 | 5.68 | 1.185 | 2.245 | 138.78 | 51.8 |
| 6.2 | -3.77 | -3.56 | -3.55 | 5.27 | 4.71 | 5.52 | 1.159 | 2.229 | 140.08 | 51.9 |
| 6.3 | -3.83 | -3.44 | -3.56 | 5.11 | 4.54 | 5.33 | 1.129 | 2.211 | 141.15 | 52.1 |
| 6.4 | -3.85 | -3.34 | -3.54 | 4.88 | 4.43 | 5.14 | 1.100 | 2.188 | 141.96 | 52.2 |
| 6.5 | -3.80 | -3.28 | -3.53 | 4.65 | 4.33 | 4.95 | 1.072 | 2.165 | 142.61 | 52.2 |
| 6.6 | -3.72 | -3.25 | -3.51 | 4.47 | 4.21 | 4.76 | 1.047 | 2.142 | 143.27 | 52.3 |
| 6.7 | -3.67 | -3.22 | -3.48 | 4.34 | 4.08 | 4.57 | 1.021 | 2.121 | 144.04 | 52.4 |
| 6.8 | -3.66 | -3.18 | -3.45 | 4.20 | 3.93 | 4.38 | 0.993 | 2.101 | 144.80 | 52.6 |
| 6.9 | -3.66 | -3.14 | -3.40 | 4.02 | 3.78 | 4.20 | 0.962 | 2.080 | 145.44 | 52.9 |
| 7.0 | -3.64 | -3.08 | -3.35 | 3.80 | 3.63 | 4.04 | 0.930 | 2.055 | 145.80 | 53.2 |
| 7.1 | -3.57 | -3.01 | -3.31 | 3.58 | 3.47 | 3.87 | 0.899 | 2.025 | 145.74 | 53.3 |
| 7.2 | -3.45 | -2.91 | -3.26 | 3.38 | 3.34 | 3.70 | 0.872 | 1.992 | 145.35 | 53.3 |
| 7.3 | -3.33 | -2.81 | -3.20 | 3.23 | 3.25 | 3.53 | 0.851 | 1.959 | 144.93 | 53.1 |
| 7.4 | -3.22 | -2.73 | -3.12 | 3.11 | 3.16 | 3.37 | 0.833 | 1.928 | 144.64 | 52.9 |
| 7.5 | -3.13 | -2.65 | -3.04 | 2.99 | 3.09 | 3.23 | 0.816 | 1.899 | 144.38 | 52.7 |
| 7.6 | -3.03 | -2.59 | -2.96 | 2.88 | 3.03 | 3.10 | 0.802 | 1.873 | 144.24 | 52.5 |
| 7.7 | -2.94 | -2.56 | -2.90 | 2.79 | 2.99 | 2.98 | 0.789 | 1.850 | 144.39 | 52.4 |
| 7.8 | -2.87 | -2.56 | -2.83 | 2.71 | 2.92 | 2.85 | 0.772 | 1.831 | 144.75 | 52.4 |
| 7.9 | -2.82 | -2.58 | -2.76 | 2.62 | 2.82 | 2.73 | 0.751 | 1.812 | 145.09 | 52.7 |
| 8.0 | -2.77 | -2.57 | -2.69 | 2.50 | 2.69 | 2.62 | 0.727 | 1.790 | 145.15 | 53.0 |
| 8.1 | -2.70 | -2.53 | -2.62 | 2.38 | 2.55 | 2.51 | 0.702 | 1.763 | 144.73 | 53.2 |
| 8.2 | -2.60 | -2.47 | -2.53 | 2.27 | 2.42 | 2.39 | 0.681 | 1.731 | 143.88 | 53.2 |
| 8.3 | -2.50 | -2.40 | -2.44 | 2.19 | 2.31 | 2.29 | 0.666 | 1.700 | 142.97 | 53.0 |
| 8.4 | -2.42 | -2.33 | -2.35 | 2.12 | 2.21 | 2.21 | 0.653 | 1.670 | 142.22 | 52.7 |
| 8.5 | -2.35 | -2.25 | -2.27 | 2.05 | 2.12 | 2.14 | 0.640 | 1.642 | 141.49 | 52.5 |
| 8.6 | -2.27 | -2.18 | -2.19 | 1.98 | 2.04 | 2.07 | 0.628 | 1.615 | 140.74 | 52.2 |
| 8.7 | -2.19 | -2.11 | -2.12 | 1.92 | 1.96 | 2.01 | 0.618 | 1.588 | 140.04 | 51.9 |
| 8.8 | -2.11 | -2.05 | -2.06 | 1.87 | 1.89 | 1.95 | 0.609 | 1.563 | 139.42 | 51.6 |
| 8.9 | -2.05 | -1.98 | -2.00 | 1.84 | 1.81 | 1.88 | 0.599 | 1.539 | 138.83 | 51.4 |
| 9.0 | -2.01 | -1.90 | -1.94 | 1.80 | 1.74 | 1.81 | 0.588 | 1.515 | 138.19 | 51.2 |
| 9.1 | -1.97 | -1.82 | -1.87 | 1.75 | 1.69 | 1.74 | 0.578 | 1.490 | 137.46 | 50.9 |
| 9.2 | -1.94 | -1.75 | -1.79 | 1.68 | 1.64 | 1.68 | 0.569 | 1.465 | 136.65 | 50.6 |
| 9.3 | -1.89 | -1.69 | -1.71 | 1.61 | 1.61 | 1.64 | 0.562 | 1.442 | 135.88 | 50.2 |
| 9.4 | -1.84 | -1.64 | -1.64 | 1.55 | 1.55 | 1.61 | 0.554 | 1.419 | 135.15 | 49.9 |
| 9.5 | -1.77 | -1.59 | -1.58 | 1.48 | 1.50 | 1.59 | 0.546 | 1.395 | 134.29 | 49.6 |
| 9.6 | -1.70 | -1.51 | -1.54 | 1.42 | 1.45 | 1.57 | 0.540 | 1.370 | 133.30 | 49.2 |
| 9.7 | -1.64 | -1.44 | -1.50 | 1.38 | 1.42 | 1.54 | 0.537 | 1.347 | 132.45 | 48.6 |
| 9.8 | -1.58 | -1.38 | -1.47 | 1.35 | 1.41 | 1.51 | 0.536 | 1.329 | 132.01 | 48.1 |
| 9.9 | -1.54 | -1.35 | -1.45 | 1.32 | 1.40 | 1.47 | 0.530 | 1.315 | 131.91 | 47.9 |
| 10.0 | -1.50 | -1.33 | -1.42 | 1.27 | 1.37 | 1.42 | 0.520 | 1.299 | 131.69 | 48.0 |
| 10.1 | -1.45 | -1.31 | -1.38 | 1.22 | 1.31 | 1.37 | 0.508 | 1.280 | 131.00 | 48.1 |
| 10.2 | -1.40 | -1.26 | -1.34 | 1.18 | 1.25 | 1.32 | 0.497 | 1.257 | 129.91 | 48.0 |
| 10.5 | -1.25 | -1.09 | -1.23 | 1.07 | 1.16 | 1.20 | 0.480 | 1.192 | 126.90 | 46.9 |
| 11.0 | -1.02 | -0.90 | -0.98 | 0.91 | 1.05 | 0.97 | 0.452 | 1.082 | 120.67 | 45.0 |
| 11.5 | -0.79 | -0.73 | -0.78 | 0.76 | 0.91 | 0.89 | 0.436 | 0.979 | 114.06 | 42.3 |
| 12.0 | -0.56 | -0.57 | -0.61 | 0.68 | 0.80 | 0.75 | 0.427 | 0.874 | 106.30 | 39.1 |
| 12.5 | -0.38 | -0.38 | -0.39 | 0.63 | 0.68 | 0.62 | 0.428 | 0.753 | 95.45 | 34.4 |
| 13.0 | -0.18 | -0.14 | -0.16 | 0.56 | 0.63 | 0.56 | 0.471 | 0.618 | 81.41 | 26.0 |
| 13.5 | 0.05 | 0.05 | 0.08 | 0.63 | 0.73 | 0.64 | 0.603 | 0.552 | 75.52 | 16.1 |
| 14.0 | 0.10 | 0.05 | 0.13 | 0.68 | 0.70 | 0.73 | 0.633 | 0.555 | 78.82 | 14.9 |
| 14.5 | 0.21 | 0.23 | 0.20 | 0.68 | 0.72 | 0.69 | 0.687 | 0.505 | 74.20 | 11.4 |
| 15.0 | 0.27 | 0.30 | 0.32 | 0.75 | 0.85 | 0.73 | 0.752 | 0.518 | 78.80 | 9.9 |
| 15.5 | 0.34 | 0.27 | 0.37 | 0.76 | 0.85 | 0.80 | 0.773 | 0.520 | 81.65 | 9.4 |
| 16.0 | 0.40 | 0.27 | 0.37 | 0.81 | 0.86 | 0.88 | 0.794 | 0.535 | 86.76 | 9.4 |
| 16.5 | 0.41 | 0.27 | 0.37 | 0.85 | 0.87 | 0.89 | 0.801 | 0.542 | 90.68 | 9.5 |
| 17.0 | 0.41 | 0.27 | 0.38 | 0.92 | 0.85 | 0.89 | 0.808 | 0.548 | 94.38 | 9.5 |
| 17.5 | 0.42 | 0.31 | 0.44 | 0.96 | 0.80 | 0.96 | 0.828 | 0.546 | 96.84 | 9.1 |
| 18.0 | 0.37 | 0.36 | 0.33 | 1.07 | 0.92 | 1.08 | 0.848 | 0.603 | 109.97 | 10.2 |

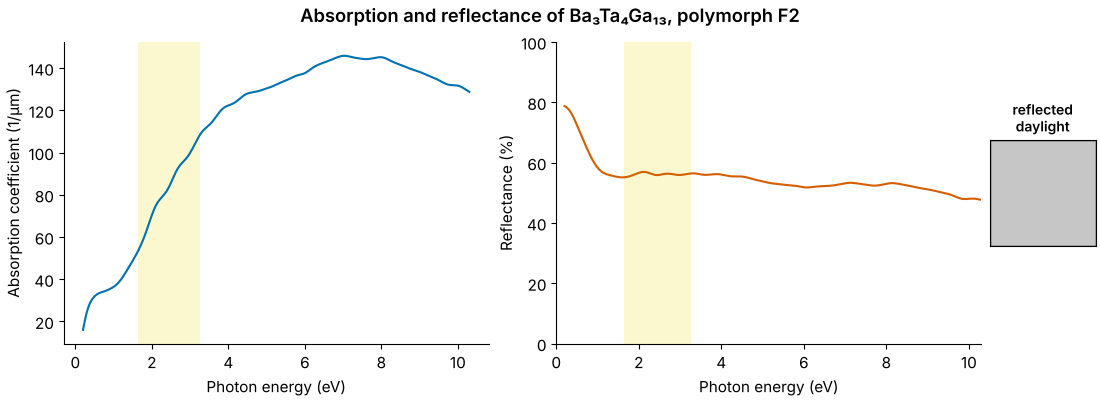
Ordering F2-1 (Pm). The absorption coefficient of the mean permittivity (left), and the reflectance face on as a mean over polarisations, smoothed by 0.05 eV (middle). Yellow marks the visible range. The square is the colour of reflected daylight.

Reflected daylight has the CIELAB coordinates L* 80, a* 0, b* 0, which is light grey.

#### Energy loss and films

A fast electron loses energy in proportion to −Im(1/ε), which peaks at a plasmon, where ε₁ passes through zero. A peak at which ε₁ stays far from zero comes from transitions between bands, and the main plasmon can lie above the range shown. Local fields, which are left out, move such peaks.

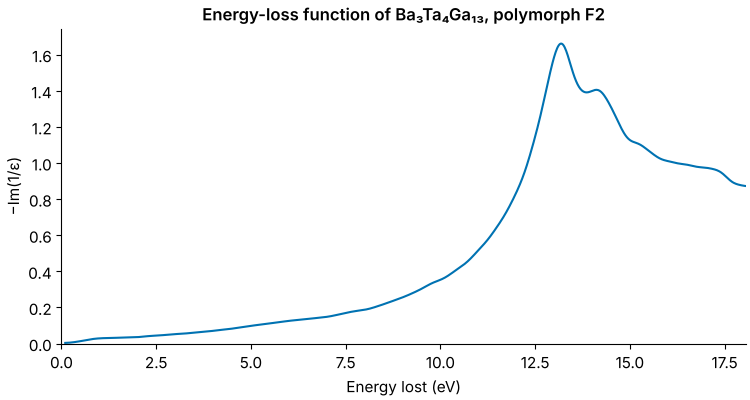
Ordering F2-1 (Pm). The loss function of the mean permittivity, as fast electrons would see it at small angles, smoothed by 0.1 eV.

| Peak (eV) | −Im(1/ε) | ε₁ there | ε₂ there |
| --- | --- | --- | --- |
| 13.18 | 1.66 | -0.07 | 0.58 |

A free-standing film of thickness d passes the share |(1 − r²) e^(iδ) / (1 − r² e^(2iδ))|² of the light, with r = (√ε − 1)/(√ε + 1) and δ = 2π √ε d/λ. The table gives it in %, for the mean permittivity.

| Wavelength (nm) | 5 nm | 20 nm | 50 nm |
| --- | --- | --- | --- |
| 193 | 47.4 | 6.3 | 0.1 |
| 248 | 42.6 | 6.0 | 0.1 |
| 355 | 34.8 | 5.2 | 0.2 |
| 405 | 33.7 | 5.5 | 0.3 |
| 486 | 33.6 | 6.0 | 0.5 |
| 589 | 34.2 | 6.6 | 0.8 |
| 656 | 35.7 | 7.5 | 1.2 |
| 1064 | 47.9 | 13.1 | 3.6 |
| 1550 | 50.8 | 14.7 | 3.9 |
| 2500 | 45.7 | 11.7 | 2.8 |

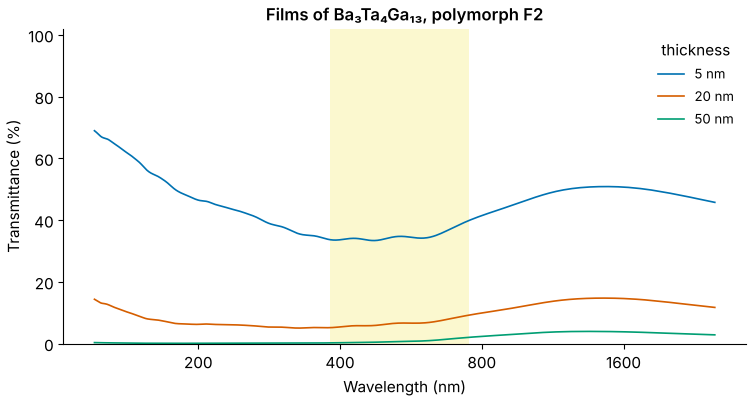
Ordering F2-1 (Pm). The transmittance of free-standing films of fine grains. Yellow marks the visible range.

#### Error bars

Each value was found again on each mesh alone. Its error bar is their standard deviation. The meshes are close to each other, and all have the same count along a₂ and a₃, so that covers only part of the sampling's error, and not the smearing, the functional or the assumed damping.

|  | Value | 4×3×2 | 5×3×2 | 6×3×2 | ± |
| --- | --- | --- | --- | --- | --- |
| Plasma energy of the free electrons, as a root mean square (eV) | 1.32 | 1.16 | 1.30 | 1.49 | 0.16 |
| Least principal plasma energy (eV) | 0.79 | 0.71 | 0.77 | 0.86 | 0.08 |
| Greatest principal plasma energy (eV) | 1.90 | 1.58 | 1.90 | 2.19 | 0.31 |
| Reflectance at 193 nm (%) | 52.2 | 51.5 | 52.4 | 52.7 | 0.6 |
| Reflectance at 450 nm (%) | 56.3 | 57.0 | 56.5 | 55.5 | 0.8 |
| Reflectance at 589 nm (%) | 57.0 | 57.2 | 56.9 | 56.9 | 0.2 |
| Reflectance at 1550 nm (%) | 63.0 | 63.4 | 62.5 | 63.1 | 0.5 |

### Ordering F2-4 (Pm)

#### Set-up

The cell has 40 atoms, and these vectors in Å, which fix the axes x, y and z and all fractional coordinates: a₁ = (0.0000, -4.4328, 0.0000); a₂ = (-8.1471, 0.0000, 0.0000); a₃ = (1.3982, 0.0000, -23.8807). The ground state is that of r²SCAN+rVV10 in VASP, at 600 eV on an 8×4×2 mesh, with 502 valence electrons.

```
       N       E                     dE             d eps       ncg     rms          rms(c)
DAV:   1    -0.868280536315E+03   -0.86828E+03   -0.79286E-04 22035   0.517E-02    0.162E-01
DAV:   2    -0.868281559247E+03   -0.10229E-02   -0.86017E-03 20190   0.608E-01    0.151E-01
DAV:   3    -0.868280448480E+03    0.11108E-02   -0.77547E-03 20265   0.586E-01    0.154E-01
DAV:   4    -0.868280490873E+03   -0.42394E-04   -0.16489E-04 17745   0.741E-02    0.143E-01
DAV:   5    -0.868280670785E+03   -0.17991E-03   -0.12280E-03 17205   0.220E-01    0.131E-01
DAV:   6    -0.868280566538E+03    0.10425E-03   -0.97563E-04 16380   0.198E-01    0.491E-02
DAV:   7    -0.868280550468E+03    0.16070E-04   -0.20800E-04 14250   0.981E-02    0.174E-02
DAV:   8    -0.868280550884E+03   -0.41620E-06   -0.14681E-05 14550   0.161E-02
   1 F= -.86828055E+03 E0= -.86824436E+03  d E =-.723736E-01
```

Its density was then held while many empty bands were found on other meshes. ε₂ is the sum of the squared dipoles of all the vertical transitions at each energy, broadened by Gaussians of 0.2 eV, and ε₁ follows from it by the Kramers–Kronig relation. This treats electrons and holes as independent, so it has no excitons, no local fields and no transitions that need a phonon. These are the optical run's main settings.

```
ENCUT = 600
NBANDS = 495
ISMEAR = 0
SIGMA = 0.2
METAGGA = R2SCAN
LUSE_VDW = True
BPARAM = 11.95
CPARAM = 0.0093
ICHARG = 11
LOPTICS = True
OMEGAMAX = 120
NEDOS = 12001
CSHIFT = 0.01
```

#### Convergence

Bands cross the Fermi level, so there is no gap, and the free electrons screen light with a plasma energy ωp, which their velocities at the Fermi level set. The run has no spin. Magnetic order or a larger cell, which it doesn't allow, could open a gap. A run is complete up to its top band's lowest level, measured from the Fermi level, and VASP rounds the number of bands up to suit its processors.

On the 4×3×2 mesh VASP gives this tensor of ωp², in eV²:

```
 plasma frequency squared (from intraband transitions)
       1.320       0.000      -0.419
       0.000       7.544       0.000
      -0.419       0.000       0.517
```

On the 5×3×2 mesh VASP gives this tensor of ωp², in eV²:

```
 plasma frequency squared (from intraband transitions)
       0.877       0.000      -0.218
       0.000       6.355       0.000
      -0.218       0.000       0.737
```

On the 6×3×2 mesh VASP gives this tensor of ωp², in eV²:

```
 plasma frequency squared (from intraband transitions)
       1.139       0.000      -0.108
       0.000       5.700       0.000
      -0.108       0.000       0.935
```

| Mesh | Distinct points | Bands | Complete to (eV) | ωp² along x (eV²) | Along y | Along z |
| --- | --- | --- | --- | --- | --- | --- |
| 4×3×2 | 12 | 540 | 17.95 | 1.32 | 7.54 | 0.52 |
| 5×3×2 | 12 | 540 | 17.94 | 0.88 | 6.36 | 0.74 |
| 6×3×2 | 16 | 540 | 17.94 | 1.14 | 5.70 | 0.94 |

A metal's sums are rough, so the meshes are averaged. The free electrons add −ωp² / (ω (ω + iγ)) to the tensor, with an assumed damping γ of 0.1 eV. VASP's mean ωp² is 2.792 eV², whose root is 1.67 eV.

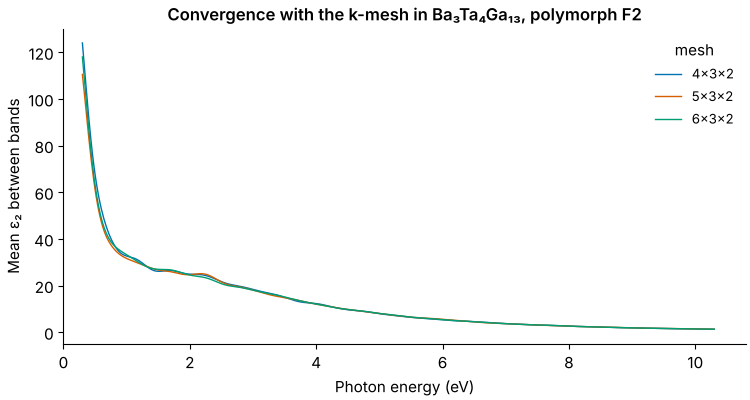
Ordering F2-4 (Pm). The mean ε₂ of transitions between bands on each k-mesh, as calculated, with no shift and no further smoothing.

#### The spectrum

 These are rows of VASP's imaginary part, every 0.1 eV and then every 0.5, on the 6×3×2 mesh, which has only the transitions between bands.

```
  frequency dependent IMAGINARY DIELECTRIC FUNCTION (independent particle, no local field effects) density-density
     E(ev)      X         Y         Z
    0.100000   91.340387  109.277887   81.148429
    0.200000  130.541233  153.973247  111.848332
    0.300000  118.957414  138.928819   96.092330
    0.400000   90.556760  103.999636   67.800039
    0.500000   67.570115   74.248128   47.733282
    0.600000   52.923431   55.660037   37.773719
    0.700000   44.035424   45.973418   33.399470
    0.800000   39.111711   41.103544   31.370316
    0.900000   36.487838   38.143903   30.179148
    1.000000   34.877877   35.840731   28.924776
    1.100000   33.619759   33.596904   27.386246
    1.200000   32.306471   31.337039   25.748354
    1.300000   31.057177   29.682220   24.129762
    1.400000   30.077362   29.197121   22.713525
    1.500000   29.189513   29.896675   21.719768
    1.600000   28.468134   31.037403   21.130931
    1.700000   28.043491   31.266504   20.781528
    1.800000   27.739364   29.842840   20.638270
    1.900000   27.341225   27.505298   20.786776
    2.000000   26.534071   25.713295   21.199256
    2.100000   25.309375   25.046762   21.698887
    2.200000   24.089314   24.638422   22.128551
    2.300000   22.964248   23.486341   22.338034
    2.400000   21.745122   21.777030   22.080676
    2.500000   20.636329   20.402960   21.275405
    2.600000   20.055026   19.625786   20.328963
    2.700000   19.978670   18.986624   19.726239
    2.800000   19.993172   18.135608   19.375643
    2.900000   19.785936   17.209150   18.849217
    3.000000   19.347433   16.445284   18.121382
    3.100000   18.794901   15.707059   17.593120
    3.200000   18.185073   14.846871   17.436432
    3.300000   17.532604   14.066973   17.295570
    3.400000   16.846648   13.518773   16.822121
    3.500000   16.093765   13.051691   16.137060
    3.600000   15.212867   12.490265   15.527660
    3.700000   14.265573   11.886019   15.056802
    3.800000   13.432217   11.377907   14.571179
    3.900000   12.781989   10.986485   13.972011
    4.000000   12.221954   10.656871   13.343911
    4.100000   11.628611   10.338125   12.735921
    4.200000   10.948615    9.997231   12.146646
    4.300000   10.238802    9.649266   11.653202
    4.400000    9.587643    9.333988   11.300305
    4.500000    9.083386    9.063417   11.041220
    4.600000    8.814333    8.824395   10.753485
    4.700000    8.701098    8.580205   10.294429
    4.800000    8.505535    8.283911    9.688287
    4.900000    8.127927    7.927548    9.151914
    5.000000    7.680262    7.548527    8.834942
    5.100000    7.283877    7.200504    8.640597
    5.200000    6.963373    6.932753    8.371075
    5.300000    6.691110    6.726797    7.940176
    5.400000    6.432523    6.497493    7.418280
    5.500000    6.184104    6.226934    6.973596
    5.600000    5.958417    5.983268    6.704378
    5.700000    5.753210    5.788628    6.523501
    5.800000    5.564135    5.604239    6.307756
    5.900000    5.370022    5.410529    6.049113
    6.000000    5.154130    5.212500    5.786976
    6.100000    4.944572    5.013023    5.538951
    6.200000    4.783055    4.809026    5.322801
    6.300000    4.672145    4.599970    5.133296
    6.400000    4.566477    4.393899    4.936744
    6.500000    4.421435    4.207766    4.722299
    6.600000    4.233765    4.057442    4.508346
    6.700000    4.039470    3.936889    4.319141
    6.800000    3.872092    3.815255    4.151343
    6.900000    3.717188    3.672707    3.984676
    7.000000    3.552209    3.534133    3.829713
    7.100000    3.387256    3.431869    3.689708
    7.200000    3.237298    3.359599    3.533580
    7.300000    3.119975    3.300515    3.366734
    7.400000    3.051069    3.253540    3.230442
    7.500000    3.002073    3.210411    3.132521
    7.600000    2.917455    3.150546    3.047949
    7.700000    2.790977    3.063616    2.951187
    7.800000    2.670036    2.953691    2.830323
    7.900000    2.580720    2.830428    2.697424
    8.000000    2.503019    2.696325    2.582833
    8.100000    2.425053    2.545732    2.508474
    8.200000    2.357129    2.388904    2.459114
    8.300000    2.296625    2.256846    2.396569
    8.400000    2.234949    2.169522    2.313469
    8.500000    2.174898    2.116135    2.234633
    8.600000    2.115449    2.069690    2.167811
    8.700000    2.050084    2.007114    2.102911
    8.800000    1.984170    1.921957    2.039296
    8.900000    1.930491    1.824462    1.978077
    9.000000    1.887595    1.729399    1.913815
    9.100000    1.839075    1.650433    1.849414
    9.200000    1.779886    1.596365    1.793357
    9.300000    1.724200    1.559703    1.744769
    9.400000    1.681294    1.523555    1.701998
    9.500000    1.639684    1.484574    1.668156
    9.600000    1.585728    1.450038    1.636483
    9.700000    1.527669    1.423777    1.594614
    9.800000    1.482604    1.403934    1.544197
    9.900000    1.448551    1.383496    1.497407
   10.000000    1.407841    1.358090    1.456273
   10.100000    1.352940    1.328273    1.407522
   10.200000    1.292126    1.292262    1.344029
   10.300000    1.233502    1.253249    1.279082
   10.500000    1.128547    1.198410    1.189981
   11.000000    0.941286    0.988585    1.033368
   11.500000    0.768381    0.861615    0.833840
   12.000000    0.651189    0.780225    0.701470
   12.500000    0.588026    0.664513    0.573956
   13.000000    0.512653    0.629092    0.526925
   13.500000    0.576943    0.690377    0.558209
   14.000000    0.642832    0.690103    0.736361
   14.500000    0.676296    0.743581    0.692614
   15.000000    0.732897    0.843345    0.716455
   15.500000    0.768436    0.811061    0.808301
   16.000000    0.791771    0.866368    0.837193
   16.500000    0.832184    0.818768    0.860363
   17.000000    0.841963    0.822149    0.871694
   17.500000    0.978757    0.873608    0.950956
```

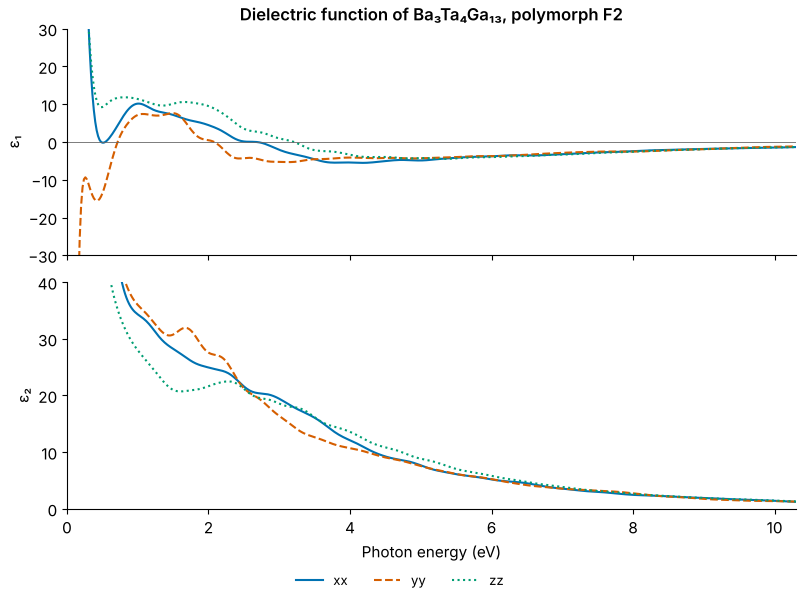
Ordering F2-4 (Pm). The real (top) and imaginary (bottom) diagonal parts of the dielectric tensor from independent transitions in r²SCAN+rVV10, with the free electrons' term. It is drawn from 0.1 eV, with the scales cut.

The table gives the tensor that results, in the axes above, each value as a mean over 0.02 eV. The complex index is n + ik = √ε, the absorption coefficient is α = 4πk/λ, and the reflectance face on is |(√ε − 1)/(√ε + 1)|². In the table n, k and α are those of the mean of the tensor's diagonal, and R is the mean over its three principal polarisations.

| Energy (eV) | ε₁ xx | ε₁ yy | ε₁ zz | ε₂ xx | ε₂ yy | ε₂ zz | n | k | α (1/µm) | R (%) |
| --- | --- | --- | --- | --- | --- | --- | --- | --- | --- | --- |
| 0.2 | 96.90 | -16.91 | 76.11 | 170.07 | 193.12 | 115.40 | 10.484 | 7.608 | 15.42 | 78.2 |
| 0.3 | 33.18 | -10.83 | 32.29 | 142.13 | 140.06 | 98.15 | 8.553 | 7.412 | 22.54 | 76.5 |
| 0.4 | 5.31 | -15.39 | 12.48 | 102.14 | 102.27 | 71.22 | 6.807 | 6.748 | 27.36 | 74.1 |
| 0.5 | -0.19 | -13.63 | 9.23 | 73.22 | 73.90 | 51.59 | 5.689 | 5.822 | 29.50 | 70.7 |
| 0.6 | 1.08 | -7.27 | 10.65 | 55.80 | 55.65 | 41.24 | 5.119 | 4.972 | 30.23 | 66.9 |
| 0.7 | 3.87 | -0.83 | 11.60 | 45.11 | 45.95 | 35.82 | 4.871 | 4.341 | 30.80 | 63.4 |
| 0.8 | 6.93 | 3.31 | 11.82 | 38.82 | 40.90 | 32.32 | 4.765 | 3.919 | 31.78 | 60.7 |
| 0.9 | 9.23 | 5.78 | 11.72 | 35.68 | 37.80 | 29.84 | 4.716 | 3.651 | 33.30 | 58.9 |
| 1.0 | 10.15 | 7.15 | 11.38 | 34.30 | 35.98 | 27.98 | 4.673 | 3.505 | 35.52 | 57.9 |
| 1.1 | 9.71 | 7.39 | 10.82 | 33.36 | 34.72 | 26.45 | 4.592 | 3.431 | 38.26 | 57.2 |
| 1.2 | 8.72 | 7.10 | 10.18 | 31.99 | 33.30 | 24.98 | 4.471 | 3.365 | 40.93 | 56.5 |
| 1.3 | 8.02 | 6.99 | 9.70 | 30.39 | 31.78 | 23.42 | 4.355 | 3.275 | 43.16 | 55.6 |
| 1.4 | 7.64 | 7.31 | 9.69 | 29.12 | 30.72 | 21.95 | 4.283 | 3.183 | 45.16 | 54.8 |
| 1.5 | 7.16 | 7.62 | 10.11 | 28.23 | 30.73 | 20.98 | 4.255 | 3.131 | 47.61 | 54.3 |
| 1.6 | 6.52 | 6.82 | 10.51 | 27.41 | 31.58 | 20.71 | 4.224 | 3.145 | 50.99 | 54.3 |
| 1.7 | 5.91 | 4.61 | 10.56 | 26.54 | 31.88 | 20.81 | 4.144 | 3.186 | 54.89 | 54.5 |
| 1.8 | 5.47 | 2.23 | 10.33 | 25.77 | 30.73 | 20.97 | 4.032 | 3.202 | 58.42 | 54.6 |
| 1.9 | 5.05 | 0.89 | 10.01 | 25.27 | 28.86 | 21.21 | 3.936 | 3.190 | 61.44 | 54.5 |
| 2.0 | 4.46 | 0.46 | 9.50 | 24.93 | 27.56 | 21.62 | 3.871 | 3.190 | 64.67 | 54.5 |
| 2.1 | 3.74 | -0.21 | 8.67 | 24.62 | 27.13 | 22.06 | 3.808 | 3.230 | 68.76 | 54.8 |
| 2.2 | 2.82 | -1.77 | 7.57 | 24.32 | 26.61 | 22.37 | 3.707 | 3.296 | 73.50 | 55.3 |
| 2.3 | 1.66 | -3.49 | 6.21 | 23.77 | 25.09 | 22.46 | 3.555 | 3.343 | 77.94 | 55.7 |
| 2.4 | 0.64 | -4.33 | 4.71 | 22.76 | 22.96 | 22.08 | 3.387 | 3.336 | 81.16 | 55.7 |
| 2.5 | 0.13 | -4.29 | 3.51 | 21.59 | 21.27 | 21.16 | 3.250 | 3.283 | 83.19 | 55.2 |
| 2.6 | 0.05 | -4.21 | 2.93 | 20.75 | 20.31 | 20.18 | 3.163 | 3.227 | 85.04 | 54.7 |
| 2.7 | -0.05 | -4.53 | 2.67 | 20.40 | 19.55 | 19.61 | 3.101 | 3.202 | 87.62 | 54.5 |
| 2.8 | -0.52 | -5.00 | 2.24 | 20.27 | 18.55 | 19.39 | 3.028 | 3.204 | 90.92 | 54.7 |
| 2.9 | -1.28 | -5.23 | 1.55 | 19.98 | 17.39 | 19.08 | 2.935 | 3.205 | 94.21 | 54.8 |
| 3.0 | -2.08 | -5.27 | 0.94 | 19.41 | 16.38 | 18.56 | 2.838 | 3.192 | 97.05 | 54.9 |
| 3.1 | -2.73 | -5.32 | 0.54 | 18.68 | 15.48 | 18.13 | 2.748 | 3.171 | 99.62 | 54.8 |
| 3.2 | -3.20 | -5.29 | 0.05 | 17.95 | 14.52 | 17.93 | 2.666 | 3.150 | 102.18 | 54.8 |
| 3.3 | -3.62 | -5.05 | -0.74 | 17.31 | 13.64 | 17.68 | 2.586 | 3.135 | 104.84 | 54.8 |
| 3.4 | -4.08 | -4.74 | -1.61 | 16.72 | 13.05 | 17.05 | 2.501 | 3.120 | 107.50 | 54.8 |
| 3.5 | -4.60 | -4.57 | -2.18 | 16.06 | 12.63 | 16.15 | 2.412 | 3.099 | 109.92 | 54.8 |
| 3.6 | -5.09 | -4.53 | -2.39 | 15.24 | 12.19 | 15.32 | 2.324 | 3.067 | 111.89 | 54.7 |
| 3.7 | -5.41 | -4.46 | -2.47 | 14.29 | 11.70 | 14.77 | 2.245 | 3.025 | 113.46 | 54.5 |
| 3.8 | -5.48 | -4.31 | -2.66 | 13.39 | 11.26 | 14.40 | 2.181 | 2.985 | 114.95 | 54.3 |
| 3.9 | -5.44 | -4.18 | -2.98 | 12.67 | 10.94 | 14.03 | 2.125 | 2.953 | 116.71 | 54.2 |
| 4.0 | -5.43 | -4.13 | -3.37 | 12.08 | 10.69 | 13.57 | 2.067 | 2.930 | 118.79 | 54.2 |
| 4.1 | -5.50 | -4.16 | -3.74 | 11.50 | 10.43 | 12.98 | 2.000 | 2.910 | 120.92 | 54.3 |
| 4.2 | -5.53 | -4.24 | -3.96 | 10.84 | 10.12 | 12.29 | 1.926 | 2.879 | 122.54 | 54.4 |
| 4.3 | -5.44 | -4.30 | -3.99 | 10.20 | 9.75 | 11.66 | 1.859 | 2.834 | 123.52 | 54.2 |
| 4.4 | -5.26 | -4.29 | -3.95 | 9.66 | 9.37 | 11.18 | 1.807 | 2.787 | 124.27 | 53.9 |
| 4.5 | -5.06 | -4.24 | -3.96 | 9.23 | 9.05 | 10.84 | 1.767 | 2.746 | 125.25 | 53.6 |
| 4.6 | -4.88 | -4.21 | -4.07 | 8.89 | 8.79 | 10.53 | 1.731 | 2.717 | 126.69 | 53.5 |
| 4.7 | -4.77 | -4.26 | -4.25 | 8.66 | 8.55 | 10.13 | 1.689 | 2.698 | 128.51 | 53.5 |
| 4.8 | -4.79 | -4.33 | -4.35 | 8.43 | 8.23 | 9.63 | 1.637 | 2.678 | 130.27 | 53.7 |
| 4.9 | -4.87 | -4.36 | -4.33 | 8.10 | 7.87 | 9.17 | 1.581 | 2.650 | 131.59 | 53.8 |
| 5.0 | -4.90 | -4.33 | -4.27 | 7.66 | 7.51 | 8.83 | 1.530 | 2.615 | 132.52 | 53.9 |
| 5.1 | -4.80 | -4.26 | -4.29 | 7.20 | 7.19 | 8.57 | 1.484 | 2.579 | 133.31 | 53.8 |
| 5.2 | -4.62 | -4.18 | -4.39 | 6.84 | 6.92 | 8.25 | 1.442 | 2.544 | 134.10 | 53.7 |
| 5.3 | -4.45 | -4.13 | -4.47 | 6.57 | 6.67 | 7.85 | 1.400 | 2.512 | 134.91 | 53.7 |
| 5.4 | -4.32 | -4.08 | -4.46 | 6.33 | 6.41 | 7.41 | 1.357 | 2.475 | 135.47 | 53.6 |
| 5.5 | -4.19 | -4.00 | -4.35 | 6.10 | 6.14 | 7.02 | 1.319 | 2.433 | 135.62 | 53.3 |
| 5.6 | -4.06 | -3.88 | -4.21 | 5.91 | 5.92 | 6.73 | 1.293 | 2.392 | 135.78 | 52.9 |
| 5.7 | -3.97 | -3.79 | -4.12 | 5.75 | 5.76 | 6.51 | 1.272 | 2.361 | 136.42 | 52.6 |
| 5.8 | -3.92 | -3.75 | -4.07 | 5.59 | 5.62 | 6.30 | 1.247 | 2.339 | 137.50 | 52.6 |
| 5.9 | -3.88 | -3.75 | -4.05 | 5.39 | 5.45 | 6.06 | 1.215 | 2.318 | 138.63 | 52.7 |
| 6.0 | -3.81 | -3.76 | -4.03 | 5.17 | 5.23 | 5.81 | 1.178 | 2.293 | 139.42 | 52.9 |
| 6.1 | -3.70 | -3.73 | -3.97 | 4.98 | 4.99 | 5.54 | 1.144 | 2.260 | 139.74 | 52.9 |
| 6.2 | -3.59 | -3.66 | -3.88 | 4.85 | 4.75 | 5.32 | 1.117 | 2.226 | 139.91 | 52.7 |
| 6.3 | -3.53 | -3.57 | -3.81 | 4.76 | 4.54 | 5.13 | 1.094 | 2.199 | 140.41 | 52.5 |
| 6.4 | -3.54 | -3.48 | -3.77 | 4.66 | 4.34 | 4.94 | 1.068 | 2.176 | 141.17 | 52.6 |
| 6.5 | -3.57 | -3.37 | -3.72 | 4.50 | 4.16 | 4.71 | 1.036 | 2.151 | 141.70 | 52.8 |
| 6.6 | -3.57 | -3.25 | -3.63 | 4.28 | 4.01 | 4.50 | 1.005 | 2.120 | 141.78 | 52.8 |
| 6.7 | -3.52 | -3.14 | -3.53 | 4.04 | 3.89 | 4.33 | 0.979 | 2.087 | 141.70 | 52.6 |
| 6.8 | -3.42 | -3.06 | -3.46 | 3.84 | 3.78 | 4.19 | 0.957 | 2.056 | 141.69 | 52.5 |
| 6.9 | -3.30 | -2.98 | -3.41 | 3.68 | 3.66 | 4.03 | 0.935 | 2.026 | 141.68 | 52.3 |
| 7.0 | -3.21 | -2.89 | -3.35 | 3.54 | 3.54 | 3.86 | 0.914 | 1.996 | 141.61 | 52.2 |
| 7.1 | -3.13 | -2.80 | -3.28 | 3.42 | 3.46 | 3.69 | 0.895 | 1.968 | 141.59 | 52.0 |
| 7.2 | -3.06 | -2.73 | -3.21 | 3.28 | 3.38 | 3.53 | 0.876 | 1.940 | 141.56 | 51.9 |
| 7.3 | -2.96 | -2.67 | -3.11 | 3.15 | 3.31 | 3.37 | 0.857 | 1.910 | 141.33 | 51.7 |
| 7.4 | -2.85 | -2.61 | -3.01 | 3.04 | 3.24 | 3.23 | 0.843 | 1.880 | 141.02 | 51.4 |
| 7.5 | -2.77 | -2.57 | -2.90 | 2.97 | 3.17 | 3.12 | 0.832 | 1.855 | 140.98 | 51.0 |
| 7.6 | -2.73 | -2.54 | -2.82 | 2.88 | 3.12 | 3.04 | 0.821 | 1.835 | 141.35 | 50.9 |
| 7.7 | -2.68 | -2.53 | -2.76 | 2.77 | 3.06 | 2.95 | 0.805 | 1.818 | 141.88 | 51.0 |
| 7.8 | -2.61 | -2.54 | -2.71 | 2.64 | 2.97 | 2.84 | 0.784 | 1.799 | 142.24 | 51.2 |
| 7.9 | -2.52 | -2.55 | -2.65 | 2.53 | 2.86 | 2.72 | 0.761 | 1.776 | 142.20 | 51.4 |
| 8.0 | -2.42 | -2.54 | -2.56 | 2.45 | 2.72 | 2.59 | 0.740 | 1.748 | 141.73 | 51.4 |
| 8.1 | -2.32 | -2.51 | -2.46 | 2.39 | 2.58 | 2.50 | 0.725 | 1.719 | 141.10 | 51.1 |
| 8.2 | -2.24 | -2.46 | -2.37 | 2.35 | 2.44 | 2.45 | 0.713 | 1.693 | 140.69 | 50.8 |
| 8.3 | -2.20 | -2.38 | -2.31 | 2.31 | 2.32 | 2.39 | 0.700 | 1.670 | 140.47 | 50.7 |
| 8.4 | -2.16 | -2.29 | -2.27 | 2.24 | 2.21 | 2.32 | 0.686 | 1.646 | 140.15 | 50.6 |
| 8.5 | -2.11 | -2.21 | -2.22 | 2.17 | 2.14 | 2.24 | 0.673 | 1.622 | 139.71 | 50.4 |
| 8.6 | -2.05 | -2.14 | -2.16 | 2.10 | 2.08 | 2.16 | 0.661 | 1.598 | 139.30 | 50.2 |
| 8.7 | -1.99 | -2.09 | -2.10 | 2.04 | 2.01 | 2.08 | 0.650 | 1.576 | 138.93 | 50.1 |
| 8.8 | -1.94 | -2.05 | -2.03 | 1.99 | 1.94 | 2.02 | 0.638 | 1.554 | 138.56 | 49.9 |
| 8.9 | -1.89 | -2.01 | -1.97 | 1.95 | 1.84 | 1.96 | 0.626 | 1.532 | 138.19 | 49.9 |
| 9.0 | -1.85 | -1.94 | -1.91 | 1.90 | 1.74 | 1.90 | 0.612 | 1.509 | 137.68 | 49.8 |
| 9.1 | -1.82 | -1.85 | -1.86 | 1.85 | 1.66 | 1.84 | 0.600 | 1.484 | 136.90 | 49.7 |
| 9.2 | -1.78 | -1.76 | -1.79 | 1.79 | 1.61 | 1.78 | 0.591 | 1.458 | 135.98 | 49.3 |
| 9.3 | -1.73 | -1.69 | -1.73 | 1.73 | 1.57 | 1.74 | 0.585 | 1.435 | 135.24 | 48.8 |
| 9.4 | -1.69 | -1.63 | -1.67 | 1.68 | 1.53 | 1.70 | 0.578 | 1.414 | 134.71 | 48.5 |
| 9.5 | -1.65 | -1.57 | -1.63 | 1.63 | 1.47 | 1.67 | 0.570 | 1.393 | 134.17 | 48.3 |
| 9.6 | -1.60 | -1.50 | -1.60 | 1.58 | 1.43 | 1.63 | 0.563 | 1.372 | 133.51 | 48.0 |
| 9.7 | -1.56 | -1.42 | -1.56 | 1.54 | 1.39 | 1.59 | 0.557 | 1.351 | 132.84 | 47.6 |
| 9.8 | -1.53 | -1.36 | -1.53 | 1.50 | 1.38 | 1.54 | 0.552 | 1.333 | 132.37 | 47.2 |
| 9.9 | -1.51 | -1.31 | -1.49 | 1.46 | 1.36 | 1.49 | 0.546 | 1.317 | 132.14 | 47.0 |
| 10.0 | -1.49 | -1.28 | -1.46 | 1.40 | 1.34 | 1.45 | 0.537 | 1.302 | 131.92 | 47.0 |
| 10.1 | -1.45 | -1.24 | -1.43 | 1.33 | 1.32 | 1.40 | 0.526 | 1.284 | 131.48 | 47.1 |
| 10.2 | -1.40 | -1.21 | -1.39 | 1.27 | 1.29 | 1.34 | 0.515 | 1.265 | 130.76 | 47.1 |
| 10.5 | -1.26 | -1.11 | -1.26 | 1.12 | 1.19 | 1.21 | 0.489 | 1.204 | 128.11 | 46.7 |
| 11.0 | -1.03 | -0.95 | -1.07 | 0.95 | 1.01 | 1.02 | 0.449 | 1.103 | 123.02 | 45.8 |
| 11.5 | -0.80 | -0.72 | -0.84 | 0.76 | 0.86 | 0.83 | 0.418 | 0.980 | 114.22 | 43.8 |
| 12.0 | -0.59 | -0.53 | -0.64 | 0.66 | 0.77 | 0.70 | 0.410 | 0.868 | 105.57 | 40.3 |
| 12.5 | -0.36 | -0.35 | -0.41 | 0.58 | 0.67 | 0.58 | 0.415 | 0.738 | 93.45 | 34.9 |
| 13.0 | -0.15 | -0.14 | -0.17 | 0.52 | 0.62 | 0.53 | 0.459 | 0.604 | 79.55 | 26.5 |
| 13.5 | 0.06 | 0.05 | 0.08 | 0.57 | 0.69 | 0.56 | 0.581 | 0.524 | 71.71 | 16.2 |
| 14.0 | 0.18 | 0.12 | 0.16 | 0.66 | 0.68 | 0.72 | 0.656 | 0.524 | 74.42 | 13.1 |
| 14.5 | 0.27 | 0.23 | 0.20 | 0.67 | 0.74 | 0.70 | 0.698 | 0.502 | 73.85 | 11.0 |
| 15.0 | 0.28 | 0.28 | 0.32 | 0.73 | 0.82 | 0.72 | 0.742 | 0.510 | 77.54 | 9.9 |
| 15.5 | 0.38 | 0.32 | 0.38 | 0.75 | 0.82 | 0.80 | 0.784 | 0.504 | 79.23 | 8.8 |
| 16.0 | 0.40 | 0.28 | 0.35 | 0.80 | 0.89 | 0.84 | 0.793 | 0.532 | 86.30 | 9.3 |
| 16.5 | 0.43 | 0.28 | 0.38 | 0.84 | 0.85 | 0.88 | 0.804 | 0.532 | 88.98 | 9.2 |
| 17.0 | 0.46 | 0.32 | 0.40 | 0.84 | 0.83 | 0.87 | 0.815 | 0.520 | 89.68 | 8.6 |
| 17.5 | 0.47 | 0.31 | 0.39 | 0.96 | 0.83 | 0.95 | 0.832 | 0.549 | 97.41 | 9.1 |

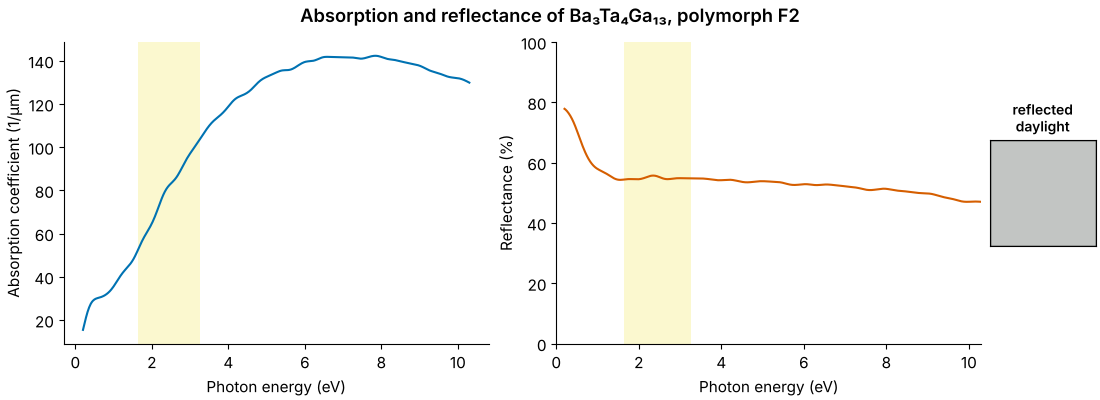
Ordering F2-4 (Pm). The absorption coefficient of the mean permittivity (left), and the reflectance face on as a mean over polarisations, smoothed by 0.05 eV (middle). Yellow marks the visible range. The square is the colour of reflected daylight.

Reflected daylight has the CIELAB coordinates L* 79, a* -1, b* 0, which is light grey.

#### Energy loss and films

A fast electron loses energy in proportion to −Im(1/ε), which peaks at a plasmon, where ε₁ passes through zero. A peak at which ε₁ stays far from zero comes from transitions between bands, and the main plasmon can lie above the range shown. Local fields, which are left out, move such peaks.

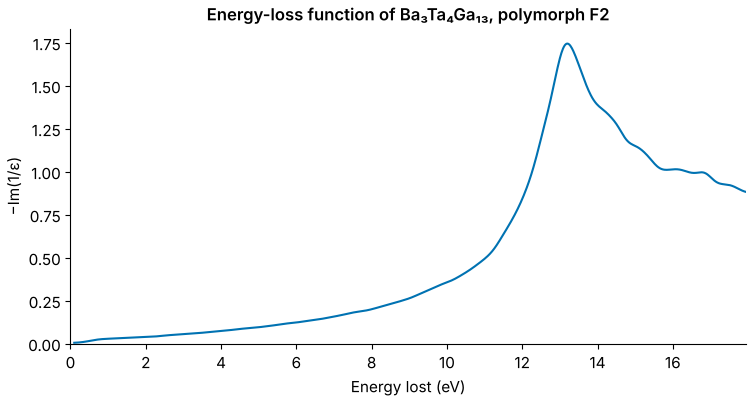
Ordering F2-4 (Pm). The loss function of the mean permittivity, as fast electrons would see it at small angles, smoothed by 0.1 eV.

| Peak (eV) | −Im(1/ε) | ε₁ there | ε₂ there |
| --- | --- | --- | --- |
| 13.20 | 1.74 | -0.05 | 0.56 |

A free-standing film of thickness d passes the share |(1 − r²) e^(iδ) / (1 − r² e^(2iδ))|² of the light, with r = (√ε − 1)/(√ε + 1) and δ = 2π √ε d/λ. The table gives it in %, for the mean permittivity.

| Wavelength (nm) | 5 nm | 20 nm | 50 nm |
| --- | --- | --- | --- |
| 193 | 48.3 | 6.5 | 0.1 |
| 248 | 41.1 | 5.5 | 0.1 |
| 355 | 35.3 | 5.5 | 0.2 |
| 405 | 34.8 | 5.9 | 0.3 |
| 486 | 35.7 | 6.8 | 0.6 |
| 589 | 36.4 | 7.6 | 1.1 |
| 656 | 38.8 | 8.7 | 1.6 |
| 1064 | 47.2 | 12.7 | 3.4 |
| 1550 | 52.5 | 15.8 | 4.4 |
| 2500 | 49.5 | 13.8 | 3.5 |

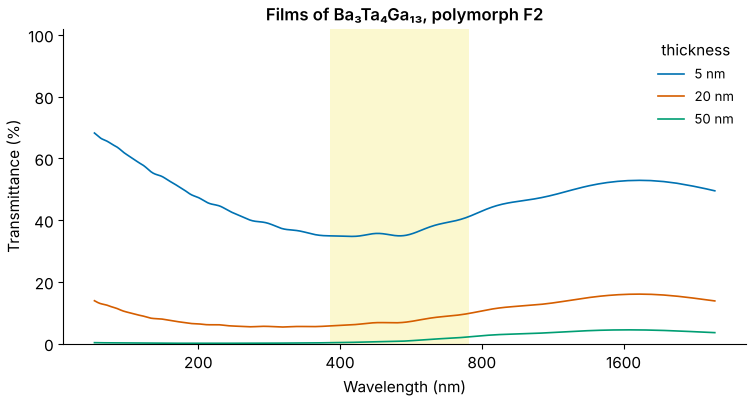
Ordering F2-4 (Pm). The transmittance of free-standing films of fine grains. Yellow marks the visible range.

#### Error bars

Each value was found again on each mesh alone. Its error bar is their standard deviation. The meshes are close to each other, and all have the same count along a₂ and a₃, so that covers only part of the sampling's error, and not the smearing, the functional or the assumed damping.

|  | Value | 4×3×2 | 5×3×2 | 6×3×2 | ± |
| --- | --- | --- | --- | --- | --- |
| Plasma edge along y, where ε₁ first rises through zero (eV) | 0.72 | 0.73 | 0.65 | 0.16 | 0.31 |
| Plasma energy of the free electrons, as a root mean square (eV) | 1.67 | 1.77 | 1.63 | 1.61 | 0.09 |
| Least principal plasma energy (eV) | 0.78 | 0.58 | 0.76 | 0.94 | 0.18 |
| Greatest principal plasma energy (eV) | 2.56 | 2.75 | 2.52 | 2.39 | 0.18 |
| Reflectance at 193 nm (%) | 52.7 | 52.1 | 53.3 | 52.6 | 0.6 |
| Reflectance at 450 nm (%) | 54.6 | 55.2 | 54.5 | 54.0 | 0.6 |
| Reflectance at 589 nm (%) | 54.8 | 54.9 | 54.6 | 54.8 | 0.1 |
| Reflectance at 1550 nm (%) | 60.7 | 61.9 | 59.9 | 60.7 | 1.0 |

### Means over the orderings

The weights are scaled to add to one: 0.992 and 0.008. The spread is the weighted standard deviation, and the error bar is the weighted mean of the orderings' own.

|  | F2-1 (Pm) | F2-4 (Pm) | Weighted mean | Spread |
| --- | --- | --- | --- | --- |
| Plasma energy of the free electrons, as a root mean square (eV) | 1.32 | 1.67 | 1.33 ± 0.16 | 0.03 |
| Least principal plasma energy (eV) | 0.79 | 0.78 | 0.79 ± 0.08 | 0.00 |
| Greatest principal plasma energy (eV) | 1.90 | 2.56 | 1.91 ± 0.31 | 0.06 |
| Reflectance at 193 nm (%) | 52.2 | 52.7 | 52.2 ± 0.6 | 0.0 |
| Reflectance at 450 nm (%) | 56.3 | 54.6 | 56.3 ± 0.8 | 0.2 |
| Reflectance at 589 nm (%) | 57.0 | 54.8 | 57.0 ± 0.2 | 0.2 |
| Reflectance at 1550 nm (%) | 63.0 | 60.7 | 63.0 ± 0.5 | 0.2 |

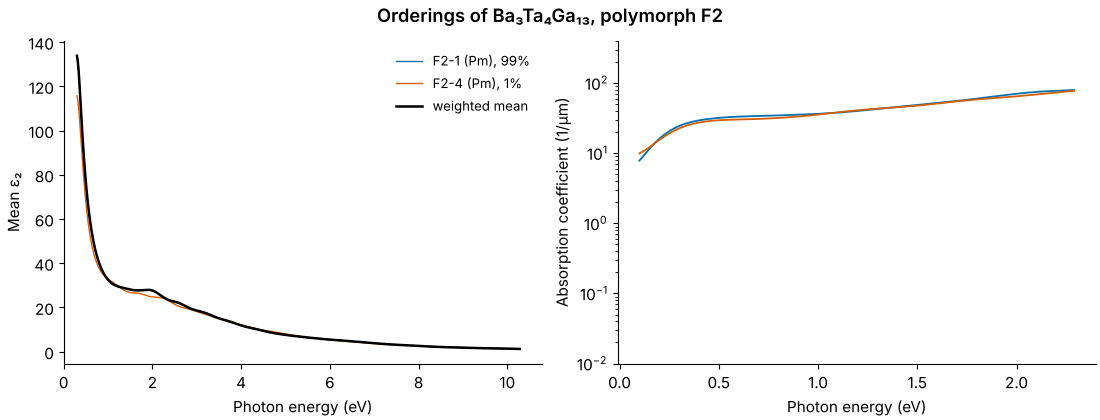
The mean ε₂ of each ordering, with the weight that it stands for at 300 K, and their weighted mean, smoothed by 0.05 eV (left), and each one's absorption near its edge (right). Any shift is each ordering's own.

### Limits

The filling is smeared by 0.2 eV, which lowers the plasma energy of a band not much wider than that. The error bars don't cover it.

Along an axis with only two k-points symmetry can cancel the velocity, so VASP's plasma energy along it is probably too low, and a value near zero isn't a result.

The plasma energy isn't converged with the k-mesh, and so neither is the infrared.

n, k, α, the loss function and the films use the plain mean of ε, which is rough wherever ε₁ has unlike signs along the axes.

Not in the loss function: the higher bands that are left out lower its peak, often by over 10% in height, and can make another peak the highest.

## Fermi surface and conduction of Ba3Ta4Ga13 (F2)

The bands are VASP's, in r²SCAN, with a Hubbard U where the polymorph has one.

The values are those of state F2-6, which stands for 0% of the polymorph at 300 K. The other orderings are left out.

The cell, in Å, is the one relaxed in r²SCAN+rVV10, with 40 atoms. Tensors are in its Cartesian frame.

```
    0.0000    -4.4146     0.0000
   -8.0242     0.0000    -0.0059
    0.3850     0.0000   -24.3993
```

The density was found in r²SCAN without spin polarisation or U, in VASP, with plane waves to 500 eV on a 7×4×2 mesh. The density didn't settle in the first tries, of 100 and 200 steps. The energy was then minimised directly in 96 steps, and the iterations shown are a restart from those orbitals. The levels were then calculated on a 16×8×4 mesh, at 162 distinct points, and BoltzTraP2's Fourier series carried them to a 125×63×21 one. These are the levels of the 8 bands that come nearest to the Fermi level, in eV from VASP's value of it, at the 120 points where one is nearest.

| k | Band 248 | Band 249 | Band 250 | Band 251 | Band 252 | Band 253 | Band 254 | Band 255 |
| --- | --- | --- | --- | --- | --- | --- | --- | --- |
| (0.25, 0.5, 0.25) | −0.401 | −0.277 | −0.183 | −0.100 | 0.001 | 0.107 | 0.292 | 0.463 |
| (0, 0.125, 0.5) | −0.193 | −0.072 | 0.001 | 0.097 | 0.166 | 0.295 | 0.403 | 0.502 |
| (0.188, 0.375, 0.5) | −0.312 | −0.234 | −0.051 | 0.001 | 0.222 | 0.309 | 0.487 | 0.614 |
| (0.188, 0, 0.25) | −0.332 | −0.174 | −0.002 | 0.131 | 0.254 | 0.368 | 0.547 | 0.683 |
| (0.125, −0.25, 0.25) | −0.226 | −0.066 | 0.002 | 0.176 | 0.229 | 0.400 | 0.475 | 0.576 |
| (0.188, −0.25, 0.25) | −0.333 | −0.255 | −0.141 | −0.002 | 0.225 | 0.362 | 0.448 | 0.638 |
| (0.125, 0.125, 0) | −0.265 | −0.070 | −0.003 | 0.137 | 0.241 | 0.356 | 0.529 | 0.673 |
| (0.062, 0.25, 0) | −0.149 | −0.021 | 0.003 | 0.133 | 0.317 | 0.448 | 0.506 | 0.661 |
| (0.25, 0.5, 0) | −0.381 | −0.289 | −0.169 | −0.107 | 0.003 | 0.170 | 0.242 | 0.469 |
| (0.438, 0.125, 0.5) | −0.591 | −0.462 | −0.420 | −0.306 | −0.105 | −0.003 | 0.297 | 0.460 |
| (0, 0.375, 0) | −0.182 | −0.062 | 0.004 | 0.152 | 0.329 | 0.368 | 0.443 | 0.723 |
| (0, 0, 0.25) | −0.206 | −0.188 | −0.082 | −0.031 | 0.004 | 0.069 | 0.308 | 0.384 |
| (0.188, 0.25, 0.25) | −0.346 | −0.218 | −0.144 | 0.004 | 0.224 | 0.371 | 0.426 | 0.577 |
| (0.188, 0.375, 0.25) | −0.394 | −0.208 | −0.039 | −0.004 | 0.222 | 0.369 | 0.455 | 0.585 |
| (0.312, 0.5, 0) | −0.509 | −0.454 | −0.389 | −0.217 | −0.115 | 0.006 | 0.039 | 0.321 |
| (0.125, −0.125, 0.25) | −0.259 | −0.067 | −0.007 | 0.142 | 0.224 | 0.373 | 0.523 | 0.608 |
| (0.438, −0.125, 0.25) | −0.621 | −0.487 | −0.392 | −0.297 | −0.133 | −0.008 | 0.267 | 0.450 |
| (0.125, 0.25, 0.5) | −0.249 | −0.056 | 0.008 | 0.126 | 0.260 | 0.381 | 0.474 | 0.641 |
| (0.188, 0.5, 0.5) | −0.322 | −0.195 | −0.009 | 0.090 | 0.156 | 0.325 | 0.563 | 0.647 |
| (0.062, 0.25, 0.25) | −0.179 | −0.010 | 0.054 | 0.141 | 0.281 | 0.395 | 0.509 | 0.683 |
| (0.375, 0.25, 0.25) | −0.590 | −0.498 | −0.412 | −0.296 | −0.186 | 0.010 | 0.191 | 0.289 |
| (0, 0, 0) | −0.222 | −0.184 | −0.096 | −0.016 | −0.011 | 0.100 | 0.303 | 0.387 |
| (0.188, 0.375, 0) | −0.371 | −0.209 | −0.040 | 0.011 | 0.198 | 0.362 | 0.458 | 0.629 |
| (0, −0.375, 0.25) | −0.183 | −0.049 | 0.011 | 0.114 | 0.329 | 0.363 | 0.498 | 0.720 |
| (0, −0.25, 0.25) | −0.140 | −0.091 | −0.012 | 0.142 | 0.217 | 0.370 | 0.520 | 0.631 |
| (0.125, 0.125, 0.5) | −0.256 | −0.084 | 0.014 | 0.123 | 0.246 | 0.351 | 0.499 | 0.607 |
| (0.375, 0.25, 0) | −0.571 | −0.523 | −0.349 | −0.323 | −0.214 | −0.017 | 0.172 | 0.307 |
| (0.5, 0.125, 0.25) | −0.598 | −0.508 | −0.468 | −0.345 | −0.145 | 0.017 | 0.384 | 0.421 |
| (0.25, 0.375, 0.5) | −0.456 | −0.287 | −0.200 | −0.162 | 0.017 | 0.148 | 0.337 | 0.452 |
| (0.25, −0.375, 0.25) | −0.416 | −0.296 | −0.206 | −0.132 | 0.018 | 0.119 | 0.318 | 0.483 |
| (0, 0, 0.5) | −0.210 | −0.155 | −0.061 | −0.049 | 0.018 | 0.018 | 0.309 | 0.351 |
| (0.062, 0.25, 0.5) | −0.179 | −0.018 | 0.100 | 0.115 | 0.264 | 0.352 | 0.490 | 0.671 |
| (0.062, 0, 0) | −0.233 | −0.115 | 0.021 | 0.188 | 0.301 | 0.311 | 0.393 | 0.440 |
| (0.125, 0, 0) | −0.218 | −0.167 | 0.021 | 0.122 | 0.294 | 0.438 | 0.613 | 0.679 |
| (0.125, 0.5, 0) | −0.151 | −0.082 | 0.021 | 0.200 | 0.315 | 0.503 | 0.602 | 0.699 |
| (0.312, 0.125, 0.25) | −0.464 | −0.357 | −0.268 | −0.061 | 0.021 | 0.225 | 0.282 | 0.444 |
| (0, 0.25, 0.5) | −0.158 | −0.021 | 0.031 | 0.097 | 0.223 | 0.337 | 0.493 | 0.654 |
| (0.25, 0.5, 0.5) | −0.409 | −0.257 | −0.215 | −0.082 | −0.021 | 0.075 | 0.327 | 0.446 |
| (0, 0.375, 0.25) | −0.144 | −0.054 | 0.022 | 0.197 | 0.283 | 0.330 | 0.410 | 0.759 |
| (0.5, −0.125, 0.25) | −0.568 | −0.555 | −0.491 | −0.312 | −0.137 | −0.022 | 0.371 | 0.429 |
| (0.312, 0.5, 0.5) | −0.548 | −0.417 | −0.282 | −0.231 | −0.200 | −0.072 | 0.022 | 0.397 |
| (0.188, −0.375, 0.25) | −0.309 | −0.232 | −0.053 | 0.023 | 0.183 | 0.318 | 0.489 | 0.650 |
| (0.188, 0, 0.5) | −0.334 | −0.166 | −0.023 | 0.166 | 0.246 | 0.385 | 0.501 | 0.681 |
| (0.125, 0, 0.25) | −0.197 | −0.174 | 0.024 | 0.124 | 0.297 | 0.423 | 0.587 | 0.599 |
| (0, 0.25, 0.25) | −0.174 | −0.024 | 0.080 | 0.158 | 0.220 | 0.270 | 0.461 | 0.664 |
| (0.125, 0.5, 0.25) | −0.151 | −0.056 | 0.024 | 0.204 | 0.327 | 0.498 | 0.556 | 0.686 |
| (0.125, 0.125, 0.25) | −0.263 | −0.095 | 0.025 | 0.121 | 0.260 | 0.341 | 0.504 | 0.646 |
| (0.312, 0, 0.5) | −0.458 | −0.325 | −0.218 | −0.025 | 0.076 | 0.220 | 0.328 | 0.554 |
| (0.312, −0.375, 0.25) | −0.528 | −0.451 | −0.295 | −0.227 | −0.159 | −0.026 | 0.109 | 0.359 |
| (0.125, 0.25, 0) | −0.230 | −0.064 | 0.027 | 0.148 | 0.257 | 0.383 | 0.478 | 0.594 |
| (0.125, 0, 0.5) | −0.184 | −0.170 | 0.027 | 0.125 | 0.298 | 0.409 | 0.544 | 0.581 |
| (0.188, 0.25, 0.5) | −0.328 | −0.253 | −0.134 | −0.027 | 0.257 | 0.359 | 0.446 | 0.586 |
| (0, 0.375, 0.5) | −0.147 | −0.042 | 0.027 | 0.158 | 0.294 | 0.330 | 0.448 | 0.761 |
| (0, −0.125, 0.25) | −0.161 | −0.051 | −0.028 | 0.085 | 0.171 | 0.332 | 0.405 | 0.491 |
| (0, 0.5, 0.5) | −0.162 | −0.028 | 0.030 | 0.168 | 0.319 | 0.404 | 0.425 | 0.701 |
| (0.438, 0.125, 0) | −0.598 | −0.547 | −0.365 | −0.310 | −0.112 | −0.029 | 0.276 | 0.424 |
| (0.25, 0.125, 0.25) | −0.376 | −0.324 | −0.192 | −0.029 | 0.254 | 0.313 | 0.441 | 0.458 |
| (0.25, 0.125, 0.5) | −0.374 | −0.300 | −0.228 | −0.029 | 0.245 | 0.341 | 0.411 | 0.507 |
| (0.188, 0, 0) | −0.331 | −0.180 | 0.030 | 0.087 | 0.264 | 0.352 | 0.584 | 0.709 |
| (0.438, 0, 0) | −0.546 | −0.463 | −0.396 | −0.323 | −0.030 | 0.115 | 0.336 | 0.428 |
| (0.062, 0.375, 0) | −0.150 | −0.058 | 0.030 | 0.171 | 0.364 | 0.404 | 0.477 | 0.752 |
| (0.062, 0, 0.25) | −0.224 | −0.117 | 0.030 | 0.165 | 0.259 | 0.346 | 0.400 | 0.435 |
| (0.438, 0.125, 0.25) | −0.582 | −0.527 | −0.379 | −0.318 | −0.080 | −0.030 | 0.316 | 0.425 |
| (0, 0.5, 0) | −0.129 | −0.042 | 0.031 | 0.155 | 0.304 | 0.406 | 0.443 | 0.754 |
| (0, 0.5, 0.25) | −0.149 | −0.033 | 0.031 | 0.160 | 0.319 | 0.405 | 0.420 | 0.737 |
| (0.188, 0.5, 0.25) | −0.321 | −0.209 | −0.031 | 0.086 | 0.211 | 0.337 | 0.558 | 0.636 |
| (0.25, 0, 0) | −0.415 | −0.300 | −0.093 | 0.032 | 0.267 | 0.349 | 0.406 | 0.609 |
| (0.188, 0.125, 0) | −0.350 | −0.224 | −0.032 | 0.042 | 0.247 | 0.343 | 0.555 | 0.616 |
| (0.062, 0.375, 0.5) | −0.116 | −0.032 | 0.087 | 0.158 | 0.302 | 0.382 | 0.489 | 0.737 |
| (0.5, 0.125, 0.5) | −0.551 | −0.518 | −0.496 | −0.326 | −0.141 | 0.033 | 0.379 | 0.427 |
| (0.188, 0.25, 0) | −0.345 | −0.223 | −0.151 | 0.035 | 0.185 | 0.383 | 0.415 | 0.625 |
| (0.312, 0.375, 0.25) | −0.588 | −0.448 | −0.325 | −0.225 | −0.117 | 0.036 | 0.135 | 0.318 |
| (0.125, 0.5, 0.5) | −0.145 | −0.045 | 0.036 | 0.207 | 0.372 | 0.421 | 0.563 | 0.652 |
| (0, 0.125, 0) | −0.128 | −0.092 | 0.037 | 0.077 | 0.177 | 0.289 | 0.405 | 0.498 |
| (0.5, 0.125, 0) | −0.622 | −0.563 | −0.467 | −0.333 | −0.141 | −0.037 | 0.375 | 0.424 |
| (0.25, 0, 0.25) | −0.413 | −0.279 | −0.123 | 0.037 | 0.274 | 0.352 | 0.435 | 0.565 |
| (0.438, 0, 0.25) | −0.537 | −0.448 | −0.383 | −0.326 | −0.037 | 0.103 | 0.358 | 0.463 |
| (0, 0.25, 0) | −0.164 | −0.079 | 0.038 | 0.174 | 0.214 | 0.327 | 0.478 | 0.652 |
| (0.375, 0.5, 0.5) | −0.640 | −0.603 | −0.442 | −0.406 | −0.267 | −0.214 | 0.038 | 0.385 |
| (0.312, 0.5, 0.25) | −0.539 | −0.425 | −0.361 | −0.209 | −0.141 | −0.053 | 0.039 | 0.360 |
| (0.25, 0, 0.5) | −0.412 | −0.249 | −0.160 | 0.041 | 0.265 | 0.375 | 0.484 | 0.509 |
| (0.312, 0.375, 0.5) | −0.572 | −0.427 | −0.335 | −0.204 | −0.135 | −0.041 | 0.119 | 0.375 |
| (0.438, 0, 0.5) | −0.523 | −0.424 | −0.381 | −0.330 | −0.042 | 0.095 | 0.367 | 0.513 |
| (0.25, 0.375, 0.25) | −0.475 | −0.289 | −0.194 | −0.158 | 0.043 | 0.213 | 0.292 | 0.421 |
| (0.062, −0.375, 0.25) | −0.101 | −0.043 | 0.053 | 0.137 | 0.332 | 0.418 | 0.489 | 0.727 |
| (0.312, 0.125, 0) | −0.457 | −0.370 | −0.245 | −0.090 | 0.044 | 0.208 | 0.277 | 0.437 |
| (0.062, 0.5, 0.25) | −0.125 | −0.044 | 0.094 | 0.155 | 0.332 | 0.419 | 0.494 | 0.744 |
| (0.25, −0.125, 0.25) | −0.373 | −0.333 | −0.179 | −0.044 | 0.254 | 0.327 | 0.379 | 0.532 |
| (0.062, 0, 0.5) | −0.219 | −0.112 | 0.045 | 0.127 | 0.232 | 0.366 | 0.408 | 0.429 |
| (0.062, 0.125, 0) | −0.191 | −0.046 | 0.052 | 0.138 | 0.310 | 0.406 | 0.483 | 0.514 |
| (0.312, 0, 0.25) | −0.459 | −0.327 | −0.210 | −0.046 | 0.090 | 0.232 | 0.335 | 0.530 |
| (0.188, −0.125, 0.25) | −0.336 | −0.222 | −0.069 | 0.046 | 0.273 | 0.358 | 0.526 | 0.643 |
| (0.062, 0.5, 0.5) | −0.095 | −0.046 | 0.079 | 0.141 | 0.352 | 0.422 | 0.527 | 0.676 |
| (0.062, −0.25, 0.25) | −0.146 | −0.047 | 0.049 | 0.125 | 0.296 | 0.389 | 0.506 | 0.651 |
| (0.062, −0.125, 0.25) | −0.197 | −0.047 | 0.073 | 0.122 | 0.266 | 0.376 | 0.454 | 0.526 |
| (0.25, 0.125, 0) | −0.375 | −0.345 | −0.149 | −0.048 | 0.265 | 0.296 | 0.392 | 0.512 |
| (0.25, 0.375, 0) | −0.420 | −0.302 | −0.199 | −0.137 | 0.048 | 0.178 | 0.277 | 0.453 |
| (0.312, 0.25, 0.5) | −0.537 | −0.437 | −0.303 | −0.170 | −0.048 | 0.091 | 0.242 | 0.375 |
| (0.062, 0.5, 0) | −0.139 | −0.049 | 0.098 | 0.176 | 0.312 | 0.426 | 0.467 | 0.802 |
| (0.312, 0.125, 0.5) | −0.474 | −0.359 | −0.281 | −0.071 | 0.049 | 0.183 | 0.327 | 0.422 |
| (0.062, 0.125, 0.25) | −0.191 | −0.070 | 0.050 | 0.147 | 0.303 | 0.373 | 0.482 | 0.549 |
| (0.312, −0.25, 0.25) | −0.489 | −0.454 | −0.290 | −0.185 | −0.050 | 0.068 | 0.224 | 0.401 |
| (0.5, 0, 0) | −0.563 | −0.553 | −0.466 | −0.368 | −0.051 | 0.130 | 0.378 | 0.480 |
| (0.125, 0.25, 0.25) | −0.249 | −0.061 | 0.051 | 0.095 | 0.278 | 0.372 | 0.478 | 0.660 |
| (0.188, 0.5, 0) | −0.329 | −0.210 | −0.052 | 0.083 | 0.253 | 0.365 | 0.517 | 0.676 |
| (0.125, 0.375, 0.5) | −0.169 | −0.056 | 0.081 | 0.129 | 0.319 | 0.425 | 0.514 | 0.629 |
| (0.5, 0, 0.25) | −0.534 | −0.480 | −0.466 | −0.352 | −0.058 | 0.144 | 0.386 | 0.495 |
| (0.375, 0.5, 0.25) | −0.636 | −0.600 | −0.484 | −0.409 | −0.246 | −0.187 | 0.058 | 0.333 |
| (0.188, 0.125, 0.25) | −0.361 | −0.195 | −0.066 | 0.059 | 0.260 | 0.332 | 0.539 | 0.598 |
| (0.125, −0.375, 0.25) | −0.153 | −0.059 | 0.080 | 0.157 | 0.275 | 0.423 | 0.525 | 0.675 |
| (0.188, 0.125, 0.5) | −0.350 | −0.177 | −0.111 | 0.059 | 0.290 | 0.342 | 0.517 | 0.619 |
| (0.375, 0.125, 0.5) | −0.564 | −0.400 | −0.303 | −0.196 | −0.096 | 0.059 | 0.263 | 0.410 |
| (0.375, 0, 0.5) | −0.550 | −0.384 | −0.256 | −0.149 | −0.060 | 0.104 | 0.299 | 0.521 |
| (0.375, 0.25, 0.5) | −0.618 | −0.513 | −0.446 | −0.247 | −0.157 | −0.060 | 0.170 | 0.342 |
| (0.062, 0.375, 0.25) | −0.157 | −0.062 | 0.065 | 0.196 | 0.311 | 0.389 | 0.482 | 0.772 |
| (0.312, 0, 0) | −0.459 | −0.328 | −0.199 | −0.064 | 0.100 | 0.243 | 0.352 | 0.494 |
| (0.375, 0, 0.25) | −0.555 | −0.371 | −0.280 | −0.138 | −0.064 | 0.140 | 0.299 | 0.466 |
| (0.5, 0, 0.5) | −0.516 | −0.468 | −0.449 | −0.334 | −0.065 | 0.162 | 0.391 | 0.513 |
| (0.375, 0, 0) | −0.565 | −0.351 | −0.307 | −0.130 | −0.067 | 0.187 | 0.305 | 0.392 |
| (0, 0.125, 0.25) | −0.157 | −0.090 | 0.067 | 0.089 | 0.153 | 0.265 | 0.398 | 0.500 |

For the density VASP printed:

```
       N       E                     dE             d eps       ncg     rms          rms(c)
DAV:   1    -0.885768742250E+03   -0.88577E+03   -0.10161E-04 10900   0.268E-02    0.302E-02
DAV:   2    -0.885769001648E+03   -0.25940E-03   -0.94165E-04 10880   0.271E-01    0.484E-02
DAV:   3    -0.885768716065E+03    0.28558E-03   -0.69846E-04 10280   0.228E-01    0.229E-02
DAV:   4    -0.885768729259E+03   -0.13194E-04   -0.14019E-05  9220   0.219E-02    0.237E-02
DAV:   5    -0.885768730666E+03   -0.14072E-05   -0.10010E-05  8550   0.225E-02
   1 F= -.88576873E+03 E0= -.88573642E+03  d E =-.646191E-01
```

### The Fermi surface

Counting the electrons on the fine mesh at 300 K puts the Fermi level +9 meV from VASP's. The sheets are:

| Band | Share of the zone filled | States per eV and cell | Speed (10⁶ m/s) | Width (eV) |
| --- | --- | --- | --- | --- |
| 249 | 0.974 | 1.73 | 0.11 | 0.70 |
| 250 | 0.761 | 4.60 | 0.18 | 0.74 |
| 251 | 0.591 | 2.31 | 0.26 | 0.79 |
| 252 | 0.415 | 1.63 | 0.33 | 0.73 |
| 253 | 0.252 | 1.77 | 0.33 | 0.79 |
| 254 | 0.008 | 0.509 | 0.17 | 0.59 |

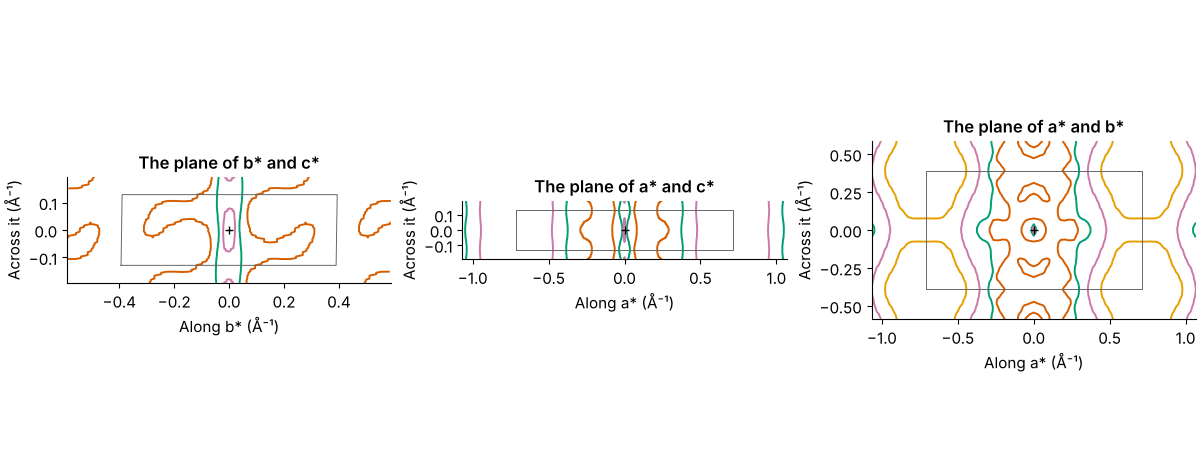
The Fermi surface of Ba3Ta4Ga13 (F2), cut by three planes through Γ, which the cross marks. The grey outline is one cell of the reciprocal lattice, whose a*, b* and c* lie along the Cartesian directions (0.00, −1.00, 0.00), (−1.00, 0.00, −0.02) and (0.00, 0.00, −1.00). Colours tell the bands apart.

### Conduction

With one time τ between collisions, σ/τ = e² ∑ vv (−∂f/∂E) over a unit volume. At 300 K, in 10¹⁹ S/(m s), it is:

```
    3.282     0.000     0.114
    0.000     9.057     0.000
    0.114     0.000     0.966
```

Each principal value gives a plasma energy ħ√(σ/τε₀). With one free path λ instead, σ/λ is the same sum with each term over its speed. In 10¹⁴ S/m² it is:

```
    1.281     0.000     0.007
    0.000     3.148     0.000
    0.007     0.000     0.464
```

6 bands cross the Fermi level, with 0.31 states per eV and atom and a root mean square speed of 0.24×10⁶ m/s. The unscreened plasma energies along the principal axes are 0.69, 1.3 and 2.1 eV. The product of the resistivity and the free path is 61×10⁻¹⁶ Ω m², the inverse of the mean σ/λ, which is for grains side by side.

| T (K) | Fermi level (meV) | States per eV and atom | σ/τ (S/(m s)) | σ/τ on the coarser mesh | S (μV/K) | S on the coarser mesh |
| --- | --- | --- | --- | --- | --- | --- |
| 300 | +9 | 0.315 | 4.43×10¹⁹ | 3.36×10¹⁹ | −2.2 | +3.8 |
| 600 | +11 | 0.329 | 4.40×10¹⁹ | 3.41×10¹⁹ | +1.0 | +2.1 |
| 900 | +13 | 0.338 | 4.32×10¹⁹ | 3.42×10¹⁹ | +1.3 | +1.0 |

### Limits

With the bands that adjoin them, those at the Fermi level span at least 2.4 eV. A large cell folds its bands, so one band's width doesn't show that the electrons are localised. Two bands touch within 0.1 eV of the Fermi level. The Fourier series rounds that crossing, which tends to make the density of states too high and the speeds too low. Spin–orbit coupling, which is strong on Ta, may split bands and reshape the sheets. A mesh twice as coarse, on the same density, changes the mean σ/τ by 24%, and a Fourier series smooths the places where bands cross. Spin–orbit coupling is left out. The time between collisions wasn't calculated, since that needs the coupling to phonons, so no resistivity is predicted. One time for all carriers often gives a metal's Seebeck coefficient the wrong sign.

## Native point defects in polymorph F2 of Ba₃Ta₄Ga₁₃

### The set-up

The host is state F2-6, which belongs to polymorph F2. Its space group is Pm, with 40 atoms in its smallest cell. Only one of the polymorph's orderings was used, and it stands for orderings with under 1% of the weight at 300 K.

Each defect is put in a supercell of 120 atoms, whose edges are 9.16, 11.93 and 24.40 Å and whose angles are 89.4°, 90.8° and 103.4°. A defect lies 9.16 Å from its nearest image. The supercell's vectors are the rows (−1, −1, 0), (−2, 1, 0) and (0, 0, −1) in the small cell's. The cell is held at the perfect crystal's size and shape, as suits a dilute defect, and all the atoms move, with no symmetry imposed.

The energies are from VASP in r²SCAN+rVV10, with plane waves to 330 eV and lighter PAW datasets than the crystal's own relaxation had, as is usual for supercells. The supercell's k-mesh is 3×2×1, with a Gaussian smearing of 0.1 eV. The atoms are relaxed on it. A mesh with one more point along each axis then gives the energies that are used, and the difference measures their error. VASP's output for the small cell, with these settings, ended as follows.

```
       N       E                     dE             d eps       ncg     rms          rms(c)
...
DAV:   8    -0.844106433504E+03   -0.18334E-02   -0.95383E-02 20890   0.253E+00    0.574E-01
DAV:   9    -0.844107627378E+03   -0.11939E-02   -0.39858E-02 21170   0.887E-01    0.410E-01
DAV:  10    -0.844107274242E+03    0.35314E-03   -0.11964E-02 23210   0.618E-01    0.194E-01
DAV:  11    -0.844107532913E+03   -0.25867E-03   -0.39061E-03 20700   0.446E-01    0.108E-01
DAV:  12    -0.844107645861E+03   -0.11295E-03   -0.17035E-03 23600   0.232E-01    0.765E-02
DAV:  13    -0.844107721523E+03   -0.75663E-04   -0.80368E-04 24400   0.139E-01    0.425E-02
DAV:  14    -0.844107749110E+03   -0.27587E-04   -0.13737E-04 17930   0.733E-02    0.164E-02
DAV:  15    -0.844107764320E+03   -0.15209E-04   -0.79237E-05 14060   0.385E-02
   1 F= -.84410776E+03 E0= -.84407467E+03  d E =-.661962E-01

  free  energy   TOTEN  =      -844.10776432 eV
  energy  without entropy=     -844.04156815  energy(sigma->0) =     -844.07466623
```

VASP's last iterations for it, and its energy in eV, were these.

```
       N       E                     dE             d eps       ncg     rms          rms(c)
...
DAV:   4    -0.253225342731E+04   -0.35823E+00   -0.19029E+00  8464   0.248E+00    0.758E-01
DAV:   5    -0.253226457332E+04   -0.11146E-01   -0.28013E-01  7720   0.247E+00    0.672E-01
DAV:   6    -0.253224478498E+04    0.19788E-01   -0.94141E-02  7648   0.145E+00    0.396E-01
DAV:   7    -0.253224544283E+04   -0.65785E-03   -0.41167E-02  7728   0.561E-01    0.178E-01
DAV:   8    -0.253224627860E+04   -0.83577E-03   -0.11502E-02  7904   0.345E-01    0.775E-02
DAV:   9    -0.253224631114E+04   -0.32537E-04   -0.19670E-03  6064   0.236E-01
   1 F= -.25322463E+04 E0= -.25321398E+04  d E =-.213005E+00

  free  energy   TOTEN  =     -2532.24631114 eV
  energy  without entropy=    -2532.03330605  energy(sigma->0) =    -2532.13980859
```

With the second sampling of k, which measures the error of the first, it gave this.

```
   1 F= -.25323910E+04 E0= -.25322950E+04  d E =-.191911E+00
```

With these settings the largest force in the small cell was 0.062 eV/Å, so its atoms were relaxed again, which left 0.164 eV/Å on a 8×4×2 mesh. The perfect supercell's energy is −2532.1398 eV, or −21.1012 eV per atom, against −844.0747/40 = −21.1019 from the small cell on that mesh. On the denser mesh the supercell's is −2532.2950 eV, which is the one that the defects are compared with. The runs have no spin.

A defect's formation energy is

E_f = E_defect − E_perfect − Σ n_i μ_i,

where n_i atoms of element i are added from a reservoir at the chemical potential μ_i. With no gap to speak of in these runs, the electrons screen any charge, so only neutral cells are needed.

### The chemical potentials

The potentials must add up to the crystal's energy, and mustn't be so high that another phase would grow instead. From the competing phases that the structure search had relaxed in its learned potential, those that bound this region were picked, with the pure elements, and calculated with the supercells' settings. Each takes the form that that potential puts lowest at 0 K, or a nearly equal one, so molecular elements are solids or lone molecules with no thermal energy. A phase whose cell had already been relaxed in DFT, for the crystal's stability, keeps that cell, and only its atoms move.

VASP's last line for each phase is this, with the cell that it's for.

```
Ba1             1 F= -.26196922E+02 E0= -.26193928E+02  d E =-.598876E-02
Ga4Ba1          1 F= -.72835672E+02 E0= -.72831046E+02  d E =-.925341E-02
Ga4Ta6          1 F= -.33837524E+03 E0= -.33836758E+03  d E =-.153151E-01
Ga2Ba1          1 F= -.49948170E+02 E0= -.49943526E+02  d E =-.928792E-02
Ta1             1 F= -.48415259E+02 E0= -.48413249E+02  d E =-.401899E-02
Ga4             1 F= -.44131000E+02 E0= -.44128874E+02  d E =-.425191E-02
```

A phase's energy is its E0 over its atoms, and its formation energy is that less the pure elements' in the same proportions. For the crystal that is −21.1019 − (0.6500 × (−11.0322) + 0.1500 × (−26.1939) + 0.2000 × (−48.4132)) = −0.319 eV per atom.

| Phase | Space group | Energy (eV/atom) | Formation energy (eV/atom) | In the learned potential | Source |
|---|---|---|---|---|---|
| Ba | Im-3m | −26.1939 | 0.000 | 0.000 | DFT |
| BaGa₄ | I4/mmm | −14.5662 | −0.502 | −0.493 | DFT |
| Ta₃Ga₂ | P4/mbm | −33.8368 | −0.376 | −0.361 | DFT |
| BaGa₂ | P6/mmm | −16.6478 | −0.562 | −0.520 | DFT |
| Ta | Im-3m | −48.4132 | 0.000 | 0.000 | DFT |
| Ga | Cmce | −11.0322 | 0.000 | 0.000 | DFT |
| Ba₃Ta₄Ga₁₃ | Pm | −21.1019 | −0.319 |  | DFT |

With these settings the crystal lies 148 meV per atom above a mixture of BaGa₄, Ta₃Ga₂ and BaGa₂, so no chemical potentials make it stable. A choice has to be made, and the one made here is to raise every other phase by those 148 meV per atom. The crystal then just touches that mixture, and the potentials can move only as far as the mixture's own can. This describes a metastable crystal that is kept from splitting, and a potential can exceed its pure element's by that much.

Writing Δμ for a potential less the pure element's, the crystal requires 0.6500 Δμ(Ga) + 0.1500 Δμ(Ba) + 0.2000 Δμ(Ta) = −0.319 eV. The region's corners are these, in eV.

| Δμ(Ga) | Δμ(Ba) | Δμ(Ta) | Phases that it touches |
|---|---|---|---|
| −0.26 | −0.71 | −0.20 | BaGa₄, Ta₃Ga₂, BaGa₂ |

So the neighbouring phases leave the potentials no room, and there is only one condition, fixed by those rival phases.

### Choosing each defect's site

The small cell has 40 distinct sites. Its vectors are (0.000, −4.415, 0.000), (−8.024, 0.000, −0.006) and (0.385, 0.000, −24.399) Å.

| Site | Fractional coordinates | In the small cell | Nearest atom (Å) |
|---|---|---|---|
| Ga1 | 0.000 0.065 0.439 | 1 |  |
| Ga2 | 0.500 0.529 0.057 | 1 |  |
| Ga3 | 0.500 0.875 0.045 | 1 |  |
| Ga4 | 0.000 0.867 0.660 | 1 |  |
| Ga5 | 0.500 0.601 0.624 | 1 |  |
| Ga6 | 0.500 0.919 0.606 | 1 |  |
| Ga7 | 0.000 0.642 0.012 | 1 |  |
| Ga8 | 0.000 0.373 0.221 | 1 |  |
| Ga9 | 0.000 0.631 0.801 | 1 |  |
| Ga10 | 0.000 0.559 0.690 | 1 |  |
| Ga11 | 0.000 0.383 0.431 | 1 |  |
| Ga12 | 0.500 0.546 0.237 | 1 |  |
| Ga13 | 0.500 0.000 0.946 | 1 |  |
| Ga14 | 0.500 0.054 0.509 | 1 |  |
| Ga15 | 0.000 0.838 0.914 | 1 |  |
| Ga16 | 0.500 0.365 0.146 | 1 |  |
| Ga17 | 0.500 0.562 0.420 | 1 |  |
| Ga18 | 0.500 0.887 0.233 | 1 |  |
| Ga19 | 0.500 0.306 0.928 | 1 |  |
| Ga20 | 0.500 0.387 0.710 | 1 |  |
| Ga21 | 0.500 0.375 0.503 | 1 |  |
| Ga22 | 0.500 0.046 0.139 | 1 |  |
| Ga23 | 0.500 0.104 0.810 | 1 |  |
| Ga24 | 0.500 0.077 0.703 | 1 |  |
| Ga25 | 0.500 0.884 0.419 | 1 |  |
| Ga26 | 0.000 0.058 0.217 | 1 |  |
| Ba1 | 0.000 0.711 0.144 | 1 |  |
| Ba2 | 0.000 0.724 0.326 | 1 |  |
| Ba3 | 0.000 0.241 0.601 | 1 |  |
| Ba4 | 0.500 0.217 0.330 | 1 |  |
| Ba5 | 0.000 0.212 0.037 | 1 |  |
| Ba6 | 0.000 0.719 0.523 | 1 |  |
| Ta1 | 0.500 0.639 0.953 | 1 |  |
| Ta2 | 0.500 0.743 0.739 | 1 |  |
| Ta3 | 0.000 0.300 0.770 | 1 |  |
| Ta4 | 0.000 0.151 0.872 | 1 |  |
| Ta5 | 0.000 0.944 0.769 | 1 |  |
| Ta6 | 0.000 0.502 0.900 | 1 |  |
| Ta7 | 0.500 0.788 0.850 | 1 |  |
| Ta8 | 0.500 0.437 0.828 | 1 |  |

No interstitial was tried. Every vacancy and antisite was first relaxed, shaken and neutral, in the potential PET-MAD, with the far atoms held, and the lowest site of each kind went on to DFT. The table gives the energy that it returned for each, in eV, with a star where the relaxation hadn't ended. The perfect supercell's was −593.393.

| Defect | Sites | Chosen |
|---|---|---|
| Ga vacancy | Ga1 −588.454; Ga2 −589.266; Ga3 −589.195; Ga4 −589.749; Ga5 −589.357; Ga6 −589.385; Ga7 −589.072; Ga8 −588.451; Ga9 −589.754*; Ga10 −589.762; Ga11 −588.905; Ga12 −589.137; Ga13 −588.274; Ga14 −589.004; Ga15 −588.134; Ga16 −588.634; Ga17 −589.166; Ga18 −589.152; Ga19 −587.139; Ga20 −589.136; Ga21 −589.223; Ga22 −588.687; Ga23 −587.558; Ga24 −588.695; Ga25 −589.307; Ga26 −588.450 | Ga10 |
| Ga-on-Ba antisite | Ba1 −592.121; Ba2 −591.631; Ba3 −592.035*; Ba4 −591.809; Ba5 −592.115*; Ba6 −591.573 | Ba1 |
| Ga-on-Ta antisite | Ta1 −586.261; Ta2 −586.445; Ta3 −585.969; Ta4 −585.592; Ta5 −585.886; Ta6 −585.474; Ta7 −584.984; Ta8 −585.425 | Ta2 |
| Ba vacancy | Ba1 −588.735; Ba2 −588.223; Ba3 −588.270; Ba4 −588.428; Ba5 −588.115; Ba6 −588.427 | Ba1 |
| Ba-on-Ga antisite | Ga1 −590.158; Ga2 −590.302; Ga3 −590.591; Ga4 −589.702; Ga5 −590.875; Ga6 −589.970; Ga7 −588.745; Ga8 −590.506; Ga9 −585.646; Ga10 −589.904; Ga11 −590.059; Ga12 −590.676; Ga13 −588.805; Ga14 −590.620; Ga15 −588.271*; Ga16 −590.731*; Ga17 −590.453*; Ga18 −590.779; Ga19 −587.572; Ga20 −588.947; Ga21 −590.864; Ga22 −590.853; Ga23 −586.254; Ga24 −589.290; Ga25 −590.682; Ga26 −590.740 | Ga5 |
| Ba-on-Ta antisite | Ta1 −581.499; Ta2 −583.590; Ta3 −582.061; Ta4 −582.223; Ta5 −581.726; Ta6 −580.572; Ta7 −580.273; Ta8 −579.832 | Ta2 |
| Ta vacancy | Ta1 −582.230; Ta2 −582.618; Ta3 −581.547; Ta4 −580.985; Ta5 −582.034*; Ta6 −580.426; Ta7 −581.041; Ta8 −580.493 | Ta2 |
| Ta-on-Ga antisite | Ga1 −599.050; Ga2 −598.161; Ga3 −598.461; Ga4 −600.276; Ga5 −599.337; Ga6 −598.754; Ga7 −599.162; Ga8 −598.594; Ga9 −599.071; Ga10 −600.564; Ga11 −598.703; Ga12 −597.430; Ga13 −599.260; Ga14 −598.577; Ga15 −599.516; Ga16 −598.738; Ga17 −597.710; Ga18 −597.383; Ga19 −598.527; Ga20 −599.830; Ga21 −598.331; Ga22 −598.290; Ga23 −599.423; Ga24 −600.000; Ga25 −597.431; Ga26 −598.934 | Ga10 |
| Ta-on-Ba antisite | Ba1 −598.445; Ba2 −597.926*; Ba3 −598.597; Ba4 −597.151; Ba5 −598.825; Ba6 −597.980 | Ba5 |

Together these 120 relaxations took 7 min of wall time on 60 CPU cores.

### The defects, one by one

Each energy's error bar adds these in quadrature, in this order: its change with the second sampling of k, and the energy that the optimiser still expected to gain, or that of the last three steps where a large force was left. The sum goes up to the next 0.01 eV, unless it's within 0.003 eV of the one below, and is never under 0.01 eV. In VASP's lines F is the free energy and E0 the energy without smearing, which is the one used, and the count of steps starts again whenever the program did.

#### The Ga vacancy, on site Ga10

##### Charge 0

VASP printed this energy after each step of the relaxation, in eV, and then these last iterations.

```
   1 F= -.25208178E+04 E0= -.25207065E+04  d E =-.222537E+00
   1 F= -.25209045E+04 E0= -.25207959E+04  d E =-.252090E+04
   2 F= -.25209233E+04 E0= -.25208161E+04  d E =-.252092E+04
   3 F= -.25209287E+04 E0= -.25208220E+04  d E =-.252093E+04
   4 F= -.25209305E+04 E0= -.25208239E+04  d E =-.252093E+04
   5 F= -.25209320E+04 E0= -.25208254E+04  d E =-.252093E+04
   6 F= -.25209315E+04 E0= -.25208250E+04  d E =-.252093E+04
   7 F= -.25209332E+04 E0= -.25208269E+04  d E =-.252093E+04
   8 F= -.25209320E+04 E0= -.25208260E+04  d E =-.252093E+04
   9 F= -.25209340E+04 E0= -.25208280E+04  d E =-.252093E+04
   1 F= -.25209329E+04 E0= -.25208269E+04  d E =-.212144E+00

       N       E                     dE             d eps       ncg     rms          rms(c)
...
DAV:   5    -0.252093812467E+04    0.18247E-01   -0.33837E-01  7680   0.267E+00    0.631E-01
DAV:   6    -0.252093099623E+04    0.71284E-02   -0.10185E-01  7832   0.152E+00    0.422E-01
DAV:   7    -0.252093110134E+04   -0.10512E-03   -0.41898E-02  7992   0.750E-01    0.220E-01
DAV:   8    -0.252093272236E+04   -0.16210E-02   -0.23488E-02  7256   0.450E-01    0.111E-01
DAV:   9    -0.252093282112E+04   -0.98756E-04   -0.43653E-03  7304   0.351E-01    0.592E-02
DAV:  10    -0.252093293377E+04   -0.11266E-03   -0.13119E-03  5616   0.127E-01
   1 F= -.25209329E+04 E0= -.25208269E+04  d E =-.212144E+00

  free  energy   TOTEN  =     -2520.93293377 eV
  energy  without entropy=    -2520.72078985  energy(sigma->0) =    -2520.82686181
```

It started from PET-MAD's structure, slightly shaken. In 11 steps F fell by 0.12 eV, E0 ended at −2520.8269 eV, and the largest force ended at 0.026 eV/Å.

Its atoms are Ga 1 to 77, Ba 78 to 95 and Ta 96 to 119. These are the relaxed atoms nearest to the defect, and any others that moved far.

| Atom | From the defect (Å) | Offset x, y, z (Å) | Moved (Å) |
|---|---|---|---|
| Ga56 | 2.18 | −2.07 0.01 0.69 | 0.43 |
| Ga71 | 2.51 | 1.28 −2.11 −0.47 | 0.13 |
| Ga46 | 2.53 | 1.31 2.11 −0.47 | 0.11 |
| Ga61 | 2.66 | −0.50 0.00 −2.61 | 0.10 |
| Ga31 | 2.67 | −0.37 2.14 1.54 | 0.09 |
| Ga57 | 2.69 | −0.38 −2.17 1.55 | 0.07 |
| Ta105 | 2.86 | −1.42 2.18 −1.19 | 0.06 |
| Ta113 | 2.87 | −1.44 −2.18 −1.19 | 0.05 |
| Ta114 | 2.93 | 2.17 0.00 −1.96 | 0.08 |
| Ba92 | 3.17 | 2.41 0.00 2.06 | 0.16 |
| Ta116 | 3.59 | −3.04 0.00 −1.91 | 0.04 |
| Ta119 | 4.12 | 1.04 −2.20 −3.32 | 0.03 |
| Ta111 | 4.12 | 1.04 2.21 −3.32 | 0.03 |
| Ga58 | 4.16 | −2.94 −2.15 2.01 | 0.07 |

E_defect − E_perfect = −2520.8269 − (−2532.1398) = 11.313 eV.

With the second sampling of k the same atoms gave this.

```
   1 F= -.25210640E+04 E0= -.25209629E+04  d E =-.202177E+00
```

There the difference is −2520.9629 − (−2532.2950) = 11.332 eV, which is the one used, as that mesh is denser. The error bar is √(0.019² + 0.003²), which is rounded to 0.02 eV.

Against the pure elements, E_f = 11.332 + (−11.032) = 0.30 ± 0.02 eV. It becomes 0.30 + (−0.26) = 0.04 eV when fixed by the rival phases.

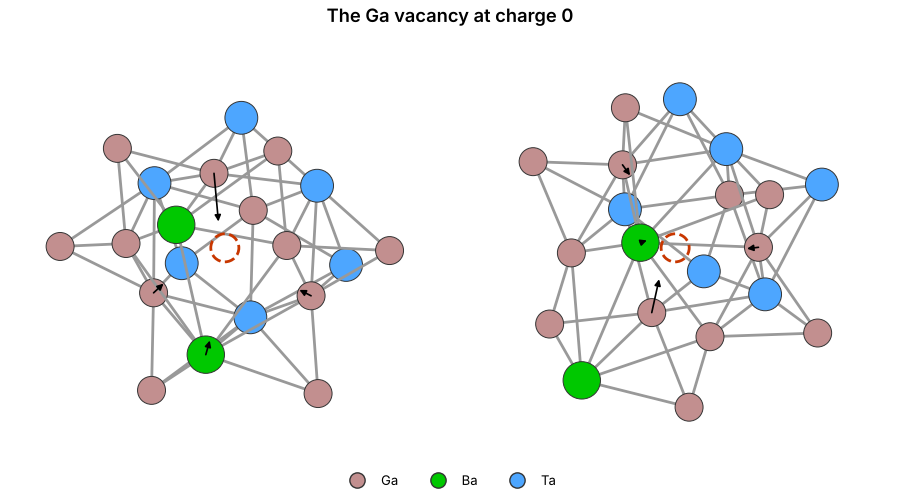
The relaxed atoms within 4.5 Å of the Ga vacancy at charge 0, in two views. The dashed ring is the site that was emptied. An arrow starts at an atom's new place and shows the move that brought it there, 3 times enlarged, where that is over 0.1 Å.

#### The Ga-on-Ba antisite, on site Ba1

##### Charge 0

VASP printed this energy after each step of the relaxation, in eV, and then these last iterations.

```
   1 F= -.25144731E+04 E0= -.25143633E+04  d E =-.219758E+00
   1 F= -.25145674E+04 E0= -.25144583E+04  d E =-.251457E+04
   2 F= -.25145946E+04 E0= -.25144856E+04  d E =-.251459E+04
   3 F= -.25146094E+04 E0= -.25145003E+04  d E =-.251461E+04
   4 F= -.25146166E+04 E0= -.25145071E+04  d E =-.251462E+04
   5 F= -.25146271E+04 E0= -.25145173E+04  d E =-.251463E+04
   6 F= -.25146310E+04 E0= -.25145203E+04  d E =-.251463E+04
   7 F= -.25146406E+04 E0= -.25145301E+04  d E =-.251464E+04
   8 F= -.25146440E+04 E0= -.25145336E+04  d E =-.251464E+04
   9 F= -.25146482E+04 E0= -.25145375E+04  d E =-.251465E+04
  10 F= -.25146526E+04 E0= -.25145417E+04  d E =-.251465E+04
  11 F= -.25146575E+04 E0= -.25145466E+04  d E =-.251466E+04
  12 F= -.25146602E+04 E0= -.25145496E+04  d E =-.251466E+04
  13 F= -.25146625E+04 E0= -.25145521E+04  d E =-.251466E+04
  14 F= -.25146658E+04 E0= -.25145554E+04  d E =-.251467E+04
  15 F= -.25146679E+04 E0= -.25145583E+04  d E =-.251467E+04
  16 F= -.25146708E+04 E0= -.25145617E+04  d E =-.251467E+04
  17 F= -.25146714E+04 E0= -.25145619E+04  d E =-.251467E+04
  18 F= -.25146732E+04 E0= -.25145640E+04  d E =-.251467E+04
   1 F= -.25146731E+04 E0= -.25145641E+04  d E =-.217996E+00

       N       E                     dE             d eps       ncg     rms          rms(c)
...
DAV:   4    -0.251470115473E+04   -0.11087E+00   -0.77228E-01 10160   0.420E+00    0.838E-01
DAV:   5    -0.251466869604E+04    0.32459E-01   -0.31088E-01  8584   0.280E+00    0.466E-01
DAV:   6    -0.251467105867E+04   -0.23626E-02   -0.76079E-02  7408   0.879E-01    0.326E-01
DAV:   7    -0.251467298267E+04   -0.19240E-02   -0.25939E-02  8104   0.471E-01    0.187E-01
DAV:   8    -0.251467299013E+04   -0.74588E-05   -0.42124E-03  7280   0.454E-01    0.656E-02
DAV:   9    -0.251467309614E+04   -0.10601E-03   -0.20175E-03  6384   0.205E-01
   1 F= -.25146731E+04 E0= -.25145641E+04  d E =-.217996E+00

  free  energy   TOTEN  =     -2514.67309614 eV
  energy  without entropy=    -2514.45509976  energy(sigma->0) =    -2514.56409795
```

It started from PET-MAD's structure, slightly shaken. In 20 steps F fell by 0.20 eV, E0 ended at −2514.5641 eV, and the largest force ended at 0.027 eV/Å.

Its atoms are Ga 1 to 79, Ba 80 to 96 and Ta 97 to 120. These are the relaxed atoms nearest to the defect, and any others that moved far.

| Atom | From the defect (Å) | Offset x, y, z (Å) | Moved (Å) |
|---|---|---|---|
| Ga79 (the defect's) | 0.00 | 0.00 0.00 0.00 | 0.40 |
| Ga59 | 2.72 | 0.44 −0.04 2.68 | 0.78 |
| Ga52 | 2.89 | −2.33 −0.06 −1.71 | 0.06 |
| Ga44 | 2.98 | −0.91 2.07 −1.94 | 0.18 |
| Ga70 | 3.03 | −0.88 −2.15 −1.94 | 0.21 |
| Ga22 | 3.18 | −2.27 2.21 0.27 | 0.11 |
| Ga48 | 3.24 | −2.25 −2.31 0.26 | 0.10 |
| Ga38 | 3.40 | 1.74 2.09 −2.05 | 0.14 |
| Ga64 | 3.50 | 1.77 −2.17 −2.10 | 0.11 |
| Ga60 | 3.54 | 3.13 −0.03 −1.66 | 0.15 |
| Ga29 | 3.56 | −1.03 2.27 2.54 | 0.14 |
| Ga28 | 3.61 | 1.89 2.15 2.21 | 0.09 |
| Ga54 | 3.64 | 1.87 −2.22 2.19 | 0.08 |
| Ga55 | 3.66 | −1.03 −2.43 2.54 | 0.17 |

E_defect − E_perfect = −2514.5641 − (−2532.1398) = 17.576 eV.

With the second sampling of k the same atoms gave this.

```
   1 F= -.25148017E+04 E0= -.25147078E+04  d E =-.187710E+00
```

There the difference is −2514.7078 − (−2532.2950) = 17.587 eV, which is the one used, as that mesh is denser. The error bar is √(0.012² + 0.001²), which is rounded to 0.01 eV.

Against the pure elements, E_f = 17.587 − (−11.032) + (−26.194) = 2.43 ± 0.01 eV. It becomes 2.43 − (−0.26) + (−0.71) = 1.98 eV when fixed by the rival phases.

#### The Ga-on-Ta antisite, on site Ta2

##### Charge 0

VASP printed this energy after each step of the relaxation, in eV, and then these last iterations.

```
   1 F= -.24947243E+04 E0= -.24946103E+04  d E =-.228032E+00
   1 F= -.24948304E+04 E0= -.24947186E+04  d E =-.249483E+04
   2 F= -.24948488E+04 E0= -.24947381E+04  d E =-.249485E+04
   3 F= -.24948560E+04 E0= -.24947468E+04  d E =-.249486E+04
   4 F= -.24948599E+04 E0= -.24947522E+04  d E =-.249486E+04
   5 F= -.24948634E+04 E0= -.24947564E+04  d E =-.249486E+04
   6 F= -.24948665E+04 E0= -.24947596E+04  d E =-.249487E+04
   7 F= -.24948683E+04 E0= -.24947610E+04  d E =-.249487E+04
   8 F= -.24948685E+04 E0= -.24947613E+04  d E =-.249487E+04
   9 F= -.24948713E+04 E0= -.24947644E+04  d E =-.249487E+04
  10 F= -.24948707E+04 E0= -.24947645E+04  d E =-.249487E+04
  11 F= -.24948746E+04 E0= -.24947682E+04  d E =-.249487E+04
  12 F= -.24948729E+04 E0= -.24947661E+04  d E =-.249487E+04
  13 F= -.24948800E+04 E0= -.24947737E+04  d E =-.249488E+04
  14 F= -.24948821E+04 E0= -.24947771E+04  d E =-.249488E+04
  15 F= -.24948890E+04 E0= -.24947840E+04  d E =-.249489E+04
  16 F= -.24948915E+04 E0= -.24947863E+04  d E =-.249489E+04
  17 F= -.24948951E+04 E0= -.24947898E+04  d E =-.249490E+04
  18 F= -.24948970E+04 E0= -.24947918E+04  d E =-.249490E+04
   1 F= -.24948990E+04 E0= -.24947939E+04  d E =-.210244E+00

       N       E                     dE             d eps       ncg     rms          rms(c)
...
DAV:   5    -0.249489345989E+04    0.28219E-01   -0.35017E-01  9568   0.263E+00    0.442E-01
DAV:   6    -0.249489727147E+04   -0.38116E-02   -0.80478E-02  7560   0.847E-01    0.289E-01
DAV:   7    -0.249489889658E+04   -0.16251E-02   -0.25486E-02  8240   0.395E-01    0.170E-01
DAV:   8    -0.249489880761E+04    0.88964E-04   -0.50227E-03  7256   0.487E-01    0.706E-02
DAV:   9    -0.249489898825E+04   -0.18064E-03   -0.24932E-03  6424   0.186E-01    0.380E-02
DAV:  10    -0.249489901204E+04   -0.23781E-04   -0.64308E-04  4616   0.101E-01
   1 F= -.24948990E+04 E0= -.24947939E+04  d E =-.210244E+00

  free  energy   TOTEN  =     -2494.89901204 eV
  energy  without entropy=    -2494.68876754  energy(sigma->0) =    -2494.79388979
```

It started from PET-MAD's structure, slightly shaken. In 20 steps F fell by 0.17 eV, E0 ended at −2494.7939 eV, and the largest force ended at 0.039 eV/Å.

Its atoms are Ga 1 to 79, Ba 80 to 97 and Ta 98 to 120. These are the relaxed atoms nearest to the defect, and any others that moved far.

| Atom | From the defect (Å) | Offset x, y, z (Å) | Moved (Å) |
|---|---|---|---|
| Ga79 (the defect's) | 0.00 | 0.00 0.00 0.00 | 0.15 |
| Ga61 | 2.75 | 0.79 2.13 −1.56 | 0.06 |
| Ta119 | 2.75 | −0.47 −0.14 −2.71 | 0.12 |
| Ga9 | 2.79 | 0.83 −2.21 −1.48 | 0.07 |
| Ta102 | 2.79 | −1.73 −2.06 −0.75 | 0.17 |
| Ga72 | 2.80 | 2.73 0.00 0.62 | 0.07 |
| Ga62 | 2.82 | 1.34 2.16 1.21 | 0.05 |
| Ta117 | 2.83 | −1.77 2.03 −0.87 | 0.19 |
| Ga10 | 2.88 | 1.36 −2.23 1.21 | 0.06 |
| Ga57 | 2.92 | 0.98 −0.03 2.75 | 0.03 |
| Ga50 | 3.04 | −2.93 −0.01 0.82 | 0.10 |
| Ga56 | 3.08 | −1.21 2.18 1.81 | 0.10 |
| Ga4 | 3.15 | −1.17 −2.24 1.88 | 0.02 |
| Ta120 | 3.30 | 2.44 −0.03 −2.22 | 0.09 |

E_defect − E_perfect = −2494.7939 − (−2532.1398) = 37.346 eV.

With the second sampling of k the same atoms gave this.

```
   1 F= -.24950298E+04 E0= -.24949224E+04  d E =-.214921E+00
```

There the difference is −2494.9224 − (−2532.2950) = 37.373 eV, which is the one used, as that mesh is denser. The error bar is √(0.027² + 0.003²), which is rounded to 0.03 eV.

Against the pure elements, E_f = 37.373 − (−11.032) + (−48.413) = −0.01 ± 0.03 eV. It becomes −0.01 − (−0.26) + (−0.20) = 0.05 eV when fixed by the rival phases.

#### The Ba vacancy, on site Ba1

##### Charge 0

VASP printed this energy after each step of the relaxation, in eV, and then these last iterations.

```
   1 F= -.25031277E+04 E0= -.25030082E+04  d E =-.238858E+00
   1 F= -.25031995E+04 E0= -.25030817E+04  d E =-.250320E+04
   2 F= -.25032225E+04 E0= -.25031053E+04  d E =-.250322E+04
   3 F= -.25032298E+04 E0= -.25031132E+04  d E =-.250323E+04
   4 F= -.25032339E+04 E0= -.25031185E+04  d E =-.250323E+04
   5 F= -.25032383E+04 E0= -.25031230E+04  d E =-.250324E+04
   6 F= -.25032275E+04 E0= -.25031128E+04  d E =-.250323E+04
   7 F= -.25032423E+04 E0= -.25031272E+04  d E =-.250324E+04
   8 F= -.25032417E+04 E0= -.25031268E+04  d E =-.250324E+04
   9 F= -.25032458E+04 E0= -.25031310E+04  d E =-.250325E+04
  10 F= -.25032475E+04 E0= -.25031329E+04  d E =-.250325E+04
  11 F= -.25032453E+04 E0= -.25031311E+04  d E =-.250325E+04
  12 F= -.25032489E+04 E0= -.25031346E+04  d E =-.250325E+04
  13 F= -.25032428E+04 E0= -.25031280E+04  d E =-.250324E+04
  14 F= -.25032490E+04 E0= -.25031346E+04  d E =-.250325E+04
  15 F= -.25032420E+04 E0= -.25031285E+04  d E =-.250324E+04
  16 F= -.25032503E+04 E0= -.25031361E+04  d E =-.250325E+04
   1 F= -.25032504E+04 E0= -.25031362E+04  d E =-.228513E+00

       N       E                     dE             d eps       ncg     rms          rms(c)
...
DAV:   3    -0.250322892974E+04    0.52120E+00   -0.14010E+00 10496   0.644E+00    0.440E-01
DAV:   4    -0.250327018100E+04   -0.41251E-01   -0.20722E-01  9488   0.192E+00    0.523E-01
DAV:   5    -0.250324816272E+04    0.22018E-01   -0.11504E-01  9144   0.194E+00    0.207E-01
DAV:   6    -0.250325000375E+04   -0.18410E-02   -0.26326E-02  7776   0.472E-01    0.142E-01
DAV:   7    -0.250325040088E+04   -0.39713E-03   -0.65574E-03  7552   0.226E-01    0.872E-02
DAV:   8    -0.250325042925E+04   -0.28379E-04   -0.11231E-03  5768   0.203E-01
   1 F= -.25032504E+04 E0= -.25031362E+04  d E =-.228513E+00

  free  energy   TOTEN  =     -2503.25042925 eV
  energy  without entropy=    -2503.02191667  energy(sigma->0) =    -2503.13617296
```

It started from PET-MAD's structure, slightly shaken. In 18 steps F fell by 0.12 eV, E0 ended at −2503.1362 eV, and the largest force ended at 0.040 eV/Å.

Its atoms are Ga 1 to 78, Ba 79 to 95 and Ta 96 to 119. These are the relaxed atoms nearest to the defect, and any others that moved far.

| Atom | From the defect (Å) | Offset x, y, z (Å) | Moved (Å) |
|---|---|---|---|
| Ga59 | 3.00 | 0.28 0.00 2.99 | 0.32 |
| Ga52 | 3.17 | −2.63 0.00 −1.76 | 0.15 |
| Ga70 | 3.27 | −1.29 −2.16 −2.09 | 0.14 |
| Ga44 | 3.27 | −1.30 2.17 −2.08 | 0.14 |
| Ga60 | 3.28 | 2.73 0.01 −1.82 | 0.10 |
| Ga38 | 3.36 | 1.38 2.17 −2.16 | 0.13 |
| Ga54 | 3.36 | 1.48 −2.16 2.11 | 0.07 |
| Ga28 | 3.36 | 1.47 2.17 2.10 | 0.06 |
| Ga64 | 3.37 | 1.38 −2.16 −2.19 | 0.11 |
| Ga22 | 3.38 | −2.60 2.15 0.13 | 0.11 |
| Ga48 | 3.41 | −2.62 −2.18 0.12 | 0.10 |
| Ga29 | 3.53 | −1.37 2.19 2.40 | 0.03 |
| Ga68 | 3.56 | 2.81 −2.19 −0.05 | 0.05 |
| Ga55 | 3.57 | −1.37 −2.25 2.41 | 0.04 |

E_defect − E_perfect = −2503.1362 − (−2532.1398) = 29.004 eV.

With the second sampling of k the same atoms gave this.

```
   1 F= -.25034189E+04 E0= -.25033263E+04  d E =-.185187E+00
```

There the difference is −2503.3263 − (−2532.2950) = 28.969 eV, which is the one used, as that mesh is denser. The error bar is √(0.035² + 0.001²), which is rounded to 0.04 eV.

Against the pure elements, E_f = 28.969 + (−26.194) = 2.77 ± 0.04 eV. It becomes 2.77 + (−0.71) = 2.06 eV when fixed by the rival phases.

#### The Ba-on-Ga antisite, on site Ga5

##### Charge 0

VASP printed this energy after each step of the relaxation, in eV, and then these last iterations.

```
   1 F= -.25458319E+04 E0= -.25457107E+04  d E =-.242475E+00
   1 F= -.25459350E+04 E0= -.25458145E+04  d E =-.254593E+04
   2 F= -.25459646E+04 E0= -.25458432E+04  d E =-.254596E+04
   3 F= -.25459759E+04 E0= -.25458550E+04  d E =-.254598E+04
   4 F= -.25459809E+04 E0= -.25458614E+04  d E =-.254598E+04
   5 F= -.25459874E+04 E0= -.25458679E+04  d E =-.254599E+04
   6 F= -.25459898E+04 E0= -.25458710E+04  d E =-.254599E+04
   7 F= -.25459925E+04 E0= -.25458742E+04  d E =-.254599E+04
   8 F= -.25459939E+04 E0= -.25458759E+04  d E =-.254599E+04
   9 F= -.25459938E+04 E0= -.25458762E+04  d E =-.254599E+04
  10 F= -.25459956E+04 E0= -.25458787E+04  d E =-.254600E+04
  11 F= -.25459965E+04 E0= -.25458802E+04  d E =-.254600E+04
  12 F= -.25459990E+04 E0= -.25458828E+04  d E =-.254600E+04
  13 F= -.25459969E+04 E0= -.25458813E+04  d E =-.254600E+04
  14 F= -.25460020E+04 E0= -.25458872E+04  d E =-.254600E+04
  15 F= -.25459993E+04 E0= -.25458854E+04  d E =-.254600E+04
  16 F= -.25460078E+04 E0= -.25458939E+04  d E =-.254601E+04
  17 F= -.25460091E+04 E0= -.25458953E+04  d E =-.254601E+04
  18 F= -.25460116E+04 E0= -.25458978E+04  d E =-.254601E+04
  19 F= -.25460150E+04 E0= -.25459017E+04  d E =-.254601E+04
  20 F= -.25460041E+04 E0= -.25458923E+04  d E =-.254600E+04
  21 F= -.25460184E+04 E0= -.25459052E+04  d E =-.254602E+04
   1 F= -.25460198E+04 E0= -.25459068E+04  d E =-.225975E+00

       N       E                     dE             d eps       ncg     rms          rms(c)
...
DAV:   4    -0.254602063831E+04   -0.34968E-01   -0.27150E-01  7640   0.147E+00    0.443E-01
DAV:   5    -0.254602241022E+04   -0.17719E-02   -0.97126E-02  7768   0.172E+00    0.353E-01
DAV:   6    -0.254601846105E+04    0.39492E-02   -0.31420E-02  7736   0.941E-01    0.216E-01
DAV:   7    -0.254601937593E+04   -0.91487E-03   -0.13613E-02  7528   0.398E-01    0.108E-01
DAV:   8    -0.254601970680E+04   -0.33087E-03   -0.55223E-03  6904   0.310E-01    0.568E-02
DAV:   9    -0.254601975005E+04   -0.43247E-04   -0.12700E-03  5376   0.162E-01
   1 F= -.25460198E+04 E0= -.25459068E+04  d E =-.225975E+00

  free  energy   TOTEN  =     -2546.01975005 eV
  energy  without entropy=    -2545.79377492  energy(sigma->0) =    -2545.90676248
```

It started from PET-MAD's structure, slightly shaken. In 23 steps F fell by 0.19 eV, E0 ended at −2545.9068 eV, and the largest force ended at 0.023 eV/Å.

Its atoms are Ga 1 to 77, Ba 78 to 96 and Ta 97 to 120. These are the relaxed atoms nearest to the defect, and any others that moved far.

| Atom | From the defect (Å) | Offset x, y, z (Å) | Moved (Å) |
|---|---|---|---|
| Ba90 (the defect's) | 0.00 | 0.00 0.00 0.00 | 0.74 |
| Ga57 | 3.08 | −3.08 0.04 −0.06 | 0.18 |
| Ga71 | 3.15 | 1.34 −0.02 −2.84 | 0.11 |
| Ga72 | 3.17 | 1.67 −0.02 2.69 | 0.47 |
| Ga61 | 3.22 | −0.01 2.23 −2.33 | 0.09 |
| Ga10 | 3.24 | −0.03 −2.24 −2.33 | 0.09 |
| Ba83 | 3.40 | −1.48 −2.32 1.99 | 0.21 |
| Ba96 | 3.41 | −1.52 2.31 2.00 | 0.25 |
| Ga4 | 3.44 | −2.37 −2.06 −1.39 | 0.25 |
| Ba93 | 3.45 | 2.61 2.26 −0.12 | 0.15 |
| Ba80 | 3.50 | 2.62 −2.31 −0.12 | 0.17 |
| Ga56 | 3.50 | −2.40 2.10 −1.44 | 0.17 |
| Ta114 | 3.75 | −1.44 0.00 −3.46 | 0.07 |
| Ga31 | 4.33 | −0.33 4.27 −0.58 | 0.15 |

E_defect − E_perfect = −2545.9068 − (−2532.1398) = −13.767 eV.

With the second sampling of k the same atoms gave this.

```
   1 F= -.25461496E+04 E0= -.25460426E+04  d E =-.213982E+00
```

There the difference is −2546.0426 − (−2532.2950) = −13.748 eV, which is the one used, as that mesh is denser. The error bar is √(0.019² + 0.001²), which is rounded to 0.02 eV.

Against the pure elements, E_f = −13.748 + (−11.032) − (−26.194) = 1.41 ± 0.02 eV. It becomes 1.41 + (−0.26) − (−0.71) = 1.86 eV when fixed by the rival phases.

#### The Ba-on-Ta antisite, on site Ta2

##### Charge 0

VASP printed this energy after each step of the relaxation, in eV, and then these last iterations.

```
   1 F= -.25081105E+04 E0= -.25079931E+04  d E =-.234769E+00
   1 F= -.25083452E+04 E0= -.25082297E+04  d E =-.250835E+04
   2 F= -.25083982E+04 E0= -.25082829E+04  d E =-.250840E+04
   3 F= -.25084173E+04 E0= -.25083030E+04  d E =-.250842E+04
   4 F= -.25084329E+04 E0= -.25083195E+04  d E =-.250843E+04
   5 F= -.25084439E+04 E0= -.25083307E+04  d E =-.250844E+04
   6 F= -.25084567E+04 E0= -.25083432E+04  d E =-.250846E+04
   7 F= -.25084628E+04 E0= -.25083491E+04  d E =-.250846E+04
   8 F= -.25084770E+04 E0= -.25083634E+04  d E =-.250848E+04
   9 F= -.25084847E+04 E0= -.25083711E+04  d E =-.250848E+04
  10 F= -.25084962E+04 E0= -.25083841E+04  d E =-.250850E+04
  11 F= -.25085089E+04 E0= -.25083971E+04  d E =-.250851E+04
  12 F= -.25085117E+04 E0= -.25084003E+04  d E =-.250851E+04
  13 F= -.25085208E+04 E0= -.25084095E+04  d E =-.250852E+04
  14 F= -.25085245E+04 E0= -.25084135E+04  d E =-.250852E+04
  15 F= -.25085269E+04 E0= -.25084165E+04  d E =-.250853E+04
  16 F= -.25085293E+04 E0= -.25084190E+04  d E =-.250853E+04
  17 F= -.25085279E+04 E0= -.25084181E+04  d E =-.250853E+04
  18 F= -.25085322E+04 E0= -.25084229E+04  d E =-.250853E+04
  19 F= -.25085323E+04 E0= -.25084235E+04  d E =-.250853E+04
  20 F= -.25085371E+04 E0= -.25084288E+04  d E =-.250854E+04
  21 F= -.25085382E+04 E0= -.25084301E+04  d E =-.250854E+04
   1 F= -.25085408E+04 E0= -.25084328E+04  d E =-.216029E+00

       N       E                     dE             d eps       ncg     rms          rms(c)
...
DAV:   4    -0.250858021741E+04   -0.11357E+00   -0.80673E-01  9968   0.394E+00    0.833E-01
DAV:   5    -0.250853778426E+04    0.42433E-01   -0.29903E-01  9400   0.287E+00    0.430E-01
DAV:   6    -0.250853889441E+04   -0.11102E-02   -0.65298E-02  7832   0.980E-01    0.297E-01
DAV:   7    -0.250854053578E+04   -0.16414E-02   -0.24495E-02  7800   0.462E-01    0.162E-01
DAV:   8    -0.250854079974E+04   -0.26397E-03   -0.77717E-03  7208   0.411E-01    0.759E-02
DAV:   9    -0.250854084571E+04   -0.45969E-04   -0.19038E-03  6408   0.228E-01
   1 F= -.25085408E+04 E0= -.25084328E+04  d E =-.216029E+00

  free  energy   TOTEN  =     -2508.54084571 eV
  energy  without entropy=    -2508.32481677  energy(sigma->0) =    -2508.43283124
```

It started from PET-MAD's structure, slightly shaken. In 23 steps F fell by 0.43 eV, E0 ended at −2508.4328 eV, and the largest force ended at 0.035 eV/Å.

Its atoms are Ga 1 to 78, Ba 79 to 97 and Ta 98 to 120. These are the relaxed atoms nearest to the defect, and any others that moved far.

| Atom | From the defect (Å) | Offset x, y, z (Å) | Moved (Å) |
|---|---|---|---|
| Ba97 (the defect's) | 0.00 | 0.00 0.00 0.00 | 0.57 |
| Ga62 | 3.00 | 1.38 2.42 1.11 | 0.49 |
| Ga10 | 3.01 | 1.49 −2.38 1.08 | 0.51 |
| Ga72 | 3.04 | 3.03 0.04 0.19 | 0.41 |
| Ga56 | 3.07 | −1.25 2.47 1.32 | 0.26 |
| Ga4 | 3.07 | −1.10 −2.50 1.41 | 0.35 |
| Ga58 | 3.10 | −1.52 0.06 2.71 | 0.17 |
| Ga57 | 3.11 | 1.36 0.09 2.79 | 0.69 |
| Ga50 | 3.13 | −3.12 0.08 0.17 | 0.29 |
| Ga9 | 3.13 | 0.62 −2.17 −2.16 | 0.17 |
| Ga61 | 3.14 | 0.64 2.20 −2.15 | 0.15 |
| Ta102 | 3.21 | −1.93 −2.13 −1.43 | 0.23 |
| Ta117 | 3.31 | −1.92 2.21 −1.56 | 0.34 |
| Ta119 | 3.36 | −0.62 −0.01 −3.30 | 0.12 |
| Ga76 | 5.26 | −2.59 −4.54 0.58 | 0.41 |
| Ga5 | 5.29 | 1.05 −4.51 2.55 | 0.33 |
| Ga31 | 5.31 | 1.01 4.55 2.55 | 0.31 |
| Ta112 | 5.78 | −0.61 4.72 −3.28 | 0.31 |
| Ga41 | 8.45 | −0.99 −6.60 −5.18 | 0.41 |

E_defect − E_perfect = −2508.4328 − (−2532.1398) = 23.707 eV.

The error bar lacks the part for the sampling of k, which wasn't measured. The error bar is √(0.000² + 0.001²), which is rounded to 0.01 eV.

Against the pure elements, E_f = 23.707 − (−26.194) + (−48.413) = 1.49 ± 0.01 eV. It becomes 1.49 − (−0.71) + (−0.20) = 2.00 eV when fixed by the rival phases.

#### The Ta vacancy, on site Ta2

##### Charge 0

VASP printed this energy after each step of the relaxation, in eV, and then these last iterations.

```
   1 F= -.24832760E+04 E0= -.24831668E+04  d E =-.218340E+00
   1 F= -.24834156E+04 E0= -.24833072E+04  d E =-.248342E+04
   2 F= -.24834382E+04 E0= -.24833303E+04  d E =-.248344E+04
   3 F= -.24834477E+04 E0= -.24833407E+04  d E =-.248345E+04
   4 F= -.24834532E+04 E0= -.24833465E+04  d E =-.248345E+04
   5 F= -.24834581E+04 E0= -.24833516E+04  d E =-.248346E+04
   6 F= -.24834591E+04 E0= -.24833528E+04  d E =-.248346E+04
   7 F= -.24834634E+04 E0= -.24833570E+04  d E =-.248346E+04
   8 F= -.24834624E+04 E0= -.24833561E+04  d E =-.248346E+04
   9 F= -.24834667E+04 E0= -.24833607E+04  d E =-.248347E+04
  10 F= -.24834673E+04 E0= -.24833616E+04  d E =-.248347E+04
  11 F= -.24834703E+04 E0= -.24833646E+04  d E =-.248347E+04
  12 F= -.24834705E+04 E0= -.24833652E+04  d E =-.248347E+04
  13 F= -.24834777E+04 E0= -.24833723E+04  d E =-.248348E+04
  14 F= -.24834778E+04 E0= -.24833731E+04  d E =-.248348E+04
  15 F= -.24834859E+04 E0= -.24833816E+04  d E =-.248349E+04
  16 F= -.24834883E+04 E0= -.24833851E+04  d E =-.248349E+04
  17 F= -.24834925E+04 E0= -.24833891E+04  d E =-.248349E+04
  18 F= -.24834968E+04 E0= -.24833939E+04  d E =-.248350E+04
  19 F= -.24834990E+04 E0= -.24833964E+04  d E =-.248350E+04
  20 F= -.24834972E+04 E0= -.24833958E+04  d E =-.248350E+04
  21 F= -.24835005E+04 E0= -.24833987E+04  d E =-.248350E+04
  22 F= -.24834923E+04 E0= -.24833888E+04  d E =-.248349E+04
  23 F= -.24835014E+04 E0= -.24833990E+04  d E =-.248350E+04
   1 F= -.24835018E+04 E0= -.24833996E+04  d E =-.204313E+00

       N       E                     dE             d eps       ncg     rms          rms(c)
...
DAV:   4    -0.248352903816E+04   -0.76245E-01   -0.51887E-01  9456   0.363E+00    0.780E-01
DAV:   5    -0.248349478212E+04    0.34256E-01   -0.22015E-01  8256   0.263E+00    0.398E-01
DAV:   6    -0.248350074529E+04   -0.59632E-02   -0.75434E-02  7408   0.650E-01    0.280E-01
DAV:   7    -0.248350156844E+04   -0.82315E-03   -0.16188E-02  7864   0.471E-01    0.152E-01
DAV:   8    -0.248350170774E+04   -0.13931E-03   -0.42320E-03  7144   0.352E-01    0.560E-02
DAV:   9    -0.248350178871E+04   -0.80964E-04   -0.15503E-03  5680   0.177E-01
   1 F= -.24835018E+04 E0= -.24833996E+04  d E =-.204313E+00

  free  energy   TOTEN  =     -2483.50178871 eV
  energy  without entropy=    -2483.29747603  energy(sigma->0) =    -2483.39963237
```

It started from PET-MAD's structure, slightly shaken. In 25 steps F fell by 0.23 eV, E0 ended at −2483.3996 eV, and the largest force ended at 0.029 eV/Å.

Its atoms are Ga 1 to 78, Ba 79 to 96 and Ta 97 to 119. These are the relaxed atoms nearest to the defect, and any others that moved far.

| Atom | From the defect (Å) | Offset x, y, z (Å) | Moved (Å) |
|---|---|---|---|
| Ta101 | 2.66 | −1.57 −2.04 −0.68 | 0.18 |
| Ta118 | 2.70 | −0.33 −0.17 −2.68 | 0.17 |
| Ga9 | 2.71 | 0.98 −2.10 −1.41 | 0.15 |
| Ga61 | 2.73 | 0.92 2.07 −1.52 | 0.14 |
| Ta116 | 2.73 | −1.60 2.06 −0.82 | 0.18 |
| Ga62 | 2.78 | 1.41 2.10 1.15 | 0.13 |
| Ga10 | 2.82 | 1.44 −2.11 1.19 | 0.10 |
| Ga50 | 2.84 | −2.70 0.03 0.87 | 0.04 |
| Ga72 | 2.94 | 2.86 0.02 0.67 | 0.04 |
| Ga56 | 3.09 | −1.07 2.21 1.87 | 0.07 |
| Ga4 | 3.14 | −1.02 −2.24 1.96 | 0.05 |
| Ga57 | 3.15 | 1.19 0.00 2.92 | 0.14 |
| Ta119 | 3.41 | 2.59 −0.01 −2.21 | 0.11 |
| Ga49 | 3.43 | −2.92 −0.04 −1.80 | 0.10 |
| Ga55 | 7.54 | −0.93 0.30 −7.48 | 0.32 |

E_defect − E_perfect = −2483.3996 − (−2532.1398) = 48.740 eV.

With the second sampling of k the same atoms gave this.

```
   1 F= -.24836656E+04 E0= -.24835669E+04  d E =-.197519E+00
```

There the difference is −2483.5669 − (−2532.2950) = 48.728 eV, which is the one used, as that mesh is denser. The error bar is √(0.012² + 0.001²), which is rounded to 0.01 eV.

Against the pure elements, E_f = 48.728 + (−48.413) = 0.31 ± 0.01 eV. It becomes 0.31 + (−0.20) = 0.11 eV when fixed by the rival phases.

#### The Ta-on-Ga antisite, on site Ga10

##### Charge 0

VASP printed this energy after each step of the relaxation, in eV, and then these last iterations.

```
   1 F= -.25693803E+04 E0= -.25692673E+04  d E =-.226053E+00
   1 F= -.25694930E+04 E0= -.25693824E+04  d E =-.256949E+04
   2 F= -.25695182E+04 E0= -.25694081E+04  d E =-.256952E+04
   3 F= -.25695281E+04 E0= -.25694189E+04  d E =-.256953E+04
   4 F= -.25695308E+04 E0= -.25694224E+04  d E =-.256953E+04
   5 F= -.25695347E+04 E0= -.25694263E+04  d E =-.256953E+04
   6 F= -.25695371E+04 E0= -.25694285E+04  d E =-.256954E+04
   7 F= -.25695392E+04 E0= -.25694308E+04  d E =-.256954E+04
   8 F= -.25695380E+04 E0= -.25694303E+04  d E =-.256954E+04
   9 F= -.25695418E+04 E0= -.25694340E+04  d E =-.256954E+04
  10 F= -.25695424E+04 E0= -.25694339E+04  d E =-.256954E+04
  11 F= -.25695479E+04 E0= -.25694398E+04  d E =-.256955E+04
  12 F= -.25695497E+04 E0= -.25694424E+04  d E =-.256955E+04
  13 F= -.25695529E+04 E0= -.25694449E+04  d E =-.256955E+04
  14 F= -.25695533E+04 E0= -.25694449E+04  d E =-.256955E+04
  15 F= -.25695550E+04 E0= -.25694468E+04  d E =-.256955E+04
  16 F= -.25695557E+04 E0= -.25694478E+04  d E =-.256956E+04
   1 F= -.25695563E+04 E0= -.25694483E+04  d E =-.216025E+00

       N       E                     dE             d eps       ncg     rms          rms(c)
...
DAV:   4    -0.256957620150E+04   -0.38849E-01   -0.32963E-01  8512   0.293E+00    0.666E-01
DAV:   5    -0.256955199149E+04    0.24210E-01   -0.18412E-01  8760   0.278E+00    0.343E-01
DAV:   6    -0.256955413701E+04   -0.21455E-02   -0.63036E-02  7656   0.933E-01    0.220E-01
DAV:   7    -0.256955586742E+04   -0.17304E-02   -0.22368E-02  7848   0.468E-01    0.127E-01
DAV:   8    -0.256955621360E+04   -0.34617E-03   -0.63019E-03  6664   0.353E-01    0.658E-02
DAV:   9    -0.256955633726E+04   -0.12366E-03   -0.17436E-03  5184   0.212E-01
   1 F= -.25695563E+04 E0= -.25694483E+04  d E =-.216025E+00

  free  energy   TOTEN  =     -2569.55633726 eV
  energy  without entropy=    -2569.34031238  energy(sigma->0) =    -2569.44832482
```

It started from PET-MAD's structure, slightly shaken. In 18 steps F fell by 0.18 eV, E0 ended at −2569.4483 eV, and the largest force ended at 0.023 eV/Å.

Its atoms are Ga 1 to 77, Ba 78 to 95 and Ta 96 to 120. These are the relaxed atoms nearest to the defect, and any others that moved far.

| Atom | From the defect (Å) | Offset x, y, z (Å) | Moved (Å) |
|---|---|---|---|
| Ta112 (the defect's) | 0.00 | 0.00 0.00 0.00 | 0.21 |
| Ga61 | 2.62 | −0.51 0.00 −2.57 | 0.08 |
| Ga56 | 2.62 | −2.41 0.02 1.04 | 0.12 |
| Ga46 | 2.65 | 1.45 2.20 −0.28 | 0.03 |
| Ga71 | 2.65 | 1.43 −2.21 −0.28 | 0.02 |
| Ga57 | 2.78 | −0.36 −2.09 1.80 | 0.13 |
| Ga31 | 2.78 | −0.33 2.08 1.82 | 0.13 |
| Ta114 | 2.82 | −1.43 −2.23 −0.96 | 0.05 |
| Ta105 | 2.82 | −1.42 2.25 −0.95 | 0.06 |
| Ta115 | 2.83 | 2.21 −0.02 −1.77 | 0.06 |
| Ta117 | 3.39 | −2.97 0.01 −1.63 | 0.09 |
| Ba92 | 3.50 | 2.55 −0.02 2.40 | 0.03 |
| Ta111 | 3.98 | 1.10 2.20 −3.12 | 0.03 |
| Ta120 | 3.98 | 1.09 −2.20 −3.13 | 0.01 |

E_defect − E_perfect = −2569.4483 − (−2532.1398) = −37.309 eV.

The error bar lacks the part for the sampling of k, which wasn't measured. The error bar is √(0.000² + 0.001²), which is rounded to 0.01 eV.

Against the pure elements, E_f = −37.309 + (−11.032) − (−48.413) = 0.07 ± 0.01 eV. It becomes 0.07 + (−0.26) − (−0.20) = 0.01 eV when fixed by the rival phases.

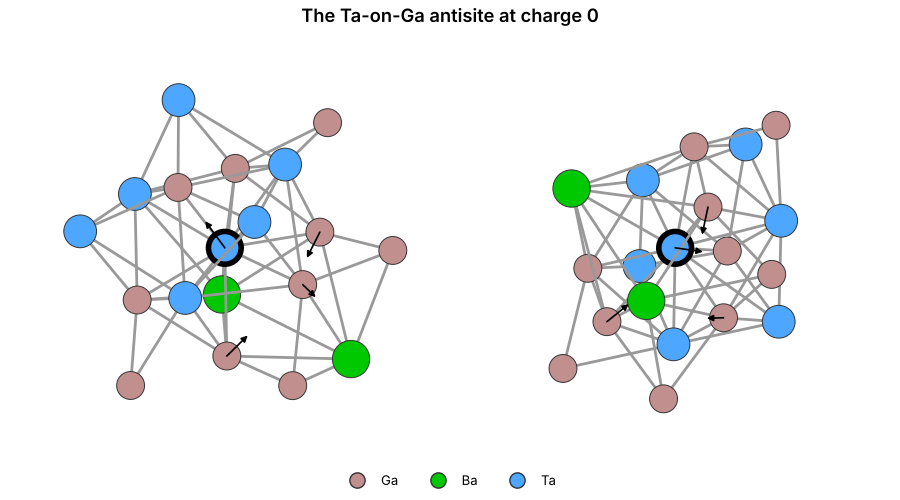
The relaxed atoms within 4.5 Å of the Ta-on-Ga antisite at charge 0, in two views. The defect's own atom has a thick black ring. An arrow starts at an atom's new place and shows the move that brought it there, 6 times enlarged, where that is over 0.1 Å.

#### The Ta-on-Ba antisite, on site Ba5

##### Charge 0

VASP printed this energy after each step of the relaxation, in eV, and then these last iterations.

```
   1 F= -.25516157E+04 E0= -.25515105E+04  d E =-.210342E+00
   1 F= -.25518964E+04 E0= -.25517930E+04  d E =-.255190E+04
   2 F= -.25519747E+04 E0= -.25518722E+04  d E =-.255197E+04
   3 F= -.25520069E+04 E0= -.25519041E+04  d E =-.255201E+04
   4 F= -.25520248E+04 E0= -.25519214E+04  d E =-.255202E+04
   5 F= -.25520356E+04 E0= -.25519320E+04  d E =-.255204E+04
   6 F= -.25520419E+04 E0= -.25519381E+04  d E =-.255204E+04
   7 F= -.25520445E+04 E0= -.25519407E+04  d E =-.255204E+04
   8 F= -.25520487E+04 E0= -.25519451E+04  d E =-.255205E+04
   9 F= -.25520515E+04 E0= -.25519484E+04  d E =-.255205E+04
  10 F= -.25520549E+04 E0= -.25519521E+04  d E =-.255205E+04
  11 F= -.25520557E+04 E0= -.25519534E+04  d E =-.255206E+04
  12 F= -.25520572E+04 E0= -.25519546E+04  d E =-.255206E+04
  13 F= -.25520580E+04 E0= -.25519553E+04  d E =-.255206E+04
  14 F= -.25520582E+04 E0= -.25519557E+04  d E =-.255206E+04
  15 F= -.25520588E+04 E0= -.25519562E+04  d E =-.255206E+04
   1 F= -.25520578E+04 E0= -.25519553E+04  d E =-.205005E+00

       N       E                     dE             d eps       ncg     rms          rms(c)
...
DAV:   5    -0.255205870540E+04    0.81469E-01   -0.71460E-01  9048   0.402E+00    0.842E-01
DAV:   6    -0.255205515396E+04    0.35514E-02   -0.14361E-01  7696   0.183E+00    0.578E-01
DAV:   7    -0.255205747018E+04   -0.23162E-02   -0.75308E-02  8064   0.847E-01    0.333E-01
DAV:   8    -0.255205724191E+04    0.22827E-03   -0.20692E-02  8040   0.610E-01    0.152E-01
DAV:   9    -0.255205769140E+04   -0.44949E-03   -0.75159E-03  7736   0.352E-01    0.760E-02
DAV:  10    -0.255205777772E+04   -0.86320E-04   -0.19778E-03  5688   0.228E-01
   1 F= -.25520578E+04 E0= -.25519553E+04  d E =-.205005E+00

  free  energy   TOTEN  =     -2552.05777772 eV
  energy  without entropy=    -2551.85277229  energy(sigma->0) =    -2551.95527500
```

It started from PET-MAD's structure, slightly shaken. In 17 steps F fell by 0.44 eV, E0 ended at −2551.9553 eV, and the largest force ended at 0.040 eV/Å.

Its atoms are Ga 1 to 78, Ba 79 to 95 and Ta 96 to 120. These are the relaxed atoms nearest to the defect, and any others that moved far.

| Atom | From the defect (Å) | Offset x, y, z (Å) | Moved (Å) |
|---|---|---|---|
| Ta112 (the defect's) | 0.00 | 0.00 0.00 0.00 | 1.31 |
| Ga45 | 2.72 | −0.26 2.26 1.49 | 0.11 |
| Ga71 | 2.75 | −0.34 −2.35 1.38 | 0.18 |
| Ga28 | 2.81 | −1.40 1.94 −1.47 | 0.64 |
| Ga54 | 2.82 | −1.44 −1.94 −1.45 | 0.66 |
| Ta116 | 2.87 | 0.95 −0.09 2.71 | 0.15 |
| Ta118 | 2.87 | −1.88 −0.06 2.17 | 0.09 |
| Ga55 | 3.01 | 2.46 1.10 −1.35 | 1.33 |
| Ga59 | 3.02 | −2.96 −0.02 −0.57 | 0.09 |
| Ga65 | 3.10 | 2.15 2.00 1.01 | 0.19 |
| Ga13 | 3.22 | 2.13 −2.19 1.01 | 0.14 |
| Ga3 | 3.33 | 2.70 −1.44 −1.32 | 1.02 |
| Ta104 | 3.70 | −2.89 2.15 0.86 | 0.01 |
| Ta113 | 3.83 | −3.01 −2.24 0.77 | 0.16 |
| Ba89 | 4.47 | 0.93 4.19 −1.25 | 0.40 |
| Ga33 | 5.02 | −2.56 4.28 −0.56 | 0.32 |
| Ga2 | 6.91 | 6.36 −2.28 −1.46 | 0.37 |

E_defect − E_perfect = −2551.9553 − (−2532.1398) = −19.815 eV.

With the second sampling of k the same atoms gave this.

```
   1 F= -.25521751E+04 E0= -.25520806E+04  d E =-.189000E+00
```

There the difference is −2552.0806 − (−2532.2950) = −19.786 eV, which is the one used, as that mesh is denser. The error bar is √(0.030² + 0.003²), which is rounded to 0.03 eV.

Against the pure elements, E_f = −19.786 + (−26.194) − (−48.413) = 2.43 ± 0.03 eV. It becomes 2.43 + (−0.71) − (−0.20) = 1.92 eV when fixed by the rival phases.

### All the formation energies

| Defect | fixed by the rival phases (eV) | Error bar (eV) |
|---|---|---|
| Ga vacancy | 0.04 | 0.02 |
| Ga-on-Ba antisite | 1.98 | 0.01 |
| Ga-on-Ta antisite | 0.05 | 0.03 |
| Ba vacancy | 2.06 | 0.04 |
| Ba-on-Ga antisite | 1.86 | 0.02 |
| Ba-on-Ta antisite | 2.00 | 0.01 |
| Ta vacancy | 0.11 | 0.01 |
| Ta-on-Ga antisite | 0.01 | 0.01 |
| Ta-on-Ba antisite | 1.92 | 0.03 |

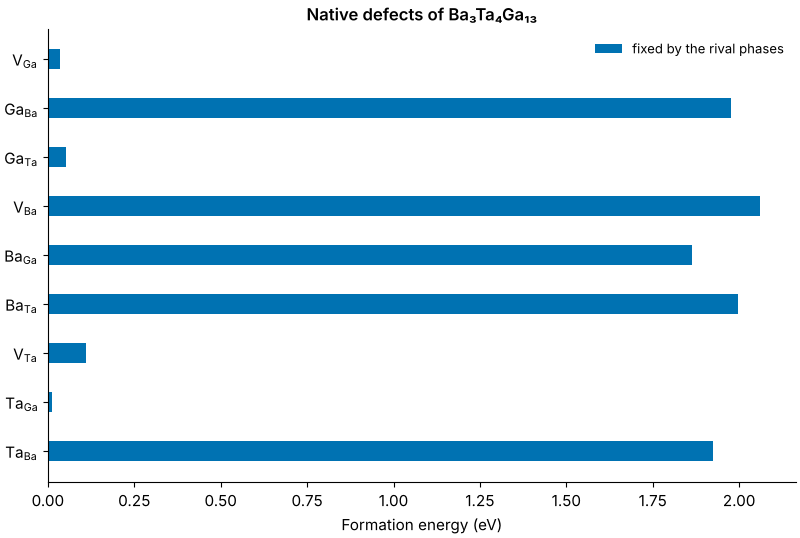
Each defect's formation energy at the chemical potentials that the neighbouring phases fix. V is a vacancy. A pair of elements is an atom of the first on a site of the second.

### Disorder that keeps the composition

A set of defects that keeps the composition has an energy that depends on no chemical potential. Its members are far apart. In its error bar their changes with k add with their signs.

| Set | Defects | Their E_f against the pure elements (eV) | Sum (eV) | For each defect (eV) |
|---|---|---|---|---|
| Ga–Ta exchange | Ga-on-Ta antisite, Ta-on-Ga antisite | (−0.01) + (0.07) | 0.06 ± 0.03 | 0.03 |
| Schottky set | 3 × Ba vacancy, 13 × Ga vacancy, 4 × Ta vacancy | 3 × (2.77) + 13 × (0.30) + 4 × (0.31), with 20 atoms returned to the crystal at −0.319 each | 7.10 ± 0.11 | 0.35 |
| Ga–Ba exchange | Ga-on-Ba antisite, Ba-on-Ga antisite | (2.43) + (1.41) | 3.84 ± 0.04 | 1.92 |
| Ba–Ta exchange | Ba-on-Ta antisite, Ta-on-Ba antisite | (1.49) + (2.43) | 3.92 ± 0.03 | 1.96 |

### Limits

The supercell has 120 atoms, and no larger one was tried. Each kind was calculated on one site, from one start. Clusters and impurities are left out, so the cheapest defect is only that among defects of single atoms. The error bars cover the k-points, and the unfinished relaxation, and leave out the cell's size, the functional and any lower minimum that no start found. Only one of the polymorph's orderings was used, and it stands for orderings with under 1% of the weight at 300 K.
